# Simulated properties of Ca5Mg4H14S2, polymorph F1 (part 3 of 3)

The nominal charges in Ca5Mg4H14S2 are Ca +2, Mg +2, H -1 and S -2. A structure search gave the polymorphs and their orderings their names. “The learned potential” is the interatomic potential of that search. PET-MAD and PET-OMat are open learned potentials, and are named wherever they're used. Our DFT code, like VASP, is a plane-wave DFT code. These logs supplement a report on the compound, whose other calculations supply the inputs that aren't derived here.

F1-1, one ordering of polymorph F1, as relaxed in r²SCAN+rVV10 with no U, in fractional coordinates:
P1; a 7.296, b 9.063, c 9.837, α 75.2, β 79.3, γ 78.3
Ca 0.951 0.061 0.064
Ca 0.088 0.347 0.217
Ca 0.408 0.629 0.665
Ca 0.738 0.715 0.266
Ca 0.052 0.015 0.698
Ca 0.449 0.047 0.076
Ca 0.595 0.347 0.208
Ca 0.911 0.648 0.635
Ca 0.234 0.714 0.267
Ca 0.554 0.019 0.698
Mg 0.885 0.997 0.385
Mg 0.747 0.397 0.531
Mg 0.576 0.682 0.954
Mg 0.690 0.304 0.855
Mg 0.372 0.028 0.411
Mg 0.253 0.393 0.531
Mg 0.069 0.682 0.955
Mg 0.184 0.319 0.870
H 0.663 0.633 0.498
H 0.940 0.762 0.399
H 0.873 0.191 0.244
H 0.615 0.738 0.747
H 0.356 0.902 0.594
H 0.783 0.433 0.329
H 0.489 0.404 0.567
H 0.277 0.176 0.620
H 0.700 0.470 0.706
H 0.095 0.104 0.445
H 0.776 0.191 0.655
H 0.033 0.630 0.167
H 0.174 0.197 0.052
H 0.116 0.963 0.243
H 0.176 0.464 0.706
H 0.233 0.631 0.499
H 0.376 0.183 0.243
H 0.105 0.737 0.748
H 0.854 0.921 0.590
H 0.300 0.428 0.328
H 0.992 0.444 0.516
H 0.593 0.102 0.447
H 0.980 0.202 0.839
H 0.440 0.869 0.295
H 0.464 0.198 0.843
H 0.532 0.625 0.169
H 0.667 0.197 0.042
H 0.742 0.965 0.242
S 0.275 0.886 0.942
S 0.869 0.474 0.978
S 0.772 0.888 0.944
S 0.370 0.477 0.970
Ca has 7 to 10 H/S at 2.19–3.32 Å (uncounted ones from 2.71); Mg has 5 to 7 H/S at 1.81–2.81 Å (uncounted ones from 2.37).
By those neighbours, the Ca polyhedra share corners, edges and faces with one another and form a three-dimensional network; the Mg polyhedra share corners and edges with one another and form chains. All the bonds between cations and anions together form a three-dimensional network.

A calculation below may use another cell or other axes, or relax the structure again.

## Optical properties of Ca5Mg4H14S2 in polymorph F1

Values are for ordering F1-1 (P1) alone. It stands for 100% of this polymorph's weight at 300 K, which includes any orderings that have no DFT of their own.

#### Set-up

The cell has 50 atoms, and these vectors in Å, which fix the axes x, y and z and all fractional coordinates: a₁ = (7.2956, 0.0011, -0.0009); a₂ = (1.8314, 8.8764, -0.0073); a₃ = (1.8332, 2.1974, 9.4113). The ground state is that of r²SCAN+rVV10 in VASP, at 600 eV on a 3×2×2 mesh, with 168 valence electrons.

```
       N       E                     dE             d eps       ncg     rms          rms(c)
DAV:   1    -0.313822747419E+03   -0.31382E+03   -0.69972E+00  2736   0.905E+00    0.251E+00
DAV:   2    -0.313813057388E+03    0.96900E-02   -0.52830E-01  3624   0.390E+00    0.200E+00
DAV:   3    -0.313790712400E+03    0.22345E-01   -0.47789E-02  3624   0.870E-01    0.175E+00
DAV:   4    -0.313783347272E+03    0.73651E-02   -0.11521E-02  3576   0.385E-01    0.497E-01
DAV:   5    -0.313780939837E+03    0.24074E-02   -0.13378E-02  3312   0.371E-01    0.218E-01
DAV:   6    -0.313781011857E+03   -0.72020E-04   -0.19845E-03  3456   0.179E-01    0.140E-01
DAV:   7    -0.313781011558E+03    0.29875E-06   -0.37998E-04  2704   0.504E-02    0.846E-02
DAV:   8    -0.313780989975E+03    0.21583E-04   -0.50293E-05  2528   0.312E-02    0.402E-02
DAV:   9    -0.313780979881E+03    0.10094E-04   -0.44626E-05  2512   0.275E-02
   1 F= -.31378098E+03 E0= -.31378098E+03  d E =-.111269E-35
```

Its density was then held while many empty bands were found on other meshes. ε₂ is the sum of the squared dipoles of all the vertical transitions at each energy, integrated by tetrahedra, and ε₁ follows from it by the Kramers–Kronig relation. This treats electrons and holes as independent, so it has no excitons, no local fields and no transitions that need a phonon. These are the optical run's main settings.

```
ENCUT = 600
NBANDS = 262
ISMEAR = -5
SIGMA = 0.03
METAGGA = R2SCAN
LUSE_VDW = True
BPARAM = 11.95
CPARAM = 0.0093
ICHARG = 11
LOPTICS = True
OMEGAMAX = 120
NEDOS = 12001
CSHIFT = 1e-06
```

#### Convergence

On the 3×3×2 mesh VASP's real part begins with the static tensor:

```
  frequency dependent      REAL DIELECTRIC FUNCTION (independent particle, no local field effects) density-density
     E(ev)        X           Y           Z          XY          YZ          ZX
    0.000000    4.390613    4.475922    4.385877    0.000753    0.038197    0.000030
```

On the 4×4×3 mesh VASP's real part begins with the static tensor:

```
  frequency dependent      REAL DIELECTRIC FUNCTION (independent particle, no local field effects) density-density
     E(ev)        X           Y           Z          XY          YZ          ZX
    0.000000    4.377633    4.474505    4.382626    0.000904    0.038182    0.000483
```

| Mesh | Distinct points | Bands | Complete to (eV) | Least direct gap (eV) | ε₁(0) along x | Along y | Along z | Mean |
| --- | --- | --- | --- | --- | --- | --- | --- | --- |
| 3×3×2 | 10 | 272 | 21.32 | 3.173 | 4.391 | 4.476 | 4.386 | 4.417 |
| 4×4×3 | 26 | 272 | 21.29 | 3.175 | 4.378 | 4.474 | 4.383 | 4.412 |

A run is complete up to its top band's lowest level, measured from the valence top. VASP rounds the number of bands up to suit its processors, so two meshes can have unlike numbers. The finer mesh is the one used from here on. As a check, the static limit was also summed directly from the dipoles at the mesh's points, as ε = 1 + (8π e²/V) Σ w r²/ΔE, where r² is the squared dipole as a mean over x, y and z, with e² = 14.400 eV Å, V = 609.57 Å³ and w each point's weight with its spins. That gives 4.413, against 4.412 from VASP. Up to 19 eV, where both runs are complete, this sum is 4.262 on the coarser mesh and 4.258 on the finer. The table shows how this sum and the oscillator strengths build up with the transitions' energy.

| Up to (eV) | ε₁(0) so far | Electrons' worth of strength |
| --- | --- | --- |
| 4 | 1.061 | 0.37 |
| 5 | 1.478 | 4.29 |
| 6 | 2.265 | 14.87 |
| 7 | 2.911 | 26.82 |
| 8 | 3.330 | 37.18 |
| 9 | 3.604 | 45.86 |
| 10 | 3.819 | 54.45 |
| 11 | 3.977 | 62.10 |
| 12 | 4.082 | 68.17 |
| 14 | 4.188 | 75.89 |
| 16 | 4.230 | 80.05 |
| 18 | 4.251 | 82.74 |
| 20 | 4.263 | 84.63 |
| 22 | 4.270 | 86.01 |
| 24 | 4.274 | 86.86 |
| 26 | 4.301 | 94.48 |
| 28 | 4.354 | 111.41 |
| 30 | 4.393 | 125.94 |
| all | 4.413 | 135.63 |

A complete set of bands would give about the cell's 168 electrons, so 32 are missing, all in transitions above 21.29 eV. One electron's strength at the energy ΔE adds (4π e² ħ²/mV)/ΔE² = 2.26 eV²/ΔE² to the static permittivity. So the permittivity here is too low, by at most 32 × 2.26/21.29² = 0.16, and by less as far as those transitions lie higher.

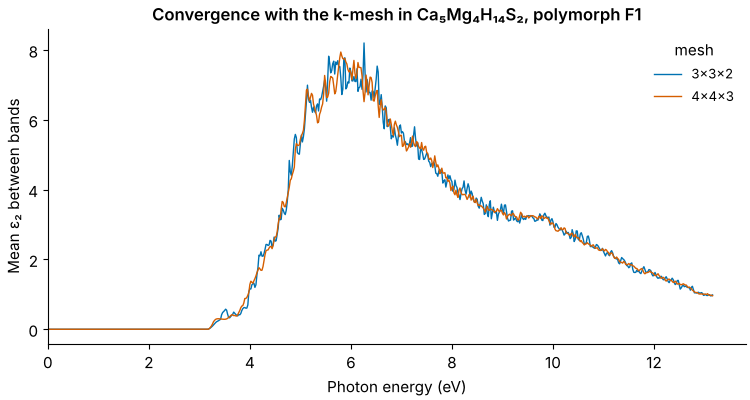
The mean ε₂ of transitions between bands on each k-mesh, as calculated, with no shift and no further smoothing.

#### The gap

The band edges were sought on the finer mesh and in a further run at the held density, at Γ and at the band edges' own points. These are VASP's levels in eV round the gap, where the edges and the least direct gap lie.

```
 k-point     1 :       0.0000    0.5000    0.0000
  band No.  band energies     occupation
     83       2.1495      2.00000
     84       2.6474      2.00000
     85       5.8223      0.00000
     86       5.8959      0.00000
 k-point     3 :       0.2500    0.0000    0.3333
  band No.  band energies     occupation
     83       1.9136      2.00000
     84       2.3857      2.00000
     85       5.7428      0.00000
     86       6.1532      0.00000
 k-point     2 :       0.0000    0.3333    0.0000
  band No.  band energies     occupation
     83       2.1508      2.00000
     84       2.6051      2.00000
     85       5.7784      0.00000
     86       5.9388      0.00000
```

So r²SCAN+rVV10 has the valence top at (0, 0.5, 0) and the conduction bottom at (0.25, 0, 0.333), and its gap is 5.7428 − 2.6474 = 3.095 eV. The least direct gap is 3.173 eV, at (0, 0.333, 0).

A semilocal functional tends to make gaps too narrow, so the levels were calculated again in the hybrid HSE06. A gap needs fewer k-points than a spectrum does. It was run at 500 eV on a 2×2×2 mesh, with the band edges' own points added at no weight where the mesh lacks them. r²SCAN was run first with the same settings and no rVV10, to give the starting orbitals and a gap to compare with.

```
 k-point     3 :       0.0000    0.5000    0.0000
  band No.  band energies     occupation
     83       2.1623      2.00000
     84       2.6559      2.00000
     85       5.8648      0.00000
     86       5.9355      0.00000
 k-point    10 :       0.2500    0.0000    0.3333
  band No.  band energies     occupation
     83       1.9230      2.00000
     84       2.3947      2.00000
     85       5.7850      0.00000
     86       6.1941      0.00000
 k-point     9 :       0.0000    0.3333    0.0000
  band No.  band energies     occupation
     83       2.1597      2.00000
     84       2.6138      2.00000
     85       5.8203      0.00000
     86       5.9795      0.00000
```

Its gap is 5.7850 − 2.6559 = 3.129 eV, and its least direct gap among these few points 3.207 eV. The hybrid then took these settings and cycles.

```
ENCUT = 500
NBANDS = 112
GGA = PE
LHFCALC = True
HFSCREEN = 0.20787
PRECFOCK = Fast
```

```
       N       E                     dE             d eps       ncg     rms          rms(c)
DAV:   1    -0.252895476845E+03   -0.25290E+03   -0.39833E+00  3224   0.103E+01    0.278E+00
DAV:   2    -0.252927581621E+03   -0.32105E-01   -0.13766E-01  3672   0.227E+00    0.242E+00
DAV:   3    -0.252922026923E+03    0.55547E-02   -0.75871E-03  3008   0.432E-01    0.184E+00
DAV:   4    -0.252918815153E+03    0.32118E-02   -0.30681E-03  2648   0.183E-01    0.136E+00
DAV:   5    -0.252917416003E+03    0.13991E-02   -0.17811E-03  2344   0.159E-01    0.101E+00
DAV:   6    -0.252916831318E+03    0.58469E-03   -0.83976E-04  2040   0.116E-01    0.744E-01
DAV:   7    -0.252916572560E+03    0.25876E-03   -0.30495E-04  1640   0.125E-01
   1 F= -.25291657E+03 E0= -.25291657E+03  d E =-.157364E-39
```

These are its levels at every point that was run.

```
 k-point     1 :       0.0000    0.0000    0.0000
  band No.  band energies     occupation
     83       1.6710      2.00000
     84       2.0471      2.00000
     85       6.0126      0.00000
     86       6.0490      0.00000
 k-point     2 :       0.5000    0.0000    0.0000
  band No.  band energies     occupation
     83       1.6259      2.00000
     84       1.7522      2.00000
     85       6.1578      0.00000
     86       6.2175      0.00000
 k-point     3 :       0.0000    0.5000    0.0000
  band No.  band energies     occupation
     83       1.7558      2.00000
     84       2.2964      2.00000
     85       6.0825      0.00000
     86       6.1179      0.00000
 k-point     4 :       0.5000    0.5000    0.0000
  band No.  band energies     occupation
     83       1.6676      2.00000
     84       1.8960      2.00000
     85       6.1034      0.00000
     86       6.1896      0.00000
 k-point     5 :       0.0000    0.0000    0.5000
  band No.  band energies     occupation
     83       1.5547      2.00000
     84       2.0589      2.00000
     85       6.0260      0.00000
     86       6.4213      0.00000
 k-point     6 :       0.5000    0.0000    0.5000
  band No.  band energies     occupation
     83       1.6742      2.00000
     84       1.8817      2.00000
     85       6.0690      0.00000
     86       6.4331      0.00000
 k-point     7 :       0.0000    0.5000    0.5000
  band No.  band energies     occupation
     83       1.8372      2.00000
     84       2.0820      2.00000
     85       6.0200      0.00000
     86       6.0441      0.00000
 k-point     8 :       0.5000    0.5000    0.5000
  band No.  band energies     occupation
     83       1.7235      2.00000
     84       1.9418      2.00000
     85       6.2547      0.00000
     86       6.4215      0.00000
 k-point     9 :       0.0000    0.3333    0.0000
  band No.  band energies     occupation
     83       1.7771      2.00000
     84       2.2496      2.00000
     85       6.0186      0.00000
     86       6.1732      0.00000
 k-point    10 :       0.2500    0.0000    0.3333
  band No.  band energies     occupation
     83       1.5262      2.00000
     84       2.0136      2.00000
     85       5.9722      0.00000
     86       6.3832      0.00000
```

The valence top lies at (0, 0.5, 0) and the conduction bottom at (0.25, 0, 0.333), so the gap is 5.9722 − 2.2964 = 3.676 eV. Among these points the least direct gap is 3.769 eV, at (0, 0.333, 0). At the same settings the hybrid thus changes the gap by +0.547 eV. Those settings, with no rVV10, a lower cutoff and fewer points, take the gap from r²SCAN+rVV10's 3.095 to 3.129 eV, which no error bar here covers. Against the gap of the spectrum's own bands, HSE06's lies 3.6758 − 3.0954 = 0.5804 eV higher. Moving all their empty levels up by that puts their least direct gap at 3.173 + 0.580 = 3.75 eV.

For an error bar both were run again on a 2×1×1 mesh. First r²SCAN, then HSE06:

```
 k-point     3 :       0.0000    0.3333    0.0000
  band No.  band energies     occupation
     83       2.1542      2.00000
     84       2.6086      1.99917
     85       5.8225      0.00000
     86       5.9807      0.00000
 k-point     4 :       0.2500    0.0000    0.3333
  band No.  band energies     occupation
     83       1.9185      2.00000
     84       2.3888      2.00000
     85       5.7865      0.00000
     86       6.1952      0.00000
```

```
 k-point     3 :       0.0000    0.3333    0.0000
  band No.  band energies     occupation
     83       1.7773      2.00000
     84       2.2476      0.00036
     85       6.0196      0.00000
     86       6.1755      0.00000
 k-point     4 :       0.2500    0.0000    0.3333
  band No.  band energies     occupation
     83       1.5124      2.00000
     84       2.0034      2.00000
     85       5.9759      0.00000
     86       6.3874      0.00000
```

Filled bands are counted from the number of electrons, so the lower half of each point's levels is filled. VASP prints other occupations for some, since it smears them, and points of no weight don't set its Fermi level.

Here the gaps are 5.7865 − 2.6086 = 3.178 eV and 5.9759 − 2.2476 = 3.728 eV, so the hybrid's change is +0.550 eV. HSE06's gaps on the two meshes differ by |3.6758 − 3.7283| = 0.0525 eV.

Spin–orbit coupling was left out, since no p, d or f shell of arsenic or a heavier element makes up 5% of either band edge.

#### Which transitions are allowed

A transition's oscillator strength along an axis is f = ΔE |r|² / (ħ²/2m), with r the dipole between its two states, read from VASP's file WAVEDER. It is added up over degenerate levels, for one spin. ħ²/2m is 3.810 eV Å². Here and below, physical constants are CODATA's. V1 is the highest filled band and C1 the lowest empty one. Here a transition counts as allowed if f reaches 0.05 along some axis, as forbidden if it stays under 0.001, and as weak in between. These are the lowest at the points of the further run, among those from at most the 11 highest filled bands to at most the 7 lowest empty ones, with r²SCAN+rVV10's own energies.

At (0, 0.5, 0):

| ΔE (eV) | From | To | r² along x, y, z (Å²) | f along x | f along y | f along z | Kind |
| --- | --- | --- | --- | --- | --- | --- | --- |
| 3.175 | V1 (H s 69%, Ca d 14% and S p 11%) | C1 (Ca d 71% and Ca s 12%) | 0.0000, 0.0316, 0.0047 | 0.0000 | 0.0264 | 0.0039 | weak |
| 3.248 | V1 (H s 69%, Ca d 14% and S p 11%) | C2 (Ca d 62% and Ca s 11%) | 0.0005, 0.0001, 0.0294 | 0.0005 | 0.0001 | 0.0251 | weak |
| 3.595 | V1 (H s 69%, Ca d 14% and S p 11%) | C3 (Ca d 66%) | 0.0030, 0.0067, 0.0035 | 0.0029 | 0.0063 | 0.0033 | weak |
| 3.673 | V2 (S p 47% and H s 39%) | C1 (Ca d 71% and Ca s 12%) | 0.0004, 0.1984, 0.0001 | 0.0004 | 0.1913 | 0.0001 | allowed |
| 3.722 | V3 (H s 72% and Ca d 12%) | C1 (Ca d 71% and Ca s 12%) | 0.0004, 0.1013, 0.0280 | 0.0004 | 0.0990 | 0.0273 | allowed |
| 3.724 | V1 (H s 69%, Ca d 14% and S p 11%) | C4 (Ca d 47% and Mg s 16%) | 0.0005, 0.0173, 0.0011 | 0.0005 | 0.0170 | 0.0011 | weak |
| 3.746 | V2 (S p 47% and H s 39%) | C2 (Ca d 62% and Ca s 11%) | 0.0001, 0.1597, 0.0140 | 0.0001 | 0.1570 | 0.0137 | allowed |
| 3.796 | V3 (H s 72% and Ca d 12%) | C2 (Ca d 62% and Ca s 11%) | 0.0001, 0.1455, 0.0024 | 0.0001 | 0.1449 | 0.0024 | allowed |
| 3.916 | V1 (H s 69%, Ca d 14% and S p 11%) | C5 (Ca d 76%) | 0.0005, 0.2279, 0.0034 | 0.0005 | 0.2343 | 0.0035 | allowed |
| 4.002 | V4 (S p 74% and H s 13%) | C1 (Ca d 71% and Ca s 12%) | 0.0331, 0.0001, 0.0000 | 0.0347 | 0.0001 | 0.0000 | weak |
| 4.063 | V1 (H s 69%, Ca d 14% and S p 11%) | C6 (Ca d 79%) | 0.0011, 0.0148, 0.1477 | 0.0012 | 0.0158 | 0.1575 | allowed |
| 4.075 | V4 (S p 74% and H s 13%) | C2 (Ca d 62% and Ca s 11%) | 0.0154, 0.0004, 0.0000 | 0.0164 | 0.0004 | 0.0000 | weak |

At (0, 0.333, 0):

| ΔE (eV) | From | To | r² along x, y, z (Å²) | f along x | f along y | f along z | Kind |
| --- | --- | --- | --- | --- | --- | --- | --- |
| 3.173 | V1 (H s 68%, Ca d 14% and S p 11%) | C1 (Ca d 70% and Ca s 12%) | 0.0006, 0.0806, 0.0173 | 0.0005 | 0.0671 | 0.0144 | allowed |
| 3.334 | V1 (H s 68%, Ca d 14% and S p 11%) | C2 (Ca d 64% and Ca s 12%) | 0.0009, 0.0106, 0.0193 | 0.0008 | 0.0093 | 0.0169 | weak |
| 3.526 | V1 (H s 68%, Ca d 14% and S p 11%) | C3 (Ca d 58% and Mg s 12%) | 0.0037, 0.0160, 0.0002 | 0.0035 | 0.0149 | 0.0001 | weak |
| 3.628 | V2 (H s 66% and S p 18%) | C1 (Ca d 70% and Ca s 12%) | 0.0005, 0.0585, 0.0447 | 0.0005 | 0.0557 | 0.0425 | allowed |
| 3.788 | V2 (H s 66% and S p 18%) | C2 (Ca d 64% and Ca s 12%) | 0.0000, 0.0343, 0.0019 | 0.0001 | 0.0341 | 0.0019 | weak |
| 3.831 | V1 (H s 68%, Ca d 14% and S p 11%) | C4 (Ca d 57% and Mg s 11%) | 0.0011, 0.0073, 0.0053 | 0.0011 | 0.0074 | 0.0053 | weak |
| 3.831 | V3 (H s 51%, S p 30% and Ca d 10%) | C1 (Ca d 70% and Ca s 12%) | 0.0003, 0.1163, 0.0017 | 0.0003 | 0.1169 | 0.0017 | allowed |
| 3.927 | V1 (H s 68%, Ca d 14% and S p 11%) | C5 (Ca d 76%) | 0.0010, 0.1500, 0.0161 | 0.0010 | 0.1546 | 0.0166 | allowed |
| 3.961 | V4 (S p 74% and H s 13%) | C1 (Ca d 70% and Ca s 12%) | 0.0233, 0.0212, 0.0004 | 0.0242 | 0.0220 | 0.0004 | weak |
| 3.980 | V2 (H s 66% and S p 18%) | C3 (Ca d 58% and Mg s 12%) | 0.0005, 0.0002, 0.0008 | 0.0006 | 0.0002 | 0.0009 | forbidden |
| 3.991 | V3 (H s 51%, S p 30% and Ca d 10%) | C2 (Ca d 64% and Ca s 12%) | 0.0000, 0.2501, 0.0522 | 0.0000 | 0.2620 | 0.0547 | allowed |
| 4.028 | V5 (S p 59% and H s 26%) | C1 (Ca d 70% and Ca s 12%) | 0.0154, 0.0548, 0.0004 | 0.0163 | 0.0579 | 0.0004 | allowed |

At (0.25, 0, 0.333):

| ΔE (eV) | From | To | r² along x, y, z (Å²) | f along x | f along y | f along z | Kind |
| --- | --- | --- | --- | --- | --- | --- | --- |
| 3.357 | V1 (H s 68%, Ca d 16% and S p 10%) | C1 (Ca d 72%) | 0.1452, 0.0460, 0.0063 | 0.1279 | 0.0405 | 0.0056 | allowed |
| 3.768 | V1 (H s 68%, Ca d 16% and S p 10%) | C2 (Ca d 70%) | 0.0068, 0.0291, 0.0751 | 0.0067 | 0.0288 | 0.0742 | allowed |
| 3.826 | V1 (H s 68%, Ca d 16% and S p 10%) | C3 (Ca d 71%) | 0.0053, 0.0134, 0.0186 | 0.0053 | 0.0135 | 0.0187 | weak |
| 3.829 | V2 (H s 62%, S p 18% and Ca d 14%) | C1 (Ca d 72%) | 0.0130, 0.0028, 0.0022 | 0.0131 | 0.0029 | 0.0022 | weak |
| 3.914 | V3 (H s 61%, S p 17% and Ca d 15%) | C1 (Ca d 72%) | 0.0085, 0.0150, 0.0017 | 0.0087 | 0.0154 | 0.0018 | weak |
| 3.944 | V4 (H s 53%, S p 27% and Ca d 12%) | C1 (Ca d 72%) | 0.0127, 0.0365, 0.0225 | 0.0132 | 0.0377 | 0.0233 | weak |
| 4.059 | V5 (H s 50%, S p 31% and Ca d 11%) | C1 (Ca d 72%) | 0.0048, 0.0161, 0.0026 | 0.0051 | 0.0171 | 0.0028 | weak |
| 4.067 | V1 (H s 68%, Ca d 16% and S p 10%) | C4 (Ca d 59% and Ca s 12%) | 0.0111, 0.0051, 0.0010 | 0.0118 | 0.0055 | 0.0010 | weak |
| 4.114 | V6 (H s 45%, S p 35% and Ca d 15%) | C1 (Ca d 72%) | 0.0102, 0.0478, 0.0010 | 0.0110 | 0.0516 | 0.0011 | allowed |
| 4.208 | V7 (H s 66%, S p 13% and Ca d 12%) | C1 (Ca d 72%) | 0.0307, 0.1003, 0.0072 | 0.0339 | 0.1108 | 0.0080 | allowed |
| 4.211 | V1 (H s 68%, Ca d 16% and S p 10%) | C5 (Ca d 76%) | 0.0351, 0.0037, 0.0171 | 0.0387 | 0.0041 | 0.0189 | weak |
| 4.240 | V2 (H s 62%, S p 18% and Ca d 14%) | C2 (Ca d 70%) | 0.0095, 0.0359, 0.0275 | 0.0106 | 0.0399 | 0.0306 | weak |

At Γ:

| ΔE (eV) | From | To | r² along x, y, z (Å²) | f along x | f along y | f along z | Kind |
| --- | --- | --- | --- | --- | --- | --- | --- |
| 3.333 | V1 (H s 68% and Ca d 14%) | C1 (Ca d 78%) | 0.0000, 0.0511, 0.0008 | 0.0000 | 0.0447 | 0.0007 | weak |
| 3.481 | V1 (H s 68% and Ca d 14%) | C2 (Ca d 46%, Mg s 20% and Ca s 14%) | 0.0090, 0.0503, 0.0027 | 0.0082 | 0.0460 | 0.0025 | weak |
| 3.598 | V1 (H s 68% and Ca d 14%) | C3 (Ca d 73%) | 0.0000, 0.0192, 0.0314 | 0.0000 | 0.0182 | 0.0296 | weak |
| 3.706 | V2 (H s 68%, S p 14% and Ca d 11%) | C1 (Ca d 78%) | 0.0000, 0.0072, 0.0000 | 0.0000 | 0.0070 | 0.0000 | weak |
| 3.840 | V3 (H s 62%, S p 18% and Ca d 14%) | C1 (Ca d 78%) | 0.0008, 0.0007, 0.0661 | 0.0008 | 0.0007 | 0.0666 | allowed |
| 3.854 | V2 (H s 68%, S p 14% and Ca d 11%) | C2 (Ca d 46%, Mg s 20% and Ca s 14%) | 0.0001, 0.0010, 0.0079 | 0.0001 | 0.0010 | 0.0080 | weak |
| 3.862 | V1 (H s 68% and Ca d 14%) | C4 (Ca d 54%, Ca s 15% and Mg s 10%) | 0.0001, 0.0009, 0.0001 | 0.0001 | 0.0009 | 0.0001 | forbidden |
| 3.949 | V4 (S p 85%) | C1 (Ca d 78%) | 0.0165, 0.0002, 0.0000 | 0.0171 | 0.0002 | 0.0000 | weak |
| 3.971 | V2 (H s 68%, S p 14% and Ca d 11%) | C3 (Ca d 73%) | 0.0000, 0.2020, 0.0896 | 0.0000 | 0.2105 | 0.0934 | allowed |
| 3.988 | V3 (H s 62%, S p 18% and Ca d 14%) | C2 (Ca d 46%, Mg s 20% and Ca s 14%) | 0.0014, 0.0129, 0.0018 | 0.0015 | 0.0135 | 0.0019 | weak |
| 4.039 | V5 (H s 46%, S p 35% and Ca d 12%) | C1 (Ca d 78%) | 0.0022, 0.0599, 0.0000 | 0.0023 | 0.0635 | 0.0000 | allowed |
| 4.067 | V6 (H s 55%, S p 26% and Ca d 11%) | C1 (Ca d 78%) | 0.0016, 0.1802, 0.0059 | 0.0018 | 0.1923 | 0.0063 | allowed |

The lowest transition, at (0, 0.333, 0), goes from H s 68%, Ca d 14% and S p 11% to Ca d 70% and Ca s 12%. It is allowed, with f = 0.067 along y.

#### The spectrum

These are rows of VASP's imaginary part, every 0.1 eV and then every 0.5, on the 4×4×3 mesh, from just under the gap, before any shift.

```
  frequency dependent IMAGINARY DIELECTRIC FUNCTION (independent particle, no local field effects) density-density
     E(ev)      X         Y         Z        XY        YZ        ZX
    2.900000    0.000000    0.000000    0.000000    0.000000    0.000000    0.000000
    3.000000    0.000000    0.000000    0.000000    0.000000    0.000000    0.000000
    3.100000    0.000000    0.000000    0.000000    0.000000    0.000000    0.000000
    3.200000    0.028646    0.031529    0.006775    0.005617   -0.005430   -0.000454
    3.300000    0.342097    0.350547    0.066514    0.040445   -0.007951    0.004138
    3.400000    0.479346    0.344052    0.068532    0.022881    0.020857    0.016597
    3.500000    0.394741    0.307836    0.153566    0.003031    0.068400    0.014774
    3.600000    0.322806    0.410658    0.335255   -0.012550    0.129135   -0.000450
    3.700000    0.186193    0.583770    0.437558   -0.009447    0.140419   -0.007595
    3.800000    0.456665    0.808833    0.345986    0.065195    0.157329   -0.001281
    3.900000    0.725670    1.373960    0.595023   -0.065289    0.215407   -0.038343
    4.000000    1.206595    1.709840    0.965918   -0.046362    0.159575   -0.021691
    4.100000    0.969837    2.196025    1.199991    0.001139    0.431038    0.081439
    4.200000    0.826454    2.454198    1.857082   -0.006086    0.911758    0.089368
    4.300000    1.025863    3.020402    2.296812    0.115275    1.065719    0.119246
    4.400000    1.243564    3.211132    2.596904   -0.071088    0.662429    0.054421
    4.500000    1.580392    3.703613    2.694449    0.049634    0.457154   -0.170988
    4.600000    1.737635    4.652276    3.034886    0.048413    0.423061   -0.223166
    4.700000    2.103031    5.164392    3.196190    0.162416    0.423406   -0.023740
    4.800000    3.109977    5.544892    4.127145   -0.050087    0.200584    0.057148
    4.900000    4.221522    5.990984    5.328575   -0.038056   -0.443441   -0.008527
    5.000000    4.236857    6.164878    6.054237   -0.044739   -0.419156   -0.058451
    5.100000    5.841553    6.565183    6.844358   -0.019815   -0.631918    0.009862
    5.200000    5.866223    7.172719    7.064853   -0.190722   -0.628871    0.054421
    5.300000    5.609006    6.343123    6.667185    0.083210   -0.581191   -0.161573
    5.400000    5.886955    6.630069    6.206576    0.093873   -0.250121    0.001588
    5.500000    6.833446    7.807513    6.446815   -0.156236   -0.708063    0.179132
    5.600000    7.428728    7.461546    6.868688    0.120804   -0.551878    0.164450
    5.700000    7.028411    6.342479    6.947219   -0.061757   -0.238925    0.048187
    5.800000    8.649022    7.500707    7.524150   -0.044856   -0.290334   -0.122952
    5.900000    8.413612    7.379173    7.165337   -0.081994    0.274400   -0.006249
    6.000000    7.653578    6.980981    7.306596    0.014013    0.317956   -0.014787
    6.100000    7.632426    6.581048    7.044204    0.345741   -0.201611    0.009307
    6.200000    7.778699    6.872812    7.866495    0.138804   -0.265194   -0.065837
    6.300000    7.802960    6.347260    7.949383   -0.125290   -0.183923    0.024215
    6.400000    8.262152    6.210215    7.316154    0.047599    0.036737    0.174734
    6.500000    7.804447    6.004993    6.602973   -0.091551   -0.030726   -0.069374
    6.600000    7.453721    5.734039    6.662106   -0.026577   -0.336758    0.081000
    6.700000    6.992813    5.334738    6.304073   -0.090955   -0.112068    0.142000
    6.800000    6.024170    5.212763    6.259171    0.077850   -0.330155    0.175897
    6.900000    6.553980    4.796723    6.245956    0.121557   -0.114306    0.037510
    7.000000    6.064213    4.879971    5.914195   -0.154939   -0.015174   -0.035476
    7.100000    5.228197    4.365210    5.688471    0.067213   -0.076135    0.044506
    7.200000    5.942149    4.746006    5.476655   -0.120791    0.155597    0.111307
    7.300000    5.930909    4.664761    5.646439   -0.071524   -0.279172   -0.182820
    7.400000    6.443706    4.513574    5.495413    0.146819   -0.112055   -0.055010
    7.500000    5.879706    4.189530    5.062166   -0.105147   -0.017295   -0.059302
    7.600000    5.559536    4.096470    4.871178   -0.068263   -0.053226   -0.004219
    7.700000    5.462424    3.871813    4.529573    0.151216   -0.097253    0.057265
    7.800000    5.383465    4.114053    4.442492   -0.014289    0.199427   -0.056515
    7.900000    4.993545    3.856435    4.348606    0.013038    0.208603   -0.120786
    8.000000    4.517818    3.629657    4.025167   -0.029671    0.054443   -0.053406
    8.100000    4.094209    3.566187    3.832497   -0.165100    0.190470    0.052483
    8.200000    4.158858    3.749309    3.694589    0.103591    0.218953    0.026793
    8.300000    3.999094    3.601095    3.563404    0.070418    0.157812   -0.045806
    8.400000    4.004292    3.891570    3.427693    0.048130    0.298999   -0.002003
    8.500000    3.911022    3.744612    3.134012   -0.114911    0.298875   -0.022914
    8.600000    3.490273    3.854459    3.139594   -0.012989    0.375752   -0.069622
    8.700000    3.664799    3.791073    3.130332   -0.032299    0.305520   -0.120862
    8.800000    3.523176    3.600516    3.148417    0.010321    0.244207   -0.022768
    8.900000    3.727178    3.718857    2.989672    0.049069    0.242764   -0.048395
    9.000000    3.491467    3.629976    2.849686    0.039772    0.147761    0.133383
    9.100000    3.367473    3.565543    2.820744   -0.014836    0.102110    0.035199
    9.200000    3.649082    3.506188    2.789159   -0.001604   -0.026246    0.047836
    9.300000    3.303886    3.228887    2.821779    0.069227    0.039895   -0.007792
    9.400000    3.233278    3.395475    2.950297   -0.080612    0.152489   -0.065593
    9.500000    3.243008    3.477380    3.063964   -0.086496    0.159144    0.073197
    9.600000    3.388549    3.488401    2.905415   -0.073510    0.199884   -0.052539
    9.700000    3.387058    3.326848    2.786082   -0.025644    0.252514   -0.027711
    9.800000    3.229689    3.533518    2.930330    0.022416    0.341501   -0.019727
    9.900000    3.225020    3.487433    2.858277    0.014450    0.357092   -0.039245
   10.000000    2.953398    3.435623    2.727541    0.010165    0.317946   -0.014267
   10.100000    2.871883    3.073460    2.476182   -0.042973    0.164447   -0.027328
   10.200000    2.904840    3.240077    2.407152   -0.027902    0.140002    0.060103
   10.300000    2.798385    2.976199    2.435607    0.040664    0.000829   -0.039578
   10.400000    2.677710    2.928032    2.385415    0.006303    0.053367    0.070543
   10.500000    2.745685    2.852081    2.283116    0.084915    0.052024    0.071122
   10.600000    2.585636    2.627371    2.193401    0.030911   -0.036434    0.042981
   10.700000    2.549331    2.550003    2.242671   -0.003739   -0.102646    0.009617
   10.800000    2.505067    2.432068    2.320055   -0.049214   -0.165535   -0.079423
   10.900000    2.420875    2.226340    2.168207   -0.045303   -0.038752   -0.079442
   11.000000    2.275321    2.352476    2.163575    0.018914   -0.021283   -0.006550
   11.100000    2.184596    2.201557    2.260463   -0.000272   -0.034806   -0.033766
   11.200000    1.873913    2.130583    2.253532   -0.006324   -0.004045    0.027094
   11.300000    1.832666    1.978074    2.220847    0.033126    0.002652    0.011324
   11.400000    1.808084    1.919651    2.120780    0.010972   -0.028026   -0.023933
   11.500000    1.698802    1.875807    2.123190    0.035839   -0.077701   -0.020434
   11.600000    1.618975    1.760799    2.031067    0.009312   -0.011532   -0.049838
   11.700000    1.532724    1.634694    1.857538    0.013963   -0.056854   -0.013872
   11.800000    1.536926    1.581266    1.730842    0.044469   -0.075293    0.026845
   11.900000    1.497655    1.525078    1.881725   -0.038415   -0.070872    0.016207
   12.000000    1.401873    1.446850    1.837825   -0.034544   -0.032719    0.003318
   12.100000    1.374023    1.491408    1.762559   -0.025815   -0.016327    0.003895
   12.200000    1.258664    1.481348    1.688885   -0.015837   -0.010210   -0.002988
   12.300000    1.376257    1.399135    1.554990    0.021774   -0.022617    0.041892
   12.400000    1.268296    1.267091    1.486321   -0.009525   -0.022722   -0.016488
   12.500000    1.226812    1.224499    1.484052    0.001832   -0.063720    0.010625
   12.600000    1.205754    1.271819    1.373480   -0.013099   -0.023162    0.001892
   12.700000    1.156003    1.196472    1.292888    0.003711   -0.028357    0.009461
   12.800000    1.018412    1.065172    1.141773    0.011660    0.025303   -0.011969
   12.900000    0.945980    0.976402    1.125239   -0.004183   -0.014802   -0.011315
   13.000000    0.911353    0.979206    1.130766    0.005953   -0.063380   -0.022586
   13.100000    0.919081    0.964352    1.022314    0.035635   -0.051149    0.029897
   13.500000    0.767128    0.793499    0.829692    0.009164   -0.043357   -0.009223
   14.000000    0.700049    0.703937    0.714151    0.012506   -0.046629   -0.003092
   14.500000    0.572657    0.562384    0.610524   -0.007101   -0.022905   -0.006966
   15.000000    0.447245    0.495207    0.513247   -0.002994   -0.036821   -0.006094
   15.500000    0.367370    0.404845    0.434292   -0.000691   -0.006513    0.006549
   16.000000    0.334115    0.353849    0.392528    0.001471   -0.004010   -0.005721
   16.500000    0.282193    0.322379    0.339040    0.006618   -0.001156    0.001116
   17.000000    0.276470    0.281909    0.295941    0.001545   -0.009747    0.009635
   17.500000    0.232141    0.243359    0.250600    0.005061   -0.012303    0.001691
   18.000000    0.204237    0.226290    0.214144   -0.002136   -0.009146   -0.002782
   18.500000    0.183115    0.201434    0.210367   -0.001542   -0.002657   -0.000204
   19.000000    0.171473    0.186287    0.181419   -0.000545   -0.003374   -0.000366
   19.500000    0.149829    0.162870    0.160665    0.003087   -0.007944    0.000772
   20.000000    0.132530    0.137639    0.145921   -0.001397   -0.001682    0.000403
   20.500000    0.124324    0.128095    0.145615    0.003600    0.000099   -0.000433
   21.000000    0.118006    0.111926    0.130866    0.000914   -0.005059    0.000983
```

Every transition under 30 eV was moved up by the 0.580 eV that brings the gap to HSE06's, with its dipole kept, and ε₁ was found again. That takes the mean static permittivity from 4.41 to 4.14, with principal values from 4.11 to 4.21.

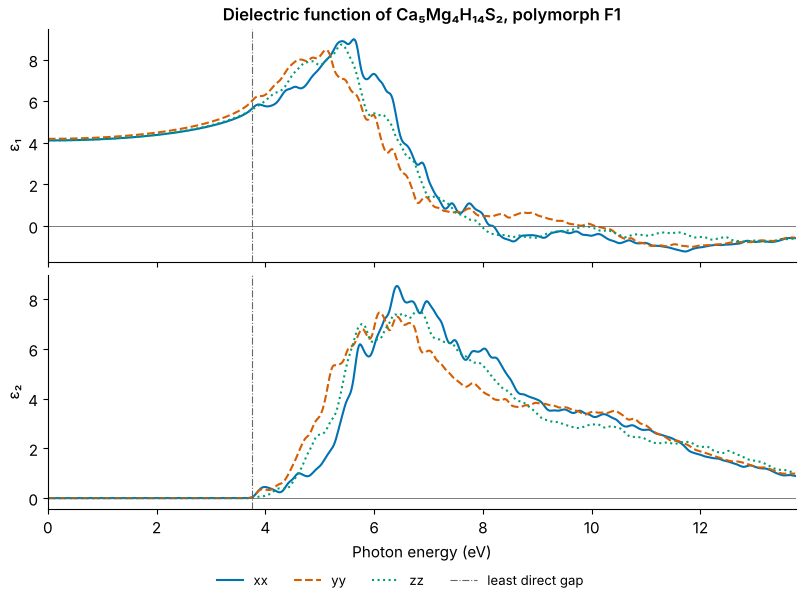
The real (top) and imaginary (bottom) diagonal parts of the dielectric tensor from independent transitions in r²SCAN+rVV10, moved up by 0.58 eV to HSE06's gap, smoothed by 0.05 eV.

The table gives the tensor that results, in the axes above, each value as a mean over 0.02 eV. The complex index is n + ik = √ε, the absorption coefficient is α = 4πk/λ, and the reflectance face on is |(√ε − 1)/(√ε + 1)|². In the table n, k and α are those of the mean of the tensor's diagonal, and R is the mean over its three principal polarisations.

| Energy (eV) | ε₁ xx | ε₁ yy | ε₁ zz | ε₁ xy | ε₁ xz | ε₁ yz | ε₂ xx | ε₂ yy | ε₂ zz | ε₂ xy | ε₂ xz | ε₂ yz | n | k | α (1/µm) | R (%) |
| --- | --- | --- | --- | --- | --- | --- | --- | --- | --- | --- | --- | --- | --- | --- | --- | --- |
| 0.0 | 4.12 | 4.20 | 4.12 | 0.00 | 0.00 | 0.03 | 0.00 | 0.00 | 0.00 | 0.00 | 0.00 | 0.00 | 2.036 | 0.000 | 0.00 | 11.6 |
| 0.5 | 4.13 | 4.21 | 4.13 | 0.00 | 0.00 | 0.03 | 0.00 | 0.00 | 0.00 | 0.00 | 0.00 | 0.00 | 2.040 | 0.000 | 0.00 | 11.7 |
| 1.0 | 4.18 | 4.26 | 4.18 | 0.00 | 0.00 | 0.03 | 0.00 | 0.00 | 0.00 | 0.00 | 0.00 | 0.00 | 2.051 | 0.000 | 0.00 | 11.9 |
| 1.5 | 4.26 | 4.36 | 4.26 | 0.00 | 0.00 | 0.04 | 0.00 | 0.00 | 0.00 | 0.00 | 0.00 | 0.00 | 2.072 | 0.000 | 0.00 | 12.2 |
| 2.0 | 4.38 | 4.50 | 4.39 | 0.00 | 0.00 | 0.04 | 0.00 | 0.00 | 0.00 | 0.00 | 0.00 | 0.00 | 2.103 | 0.000 | 0.00 | 12.6 |
| 2.5 | 4.56 | 4.70 | 4.58 | 0.00 | 0.00 | 0.05 | 0.00 | 0.00 | 0.00 | 0.00 | 0.00 | 0.00 | 2.148 | 0.000 | 0.00 | 13.3 |
| 2.8 | 4.70 | 4.87 | 4.73 | 0.00 | 0.00 | 0.06 | 0.00 | 0.00 | 0.00 | 0.00 | 0.00 | 0.00 | 2.183 | 0.000 | 0.00 | 13.8 |
| 2.9 | 4.76 | 4.94 | 4.78 | 0.00 | 0.00 | 0.06 | 0.00 | 0.00 | 0.00 | 0.00 | 0.00 | 0.00 | 2.197 | 0.000 | 0.00 | 14.0 |
| 3.0 | 4.82 | 5.01 | 4.85 | 0.00 | 0.00 | 0.06 | 0.00 | 0.00 | 0.00 | 0.00 | 0.00 | 0.00 | 2.212 | 0.000 | 0.00 | 14.2 |
| 3.1 | 4.88 | 5.09 | 4.92 | 0.00 | 0.00 | 0.07 | 0.00 | 0.00 | 0.00 | 0.00 | 0.00 | 0.00 | 2.228 | 0.000 | 0.00 | 14.5 |
| 3.2 | 4.95 | 5.18 | 4.99 | 0.00 | 0.00 | 0.07 | 0.00 | 0.00 | 0.00 | 0.00 | 0.00 | 0.00 | 2.245 | 0.000 | 0.00 | 14.7 |
| 3.3 | 5.03 | 5.28 | 5.07 | 0.00 | 0.00 | 0.08 | 0.00 | 0.00 | 0.00 | 0.00 | 0.00 | 0.00 | 2.265 | 0.000 | 0.00 | 15.0 |
| 3.4 | 5.12 | 5.39 | 5.16 | 0.00 | 0.00 | 0.08 | 0.00 | 0.00 | 0.00 | 0.00 | 0.00 | 0.00 | 2.286 | 0.000 | 0.00 | 15.3 |
| 3.5 | 5.23 | 5.52 | 5.27 | 0.01 | 0.00 | 0.09 | 0.00 | 0.00 | 0.00 | 0.00 | 0.00 | 0.00 | 2.310 | 0.000 | 0.00 | 15.7 |
| 3.6 | 5.35 | 5.67 | 5.38 | 0.01 | 0.00 | 0.10 | 0.00 | 0.00 | 0.00 | 0.00 | 0.00 | 0.00 | 2.338 | 0.000 | 0.00 | 16.1 |
| 3.7 | 5.51 | 5.86 | 5.51 | 0.01 | 0.00 | 0.11 | 0.00 | 0.00 | 0.00 | 0.00 | 0.00 | 0.00 | 2.372 | 0.000 | 0.00 | 16.5 |
| 3.8 | 5.78 | 6.18 | 5.69 | 0.03 | 0.01 | 0.12 | 0.07 | 0.08 | 0.02 | 0.01 | 0.00 | -0.01 | 2.425 | 0.012 | 0.45 | 17.3 |
| 3.9 | 5.86 | 6.25 | 5.83 | 0.00 | 0.01 | 0.18 | 0.39 | 0.39 | 0.07 | 0.04 | 0.01 | 0.00 | 2.446 | 0.058 | 2.28 | 17.6 |
| 4.0 | 5.74 | 6.29 | 6.04 | -0.02 | 0.01 | 0.21 | 0.48 | 0.34 | 0.09 | 0.02 | 0.02 | 0.03 | 2.455 | 0.061 | 2.49 | 17.8 |
| 4.1 | 5.77 | 6.56 | 6.25 | -0.03 | -0.02 | 0.22 | 0.38 | 0.32 | 0.17 | 0.00 | 0.01 | 0.07 | 2.490 | 0.058 | 2.41 | 18.2 |
| 4.2 | 5.88 | 6.91 | 6.44 | -0.01 | -0.01 | 0.22 | 0.28 | 0.51 | 0.37 | -0.02 | 0.00 | 0.14 | 2.533 | 0.077 | 3.27 | 18.8 |
| 4.3 | 6.27 | 7.05 | 6.50 | 0.04 | 0.00 | 0.19 | 0.20 | 0.54 | 0.40 | 0.01 | -0.01 | 0.12 | 2.572 | 0.074 | 3.25 | 19.4 |
| 4.4 | 6.65 | 7.52 | 6.84 | -0.01 | -0.01 | 0.25 | 0.61 | 0.88 | 0.35 | 0.09 | 0.01 | 0.17 | 2.648 | 0.116 | 5.16 | 20.5 |
| 4.5 | 6.61 | 7.75 | 7.27 | -0.09 | -0.01 | 0.26 | 0.70 | 1.34 | 0.61 | -0.12 | -0.04 | 0.22 | 2.690 | 0.164 | 7.49 | 21.1 |
| 4.6 | 6.59 | 8.02 | 7.54 | 0.04 | 0.09 | 0.40 | 1.13 | 1.92 | 1.07 | 0.00 | -0.03 | 0.22 | 2.729 | 0.252 | 11.75 | 21.8 |
| 4.7 | 6.62 | 8.06 | 7.91 | 0.05 | 0.04 | 0.58 | 0.97 | 2.29 | 1.32 | 0.00 | 0.08 | 0.59 | 2.758 | 0.277 | 13.19 | 22.3 |
| 4.8 | 6.95 | 7.85 | 7.78 | 0.08 | -0.01 | 0.10 | 0.81 | 2.41 | 1.84 | 0.03 | 0.08 | 0.91 | 2.761 | 0.306 | 14.88 | 22.6 |
| 4.9 | 7.33 | 8.09 | 7.93 | -0.09 | -0.07 | -0.31 | 1.09 | 3.23 | 2.42 | 0.05 | 0.12 | 1.04 | 2.818 | 0.399 | 19.82 | 23.8 |
| 5.0 | 7.55 | 8.07 | 7.61 | 0.00 | -0.18 | -0.59 | 1.25 | 3.31 | 2.56 | -0.11 | 0.03 | 0.64 | 2.814 | 0.422 | 21.38 | 23.7 |
| 5.1 | 7.94 | 8.55 | 7.83 | 0.05 | -0.11 | -0.58 | 1.54 | 3.90 | 2.51 | 0.05 | -0.18 | 0.38 | 2.884 | 0.459 | 23.74 | 24.7 |
| 5.2 | 8.25 | 8.48 | 8.13 | 0.07 | 0.11 | -0.48 | 1.92 | 5.26 | 3.16 | 0.11 | -0.18 | 0.52 | 2.938 | 0.586 | 30.90 | 26.1 |
| 5.3 | 8.78 | 7.28 | 8.48 | -0.20 | 0.13 | -0.87 | 2.28 | 5.19 | 3.39 | 0.11 | 0.02 | 0.30 | 2.926 | 0.619 | 33.24 | 26.3 |
| 5.4 | 8.86 | 6.90 | 8.85 | -0.07 | -0.01 | -0.95 | 3.19 | 5.38 | 4.37 | -0.03 | 0.01 | 0.17 | 2.955 | 0.729 | 39.92 | 27.2 |
| 5.5 | 8.60 | 7.01 | 8.44 | -0.24 | 0.03 | -0.87 | 4.28 | 6.12 | 5.56 | -0.18 | -0.02 | -0.51 | 2.970 | 0.895 | 49.91 | 28.4 |
| 5.6 | 8.99 | 6.30 | 7.89 | 0.14 | 0.15 | -0.59 | 4.47 | 6.02 | 6.12 | 0.01 | 0.07 | -0.38 | 2.935 | 0.943 | 53.52 | 28.5 |
| 5.7 | 8.85 | 6.21 | 7.14 | -0.08 | -0.01 | -0.51 | 6.68 | 6.72 | 7.14 | -0.04 | 0.02 | -0.77 | 2.956 | 1.158 | 66.89 | 30.4 |
| 5.8 | 7.16 | 5.43 | 6.18 | 0.25 | -0.06 | -0.29 | 5.94 | 7.06 | 7.27 | -0.12 | 0.01 | -0.69 | 2.780 | 1.215 | 71.44 | 29.6 |
| 5.9 | 7.00 | 4.98 | 5.08 | 0.11 | 0.03 | 0.08 | 5.59 | 6.42 | 6.37 | 0.14 | -0.19 | -0.53 | 2.651 | 1.156 | 69.12 | 27.9 |
| 6.0 | 7.40 | 5.50 | 5.45 | -0.13 | 0.20 | -0.22 | 6.08 | 6.79 | 6.22 | 0.11 | 0.05 | -0.28 | 2.734 | 1.164 | 70.79 | 28.6 |
| 6.1 | 6.72 | 4.20 | 5.09 | 0.18 | 0.06 | 0.10 | 6.38 | 7.44 | 6.11 | 0.01 | 0.23 | -0.60 | 2.633 | 1.262 | 78.03 | 29.0 |
| 6.2 | 6.52 | 3.52 | 5.27 | -0.12 | -0.15 | 0.23 | 7.47 | 7.22 | 6.99 | 0.06 | 0.17 | -0.57 | 2.641 | 1.368 | 85.98 | 30.4 |
| 6.3 | 6.70 | 3.80 | 5.11 | -0.03 | -0.33 | 0.16 | 7.63 | 6.43 | 7.04 | -0.01 | -0.12 | -0.37 | 2.641 | 1.331 | 85.00 | 29.8 |
| 6.4 | 5.32 | 3.25 | 4.10 | 0.01 | 0.06 | 0.69 | 8.71 | 7.50 | 7.30 | -0.07 | -0.08 | -0.03 | 2.562 | 1.530 | 99.23 | 31.9 |
| 6.5 | 3.91 | 2.37 | 4.11 | -0.10 | -0.04 | 0.19 | 8.31 | 7.11 | 7.39 | -0.29 | -0.12 | 0.23 | 2.431 | 1.564 | 103.02 | 31.7 |
| 6.6 | 4.04 | 2.54 | 3.32 | 0.31 | -0.04 | -0.12 | 7.56 | 7.00 | 6.90 | 0.11 | 0.02 | 0.31 | 2.364 | 1.513 | 101.20 | 30.6 |
| 6.7 | 3.71 | 2.06 | 3.29 | -0.09 | 0.00 | -0.03 | 7.90 | 7.09 | 6.98 | 0.23 | 0.02 | -0.06 | 2.339 | 1.566 | 106.36 | 31.3 |
| 6.8 | 2.67 | 0.65 | 2.39 | -0.24 | 0.20 | 0.07 | 7.61 | 6.35 | 7.86 | 0.01 | 0.09 | -0.34 | 2.170 | 1.675 | 115.45 | 32.8 |
| 6.9 | 3.09 | 1.07 | 1.68 | 0.11 | -0.02 | 0.15 | 7.71 | 5.85 | 7.56 | 0.05 | -0.08 | -0.17 | 2.150 | 1.636 | 114.44 | 31.9 |
| 7.0 | 1.84 | 1.17 | 1.08 | -0.13 | 0.07 | -0.03 | 8.07 | 6.14 | 7.03 | 0.06 | 0.16 | 0.11 | 2.070 | 1.709 | 121.28 | 32.9 |
| 7.1 | 1.51 | 0.71 | 1.36 | 0.03 | 0.07 | -0.03 | 7.99 | 5.91 | 6.63 | -0.07 | -0.06 | -0.02 | 2.017 | 1.696 | 122.05 | 32.6 |
| 7.2 | 1.26 | 0.79 | 1.23 | -0.08 | 0.13 | 0.10 | 7.23 | 5.47 | 6.40 | -0.02 | 0.17 | -0.32 | 1.943 | 1.638 | 119.52 | 31.4 |
| 7.3 | 0.61 | 0.57 | 1.15 | 0.19 | -0.07 | -0.05 | 6.53 | 5.06 | 6.12 | -0.04 | 0.07 | -0.21 | 1.835 | 1.609 | 119.05 | 30.9 |
| 7.4 | 1.07 | 0.46 | 0.88 | 0.09 | -0.07 | 0.18 | 5.90 | 5.01 | 6.15 | 0.08 | 0.18 | -0.32 | 1.809 | 1.572 | 117.90 | 30.2 |
| 7.5 | 0.79 | 0.65 | 0.51 | -0.06 | -0.09 | 0.34 | 6.47 | 4.82 | 6.07 | 0.17 | 0.05 | -0.01 | 1.799 | 1.609 | 122.28 | 30.9 |
| 7.6 | 0.52 | 0.55 | 0.53 | 0.03 | -0.07 | 0.15 | 5.61 | 4.47 | 5.66 | -0.08 | -0.08 | -0.08 | 1.704 | 1.539 | 118.56 | 29.5 |
| 7.7 | 1.12 | 0.84 | 0.41 | -0.19 | -0.10 | 0.38 | 5.36 | 4.45 | 5.66 | 0.01 | 0.01 | 0.09 | 1.733 | 1.488 | 116.15 | 28.4 |
| 7.8 | 1.03 | 0.79 | 0.27 | -0.02 | -0.14 | -0.03 | 6.24 | 4.84 | 5.52 | -0.10 | 0.04 | 0.06 | 1.771 | 1.562 | 123.48 | 30.0 |
| 7.9 | 0.74 | 0.45 | 0.18 | 0.11 | 0.07 | 0.17 | 5.95 | 4.51 | 5.58 | -0.05 | -0.04 | -0.24 | 1.706 | 1.567 | 125.47 | 30.1 |
| 8.0 | 0.57 | 0.35 | -0.12 | -0.10 | -0.02 | 0.29 | 5.92 | 4.24 | 5.35 | 0.06 | -0.13 | -0.08 | 1.650 | 1.567 | 127.06 | 30.3 |
| 8.1 | -0.11 | 0.48 | -0.28 | 0.01 | -0.03 | 0.21 | 5.86 | 4.20 | 5.08 | -0.11 | -0.10 | 0.04 | 1.592 | 1.584 | 130.02 | 30.8 |
| 8.2 | 0.12 | 0.40 | -0.41 | 0.05 | 0.15 | 0.24 | 5.45 | 3.81 | 4.66 | -0.07 | 0.11 | -0.04 | 1.529 | 1.517 | 126.05 | 29.6 |
| 8.3 | -0.43 | 0.55 | -0.43 | -0.02 | -0.20 | 0.43 | 5.57 | 3.99 | 4.57 | 0.16 | -0.04 | -0.05 | 1.518 | 1.552 | 130.53 | 30.5 |
| 8.4 | -0.70 | 0.61 | -0.43 | -0.10 | -0.06 | 0.41 | 5.10 | 4.03 | 4.30 | -0.09 | -0.07 | 0.31 | 1.467 | 1.526 | 129.95 | 30.4 |
| 8.5 | -0.63 | 0.37 | -0.54 | -0.03 | 0.10 | 0.11 | 4.82 | 3.67 | 4.23 | -0.03 | -0.07 | 0.14 | 1.411 | 1.502 | 129.41 | 29.9 |
| 8.6 | -0.81 | 0.57 | -0.53 | -0.09 | 0.11 | 0.15 | 4.48 | 3.79 | 4.04 | -0.09 | 0.00 | 0.00 | 1.388 | 1.477 | 128.77 | 29.7 |
| 8.7 | -0.38 | 0.70 | -0.37 | 0.19 | 0.04 | 0.26 | 4.05 | 3.53 | 3.77 | -0.07 | 0.08 | 0.19 | 1.371 | 1.378 | 121.53 | 27.3 |
| 8.8 | -0.46 | 0.64 | -0.51 | 0.05 | -0.09 | 0.15 | 4.14 | 3.77 | 3.66 | 0.08 | 0.00 | 0.20 | 1.369 | 1.408 | 125.59 | 28.2 |
| 8.9 | -0.38 | 0.77 | -0.52 | 0.05 | 0.07 | 0.21 | 4.03 | 3.71 | 3.58 | 0.12 | 0.00 | 0.14 | 1.366 | 1.381 | 124.61 | 27.6 |
| 9.0 | -0.49 | 0.47 | -0.57 | -0.11 | -0.03 | 0.24 | 4.05 | 3.93 | 3.46 | 0.03 | -0.03 | 0.39 | 1.345 | 1.417 | 129.23 | 28.8 |
| 9.1 | -0.63 | 0.46 | -0.43 | 0.04 | -0.02 | 0.08 | 3.80 | 3.72 | 3.12 | -0.11 | 0.01 | 0.27 | 1.295 | 1.371 | 126.43 | 27.9 |
| 9.2 | -0.47 | 0.28 | -0.35 | -0.02 | -0.07 | 0.03 | 3.48 | 3.75 | 3.20 | -0.02 | -0.11 | 0.37 | 1.284 | 1.352 | 126.11 | 27.3 |
| 9.3 | -0.35 | 0.28 | -0.31 | 0.08 | 0.07 | -0.06 | 3.55 | 3.77 | 2.96 | -0.01 | -0.08 | 0.30 | 1.285 | 1.334 | 125.70 | 26.7 |
| 9.4 | -0.28 | 0.26 | -0.33 | 0.00 | 0.05 | -0.08 | 3.52 | 3.61 | 3.09 | 0.01 | 0.00 | 0.22 | 1.283 | 1.328 | 126.51 | 26.5 |
| 9.5 | -0.33 | 0.21 | -0.25 | 0.08 | 0.12 | -0.15 | 3.59 | 3.70 | 2.95 | 0.08 | -0.03 | 0.18 | 1.283 | 1.330 | 128.09 | 26.6 |
| 9.6 | -0.35 | 0.09 | -0.16 | -0.07 | 0.02 | -0.13 | 3.40 | 3.58 | 2.85 | 0.01 | 0.14 | 0.13 | 1.253 | 1.307 | 127.20 | 26.2 |
| 9.7 | -0.18 | 0.10 | -0.11 | -0.04 | -0.04 | -0.10 | 3.42 | 3.57 | 2.84 | -0.09 | 0.02 | 0.09 | 1.267 | 1.292 | 127.04 | 25.6 |
| 9.8 | -0.44 | -0.02 | -0.01 | 0.09 | -0.06 | -0.08 | 3.60 | 3.48 | 2.85 | 0.12 | 0.02 | -0.05 | 1.256 | 1.317 | 130.81 | 26.3 |
| 9.9 | -0.35 | 0.17 | 0.03 | -0.13 | -0.02 | 0.06 | 3.29 | 3.25 | 2.85 | 0.06 | -0.01 | 0.02 | 1.240 | 1.261 | 126.56 | 25.0 |
| 10.0 | -0.48 | 0.11 | -0.11 | -0.04 | 0.04 | 0.11 | 3.24 | 3.49 | 2.96 | -0.06 | -0.06 | 0.18 | 1.241 | 1.303 | 132.03 | 26.3 |
| 10.1 | -0.36 | -0.06 | -0.17 | -0.04 | -0.01 | 0.02 | 3.24 | 3.36 | 2.97 | -0.07 | 0.11 | 0.12 | 1.224 | 1.303 | 133.39 | 26.3 |
| 10.2 | -0.42 | -0.10 | -0.30 | 0.02 | 0.00 | 0.06 | 3.43 | 3.45 | 2.85 | -0.12 | -0.03 | 0.18 | 1.221 | 1.328 | 137.32 | 27.1 |
| 10.3 | -0.63 | -0.08 | -0.14 | 0.12 | -0.02 | 0.07 | 3.39 | 3.41 | 2.90 | 0.01 | -0.04 | 0.32 | 1.217 | 1.328 | 138.64 | 27.2 |
| 10.4 | -0.71 | -0.25 | -0.34 | 0.06 | -0.02 | -0.11 | 3.17 | 3.48 | 2.87 | 0.05 | -0.07 | 0.30 | 1.177 | 1.349 | 142.17 | 28.2 |
| 10.5 | -0.92 | -0.53 | -0.39 | 0.04 | 0.05 | -0.15 | 3.07 | 3.44 | 2.83 | 0.06 | -0.02 | 0.33 | 1.131 | 1.376 | 146.40 | 29.7 |
| 10.6 | -0.80 | -0.67 | -0.61 | -0.06 | 0.08 | -0.28 | 2.87 | 3.40 | 2.68 | -0.03 | 0.05 | 0.33 | 1.088 | 1.370 | 147.19 | 30.1 |
| 10.7 | -0.62 | -0.52 | -0.45 | 0.04 | 0.06 | -0.28 | 2.91 | 3.13 | 2.46 | 0.01 | 0.02 | 0.14 | 1.084 | 1.307 | 141.77 | 28.3 |
| 10.8 | -0.82 | -0.71 | -0.34 | 0.00 | -0.03 | -0.28 | 2.95 | 3.29 | 2.47 | -0.05 | 0.04 | 0.14 | 1.084 | 1.340 | 146.70 | 29.2 |
| 10.9 | -0.84 | -0.80 | -0.40 | 0.00 | 0.07 | -0.23 | 2.76 | 2.93 | 2.43 | 0.01 | -0.03 | 0.00 | 1.027 | 1.317 | 145.54 | 29.6 |
| 11.0 | -0.74 | -0.86 | -0.46 | 0.01 | 0.02 | -0.19 | 2.71 | 2.91 | 2.33 | 0.00 | 0.09 | 0.09 | 1.012 | 1.309 | 145.90 | 29.6 |
| 11.1 | -0.95 | -1.02 | -0.43 | 0.01 | -0.06 | -0.30 | 2.72 | 2.76 | 2.27 | 0.10 | 0.05 | 0.02 | 0.977 | 1.324 | 149.00 | 30.8 |
| 11.2 | -0.94 | -0.93 | -0.36 | -0.03 | -0.04 | -0.27 | 2.53 | 2.57 | 2.14 | 0.02 | 0.07 | -0.07 | 0.945 | 1.278 | 145.10 | 30.1 |
| 11.3 | -1.00 | -0.93 | -0.34 | -0.08 | -0.08 | -0.20 | 2.53 | 2.55 | 2.22 | -0.03 | 0.02 | -0.10 | 0.946 | 1.285 | 147.17 | 30.4 |
| 11.4 | -1.02 | -1.01 | -0.37 | -0.02 | -0.05 | -0.05 | 2.45 | 2.36 | 2.28 | -0.05 | -0.09 | -0.14 | 0.920 | 1.284 | 148.35 | 31.1 |
| 11.5 | -1.11 | -0.85 | -0.36 | 0.03 | 0.04 | -0.05 | 2.42 | 2.25 | 2.12 | -0.05 | -0.07 | -0.01 | 0.900 | 1.257 | 146.52 | 30.5 |
| 11.6 | -1.13 | -0.94 | -0.25 | 0.04 | 0.01 | -0.14 | 2.24 | 2.31 | 2.19 | 0.02 | -0.02 | -0.04 | 0.895 | 1.255 | 147.54 | 30.8 |
| 11.7 | -1.23 | -0.93 | -0.36 | 0.00 | 0.06 | -0.06 | 2.08 | 2.14 | 2.17 | -0.02 | -0.01 | -0.01 | 0.852 | 1.251 | 148.38 | 32.0 |
| 11.8 | -1.16 | -1.02 | -0.48 | 0.01 | 0.02 | -0.11 | 1.81 | 2.08 | 2.22 | -0.02 | 0.05 | -0.02 | 0.817 | 1.245 | 148.95 | 33.2 |
| 11.9 | -1.08 | -0.99 | -0.60 | 0.04 | -0.05 | -0.11 | 1.78 | 1.90 | 2.12 | 0.04 | -0.01 | -0.02 | 0.788 | 1.229 | 148.20 | 33.4 |
| 12.0 | -1.04 | -0.95 | -0.56 | 0.02 | -0.01 | -0.14 | 1.77 | 1.90 | 2.08 | 0.02 | -0.03 | -0.05 | 0.790 | 1.215 | 147.75 | 32.8 |
| 12.1 | -0.97 | -0.95 | -0.54 | -0.01 | -0.01 | -0.07 | 1.65 | 1.82 | 2.10 | 0.03 | -0.03 | -0.09 | 0.778 | 1.194 | 146.40 | 32.7 |
| 12.2 | -0.92 | -0.91 | -0.71 | 0.00 | 0.02 | -0.10 | 1.62 | 1.75 | 1.96 | 0.00 | -0.05 | -0.03 | 0.749 | 1.187 | 146.79 | 33.2 |
| 12.3 | -0.84 | -0.87 | -0.58 | 0.01 | 0.05 | -0.10 | 1.60 | 1.64 | 1.86 | 0.02 | -0.02 | -0.07 | 0.742 | 1.145 | 142.75 | 32.0 |
| 12.4 | -0.93 | -0.86 | -0.54 | -0.06 | 0.03 | -0.03 | 1.50 | 1.55 | 1.72 | 0.03 | 0.03 | -0.05 | 0.705 | 1.128 | 141.72 | 32.8 |
| 12.5 | -0.89 | -0.84 | -0.52 | -0.01 | -0.02 | -0.04 | 1.51 | 1.54 | 1.97 | -0.03 | 0.00 | -0.09 | 0.735 | 1.136 | 143.97 | 32.3 |
| 12.6 | -0.87 | -0.74 | -0.71 | 0.01 | 0.00 | -0.03 | 1.38 | 1.46 | 1.78 | -0.03 | 0.01 | -0.02 | 0.688 | 1.118 | 142.76 | 33.2 |
| 12.7 | -0.88 | -0.79 | -0.75 | 0.03 | 0.01 | -0.02 | 1.32 | 1.47 | 1.73 | 0.00 | -0.01 | -0.02 | 0.672 | 1.121 | 144.34 | 34.0 |
| 12.8 | -0.77 | -0.82 | -0.77 | 0.02 | 0.03 | -0.05 | 1.20 | 1.42 | 1.63 | 0.00 | 0.01 | -0.01 | 0.645 | 1.098 | 142.41 | 34.3 |
| 12.9 | -0.72 | -0.79 | -0.73 | 0.00 | -0.02 | -0.05 | 1.34 | 1.37 | 1.52 | 0.03 | 0.04 | -0.02 | 0.650 | 1.083 | 141.59 | 33.3 |
| 13.0 | -0.77 | -0.74 | -0.67 | 0.01 | -0.02 | -0.05 | 1.27 | 1.31 | 1.55 | -0.01 | -0.03 | -0.04 | 0.645 | 1.069 | 140.80 | 33.2 |
| 13.1 | -0.75 | -0.68 | -0.73 | 0.00 | 0.02 | -0.03 | 1.19 | 1.22 | 1.45 | 0.00 | 0.01 | -0.05 | 0.613 | 1.047 | 139.06 | 33.9 |
| 13.2 | -0.73 | -0.72 | -0.75 | 0.01 | -0.01 | -0.03 | 1.21 | 1.24 | 1.35 | -0.02 | 0.00 | -0.01 | 0.604 | 1.048 | 140.25 | 34.2 |
| 13.3 | -0.79 | -0.72 | -0.76 | 0.00 | -0.02 | -0.01 | 1.12 | 1.17 | 1.26 | -0.01 | 0.00 | -0.02 | 0.570 | 1.039 | 140.02 | 35.7 |
| 13.4 | -0.74 | -0.69 | -0.67 | 0.01 | 0.02 | -0.06 | 0.98 | 1.03 | 1.15 | 0.02 | 0.00 | 0.02 | 0.532 | 0.992 | 134.70 | 36.2 |
| 13.5 | -0.68 | -0.60 | -0.59 | 0.00 | 0.00 | -0.10 | 0.91 | 0.99 | 1.13 | -0.01 | -0.01 | -0.03 | 0.531 | 0.952 | 130.20 | 34.9 |
| 13.6 | -0.56 | -0.55 | -0.64 | 0.02 | 0.03 | -0.06 | 0.93 | 0.97 | 1.10 | 0.01 | -0.01 | -0.06 | 0.535 | 0.933 | 128.66 | 33.8 |
| 13.7 | -0.59 | -0.53 | -0.59 | -0.02 | 0.01 | -0.05 | 0.90 | 0.98 | 1.03 | 0.03 | 0.03 | -0.06 | 0.528 | 0.920 | 127.78 | 33.8 |
| 14.0 | -0.46 | -0.50 | -0.53 | 0.01 | 0.00 | -0.01 | 0.76 | 0.79 | 0.91 | -0.01 | 0.01 | -0.05 | 0.481 | 0.852 | 120.97 | 34.3 |
| 14.5 | -0.38 | -0.36 | -0.36 | 0.00 | 0.02 | 0.00 | 0.66 | 0.70 | 0.71 | 0.00 | 0.00 | -0.04 | 0.457 | 0.759 | 111.58 | 32.3 |
| 15.0 | -0.28 | -0.22 | -0.25 | 0.00 | 0.00 | -0.02 | 0.56 | 0.57 | 0.60 | -0.01 | 0.01 | -0.03 | 0.435 | 0.663 | 100.85 | 30.4 |
| 15.5 | -0.18 | -0.11 | -0.12 | 0.00 | -0.01 | 0.01 | 0.46 | 0.53 | 0.53 | -0.01 | 0.00 | -0.04 | 0.440 | 0.575 | 90.33 | 27.0 |
| 16.0 | -0.05 | -0.03 | -0.03 | 0.00 | 0.01 | 0.01 | 0.40 | 0.45 | 0.45 | 0.00 | -0.01 | -0.02 | 0.447 | 0.487 | 78.95 | 23.4 |
| 16.5 | 0.07 | 0.08 | 0.07 | 0.00 | 0.00 | 0.01 | 0.33 | 0.37 | 0.39 | 0.00 | -0.01 | 0.00 | 0.471 | 0.386 | 64.50 | 18.6 |
| 17.0 | 0.15 | 0.17 | 0.15 | 0.00 | 0.00 | 0.00 | 0.30 | 0.34 | 0.37 | 0.00 | 0.00 | -0.01 | 0.512 | 0.325 | 56.08 | 14.4 |
| 17.5 | 0.23 | 0.23 | 0.23 | 0.01 | 0.01 | 0.00 | 0.26 | 0.29 | 0.28 | 0.00 | 0.00 | -0.01 | 0.544 | 0.256 | 45.47 | 11.2 |
| 18.0 | 0.30 | 0.32 | 0.29 | 0.00 | 0.00 | -0.01 | 0.23 | 0.25 | 0.26 | 0.00 | 0.00 | -0.01 | 0.589 | 0.211 | 38.49 | 8.3 |
| 18.5 | 0.36 | 0.37 | 0.35 | 0.00 | 0.00 | 0.00 | 0.20 | 0.23 | 0.23 | 0.00 | 0.00 | -0.01 | 0.626 | 0.174 | 32.65 | 6.4 |
| 19.0 | 0.42 | 0.42 | 0.43 | 0.00 | 0.00 | 0.01 | 0.21 | 0.21 | 0.21 | 0.00 | 0.00 | -0.01 | 0.668 | 0.158 | 30.41 | 4.8 |
| 19.5 | 0.48 | 0.49 | 0.48 | 0.00 | 0.00 | 0.00 | 0.17 | 0.18 | 0.18 | 0.00 | 0.00 | 0.00 | 0.706 | 0.124 | 24.50 | 3.5 |
| 20.0 | 0.54 | 0.54 | 0.54 | 0.00 | 0.00 | -0.01 | 0.15 | 0.16 | 0.17 | 0.00 | 0.00 | -0.01 | 0.744 | 0.108 | 21.88 | 2.5 |
| 20.5 | 0.59 | 0.59 | 0.60 | 0.00 | 0.00 | 0.00 | 0.13 | 0.14 | 0.15 | 0.00 | 0.00 | -0.01 | 0.775 | 0.092 | 19.05 | 1.9 |
| 21.0 | 0.64 | 0.64 | 0.65 | 0.00 | 0.00 | 0.00 | 0.13 | 0.13 | 0.14 | 0.00 | 0.00 | 0.00 | 0.807 | 0.083 | 17.63 | 1.4 |
| 21.5 | 0.70 | 0.70 | 0.70 | 0.00 | 0.00 | 0.00 | 0.12 | 0.11 | 0.13 | 0.00 | 0.00 | -0.01 | 0.840 | 0.072 | 15.79 | 0.9 |

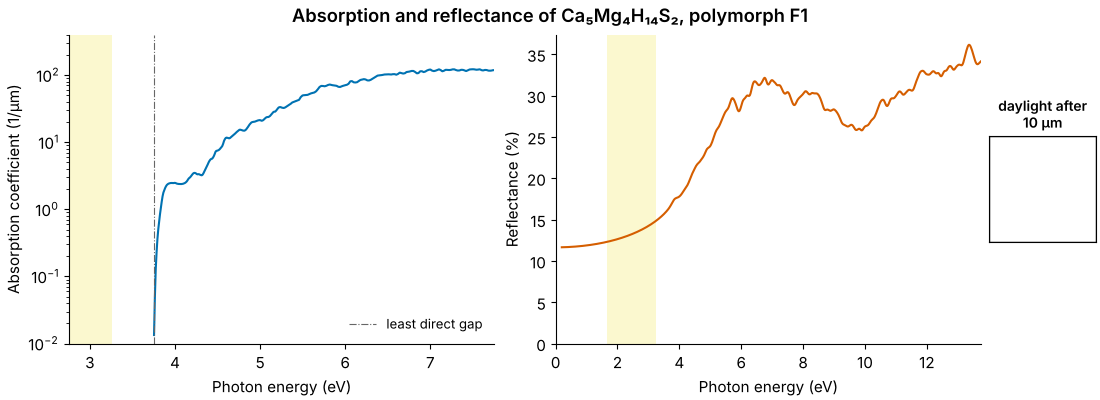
The absorption coefficient of the mean permittivity (left), and the reflectance face on as a mean over polarisations, smoothed by 0.05 eV (middle), moved up by 0.58 eV to HSE06's gap. Yellow marks the visible range. The square is the colour of daylight after 10 µm of the crystal, with no loss to reflection.

Daylight that has passed 10 µm of the crystal has the CIELAB coordinates L* 100, a* 0, b* 0, which is colourless. With no shift it has L* 100, a* 0, b* 0, which is colourless. Daylight and the eye are the CIE's standards, D65 and the observer of 1931. Excitons, which are left out, absorb below the gap, and so could colour it.

These are the most prominent peaks of the mean ε₂ between bands below 14 eV, after smoothing by 0.1 eV. The shares are those of the transitions within 0.25 eV of each, by the shells on which they start and end.

| Energy (eV) | ε₂ | Largest shares |
| --- | --- | --- |
| 6.46 | 7.57 | H s → Ca d 41%, S p → Ca d 19% and Ca d → Ca d 9% |

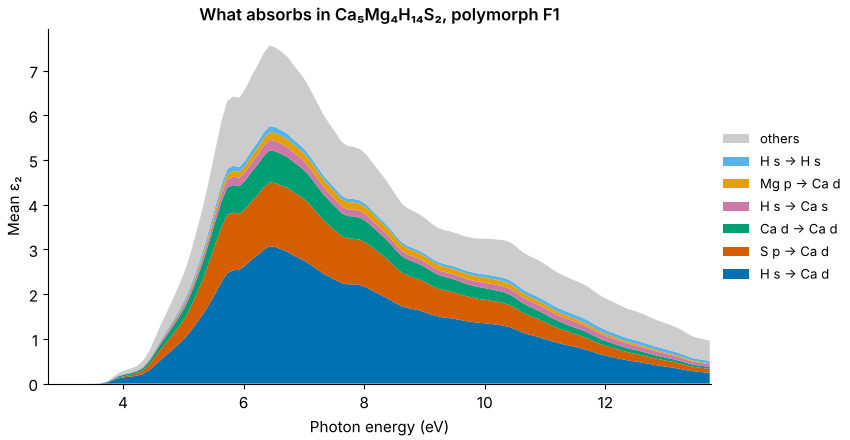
The mean ε₂, moved up by 0.58 eV to HSE06's gap, smoothed by 0.1 eV and split by the shells on which its transitions start and end. The shares are those at the coarser mesh's points, by the states' weights in the atoms' spheres.

#### Energy loss and films

A fast electron loses energy in proportion to −Im(1/ε), which peaks at a plasmon, where ε₁ passes through zero. A peak at which ε₁ stays far from zero comes from transitions between bands, and the main plasmon can lie above the range shown. Local fields, which are left out, move such peaks, and transitions above 30 eV count here only by their static part.

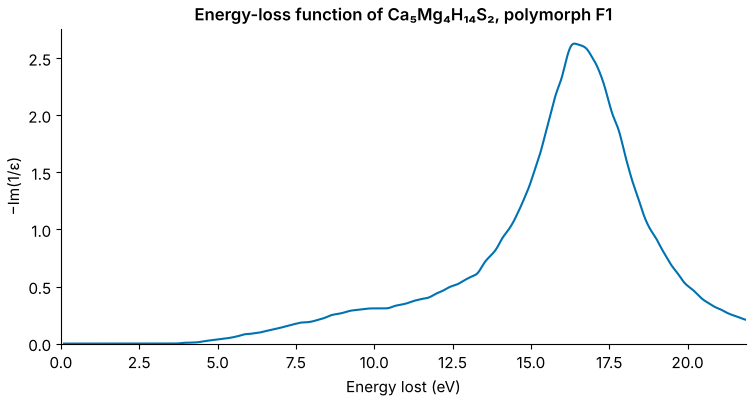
The loss function of the mean permittivity, as fast electrons would see it at small angles, moved up by 0.58 eV to HSE06's gap, smoothed by 0.1 eV.

| Peak (eV) | −Im(1/ε) | ε₁ there | ε₂ there |
| --- | --- | --- | --- |
| 16.40 | 2.63 | 0.06 | 0.37 |

A free-standing film of thickness d passes the share |(1 − r²) e^(iδ) / (1 − r² e^(2iδ))|² of the light, with r = (√ε − 1)/(√ε + 1) and δ = 2π √ε d/λ. The table gives it in %, for the mean permittivity.

| Wavelength (nm) | 50 nm | 200 nm | 1000 nm |
| --- | --- | --- | --- |
| 193 | 0.4 | 0.0 | 0.0 |
| 248 | 22.0 | 0.8 | 0.0 |
| 355 | 58.9 | 55.8 | 100.0 |
| 405 | 56.6 | 79.6 | 99.3 |
| 486 | 59.2 | 76.5 | 88.6 |
| 589 | 64.7 | 60.9 | 85.4 |
| 656 | 68.2 | 72.3 | 63.4 |
| 1064 | 83.3 | 79.2 | 90.8 |
| 1550 | 91.0 | 62.4 | 66.8 |
| 2500 | 96.3 | 69.5 | 66.5 |

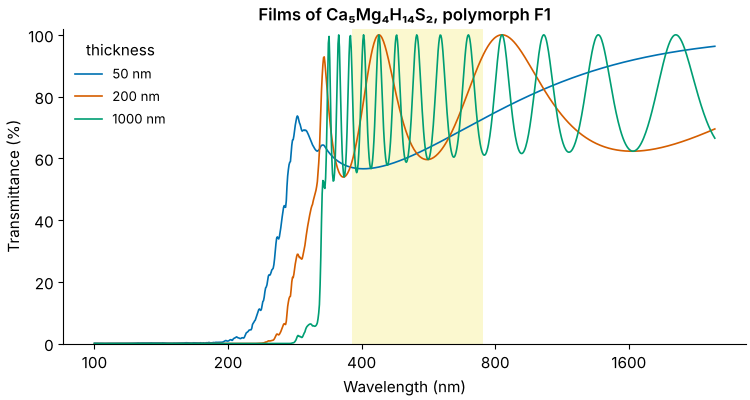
The transmittance of free-standing films of fine grains, with their interference fringes, moved up by 0.58 eV to HSE06's gap. Yellow marks the visible range.

#### Refractive index

Under the gap the principal indices are the roots of the tensor's eigenvalues, and the birefringence is the greatest less the least. The lattice's part, which lowers the index in the infrared, is left out.

| Wavelength (nm) | Least | Middle | Greatest | Mean | Birefringence |
| --- | --- | --- | --- | --- | --- |
| 355 | 2.285 | 2.287 | 2.353 | 2.308 | 0.068 |
| 405 | 2.204 | 2.206 | 2.254 | 2.221 | 0.051 |
| 486 | 2.140 | 2.141 | 2.178 | 2.153 | 0.038 |
| 589 | 2.100 | 2.101 | 2.133 | 2.111 | 0.033 |
| 656 | 2.084 | 2.086 | 2.115 | 2.095 | 0.031 |
| 1064 | 2.047 | 2.050 | 2.074 | 2.057 | 0.027 |
| 1550 | 2.036 | 2.039 | 2.062 | 2.046 | 0.026 |
| 2500 | 2.030 | 2.033 | 2.056 | 2.040 | 0.025 |
| 5000 | 2.027 | 2.030 | 2.053 | 2.037 | 0.025 |

The Abbe number is (n₅₈₉ − 1)/(n₄₈₆ − n₆₅₆) = 1.1111/0.05794 = 19. Infrared phonons and excitons, which are missing, would both lower it.

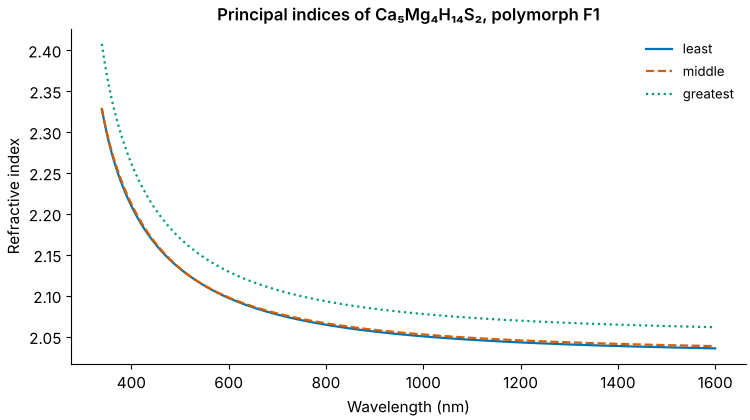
The three principal refractive indices where the crystal doesn't absorb by direct transitions, moved up by 0.58 eV to HSE06's gap. The lattice's part is left out.

Up to 2.82 eV the mean permittivity fits Sellmeier's form n² = 1.9662 + 2.1787 λ²/(λ² − 0.04347), with λ in µm, and misses by 2.1e-04 as a root mean square. From it come the group index, n − λ dn/dλ, and the dispersion of the group velocity, λ³/(2πc²) d²n/dλ². The lattice's part, which turns the dispersion negative in the infrared, is left out.

| Wavelength (nm) | Index | Group index | Dispersion (fs²/mm) |
| --- | --- | --- | --- |
| 486 | 2.153 | 2.433 | 908 |
| 589 | 2.111 | 2.280 | 616 |
| 656 | 2.095 | 2.225 | 511 |
| 1064 | 2.057 | 2.101 | 260 |
| 1550 | 2.046 | 2.066 | 168 |
| 2500 | 2.040 | 2.047 | 101 |

#### Excitons

The gap is indirect, so this is the exciton between the two band edges, and not the one that light makes directly. The band structure's run gave the edges' curvatures along x, y and z, as inverse masses in units of the free electron's: 0.724, 0.672, 0.514 for holes and 0.625, 0.630, 0.667 for electrons. Their means are 0.637 and 0.641, so the reduced mass is μ = 1/(0.637 + 0.641) = 0.783. With the electronic permittivity ε = 4.14, the hydrogen model binds an exciton by 13.606 eV × μ/ε² = 620 meV, at a radius of 0.529 Å × ε/μ = 2.8 Å. That radius is under 8 Å, the least at which the model is trusted here, so the number only says that the exciton is tightly bound.

#### As a solar absorber

A film of thickness d with a mirror behind it absorbs the share 1 − exp(−2αd) of each energy in the standard spectrum AM1.5G (ASTM G173, 1000 W/m²), which gives its short-circuit current J. Its dark current is taken as the emission of a perfect absorber with its gap of 3.6758 eV, without spin–orbit coupling, at 300 K: J₀ = 2πq (kT)³ (x² + 2x + 2) exp(−x)/(h³c²) = 9.96e-56 mA/cm², with q the electron's charge and x the gap over kT. So a weak edge lowers the current, and isn't allowed to raise the open-circuit voltage, V = kT ln(J/J₀ + 1)/q. The efficiency is the greatest power on the diode's curve, J × V × the fill factor, over the sunlight's. All the sunlight above the gap would give 0.2 mA/cm² and 0.6%, which is Shockley and Queisser's limit. Defects, reflection and transport are left out.

| Thickness (nm) | J (mA/cm²) | Share of the light above the gap (%) | V (V) | Fill factor | Efficiency (%) |
| --- | --- | --- | --- | --- | --- |
| 50 | 0.01 | 6 | 3.162 | 0.953 | 0.0 |
| 100 | 0.02 | 12 | 3.178 | 0.953 | 0.1 |
| 200 | 0.04 | 20 | 3.192 | 0.953 | 0.1 |
| 500 | 0.07 | 34 | 3.205 | 0.953 | 0.2 |
| 1000 | 0.09 | 42 | 3.211 | 0.953 | 0.3 |
| 2000 | 0.10 | 48 | 3.214 | 0.953 | 0.3 |
| 5000 | 0.11 | 54 | 3.217 | 0.954 | 0.3 |

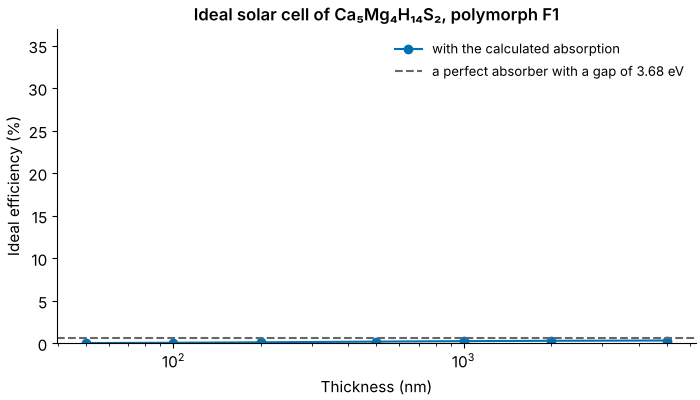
An ideal solar cell's efficiency against the film's thickness, with two passes of the light and a perfect absorber's dark current.

#### Error bars

Each value was found again from the coarser mesh's spectrum, and with the gap raised by its own error bar. Its error bar is the root of the sum of the two changes' squares. That covers the sampling of the Brillouin zone alone. The last column has each value with r²SCAN+rVV10's own gap, and so shows how much it hangs on the functional. Neither covers excitons, local fields or the lattice's motion.

|  | Finer mesh | Coarser mesh | Gap raised by its error bar | ± | With no shift |
| --- | --- | --- | --- | --- | --- |
| Mean electronic permittivity after the shift | 4.145 | 4.150 | 4.123 | 0.023 | 4.412 |
| Least principal permittivity | 4.107 | 4.109 | 4.085 | 0.022 | 4.369 |
| Greatest principal permittivity | 4.209 | 4.210 | 4.186 | 0.023 | 4.488 |
| Mean index at 589 nm | 2.1111 | 2.1126 | 2.1038 | 0.0074 | 2.2016 |
| Birefringence at 589 nm without local fields | 0.0326 | 0.0322 | 0.0320 | 0.0007 | 0.0420 |
| Abbe number | 19.2 | 19.2 | 19.6 | 0.4 | 14.5 |
| Energy at which absorption first reaches 1 per µm (eV) | 3.831 | 3.861 | 3.883 | 0.060 | 3.259 |
| Absorption 0.5 eV above the least direct gap (1/µm) | 3.37 | 4.00 | 3.44 | 0.63 | 2.89 |
| Absorption 1 eV above the least direct gap (1/µm) | 15.20 | 16.96 | 15.27 | 1.76 | 13.27 |
| Ideal solar efficiency of a 500 nm film (%) | 0.21 | 0.18 | 0.13 | 0.09 | 2.24 |
| Ideal solar efficiency of a 2 µm film (%) | 0.30 | 0.29 | 0.19 | 0.11 | 2.68 |
| Solar limit of a perfect absorber with the same gap (%) | 0.63 | 0.63 | 0.47 | 0.16 | 3.52 |
| Reflectance at 589 nm (%) | 12.75 | 12.78 | 12.65 | 0.11 | 14.09 |

The error bar of HSE06's gaps is the 0.0525 eV between its two meshes, and covers the mesh alone.

#### Limits

The least gap is 0.08 eV under the least direct one, and absorption between the two, which needs a phonon, is left out.

The shift rests on HSE06. Another hybrid can give another gap, which the error bars don't cover.

The exciton's radius is too small for the hydrogen model, so its binding is only a rough size.

Local fields differ between the axes, so they can change the birefringence by far more than its error bar here. A self-consistent response to a field includes them, and this spectrum doesn't.



Further known sources of error: the limited number of empty bands.

## Carrier masses, polarons and mobility of Ca5Mg4H14S2 (F1)

The bands are VASP's, in r²SCAN, with a Hubbard U where the polymorph has one.

The values are those of state F1-1, which stands for the polymorph.

### The bands

The cell, in Å, is the one relaxed in r²SCAN+rVV10, with 50 atoms. Tensors below are in its Cartesian frame, directions in square brackets are the nearest short multiples of its vectors, within 8°, and k-points are fractions of its reciprocal vectors.

```
    7.2956     0.0011    -0.0009
    1.8314     8.8764    -0.0073
    1.8332     2.1974     9.4113
```

The density was found in r²SCAN without spin–orbit coupling, in VASP, with plane waves to 500 eV on a 4×3×3 mesh. rVV10, which serves the forces, is left out.

VASP printed these iterations, with the energy, its change and the residuals:

```
       N       E                     dE             d eps       ncg     rms          rms(c)
DAV:   1    -0.318370078773E+03   -0.31837E+03   -0.60488E+00  5768   0.846E+00    0.225E+00
DAV:   2    -0.318387241220E+03   -0.17162E-01   -0.37607E-01  8536   0.332E+00    0.188E+00
DAV:   3    -0.318376205991E+03    0.11035E-01   -0.30113E-02  8368   0.724E-01    0.148E+00
DAV:   4    -0.318371172966E+03    0.50330E-02   -0.12667E-02  8248   0.351E-01    0.388E-01
DAV:   5    -0.318370916221E+03    0.25674E-03   -0.42234E-03  8224   0.195E-01    0.845E-02
DAV:   6    -0.318370912210E+03    0.40113E-05   -0.54312E-04  6536   0.868E-02    0.501E-02
DAV:   7    -0.318370922532E+03   -0.10323E-04   -0.12089E-04  4960   0.438E-02    0.349E-02
DAV:   8    -0.318370912747E+03    0.97859E-05   -0.17497E-05  3952   0.307E-02
   1 F= -.31837091E+03 E0= -.31837091E+03  d E =-.470746E-23
```

Transport needs the bands' slopes within a few kT of each edge, which a uniform mesh smooths over where a valley is narrow. So the levels were found on a 6×6×6 mesh. No band bends sharply enough near an edge to need a finer spacing there. The mesh has 112 distinct k-points. 10 valence and 8 conduction bands come within 1.2 eV of the edges, and BoltzTraP2 fitted each by a Fourier series that reaches 104 Å in real space. The density, the levels and the fit took 2442 s on 16 CPUs (AMD EPYC).

These are the levels in eV that VASP returned at those k-points, beginning with the nearest to either edge. V1 is the highest valence level and C1 the lowest conduction level.

| k | V3 | V2 | V1 | C1 | C2 | C3 |
| --- | --- | --- | --- | --- | --- | --- |
| (0, 0.5, 0) | 2.1079 | 2.1592 | 2.6557 | 5.8651 | 5.9356 | 6.2884 |
| (0.167, −0.167, 0.333) | 1.9013 | 2.0946 | 2.4876 | 5.7571 | 6.2141 | 6.2765 |
| (0.167, −0.167, 0.167) | 1.8613 | 2.0891 | 2.4951 | 5.7605 | 6.1124 | 6.1805 |
| (0.167, 0, 0.333) | 1.8431 | 1.9952 | 2.4296 | 5.7759 | 6.1781 | 6.2482 |
| (0, 0.167, 0.167) | 1.9156 | 2.0318 | 2.4828 | 5.7804 | 5.9690 | 6.0411 |
| (0, 0.167, 0) | 1.8604 | 2.1107 | 2.5043 | 5.7839 | 6.0068 | 6.0598 |
| (0, 0.5, 0.167) | 2.1151 | 2.1677 | 2.6218 | 5.8516 | 5.9720 | 6.1677 |
| (0.167, −0.167, 0.5) | 1.9104 | 2.0578 | 2.4582 | 5.7893 | 6.1336 | 6.3019 |
| (0.167, 0, 0.5) | 1.8626 | 1.9481 | 2.4204 | 5.7918 | 6.2162 | 6.2837 |
| (0, 0.333, 0) | 1.9578 | 2.1589 | 2.6137 | 5.8206 | 5.9796 | 6.1745 |
| (0, 0.333, 0.333) | 1.9813 | 2.1214 | 2.5134 | 5.7938 | 5.9448 | 6.1160 |
| (0, 0.333, 0.167) | 1.9429 | 2.1221 | 2.5749 | 5.7966 | 5.9559 | 6.0803 |
| (0, 0.167, −0.167) | 1.8532 | 2.1498 | 2.5190 | 5.7971 | 6.1150 | 6.1591 |
| (0.167, −0.167, 0) | 1.8507 | 2.0448 | 2.4741 | 5.7982 | 6.0147 | 6.0717 |
| (0, 0, 0) | 1.9247 | 2.0576 | 2.4327 | 5.7987 | 5.9468 | 6.0612 |
| (0.333, −0.167, 0.333) | 1.8871 | 1.9988 | 2.3904 | 5.7994 | 6.1937 | 6.2174 |
| (0, 0, 0.167) | 1.8882 | 2.0555 | 2.4438 | 5.8004 | 5.9987 | 6.0919 |
| (0, 0.167, 0.333) | 1.9582 | 1.9913 | 2.4673 | 5.8009 | 5.9999 | 6.1152 |
| (0, 0.333, −0.167) | 1.9902 | 2.1978 | 2.6048 | 5.8370 | 6.0680 | 6.2367 |
| (0.167, 0, 0.167) | 1.8415 | 2.0147 | 2.4157 | 5.8023 | 6.0501 | 6.1418 |
| (0.167, −0.333, 0.167) | 2.0360 | 2.1409 | 2.5689 | 5.8026 | 6.0183 | 6.2373 |
| (0, 0, 0.333) | 1.8724 | 2.0131 | 2.4479 | 5.8037 | 6.1357 | 6.1744 |
| (0, 0, 0.5) | 1.8915 | 1.9553 | 2.4397 | 5.8052 | 6.2347 | 6.2713 |
| (0.167, −0.333, 0.333) | 2.0533 | 2.1598 | 2.5272 | 5.8083 | 6.1171 | 6.2284 |
| (0, 0.167, −0.333) | 1.8741 | 2.1334 | 2.5001 | 5.8084 | 6.2231 | 6.2530 |
| (0, 0.167, 0.5) | 1.9074 | 2.0698 | 2.4677 | 5.8132 | 6.1154 | 6.2329 |
| (0.167, 0.5, 0) | 2.0448 | 2.1670 | 2.5922 | 5.8824 | 5.9369 | 6.1682 |
| (0.167, −0.333, 0) | 1.9988 | 2.1206 | 2.5654 | 5.8160 | 5.9598 | 6.1513 |
| (0.333, 0, 0.5) | 1.8324 | 1.9391 | 2.3493 | 5.8184 | 6.1885 | 6.3367 |
| (0, 0.333, 0.5) | 1.9813 | 2.1812 | 2.4890 | 5.8188 | 5.9781 | 6.2070 |
| (0.333, 0, 0.333) | 1.8163 | 1.9437 | 2.3415 | 5.8190 | 6.2004 | 6.2507 |
| (0.167, 0, −0.333) | 1.8692 | 1.9356 | 2.4167 | 5.8235 | 6.0961 | 6.2159 |
| (0, 0.5, 0.5) | 2.0923 | 2.2247 | 2.4668 | 5.8255 | 5.9231 | 6.1863 |
| (0.333, −0.167, 0.167) | 1.8924 | 1.9480 | 2.3716 | 5.8273 | 6.0376 | 6.1789 |
| (0.167, −0.167, −0.333) | 1.9347 | 1.9879 | 2.4454 | 5.8283 | 6.0211 | 6.1744 |
| (0.167, 0.5, 0.167) | 2.0413 | 2.1617 | 2.5769 | 5.8686 | 5.9479 | 6.2262 |
| (0, 0.5, 0.333) | 2.1079 | 2.1972 | 2.5327 | 5.8309 | 5.9680 | 6.1363 |
| (0, 0.333, −0.333) | 1.9990 | 2.2101 | 2.5454 | 5.8345 | 6.0946 | 6.2058 |
| (0.167, −0.167, −0.167) | 1.9015 | 1.9884 | 2.4530 | 5.8352 | 5.9756 | 6.0652 |
| (0.167, −0.333, 0.5) | 2.0422 | 2.1528 | 2.4735 | 5.8368 | 6.0396 | 6.2654 |
| (0.167, 0.167, 0.333) | 1.9066 | 1.9358 | 2.4412 | 5.8374 | 6.0858 | 6.1627 |
| (0.167, −0.333, −0.167) | 1.9940 | 2.1075 | 2.5240 | 5.8378 | 5.9803 | 6.0740 |
| (0.333, −0.167, 0.5) | 1.8719 | 2.0086 | 2.3838 | 5.8384 | 6.1632 | 6.3361 |
| (0.167, 0.167, 0.5) | 1.8988 | 1.9708 | 2.4393 | 5.8415 | 6.1876 | 6.2305 |
| (0.167, 0, −0.167) | 1.8714 | 1.9704 | 2.4097 | 5.8443 | 5.9947 | 6.1200 |
| (0.167, 0, 0) | 1.8913 | 1.9891 | 2.4001 | 5.8479 | 5.9658 | 6.0854 |
| (0.167, 0.5, −0.167) | 2.0740 | 2.1762 | 2.5579 | 5.8864 | 6.0094 | 6.0930 |
| (0.333, −0.333, 0.167) | 1.9355 | 2.1043 | 2.4249 | 5.8499 | 5.9593 | 6.1848 |
| (0.167, 0.167, 0.167) | 1.9077 | 1.9755 | 2.4386 | 5.8530 | 6.0036 | 6.1161 |
| (0.167, 0.167, 0) | 1.8761 | 2.0419 | 2.4467 | 5.8566 | 6.0083 | 6.1095 |
| (0.167, 0.167, −0.333) | 1.8969 | 2.0315 | 2.4502 | 5.8575 | 6.1096 | 6.2901 |
| (0.167, 0.167, −0.167) | 1.8783 | 2.0609 | 2.4591 | 5.8582 | 6.0450 | 6.1846 |
| (0.167, −0.333, −0.333) | 2.0374 | 2.1089 | 2.4751 | 5.8582 | 5.9693 | 6.1679 |
| (0.167, 0.333, 0) | 1.9271 | 2.1013 | 2.5448 | 5.8834 | 6.0045 | 6.1272 |
| (0.333, 0, −0.333) | 1.8221 | 1.8979 | 2.3347 | 5.8671 | 6.0932 | 6.2607 |
| (0.167, 0.333, 0.167) | 1.9103 | 2.0642 | 2.5257 | 5.8682 | 5.9722 | 6.1529 |
| (0.167, 0.333, −0.167) | 1.9621 | 2.1299 | 2.5370 | 5.8980 | 6.0684 | 6.1386 |
| (0.167, 0.333, 0.333) | 1.9435 | 2.0428 | 2.4973 | 5.8714 | 6.0114 | 6.1472 |
| (0.167, 0.5, 0.333) | 2.0703 | 2.1598 | 2.5210 | 5.8717 | 6.0204 | 6.1639 |
| (0.333, −0.333, 0) | 1.9091 | 2.0989 | 2.4083 | 5.8748 | 5.9430 | 6.1017 |
| (0.333, −0.333, 0.333) | 1.9581 | 2.1197 | 2.4225 | 5.8762 | 6.0846 | 6.2359 |
| (0.5, 0.333, −0.167) | 2.0165 | 2.0642 | 2.2834 | 5.8769 | 6.0464 | 6.2019 |
| (0.5, 0, 0.5) | 1.7990 | 2.0674 | 2.2698 | 5.8786 | 6.2262 | 6.2694 |
| (0.167, 0.333, 0.5) | 1.9658 | 2.0790 | 2.4809 | 5.8807 | 6.0623 | 6.1940 |
| (0.333, 0, 0.167) | 1.8007 | 1.9172 | 2.3089 | 5.8814 | 6.0597 | 6.1874 |
| (0.167, 0.5, −0.333) | 2.0880 | 2.1868 | 2.4923 | 5.8882 | 5.9935 | 6.1823 |
| (0.333, 0.167, −0.167) | 1.8293 | 1.9326 | 2.3339 | 5.8912 | 6.0513 | 6.1751 |
| (0.333, 0.167, −0.333) | 1.8811 | 1.9368 | 2.3516 | 5.8913 | 6.0784 | 6.2871 |
| (0.333, 0.333, −0.167) | 1.9537 | 2.0024 | 2.3954 | 5.8918 | 6.0554 | 6.1716 |
| (0.167, 0.5, 0.5) | 2.0924 | 2.1760 | 2.4681 | 5.8919 | 5.9940 | 6.2129 |
| (0.333, 0.167, 0.5) | 1.9012 | 1.9490 | 2.3575 | 5.8930 | 6.1847 | 6.2844 |
| (0.333, 0.5, 0.167) | 1.9459 | 2.0983 | 2.4285 | 5.8932 | 5.9903 | 6.1760 |
| (0.333, 0.5, 0) | 1.9324 | 2.1037 | 2.4267 | 5.8956 | 5.9723 | 6.0810 |
| (0.167, 0.333, −0.333) | 1.9692 | 2.1265 | 2.5021 | 5.8957 | 6.0543 | 6.2469 |
| (0.5, 0.5, 0.167) | 2.0072 | 2.0772 | 2.2937 | 5.8980 | 6.0832 | 6.1916 |
| (0.333, −0.167, 0) | 1.8766 | 1.9152 | 2.3462 | 5.9051 | 5.9714 | 6.1048 |
| (0.333, 0.5, −0.167) | 1.9336 | 2.1151 | 2.4174 | 5.9055 | 6.0616 | 6.0932 |
| (0.5, 0.5, 0) | 2.0065 | 2.0632 | 2.2843 | 5.9096 | 5.9848 | 6.1402 |
| (0.5, 0, 0.333) | 1.7840 | 2.0545 | 2.2462 | 5.9113 | 6.1208 | 6.2902 |
| (0.5, 0.333, 0) | 2.0175 | 2.0532 | 2.2580 | 5.9131 | 6.0071 | 6.1486 |
| (0.5, 0.167, −0.333) | 1.8830 | 2.0648 | 2.2739 | 5.9144 | 6.0907 | 6.2810 |
| (0.333, −0.167, −0.333) | 1.8501 | 1.9674 | 2.3626 | 5.9151 | 6.0728 | 6.2429 |
| (0.333, 0, −0.167) | 1.7909 | 1.8643 | 2.3085 | 5.9179 | 6.0313 | 6.1402 |
| (0.333, 0.167, 0.333) | 1.8922 | 1.9500 | 2.3454 | 5.9221 | 6.1522 | 6.2570 |
| (0.5, 0.167, 0.5) | 1.9002 | 2.0884 | 2.2819 | 5.9255 | 6.2338 | 6.2742 |
| (0.5, 0.167, −0.167) | 1.8665 | 2.0376 | 2.2300 | 5.9370 | 5.9981 | 6.2053 |
| (0.333, −0.333, −0.167) | 1.9019 | 2.1061 | 2.3884 | 5.9384 | 6.0149 | 6.0833 |
| (0.333, 0.333, −0.333) | 1.9797 | 2.0034 | 2.4006 | 5.9387 | 6.0670 | 6.2683 |
| (0.333, −0.333, 0.5) | 1.9498 | 2.1260 | 2.4007 | 5.9425 | 6.1392 | 6.2846 |
| (0.333, 0.167, 0) | 1.8316 | 1.9330 | 2.3126 | 5.9444 | 6.0412 | 6.0882 |
| (0.333, 0.333, 0) | 1.9169 | 2.0015 | 2.3859 | 5.9464 | 6.0015 | 6.0888 |
| (0.5, 0.333, −0.333) | 2.0323 | 2.0906 | 2.3089 | 5.9473 | 6.0941 | 6.2970 |
| (0.5, 0.167, 0) | 1.8779 | 2.0307 | 2.1902 | 5.9492 | 6.0119 | 6.1767 |
| (0.5, 0, 0) | 1.7110 | 2.0264 | 2.1561 | 5.9592 | 6.0027 | 6.2473 |
| (0.333, 0, 0) | 1.7803 | 1.8779 | 2.2898 | 5.9641 | 5.9739 | 6.1126 |
| (0.333, 0.5, −0.333) | 1.9384 | 2.1217 | 2.4068 | 5.9669 | 6.0829 | 6.2421 |
| (0.333, 0.333, 0.167) | 1.9102 | 1.9954 | 2.3857 | 5.9685 | 6.0453 | 6.1377 |
| (0.333, −0.167, −0.167) | 1.8484 | 1.9298 | 2.3440 | 5.9687 | 5.9904 | 6.1039 |
| (0.5, 0.333, 0.167) | 2.0215 | 2.0809 | 2.2582 | 5.9688 | 6.0643 | 6.2046 |
| (0.5, 0.167, 0.333) | 1.8987 | 2.0835 | 2.2488 | 5.9690 | 6.1445 | 6.3223 |
| (0.5, 0, 0.167) | 1.7401 | 2.0329 | 2.1908 | 5.9719 | 6.0095 | 6.2610 |
| (0.5, 0.5, 0.333) | 2.0026 | 2.1017 | 2.3138 | 5.9748 | 6.1663 | 6.3183 |
| (0.333, 0.167, 0.167) | 1.8750 | 1.9356 | 2.3181 | 5.9799 | 6.0373 | 6.1604 |
| (0.333, 0.5, 0.333) | 1.9622 | 2.1042 | 2.4228 | 5.9891 | 6.0436 | 6.2488 |
| (0.5, 0.167, 0.167) | 1.8891 | 2.0524 | 2.2022 | 5.9844 | 6.0459 | 6.2524 |
| (0.333, 0.5, 0.5) | 1.9507 | 2.1157 | 2.4108 | 6.0575 | 6.0947 | 6.2387 |
| (0.333, −0.333, −0.333) | 1.9146 | 2.1167 | 2.3831 | 5.9986 | 6.0374 | 6.2323 |
| (0.333, 0.333, 0.5) | 1.9725 | 2.0013 | 2.4028 | 6.0079 | 6.1304 | 6.2308 |
| (0.5, 0.333, 0.333) | 2.0340 | 2.1102 | 2.2853 | 6.0075 | 6.1853 | 6.3022 |
| (0.333, 0.333, 0.333) | 1.9536 | 1.9921 | 2.3974 | 6.0150 | 6.0948 | 6.2307 |
| (0.5, 0.333, 0.5) | 2.0403 | 2.1133 | 2.3106 | 6.0191 | 6.2172 | 6.3011 |
| (0.5, 0.5, 0.5) | 1.9976 | 2.1117 | 2.3248 | 6.0581 | 6.1998 | 6.3334 |

BoltzTraP2 returned 2.6556 eV for the valence band's top and 5.7507 eV for the conduction band's bottom. Their difference is a gap of 3.095 eV, against 3.138 eV in the run that relaxed the cell, which had rVV10 and other settings. A semilocal gap is too narrow, and a hybrid functional widens it by mixing in exact exchange. In separate runs in our DFT code, the dielectric-dependent hybrid of r²SCAN made this state's gap 1.460 eV wider than r²SCAN did, so for transport the two sides were moved that much further apart. That matters only for carriers that heat excites across it, and leaves the masses as they are.

A series can swing between its points, so 40 further k-points beside the edges were calculated and kept out of the fit:

| k | V1 calculated | V1 fitted | C1 calculated | C1 fitted |
| --- | --- | --- | --- | --- |
| (0.005, 0.155, −0.007) | 2.4965 | 2.4966 | 5.7858 | 5.7858 |
| (−0.026, 0.158, 0.019) | 2.4970 | 2.4967 | 5.7789 | 5.7790 |
| (−0.016, 0.199, −0.047) | 2.5344 | 2.5343 | 5.7852 | 5.7850 |
| (−0.068, 0.226, 0.038) | 2.5384 | 2.5369 | 5.7789 | 5.7775 |
| (0.005, 0.155, 0.159) | 2.4771 | 2.4771 | 5.7822 | 5.7820 |
| (−0.026, 0.158, 0.185) | 2.4768 | 2.4762 | 5.7835 | 5.7833 |
| (−0.016, 0.199, 0.12) | 2.5088 | 2.5083 | 5.7755 | 5.7760 |
| (−0.068, 0.226, 0.205) | 2.5038 | 2.5020 | 5.7854 | 5.7859 |
| (0.005, 0.322, −0.007) | 2.6079 | 2.6079 | 5.8185 | 5.8184 |
| (−0.026, 0.325, 0.019) | 2.6073 | 2.6069 | 5.8091 | 5.8090 |
| (−0.016, 0.365, −0.047) | 2.6309 | 2.6308 | 5.8341 | 5.8346 |
| (−0.068, 0.392, 0.038) | 2.6256 | 2.6246 | 5.8315 | 5.8322 |
| (0.005, 0.322, −0.174) | 2.5985 | 2.5985 | 5.8360 | 5.8359 |
| (−0.026, 0.325, −0.148) | 2.6072 | 2.6071 | 5.8235 | 5.8241 |
| (−0.016, 0.365, −0.214) | 2.6006 | 2.6005 | 5.8388 | 5.8391 |
| (−0.068, 0.392, −0.129) | 2.6256 | 2.6251 | 5.8340 | 5.8357 |
| (0.005, 0.488, −0.007) | 2.6555 | 2.6554 | 5.8651 | 5.8650 |
| (−0.026, 0.491, 0.019) | 2.6534 | 2.6532 | 5.8649 | 5.8648 |
| (−0.016, −0.468, −0.047) | 2.6500 | 2.6499 | 5.8610 | 5.8605 |
| (−0.068, −0.441, 0.038) | 2.6370 | 2.6362 | 5.8747 | 5.8723 |
| (0.005, 0.488, 0.159) | 2.6235 | 2.6236 | 5.8502 | 5.8500 |
| (−0.026, 0.491, 0.185) | 2.6095 | 2.6090 | 5.8504 | 5.8501 |
| (−0.016, −0.468, 0.12) | 2.6378 | 2.6376 | 5.8627 | 5.8623 |
| (−0.068, −0.441, 0.205) | 2.5943 | 2.5928 | 5.8715 | 5.8699 |
| (0.171, −0.012, 0.326) | 2.4307 | 2.4308 | 5.7722 | 5.7722 |
| (0.14, −0.009, 0.352) | 2.4380 | 2.4373 | 5.7754 | 5.7759 |
| (0.15, 0.032, 0.286) | 2.4282 | 2.4279 | 5.7904 | 5.7897 |
| (0.099, 0.059, 0.371) | 2.4389 | 2.4382 | 5.7985 | 5.7973 |
| (0.171, 0.488, −0.007) | 2.5874 | 2.5874 | 5.8878 | 5.8864 |
| (0.14, 0.491, 0.019) | 2.6102 | 2.6095 | 5.8789 | 5.8787 |
| (0.15, −0.468, −0.047) | 2.5982 | 2.5979 | 5.8714 | 5.8724 |
| (0.099, −0.441, 0.038) | 2.6321 | 2.6312 | 5.8512 | 5.8542 |
| (0.171, −0.178, 0.159) | 2.4992 | 2.4994 | 5.7622 | 5.7618 |
| (0.14, −0.175, 0.185) | 2.5109 | 2.5104 | 5.7589 | 5.7598 |
| (0.15, −0.135, 0.12) | 2.4781 | 2.4775 | 5.7692 | 5.7702 |
| (0.099, −0.108, 0.205) | 2.4835 | 2.4827 | 5.7655 | 5.7679 |
| (0.171, −0.178, 0.326) | 2.4916 | 2.4917 | 5.7578 | 5.7574 |
| (0.14, −0.175, 0.352) | 2.4947 | 2.4940 | 5.7640 | 5.7648 |
| (0.15, −0.135, 0.286) | 2.4842 | 2.4838 | 5.7538 | 5.7548 |
| (0.099, −0.108, 0.371) | 2.4727 | 2.4717 | 5.7722 | 5.7741 |

Over all the bands, weighted by how near each level is to its edge, the root mean square miss is 1.5 meV. The series overshoots the calculated edges by 6 meV at most.

### Valleys and band edges

A valley is a minimum of a band's distance from the gap. Minima with a barrier of under 15 meV between them count as one valley, which is placed at a point of symmetry if it holds one, and its depth is that of its lowest point. These lie within 0.3 eV of their edge. Copies are those that symmetry makes, less any that are joined in that way, and more copies or bands hold more carriers at the same energy.

| Carriers | k | Depth (eV) | Copies | Bands |
| --- | --- | --- | --- | --- |
| holes | (0, 0.5, 0) | 0.000 | 1 | 1 |
| electrons | (0.2, −0.146, 0.292) | 0.000 | 2 | 1 |
| electrons | (0.217, −0.438, 0.062) | 0.170 | 2 | 1 |
| electrons | (0, 0.5, 0.5) | 0.172 | 1 | 1 |
| electrons | (0, 0, 0) | 0.196 | 1 | 1 |
| electrons | (0.033, −0.167, −0.104) | 0.283 | 2 | 1 |

The highest valence band is 0.50 eV wide among the calculated points, and the lowest conduction band 0.30 eV.

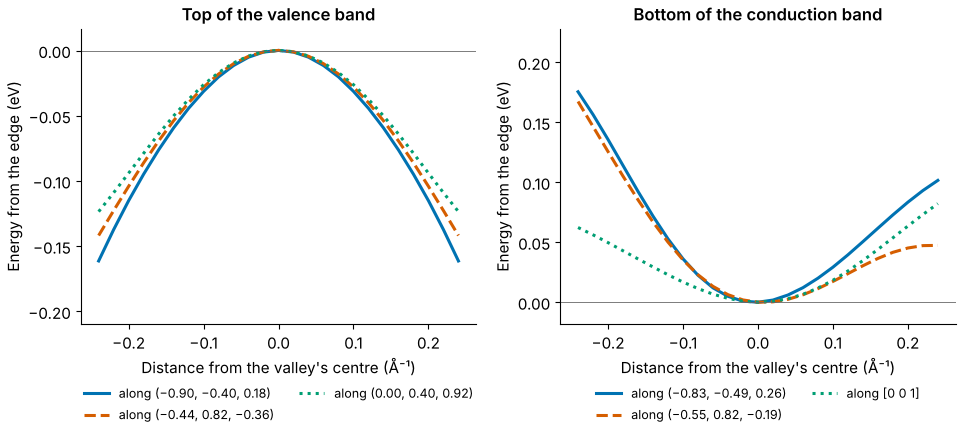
The interpolated bands of Ca5Mg4H14S2 (F1) near each edge, in r²SCAN, along the three principal axes of that side's conductivity. Thick lines are the band at the edge, and thin ones any of the next three that come into view. The two panels have their own scales.

The band at the holes' edge, in eV from that edge, through k = (0, 0.5, 0):

| Distance (Å⁻¹) | Along (−0.90, −0.40, 0.18) | Along (−0.44, 0.82, −0.36) | Along (0.00, 0.40, 0.92) |
| --- | --- | --- | --- |
| −0.24 | −0.1613 | −0.1418 | −0.1235 |
| −0.22 | −0.1373 | −0.1227 | −0.1090 |
| −0.20 | −0.1151 | −0.1041 | −0.0940 |
| −0.18 | −0.0948 | −0.0861 | −0.0788 |
| −0.16 | −0.0762 | −0.0693 | −0.0640 |
| −0.14 | −0.0593 | −0.0538 | −0.0501 |
| −0.12 | −0.0443 | −0.0400 | −0.0374 |
| −0.10 | −0.0313 | −0.0280 | −0.0262 |
| −0.08 | −0.0202 | −0.0180 | −0.0169 |
| −0.06 | −0.0115 | −0.0101 | −0.0095 |
| −0.04 | −0.0051 | −0.0044 | −0.0042 |
| −0.02 | −0.0012 | −0.0010 | −0.0009 |
| 0.00 | 0.0001 | 0.0001 | 0.0001 |
| 0.02 | −0.0012 | −0.0010 | −0.0009 |
| 0.04 | −0.0051 | −0.0044 | −0.0042 |
| 0.06 | −0.0115 | −0.0101 | −0.0095 |
| 0.08 | −0.0202 | −0.0180 | −0.0169 |
| 0.10 | −0.0313 | −0.0280 | −0.0262 |
| 0.12 | −0.0443 | −0.0400 | −0.0374 |
| 0.14 | −0.0593 | −0.0538 | −0.0501 |
| 0.16 | −0.0762 | −0.0693 | −0.0640 |
| 0.18 | −0.0948 | −0.0861 | −0.0788 |
| 0.20 | −0.1151 | −0.1041 | −0.0940 |
| 0.22 | −0.1373 | −0.1227 | −0.1090 |
| 0.24 | −0.1613 | −0.1418 | −0.1235 |

Its rise is its mean move away from the gap at ±0.04 Å⁻¹, and a parabola has m/mₑ = 3.81 eV Å² × k² over that rise. These masses are the fitted series' at this one point, and the next section's average over all the warm carriers.

| Along | Rise (meV) | Mass (mₑ) |
| --- | --- | --- |
| (−0.90, −0.40, 0.18) | 5.20 | 1.2 |
| (−0.44, 0.82, −0.36) | 4.50 | 1.4 |
| (0.00, 0.40, 0.92) | 4.30 | 1.4 |

The band at the electrons' edge, in eV from that edge, through k = (0.2, −0.146, 0.292):

| Distance (Å⁻¹) | Along (−0.83, −0.49, 0.26) | Along (−0.55, 0.82, −0.19) | Along [0 0 1] |
| --- | --- | --- | --- |
| −0.24 | 0.1755 | 0.1674 | 0.0623 |
| −0.22 | 0.1565 | 0.1465 | 0.0562 |
| −0.20 | 0.1357 | 0.1256 | 0.0497 |
| −0.18 | 0.1140 | 0.1051 | 0.0429 |
| −0.16 | 0.0924 | 0.0854 | 0.0361 |
| −0.14 | 0.0718 | 0.0669 | 0.0294 |
| −0.12 | 0.0528 | 0.0501 | 0.0229 |
| −0.10 | 0.0362 | 0.0353 | 0.0168 |
| −0.08 | 0.0225 | 0.0229 | 0.0114 |
| −0.06 | 0.0120 | 0.0132 | 0.0067 |
| −0.04 | 0.0049 | 0.0063 | 0.0032 |
| −0.02 | 0.0009 | 0.0019 | 0.0009 |
| 0.00 | 0.0000 | 0.0000 | 0.0000 |
| 0.02 | 0.0018 | 0.0003 | 0.0007 |
| 0.04 | 0.0060 | 0.0024 | 0.0029 |
| 0.06 | 0.0121 | 0.0062 | 0.0066 |
| 0.08 | 0.0200 | 0.0113 | 0.0118 |
| 0.10 | 0.0292 | 0.0173 | 0.0183 |
| 0.12 | 0.0395 | 0.0238 | 0.0260 |
| 0.14 | 0.0505 | 0.0304 | 0.0347 |
| 0.16 | 0.0617 | 0.0365 | 0.0440 |
| 0.18 | 0.0728 | 0.0416 | 0.0537 |
| 0.20 | 0.0834 | 0.0452 | 0.0635 |
| 0.22 | 0.0931 | 0.0472 | 0.0731 |
| 0.24 | 0.1016 | 0.0474 | 0.0822 |

Its rises and masses are found in the same way.

| Along | Rise (meV) | Mass (mₑ) |
| --- | --- | --- |
| (−0.83, −0.49, 0.26) | 5.45 | 1.1 |
| (−0.55, 0.82, −0.19) | 4.35 | 1.4 |
| [0 0 1] | 3.05 | 2.0 |

### Effective masses

The mass that counts for conduction averages over every valley and band that the carriers occupy. With one time τ between collisions, σ = ne²τ/m, so the calculated σ/τ and n give the tensor 1/m without any knowledge of τ.

For holes at 300 K, BoltzTraP2 returned these densities and conductivities, with σ/τ in 10¹⁶ S/(m s):

| Fermi level into the band (eV) | Holes per cm³ | xx | xy | xz | yy | yz | zz |
| --- | --- | --- | --- | --- | --- | --- | --- |
| −0.210 | 1.29×10¹⁶ | 0.0253 | 0.0011 | −0.0005 | 0.0228 | −0.0013 | 0.0204 |
| −0.190 | 2.80×10¹⁶ | 0.0549 | 0.0025 | −0.0011 | 0.0494 | −0.0029 | 0.0442 |
| −0.170 | 6.07×10¹⁶ | 0.1190 | 0.0054 | −0.0024 | 0.1070 | −0.0062 | 0.0957 |
| −0.150 | 1.31×10¹⁷ | 0.2577 | 0.0117 | −0.0052 | 0.2318 | −0.0134 | 0.2074 |
| −0.130 | 2.85×10¹⁷ | 0.5579 | 0.0253 | −0.0113 | 0.5019 | −0.0290 | 0.4490 |
| −0.110 | 6.15×10¹⁷ | 1.2060 | 0.0547 | −0.0245 | 1.0850 | −0.0628 | 0.9704 |
| −0.090 | 1.33×10¹⁸ | 2.5988 | 0.1180 | −0.0528 | 2.3381 | −0.1353 | 2.0903 |
| −0.070 | 2.84×10¹⁸ | 5.5634 | 0.2531 | −0.1133 | 5.0052 | −0.2901 | 4.4710 |
| −0.050 | 6.02×10¹⁸ | 11.7501 | 0.5362 | −0.2404 | 10.5703 | −0.6142 | 9.4257 |
| −0.030 | 1.24×10¹⁹ | 24.1785 | 1.1100 | −0.4996 | 21.7459 | −1.2703 | 19.3217 |
| −0.010 | 2.47×10¹⁹ | 47.5537 | 2.2072 | −1.0001 | 42.7409 | −2.5204 | 37.7129 |
| +0.010 | 4.62×10¹⁹ | 87.4802 | 4.1315 | −1.8912 | 78.4769 | −4.6969 | 68.3853 |
| +0.030 | 8.02×10¹⁹ | 148.4100 | 7.1732 | −3.3297 | 132.5020 | −8.0834 | 113.1060 |

Between those rows, the 1.0×10¹⁷ holes per cm³ of a net doping of 10¹⁷ have this σ/τ, in the same unit:

```
    0.1961     0.0089    -0.0040
    0.0089     0.1764    -0.0102
   -0.0040    -0.0102     0.1578
```

Dividing by ne²/mₑ = 0.2818, also in that unit, gives 1/m in 1/mₑ:

```
    0.696     0.032    -0.014
    0.032     0.626    -0.036
   -0.014    -0.036     0.560
```

Its principal masses are 1.4 along (0.90, 0.40, −0.18), 1.6 along (−0.44, 0.82, −0.36) and 1.8 along (0.00, 0.40, 0.91). The conductivity mass of grains side by side is their harmonic mean, 1.59 mₑ. The Fermi level lies 0.157 eV from the edge, inside the gap, where one parabolic band of free electrons would hold 5.76×10¹⁶ per cm³. The density-of-states mass is therefore (1.00×10¹⁷/5.76×10¹⁶)^(2/3) = 1.44 mₑ.

With four different tenths of the k-points left out of the fit, though never the two at the edges, the conductivity mass is 1.587, 1.595, 1.593 and 1.591. Its largest change, 0.0068 mₑ, is taken as the error from the sampling.

For electrons at 300 K, BoltzTraP2 returned these densities and conductivities, with σ/τ in 10¹⁶ S/(m s):

| Fermi level into the band (eV) | Electrons per cm³ | xx | xy | xz | yy | yz | zz |
| --- | --- | --- | --- | --- | --- | --- | --- |
| −0.250 | 1.16×10¹⁶ | 0.0172 | 0.0033 | −0.0024 | 0.0130 | −0.0026 | 0.0072 |
| −0.230 | 2.52×10¹⁶ | 0.0372 | 0.0072 | −0.0053 | 0.0281 | −0.0056 | 0.0157 |
| −0.210 | 5.46×10¹⁶ | 0.0807 | 0.0156 | −0.0115 | 0.0610 | −0.0122 | 0.0340 |
| −0.190 | 1.18×10¹⁷ | 0.1749 | 0.0338 | −0.0249 | 0.1322 | −0.0264 | 0.0736 |
| −0.170 | 2.56×10¹⁷ | 0.3791 | 0.0733 | −0.0539 | 0.2864 | −0.0572 | 0.1595 |
| −0.150 | 5.56×10¹⁷ | 0.8213 | 0.1589 | −0.1167 | 0.6204 | −0.1239 | 0.3454 |
| −0.130 | 1.20×10¹⁸ | 1.7783 | 0.3440 | −0.2525 | 1.3428 | −0.2683 | 0.7476 |
| −0.110 | 2.60×10¹⁸ | 3.8454 | 0.7439 | −0.5453 | 2.9018 | −0.5799 | 1.6154 |
| −0.090 | 5.62×10¹⁸ | 8.2922 | 1.6037 | −1.1732 | 6.2487 | −1.2494 | 3.4776 |
| −0.070 | 1.21×10¹⁹ | 17.7768 | 3.4362 | −2.5025 | 13.3561 | −2.6739 | 7.4289 |
| −0.050 | 2.56×10¹⁹ | 37.6512 | 7.2688 | −5.2441 | 28.1130 | −5.6432 | 15.6198 |
| −0.030 | 5.33×10¹⁹ | 77.8772 | 14.9899 | −10.6065 | 57.4266 | −11.5898 | 31.8457 |

Between those rows, the 1.0×10¹⁷ electrons per cm³ of a net doping of 10¹⁷ have this σ/τ, in the same unit:

```
    0.1479     0.0286    -0.0210
    0.0286     0.1117    -0.0223
   -0.0210    -0.0223     0.0622
```

Dividing by ne²/mₑ = 0.2818, also in that unit, gives 1/m in 1/mₑ:

```
    0.525     0.102    -0.075
    0.102     0.396    -0.079
   -0.075    -0.079     0.221
```

Its principal masses are 1.6 along (0.83, 0.49, −0.26), 2.9 along (−0.55, 0.82, −0.19) and 5.4 along [0 0 1]. The conductivity mass of grains side by side is their harmonic mean, 2.63 mₑ. The Fermi level lies 0.194 eV from the edge, inside the gap, where one parabolic band of free electrons would hold 1.36×10¹⁶ per cm³. The density-of-states mass is therefore (1.00×10¹⁷/1.36×10¹⁶)^(2/3) = 3.78 mₑ.

With four different tenths of the k-points left out of the fit, though never the two at the edges, the conductivity mass is 2.626, 2.628, 2.656 and 2.656. Its largest change, 0.029 mₑ, is taken as the error from the sampling. BoltzTraP2's four fits and sums, for both carriers, took 16 s on 4 CPUs (AMD EPYC).

Hotter carriers reach further from the edge, where a band is no longer a parabola and other valleys begin:

| Carriers | T (K) | Lightest | Middle | Heaviest | Conductivity mass | Density-of-states mass |
| --- | --- | --- | --- | --- | --- | --- |
| holes | 300 | 1.40 | 1.60 | 1.84 | 1.59 | 1.44 |
| holes | 600 | 1.72 | 2.28 | 3.16 | 2.24 | 1.67 |
| holes | 900 | 2.03 | 3.25 | 5.26 | 3.03 | 1.82 |
| electrons | 300 | 1.64 | 2.88 | 5.37 | 2.63 | 3.78 |
| electrons | 600 | 2.40 | 3.97 | 7.14 | 3.71 | 3.92 |
| electrons | 900 | 3.30 | 4.71 | 7.43 | 4.61 | 3.81 |

### Polarons

A carrier in a polar crystal polarises the ions round it, and drags that cloud along. The coupling comes from the gap between the electronic permittivity ε∞ and the static one ε₀, which were calculated with the infrared response:

```
    4.324     0.001     0.000
    0.001     4.429     0.045
    0.000     0.045     4.267
```

```
   12.472     0.158     0.124
    0.158    15.355     2.334
    0.124     2.334    14.105
```

For long waves along x, y and z the longitudinal modes are the zeros of ε(ω), and each contributes a part of 1/ε∞ − 1/ε₀, here divided by three for the mean over the directions. The strongest are:

| Wave along | Energy (meV) | Frequency (THz) | Part of 1/ε∞ − 1/ε₀ |
| --- | --- | --- | --- |
| y | 138.6 | 33.51 | 0.0082 |
| x | 139.0 | 33.60 | 0.0076 |
| y | 121.9 | 29.49 | 0.0044 |
| z | 136.8 | 33.08 | 0.0042 |
| x | 121.0 | 29.26 | 0.0040 |
| z | 164.5 | 39.78 | 0.0039 |
| x | 128.5 | 31.08 | 0.0035 |
| z | 163.0 | 39.40 | 0.0031 |
| x | 37.2 | 9.00 | 0.0027 |
| y | 97.5 | 23.58 | 0.0026 |
| y | 31.3 | 7.57 | 0.0023 |
| z | 14.3 | 3.46 | 0.0022 |
| x | 36.6 | 8.86 | 0.0022 |
| x | 147.6 | 35.69 | 0.0022 |
| x | 71.6 | 17.32 | 0.0021 |
| y | 157.0 | 37.95 | 0.0020 |
| x | 106.7 | 25.80 | 0.0020 |
| z | 162.0 | 39.17 | 0.0019 |
| z | 153.2 | 37.05 | 0.0019 |
| x | 113.8 | 27.52 | 0.0018 |
| y | 70.7 | 17.08 | 0.0018 |
| z | 157.4 | 38.07 | 0.0017 |
| y | 56.2 | 13.59 | 0.0017 |
| z | 121.1 | 29.29 | 0.0015 |
| z | 27.2 | 6.57 | 0.0015 |
| y | 108.0 | 26.12 | 0.0015 |
| y | 122.8 | 29.70 | 0.0015 |
| z | 81.6 | 19.74 | 0.0014 |
| x | 144.3 | 34.89 | 0.0014 |
| y | 164.5 | 39.78 | 0.0014 |

All of them add up to 0.1584. They are replaced by the one phonon that a slow carrier would absorb as often, which is 58.1 meV at 300 K.

For holes, with their conductivity mass at 300 K, Fröhlich's coupling is α = (1/ε∞ − 1/ε₀) √(m Ry/ħω) = 0.1584 × √(1.59 × 13.606/0.0581) = 3.06. Feynman's model ties the carrier by a spring to a second particle that stands for the cloud, and chooses its two frequencies v and w, in units of ω, to make the energy least. At 0 K they are 3.43 and 2.55, which binds the polaron by 186 meV. At 300 K the free energy is least for 4.62 and 2.88. The length √(ħ/mω) is 9.1 Å, so the radius is 9.1 × √(3v/(2(v² − w²))) = 6.6 Å. That is only a few atoms, so the continuum is marginal. The mass rises by a factor of about (v/w)² = 2.57, and Hellwarth and Biaggio's formula gives a mobility of 4.4 cm²/(V s).

For electrons, with their conductivity mass at 300 K, Fröhlich's coupling is α = (1/ε∞ − 1/ε₀) √(m Ry/ħω) = 0.1584 × √(2.63 × 13.606/0.0581) = 3.93. Feynman's model ties the carrier by a spring to a second particle that stands for the cloud, and chooses its two frequencies v and w, in units of ω, to make the energy least. At 0 K they are 3.64 and 2.38, which binds the polaron by 243 meV. At 300 K the free energy is least for 5.14 and 2.66. The length √(ħ/mω) is 7.1 Å, so the radius is 7.1 × √(3v/(2(v² − w²))) = 4.5 Å. That is under 5 Å, no more than a few bonds, so the continuum fails: its binding isn't to be believed, and its mass and mobility aren't given. Such a carrier is likely to trap itself on one site and move by hopping.

| Carriers | T (K) | Phonon (meV) | α | v | w | Radius (Å) | Mobility (cm²/(V s)) |
| --- | --- | --- | --- | --- | --- | --- | --- |
| holes | 300 | 58.1 | 3.06 | 4.62 | 2.88 | 6.6 | 4.4 |
| holes | 600 | 68.6 | 2.82 | 6.50 | 4.53 | 5.6 | 2.3 |
| holes | 900 | 71.3 | 2.76 | 8.71 | 6.46 | 5.1 | 1.7 |
| electrons | 300 | 58.1 | 3.93 | 5.14 | 2.66 | 4.5 | none |
| electrons | 600 | 68.6 | 3.62 | 6.98 | 4.28 | 3.8 | none |
| electrons | 900 | 71.3 | 3.55 | 9.22 | 6.18 | 3.5 | none |

The model takes one round, parabolic band, with its mass at 300 K in every row, and one phonon, and leaves out the short-range pull of the lattice, which can trap a carrier even where the radius is large. Unlike the Boltzmann solver below, it allows for a collision that only deflects a carrier slightly, and doesn't follow hot carriers into other parts of the bands.

### Deformation potentials

A sound wave scatters a carrier by moving its level. So the cell was stretched and sheared by 1% in each of the six ways, which takes 6 distinct runs, and every level was followed on a 3×3×3 mesh, without spin–orbit coupling. The atoms shift with each strain, as they would in a sound wave, by the linear response of the potential PET-MAD, at most 0.052 Å here. Without rVV10 the cell isn't quite at rest, so a strain can lower the energy. A periodic cell has no vacuum to measure from, so levels are measured from the mean electrostatic potential at the atoms' cores. The table has the highest valence and lowest conduction levels on that mesh. The first strained cell took 331 s on 16 CPUs (AMD EPYC).

For the unstrained cell VASP printed:

```
       N       E                     dE             d eps       ncg     rms          rms(c)
DAV:   1    -0.318368730844E+03   -0.31837E+03   -0.60472E+00  4240   0.844E+00    0.225E+00
DAV:   2    -0.318385763554E+03   -0.17033E-01   -0.37516E-01  6288   0.331E+00    0.188E+00
DAV:   3    -0.318374761486E+03    0.11002E-01   -0.30035E-02  6160   0.723E-01    0.148E+00
DAV:   4    -0.318369691994E+03    0.50695E-02   -0.12759E-02  6072   0.352E-01    0.387E-01
DAV:   5    -0.318369437620E+03    0.25437E-03   -0.42627E-03  6064   0.195E-01    0.848E-02
DAV:   6    -0.318369433694E+03    0.39258E-05   -0.54259E-04  4832   0.868E-02    0.505E-02
DAV:   7    -0.318369443835E+03   -0.10141E-04   -0.12028E-04  3704   0.436E-02    0.348E-02
DAV:   8    -0.318369434162E+03    0.96730E-05   -0.17803E-05  2912   0.309E-02
   1 F= -.31836943E+03 E0= -.31836943E+03  d E =-.567194E-18
```

Its potentials at the cores, in eV, are H −30.6276, H −30.5164, H −30.8614, H −30.7326, H −31.0309, H −31.0565, H −31.0192, H −30.8129, H −31.4284, H −30.7498, H −30.8393, H −31.1178, H −31.3000, H −30.5714, H −31.4558, H −30.6348, H −31.2733, H −30.7862, H −30.9312, H −31.0734, H −31.1156, H −30.7558, H −30.9431, H −31.0114, H −30.8889, H −30.9653, H −31.2907, H −30.5616, Mg −40.6700, Mg −40.4806, Mg −40.8328, Mg −41.0851, Mg −40.8618, Mg −40.4502, Mg −40.8150, Mg −40.9173, S −140.1322, S −140.0925, S −140.1672, S −140.2155, Ca −99.2832, Ca −100.2992, Ca −99.8107, Ca −100.0023, Ca −100.0593, Ca −99.8466, Ca −100.1371, Ca −99.9535, Ca −100.0119 and Ca −100.1183. A shift in the table is the change in a level less the change in their mean.

| Strain | Energy change (meV) | Core potential (eV) | Valence top (eV) | Conduction bottom (eV) | Top's shift (meV) | Bottom's shift (meV) |
| --- | --- | --- | --- | --- | --- | --- |
| none | 0.0 | −55.0519 | 2.6139 | 5.7937 | 0.0 | 0.0 |
| +xx | 5.8 | −55.1205 | 2.5492 | 5.7325 | +3.9 | +7.4 |
| +yy | −6.6 | −55.1175 | 2.5341 | 5.7322 | −14.1 | +4.2 |
| +zz | −3.7 | −55.1177 | 2.5256 | 5.7194 | −22.4 | −8.4 |
| +yz | 7.0 | −55.0521 | 2.6252 | 5.7962 | +11.6 | +2.8 |
| +xz | 7.4 | −55.0516 | 2.6138 | 5.7948 | −0.4 | +0.8 |
| +xy | 7.4 | −55.0519 | 2.6128 | 5.7914 | −1.1 | −2.3 |

A deformation potential is the size of a level's shift over the strain. AMSET takes each level's own. To sum them up, each level counts by exp(−ΔE/30 meV), where ΔE is its distance from the edge. These levels have 99% of the weight at the holes' edge, with their potentials in eV:

| Level | k | ΔE (meV) | Weight | xx | yy | zz | yz | xz | xy |
| --- | --- | --- | --- | --- | --- | --- | --- | --- | --- |
| V1 | (0, 0.333, 0) | 0 | 0.435 | 0.39 | 1.41 | 2.24 | 1.16 | 0.04 | 0.11 |
| V1 | (0, −0.333, 0) | 0 | 0.435 | 0.39 | 1.41 | 2.24 | 1.16 | 0.04 | 0.11 |
| V1 | (0, 0.333, −0.333) | 68 | 0.045 | 0.25 | 1.31 | 2.50 | 1.29 | 0.14 | 0.00 |
| V1 | (0, −0.333, 0.333) | 68 | 0.045 | 0.25 | 1.31 | 2.50 | 1.29 | 0.14 | 0.00 |
| V1 | (0, 0.333, 0.333) | 100 | 0.015 | 0.53 | 1.46 | 2.08 | 0.81 | 0.05 | 0.07 |
| V1 | (0, −0.333, −0.333) | 100 | 0.015 | 0.53 | 1.46 | 2.08 | 0.81 | 0.05 | 0.07 |

The mean over all the levels is:

```
    0.39     0.10     0.05
    0.10     1.40     1.15
    0.05     1.15     2.26
```

These levels have 98% of the weight at the electrons' edge, with their potentials in eV:

| Level | k | ΔE (meV) | Weight | xx | yy | zz | yz | xz | xy |
| --- | --- | --- | --- | --- | --- | --- | --- | --- | --- |
| C1 | (0, 0.333, 0.333) | 0 | 0.143 | 0.74 | 0.42 | 0.84 | 0.28 | 0.08 | 0.23 |
| C1 | (0, −0.333, −0.333) | 0 | 0.143 | 0.74 | 0.42 | 0.84 | 0.28 | 0.08 | 0.23 |
| C1 | (0, 0, 0) | 5 | 0.121 | 1.52 | 0.30 | 0.80 | 0.69 | 0.07 | 0.20 |
| C1 | (0, 0, 0.333) | 10 | 0.103 | 1.64 | 0.15 | 0.30 | 0.39 | 0.17 | 0.18 |
| C1 | (0, 0, −0.333) | 10 | 0.103 | 1.64 | 0.15 | 0.30 | 0.39 | 0.17 | 0.18 |
| C1 | (0.333, 0, 0.333) | 25 | 0.062 | 0.58 | 1.22 | 0.53 | 0.81 | 0.43 | 0.61 |
| C1 | (−0.333, 0, −0.333) | 25 | 0.062 | 0.58 | 1.22 | 0.53 | 0.81 | 0.43 | 0.61 |
| C1 | (0, 0.333, 0) | 27 | 0.059 | 1.27 | 0.13 | 0.48 | 0.71 | 0.01 | 0.52 |
| C1 | (0, −0.333, 0) | 27 | 0.059 | 1.27 | 0.13 | 0.48 | 0.71 | 0.01 | 0.52 |
| C1 | (0, 0.333, −0.333) | 41 | 0.037 | 1.64 | 0.19 | 0.69 | 0.05 | 0.09 | 0.07 |
| C1 | (0, −0.333, 0.333) | 41 | 0.037 | 1.64 | 0.19 | 0.69 | 0.05 | 0.09 | 0.07 |
| C1 | (0.333, 0, −0.333) | 73 | 0.012 | 0.18 | 1.31 | 0.33 | 0.24 | 0.54 | 0.24 |
| C1 | (−0.333, 0, 0.333) | 73 | 0.012 | 0.18 | 1.31 | 0.33 | 0.24 | 0.54 | 0.24 |
| C1 | (0.333, −0.333, 0) | 81 | 0.010 | 0.39 | 0.96 | 0.36 | 0.63 | 0.22 | 0.60 |
| C1 | (−0.333, 0.333, 0) | 81 | 0.010 | 0.39 | 0.96 | 0.36 | 0.63 | 0.22 | 0.60 |
| C1 | (0.333, −0.333, 0.333) | 82 | 0.009 | 0.49 | 1.18 | 0.37 | 0.73 | 0.51 | 0.04 |

The mean over all the levels is:

```
    1.10     0.29     0.16
    0.29     0.45     0.47
    0.16     0.47     0.60
```

### Mobility from the Boltzmann equation

AMSET 0.6.0 sums each state's rate of scattering into all the others, weighted by the overlaps of their orbitals (from the strained runs' mesh, without spin–orbit coupling), and then solves the Boltzmann equation with each state's own time. It counts polar optical phonons, from the permittivities and the one effective phonon above; sound waves, from the deformation potentials and the elastic constants; their piezoelectric fields; and ionised dopants, screened by the carriers. The carriers aren't allowed to screen the phonons' fields. To shorten its table of energies, AMSET is given a gap of 25 kT at most, which shows in the Fermi levels that it prints and lets heat excite too many carriers. That can spoil the conductivity and the Seebeck coefficient of the lightest doping, of which only the mobility is used. The elastic constants from the calculation of the elasticity, in GPa, were:

```
  112.4    30.8    33.1     0.6     0.1    -1.1
   30.8    87.4    21.7     1.6     0.0    -0.1
   33.1    21.7    92.5    -1.6    -0.1     0.6
    0.6     1.6    -1.6    30.2    -0.1     0.7
    0.1     0.0    -0.1    -0.1    36.5     2.2
   -1.1    -0.1     0.6     0.7     2.2    41.2
```

The piezoelectric constants from the calculation of the infrared response, in C/m², with rows for x, y and z and columns for the strains xx, yy, zz, yz, xz and xy, were:

```
   -0.029    -0.024    -0.001     0.003    -0.115     0.051
   -0.008     0.333     0.151    -0.223     0.017    -0.070
   -0.177    -0.017     0.127     0.014     0.017    -0.040
```

For holes at 300 K the rates were summed on a 21×17×17 mesh. Its first doping is so light that it stands for the pure crystal, and a negative one means electrons. AMSET printed:

```
DOS parameters:
  ├── emin: -0.71 eV
  ├── emax: 0.97 eV
  ├── dos weight: 2
  └── n points: 389
Generating tetrahedral DOS:
  └── time: 0.6951 s
Intrinsic DOS Fermi level: 0.3231 eV
Calculated Fermi levels:
  conc [cm⁻³]    temp [K]    E_fermi [eV]
-------------  ----------  --------------
     1.00e+15         300          0.2733
     3.00e+17         300          0.1282
     1.00e+18         300          0.0969
     3.00e+18         300          0.0681
     1.00e+19         300          0.0357
     3.00e+19         300          0.0036
     1.00e+20         300         -0.0391
     3.00e+20         300         -0.0933
     1.00e+21         300         -0.1780
Calculated Fermi–Dirac cut-offs:
  ├── min: -0.432 eV
  └── max: 0.809 eV
Scattering mechanisms to be calculated: ADP, IMP, PIE, POP
Initializing deformation potential interpolator
Inverse screening length (β) and impurity concentration (Nᵢᵢ):
  conc [cm⁻³]    temp [K]    β² [a₀⁻²]    Nᵢᵢ [cm⁻³]
-------------  ----------  -----------  ------------
     1.00e+15         300     1.67e-07      1.00e+15
     3.00e+17         300     4.20e-05      3.00e+17
     1.00e+18         300     1.39e-04      1.00e+18
     3.00e+18         300     4.12e-04      3.00e+18
     1.00e+19         300     1.31e-03      1.00e+19
     3.00e+19         300     3.49e-03      3.00e+19
     1.00e+20         300     8.78e-03      1.00e+20
     3.00e+20         300     1.86e-02      3.00e+20
     1.00e+21         300     4.12e-02      1.00e+21
Initializing POP scattering
  ├── average N_po: 0.1182
  ├── ω_po: 88.27 2π THz
  └── ħω: 0.0581 eV
Forking 16 processes to calculate scattering
  └── time: 1.3682 s
Scattering information:
  └── # ir k-points: 3035
Calculating rates for spin-up band 1
  ├── # k-points within Fermi–Dirac cut-offs: 0
  └── time: 0.0065 s
Calculating rates for spin-up band 2
  ├── # k-points within Fermi–Dirac cut-offs: 0
  └── time: 0.0022 s
Calculating rates for spin-up band 3
  ├── # k-points within Fermi–Dirac cut-offs: 416
  └── time: 46.3169 s
Calculating rates for spin-up band 4
  ├── # k-points within Fermi–Dirac cut-offs: 6053
  └── time: 557.2164 s
Calculating rates for spin-up band 5
  ├── # k-points within Fermi–Dirac cut-offs: 5283
  └── time: 507.7364 s
Interpolating missing scattering rates
  └── time: 0.0931 s
Filling scattering rates [s⁻¹] outside FD cutoffs with:
  conc [cm⁻³]    temp [K]       ADP       IMP       PIE       POP
-------------  ----------  --------  --------  --------  --------
     1.00e+15         300  5.84e+12  1.01e+11  1.46e+12  4.12e+14
     3.00e+17         300  5.84e+12  2.18e+12  1.46e+12  4.12e+14
     1.00e+18         300  5.84e+12  4.32e+12  1.46e+12  4.12e+14
     3.00e+18         300  5.84e+12  8.16e+12  1.46e+12  4.12e+14
     1.00e+19         300  5.84e+12  1.59e+13  1.46e+12  4.11e+14
     3.00e+19         300  5.84e+12  2.76e+13  1.46e+12  4.10e+14
     1.00e+20         300  5.84e+12  4.82e+13  1.46e+12  4.05e+14
     3.00e+20         300  5.84e+12  7.53e+13  1.46e+12  3.93e+14
     1.00e+21         300  5.84e+12  1.08e+14  1.46e+12  3.64e+14
Calculating conductivity, Seebeck, and electronic thermal conductivity
  └── time: 0.3311 s
Calculating overall mobility
  └── time: 0.1971 s
Average conductivity (σ), Seebeck (S) and mobility (μ) results:
  conc [cm⁻³]    temp [K]    σ [S/m]    S [µV/K]    μ [cm²/Vs]
-------------  ----------  ---------  ----------  ------------
     1.00e+15         300   1.93e-01    9.58e+02          10.5
     3.00e+17         300   4.76e+01    5.74e+02           9.9
     1.00e+18         300   1.51e+02    4.73e+02           9.4
     3.00e+18         300   4.20e+02    3.81e+02           8.7
     1.00e+19         300   1.23e+03    2.82e+02           7.7
     3.00e+19         300   3.08e+03    1.95e+02           6.4
     1.00e+20         300   7.24e+03    1.13e+02           4.5
     3.00e+20         300   1.31e+04    6.15e+01           2.7
     1.00e+21         300   1.89e+04    1.32e+00           1.2
```

Without the dopants' scattering, the mobility that it returned for the pure crystal is, in cm²/(V s):

```
   11.77     0.58    -0.15
    0.58    10.44    -0.64
   -0.15    -0.64     9.42
```

Its mean is 10.5, and a coarser mesh of 17×13×13 gives 10.7. Single entries are less sure, and any that symmetry forbids come from the mesh. By how much the mobility falls as each cause's rates rise, the scattering is 94% by polar optical phonons, 5% by sound waves' deformation of the bands and 2% by sound waves' piezoelectric fields. With a mass of 1.59 mₑ the time between collisions is τ = μm/e = 9.6 fs. The thermal speed √(3kT/m) is 0.93 Å/fs, so the free path is 8.8 Å. AMSET's two meshes together took 1467 s on 16 CPUs (AMD EPYC).

| Holes per cm³ | Fermi level into the band (eV) | μ xx | μ yy | μ zz | Mean μ | Mean without the dopants' scattering |
| --- | --- | --- | --- | --- | --- | --- |
| 3×10¹⁷ | −0.128 | 11.1 | 9.80 | 8.83 | 9.90 | 10.5 |
| 10¹⁸ | −0.097 | 10.5 | 9.34 | 8.40 | 9.42 | 10.4 |
| 3×10¹⁸ | −0.068 | 9.75 | 8.67 | 7.80 | 8.74 | 10.3 |
| 10¹⁹ | −0.036 | 8.53 | 7.65 | 6.87 | 7.68 | 9.66 |
| 3×10¹⁹ | −0.004 | 7.08 | 6.42 | 5.72 | 6.41 | 8.26 |
| 10²⁰ | +0.039 | 5.04 | 4.59 | 3.94 | 4.52 | 5.59 |
| 3×10²⁰ | +0.093 | 3.32 | 2.80 | 2.08 | 2.73 | 3.30 |
| 10²¹ | +0.178 | 2.08 | 1.11 | 0.363 | 1.18 | 1.71 |

For holes at 600 K the rates were summed on a 15×13×13 mesh. Its first doping is so light that it stands for the pure crystal, and a negative one means electrons. AMSET printed:

```
Average conductivity (σ), Seebeck (S) and mobility (μ) results:
  conc [cm⁻³]    temp [K]    σ [S/m]    S [µV/K]    μ [cm²/Vs]
-------------  ----------  ---------  ----------  ------------
     1.00e+15         600   6.07e-02    6.65e+02           1.8
     3.00e+17         600   8.62e+00    6.77e+02           1.8
     1.00e+18         600   2.83e+01    5.74e+02           1.8
     3.00e+18         600   8.31e+01    4.80e+02           1.7
     1.00e+19         600   2.64e+02    3.79e+02           1.6
     3.00e+19         600   7.31e+02    2.88e+02           1.5
     1.00e+20         600   2.05e+03    1.92e+02           1.3
     3.00e+20         600   4.47e+03    1.13e+02           0.9
     1.00e+21         600   8.35e+03    2.94e+01           0.5
```

Without the dopants' scattering, the mobility that it returned for the pure crystal is, in cm²/(V s):

```
    2.20     0.10    -0.03
    0.10     1.82    -0.11
   -0.03    -0.11     1.45
```

Its mean is 1.82, and a coarser mesh of 13×11×9 gives 1.85. By how much the mobility falls as each cause's rates rise, the scattering is 96% by polar optical phonons, 3% by sound waves' deformation of the bands and 1% by sound waves' piezoelectric fields. With a mass of 2.24 mₑ the time between collisions is τ = μm/e = 2.3 fs. The thermal speed √(3kT/m) is 1.1 Å/fs, so the free path is 2.6 Å. That is no more than an atomic spacing, so the Boltzmann equation has failed here, and the value shows only that the mobility is low. AMSET's two meshes together took 1145 s on 16 CPUs (AMD EPYC).

| Holes per cm³ | Fermi level into the band (eV) | μ xx | μ yy | μ zz | Mean μ | Mean without the dopants' scattering |
| --- | --- | --- | --- | --- | --- | --- |
| 3×10¹⁷ | −0.322 | 2.16 | 1.79 | 1.42 | 1.79 | 1.82 |
| 10¹⁸ | −0.260 | 2.14 | 1.77 | 1.40 | 1.77 | 1.82 |
| 3×10¹⁸ | −0.203 | 2.09 | 1.73 | 1.36 | 1.73 | 1.81 |
| 10¹⁹ | −0.140 | 2.01 | 1.65 | 1.29 | 1.65 | 1.77 |
| 3×10¹⁹ | −0.081 | 1.87 | 1.52 | 1.18 | 1.52 | 1.68 |
| 10²⁰ | −0.013 | 1.62 | 1.27 | 0.942 | 1.28 | 1.43 |
| 3×10²⁰ | +0.059 | 1.30 | 0.903 | 0.588 | 0.930 | 1.05 |
| 10²¹ | +0.167 | 0.965 | 0.430 | 0.167 | 0.521 | 0.627 |

For holes at 900 K the rates were summed on a 15×11×11 mesh. Its first doping is so light that it stands for the pure crystal, and a negative one means electrons. AMSET printed:

```
Average conductivity (σ), Seebeck (S) and mobility (μ) results:
  conc [cm⁻³]    temp [K]    σ [S/m]    S [µV/K]    μ [cm²/Vs]
-------------  ----------  ---------  ----------  ------------
     1.00e+15         900   4.05e-02    4.52e+02           0.7
     3.00e+17         900   3.27e+00    7.36e+02           0.7
     1.00e+18         900   1.08e+01    6.33e+02           0.7
     3.00e+18         900   3.21e+01    5.39e+02           0.7
     1.00e+19         900   1.05e+02    4.36e+02           0.7
     3.00e+19         900   3.00e+02    3.43e+02           0.6
     1.00e+20         900   9.07e+02    2.42e+02           0.6
     3.00e+20         900   2.25e+03    1.55e+02           0.5
     1.00e+21         900   4.94e+03    6.87e+01           0.3
```

Without the dopants' scattering, the mobility that it returned for the pure crystal is, in cm²/(V s):

```
    0.95     0.04    -0.01
    0.04     0.66    -0.04
   -0.01    -0.04     0.45
```

Its mean is 0.687, and a coarser mesh of 11×9×9 gives 0.703. By how much the mobility falls as each cause's rates rise, the scattering is 97% by polar optical phonons, 3% by sound waves' deformation of the bands and under 1% by sound waves' piezoelectric fields. With a mass of 3.03 mₑ the time between collisions is τ = μm/e = 1.2 fs. The thermal speed √(3kT/m) is 1.2 Å/fs, so the free path is 1.4 Å. That is no more than an atomic spacing, so the Boltzmann equation has failed here, and the value shows only that the mobility is low. AMSET's two meshes together took 1868 s on 16 CPUs (AMD EPYC).

| Holes per cm³ | Fermi level into the band (eV) | μ xx | μ yy | μ zz | Mean μ | Mean without the dopants' scattering |
| --- | --- | --- | --- | --- | --- | --- |
| 3×10¹⁷ | −0.541 | 0.940 | 0.658 | 0.445 | 0.681 | 0.687 |
| 10¹⁸ | −0.448 | 0.935 | 0.653 | 0.441 | 0.677 | 0.686 |
| 3×10¹⁸ | −0.362 | 0.926 | 0.645 | 0.434 | 0.669 | 0.684 |
| 10¹⁹ | −0.269 | 0.909 | 0.629 | 0.420 | 0.653 | 0.679 |
| 3×10¹⁹ | −0.182 | 0.878 | 0.600 | 0.396 | 0.625 | 0.663 |
| 10²⁰ | −0.084 | 0.819 | 0.538 | 0.342 | 0.566 | 0.614 |
| 3×10²⁰ | +0.014 | 0.725 | 0.432 | 0.248 | 0.468 | 0.516 |
| 10²¹ | +0.150 | 0.574 | 0.252 | 0.0998 | 0.309 | 0.356 |

For electrons at 300 K the rates were summed on a 17×15×13 mesh. Its first doping is so light that it stands for the pure crystal, and a negative one means electrons. AMSET printed:

```
DOS parameters:
  ├── emin: -0.49 eV
  ├── emax: 1.26 eV
  ├── dos weight: 2
  └── n points: 406
Generating tetrahedral DOS:
  └── time: 0.2462 s
Intrinsic DOS Fermi level: 0.3231 eV
Calculated Fermi levels:
  conc [cm⁻³]    temp [K]    E_fermi [eV]
-------------  ----------  --------------
    -1.00e+15         300          0.3356
    -3.00e+17         300          0.4806
    -1.00e+18         300          0.5118
    -3.00e+18         300          0.5403
    -1.00e+19         300          0.5717
    -3.00e+19         300          0.6008
    -1.00e+20         300          0.6345
    -3.00e+20         300          0.6700
    -1.00e+21         300          0.7277
Calculated Fermi–Dirac cut-offs:
  ├── min: -0.204 eV
  └── max: 1.030 eV
Scattering mechanisms to be calculated: ADP, IMP, PIE, POP
Initializing deformation potential interpolator
Inverse screening length (β) and impurity concentration (Nᵢᵢ):
  conc [cm⁻³]    temp [K]    β² [a₀⁻²]    Nᵢᵢ [cm⁻³]
-------------  ----------  -----------  ------------
    -1.00e+15         300     1.67e-07      1.00e+15
    -3.00e+17         300     4.21e-05      3.00e+17
    -1.00e+18         300     1.40e-04      1.00e+18
    -3.00e+18         300     4.19e-04      3.00e+18
    -1.00e+19         300     1.38e-03      1.00e+19
    -3.00e+19         300     4.03e-03      3.00e+19
    -1.00e+20         300     1.23e-02      1.00e+20
    -3.00e+20         300     2.97e-02      3.00e+20
    -1.00e+21         300     5.43e-02      1.00e+21
Initializing POP scattering
  ├── average N_po: 0.1182
  ├── ω_po: 88.27 2π THz
  └── ħω: 0.0581 eV
Forking 16 processes to calculate scattering
  └── time: 0.9595 s
Scattering information:
  └── # ir k-points: 1658
Calculating rates for spin-up band 1
  ├── # k-points within Fermi–Dirac cut-offs: 1957
  └── time: 148.9751 s
Calculating rates for spin-up band 2
  ├── # k-points within Fermi–Dirac cut-offs: 3315
  └── time: 323.5012 s
Calculating rates for spin-up band 3
  ├── # k-points within Fermi–Dirac cut-offs: 3015
  └── time: 435.8381 s
Calculating rates for spin-up band 4
  ├── # k-points within Fermi–Dirac cut-offs: 1479
  └── time: 241.3358 s
Calculating rates for spin-up band 5
  ├── # k-points within Fermi–Dirac cut-offs: 0
  └── time: 0.0014 s
Interpolating missing scattering rates
  └── time: 0.1181 s
Filling scattering rates [s⁻¹] outside FD cutoffs with:
  conc [cm⁻³]    temp [K]       ADP       IMP       PIE       POP
-------------  ----------  --------  --------  --------  --------
    -1.00e+15         300  4.08e+12  1.83e+11  1.57e+12  3.56e+14
    -3.00e+17         300  4.08e+12  3.43e+12  1.57e+12  3.56e+14
    -1.00e+18         300  4.08e+12  6.30e+12  1.57e+12  3.56e+14
    -3.00e+18         300  4.08e+12  1.09e+13  1.57e+12  3.56e+14
    -1.00e+19         300  4.08e+12  1.92e+13  1.57e+12  3.55e+14
    -3.00e+19         300  4.08e+12  2.88e+13  1.57e+12  3.55e+14
    -1.00e+20         300  4.08e+12  3.82e+13  1.57e+12  3.53e+14
    -3.00e+20         300  4.08e+12  4.60e+13  1.57e+12  3.49e+14
    -1.00e+21         300  4.08e+12  7.43e+13  1.57e+12  3.41e+14
Calculating conductivity, Seebeck, and electronic thermal conductivity
  └── time: 0.3583 s
Calculating overall mobility
  └── time: 0.3238 s
Average conductivity (σ), Seebeck (S) and mobility (μ) results:
  conc [cm⁻³]    temp [K]    σ [S/m]    S [µV/K]    μ [cm²/Vs]
-------------  ----------  ---------  ----------  ------------
    -1.00e+15         300   1.07e-01   -7.52e+02           5.1
    -3.00e+17         300   2.31e+01   -7.02e+02           4.8
    -1.00e+18         300   7.32e+01   -5.99e+02           4.6
    -3.00e+18         300   2.03e+02   -5.06e+02           4.2
    -1.00e+19         300   6.00e+02   -4.04e+02           3.7
    -3.00e+19         300   1.58e+03   -3.11e+02           3.3
    -1.00e+20         300   4.46e+03   -2.10e+02           2.8
    -3.00e+20         300   1.02e+04   -1.27e+02           2.1
    -1.00e+21         300   1.94e+04   -6.24e+01           1.2
```

Without the dopants' scattering, the mobility that it returned for the pure crystal is, in cm²/(V s):

```
    6.70     1.49    -1.28
    1.49     5.60    -1.09
   -1.28    -1.09     3.16
```

Its mean is 5.15, and a coarser mesh of 13×11×11 gives 5.06. By how much the mobility falls as each cause's rates rise, the scattering is 92% by polar optical phonons, 5% by sound waves' deformation of the bands and 3% by sound waves' piezoelectric fields. With a mass of 2.63 mₑ the time between collisions is τ = μm/e = 7.7 fs. The thermal speed √(3kT/m) is 0.72 Å/fs, so the free path is 5.5 Å. That is only a few atomic spacings, so band transport is doubtful here. AMSET's two meshes together took 1517 s on 16 CPUs (AMD EPYC).

| Electrons per cm³ | Fermi level into the band (eV) | μ xx | μ yy | μ zz | Mean μ | Mean without the dopants' scattering |
| --- | --- | --- | --- | --- | --- | --- |
| 3×10¹⁷ | −0.166 | 6.27 | 5.23 | 2.93 | 4.81 | 5.15 |
| 10¹⁸ | −0.135 | 5.97 | 4.97 | 2.77 | 4.57 | 5.14 |
| 3×10¹⁸ | −0.106 | 5.54 | 4.59 | 2.56 | 4.23 | 5.12 |
| 10¹⁹ | −0.075 | 4.91 | 4.06 | 2.26 | 3.74 | 5.05 |
| 3×10¹⁹ | −0.045 | 4.34 | 3.55 | 1.98 | 3.29 | 4.87 |
| 10²⁰ | −0.012 | 3.75 | 2.96 | 1.64 | 2.78 | 4.32 |
| 3×10²⁰ | +0.024 | 3.03 | 2.15 | 1.19 | 2.12 | 3.25 |
| 10²¹ | +0.081 | 1.91 | 1.05 | 0.682 | 1.21 | 1.72 |

For electrons at 600 K the rates were summed on a 15×13×13 mesh. Its first doping is so light that it stands for the pure crystal, and a negative one means electrons. AMSET printed:

```
Average conductivity (σ), Seebeck (S) and mobility (μ) results:
  conc [cm⁻³]    temp [K]    σ [S/m]    S [µV/K]    μ [cm²/Vs]
-------------  ----------  ---------  ----------  ------------
    -1.00e+15         600   5.09e-02   -2.18e+02           1.1
    -3.00e+17         600   5.32e+00   -7.89e+02           1.1
    -1.00e+18         600   1.74e+01   -6.86e+02           1.1
    -3.00e+18         600   5.06e+01   -5.93e+02           1.1
    -1.00e+19         600   1.59e+02   -4.91e+02           1.0
    -3.00e+19         600   4.42e+02   -3.98e+02           0.9
    -1.00e+20         600   1.32e+03   -2.98e+02           0.8
    -3.00e+20         600   3.46e+03   -2.10e+02           0.7
    -1.00e+21         600   8.71e+03   -1.26e+02           0.5
```

Without the dopants' scattering, the mobility that it returned for the pure crystal is, in cm²/(V s):

```
    1.58     0.30    -0.18
    0.30     1.12    -0.23
   -0.18    -0.23     0.71
```

Its mean is 1.14, and a coarser mesh of 13×11×9 gives 1.17. By how much the mobility falls as each cause's rates rise, the scattering is 95% by polar optical phonons, 3% by sound waves' deformation of the bands and 2% by sound waves' piezoelectric fields. With a mass of 3.71 mₑ the time between collisions is τ = μm/e = 2.4 fs. The thermal speed √(3kT/m) is 0.86 Å/fs, so the free path is 2.1 Å. That is no more than an atomic spacing, so the Boltzmann equation has failed here, and the value shows only that the mobility is low. AMSET's two meshes together took 1221 s on 16 CPUs (AMD EPYC).

| Electrons per cm³ | Fermi level into the band (eV) | μ xx | μ yy | μ zz | Mean μ | Mean without the dopants' scattering |
| --- | --- | --- | --- | --- | --- | --- |
| 3×10¹⁷ | −0.389 | 1.54 | 1.09 | 0.693 | 1.11 | 1.14 |
| 10¹⁸ | −0.326 | 1.51 | 1.07 | 0.680 | 1.09 | 1.14 |
| 3×10¹⁸ | −0.270 | 1.47 | 1.03 | 0.659 | 1.05 | 1.13 |
| 10¹⁹ | −0.207 | 1.39 | 0.971 | 0.624 | 0.995 | 1.13 |
| 3×10¹⁹ | −0.150 | 1.28 | 0.894 | 0.581 | 0.920 | 1.11 |
| 10²⁰ | −0.085 | 1.15 | 0.793 | 0.529 | 0.825 | 1.06 |
| 3×10²⁰ | −0.022 | 1.01 | 0.674 | 0.477 | 0.719 | 0.939 |
| 10²¹ | +0.063 | 0.732 | 0.475 | 0.423 | 0.543 | 0.688 |

For electrons at 900 K the rates were summed on a 15×13×11 mesh. Its first doping is so light that it stands for the pure crystal, and a negative one means electrons. AMSET printed:

```
Average conductivity (σ), Seebeck (S) and mobility (μ) results:
  conc [cm⁻³]    temp [K]    σ [S/m]    S [µV/K]    μ [cm²/Vs]
-------------  ----------  ---------  ----------  ------------
    -1.00e+15         900   3.93e-02   -1.57e+02           0.5
    -3.00e+17         900   2.47e+00   -8.39e+02           0.5
    -1.00e+18         900   8.13e+00   -7.36e+02           0.5
    -3.00e+18         900   2.39e+01   -6.42e+02           0.5
    -1.00e+19         900   7.71e+01   -5.39e+02           0.5
    -3.00e+19         900   2.20e+02   -4.46e+02           0.5
    -1.00e+20         900   6.78e+02   -3.45e+02           0.4
    -3.00e+20         900   1.85e+03   -2.54e+02           0.4
    -1.00e+21         900   5.21e+03   -1.58e+02           0.3
```

Without the dopants' scattering, the mobility that it returned for the pure crystal is, in cm²/(V s):

```
    0.68     0.10    -0.05
    0.10     0.49    -0.10
   -0.05    -0.10     0.40
```

Its mean is 0.521, and a coarser mesh of 11×9×9 gives 0.536. By how much the mobility falls as each cause's rates rise, the scattering is 96% by polar optical phonons, 2% by sound waves' deformation of the bands and 1% by sound waves' piezoelectric fields. With a mass of 4.61 mₑ the time between collisions is τ = μm/e = 1.4 fs. The thermal speed √(3kT/m) is 0.94 Å/fs, so the free path is 1.3 Å. That is no more than an atomic spacing, so the Boltzmann equation has failed here, and the value shows only that the mobility is low. AMSET's two meshes together took 997 s on 16 CPUs (AMD EPYC).

| Electrons per cm³ | Fermi level into the band (eV) | μ xx | μ yy | μ zz | Mean μ | Mean without the dopants' scattering |
| --- | --- | --- | --- | --- | --- | --- |
| 3×10¹⁷ | −0.625 | 0.668 | 0.478 | 0.394 | 0.513 | 0.521 |
| 10¹⁸ | −0.531 | 0.661 | 0.472 | 0.390 | 0.507 | 0.521 |
| 3×10¹⁸ | −0.446 | 0.649 | 0.462 | 0.383 | 0.498 | 0.520 |
| 10¹⁹ | −0.353 | 0.627 | 0.445 | 0.371 | 0.481 | 0.519 |
| 3×10¹⁹ | −0.267 | 0.595 | 0.420 | 0.356 | 0.457 | 0.515 |
| 10²⁰ | −0.172 | 0.547 | 0.385 | 0.337 | 0.423 | 0.503 |
| 3×10²⁰ | −0.080 | 0.490 | 0.345 | 0.322 | 0.386 | 0.471 |
| 10²¹ | +0.035 | 0.383 | 0.279 | 0.314 | 0.325 | 0.395 |

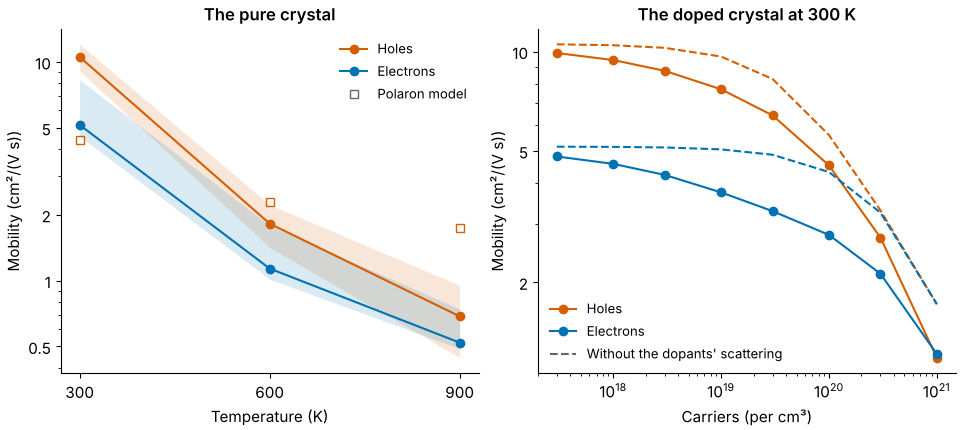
The mobility of holes and electrons in Ca5Mg4H14S2 (F1), from the Boltzmann equation with calculated scattering rates. Lines are means over the three directions, and the shading on the left runs from the worst direction to the best, leaving out any along which the mass is over 3 at 300 K. Open squares are the polaron model's values, which count polar phonons alone and keep the mass at 300 K. On the right each carrier comes from one singly charged dopant. The free path is too short for the Boltzmann equation for holes at 600 and 900 K, and for electrons at 600 and 900 K.

### Rates of scattering

A carrier can emit a polar phonon only once it has that much energy, so that rate steps up there. Dopants scatter slow carriers most.

At 300 K AMSET returned these rates for holes, per ps, averaged over the states in each range of energy. The dopants' are for 10¹⁹ per cm³.

| Energy from the edge (eV) | States | Deformation | Dopants | Piezoelectric | Polar phonons |
| --- | --- | --- | --- | --- | --- |
| 0.004 | 12 | 1.10 | 75.1 | 2.66 | 63.6 |
| 0.015 | 28 | 2.46 | 44.1 | 1.83 | 63.5 |
| 0.025 | 30 | 2.65 | 30.2 | 1.27 | 63.5 |
| 0.034 | 38 | 3.90 | 22.2 | 1.16 | 63.8 |
| 0.044 | 46 | 4.22 | 17.6 | 0.991 | 64.3 |
| 0.054 | 46 | 4.13 | 14.4 | 0.928 | 65.1 |
| 0.063 | 70 | 5.46 | 12.5 | 0.863 | 184 |
| 0.073 | 52 | 5.65 | 10.7 | 0.839 | 266 |
| 0.083 | 66 | 5.58 | 9.58 | 0.785 | 319 |
| 0.092 | 92 | 6.84 | 9.06 | 0.808 | 351 |
| 0.102 | 92 | 7.18 | 8.06 | 0.802 | 377 |
| 0.111 | 78 | 7.62 | 7.52 | 0.793 | 410 |
| 0.121 | 122 | 8.44 | 7.44 | 0.827 | 424 |
| 0.131 | 124 | 9.51 | 7.89 | 0.933 | 428 |
| 0.141 | 160 | 10.3 | 8.29 | 0.969 | 430 |
| 0.150 | 138 | 12.0 | 10.4 | 1.18 | 452 |
| 0.160 | 190 | 14.5 | 20.1 | 1.60 | 448 |
| 0.170 | 258 | 18.0 | 39.4 | 3.10 | 444 |
| 0.179 | 258 | 16.8 | 32.4 | 2.77 | 463 |
| 0.189 | 266 | 14.2 | 16.0 | 1.92 | 478 |
| 0.199 | 238 | 14.7 | 17.1 | 2.05 | 498 |
| 0.209 | 292 | 18.9 | 54.5 | 3.86 | 551 |
| 0.218 | 255 | 2.97×10⁵ | 44.0 | 2.57 | 633 |
| 0.228 | 238 | 8.93 | 13.2 | 1.17 | 764 |

At 300 K AMSET returned these rates for electrons, per ps, averaged over the states in each range of energy. The dopants' are for 10¹⁹ per cm³.

| Energy from the edge (eV) | States | Deformation | Dopants | Piezoelectric | Polar phonons |
| --- | --- | --- | --- | --- | --- |
| 0.006 | 22 | 0.776 | 68.2 | 2.92 | 112 |
| 0.014 | 34 | 1.37 | 52.0 | 2.44 | 106 |
| 0.025 | 78 | 2.91 | 53.2 | 2.62 | 95.0 |
| 0.034 | 104 | 4.10 | 50.2 | 3.21 | 88.9 |
| 0.044 | 151 | 5.74 | 70.0 | 4.48 | 77.9 |
| 0.053 | 206 | 6.73 | 69.7 | 4.74 | 73.3 |
| 0.063 | 162 | 5.42 | 34.2 | 2.88 | 147 |
| 0.072 | 170 | 5.22 | 30.9 | 2.71 | 251 |
| 0.083 | 176 | 5.08 | 26.7 | 2.33 | 425 |
| 0.092 | 140 | 4.33 | 20.5 | 1.84 | 615 |
| 0.102 | 150 | 4.23 | 17.6 | 1.68 | 812 |
| 0.111 | 154 | 4.12 | 23.0 | 1.68 | 916 |
| 0.121 | 140 | 3.58 | 15.6 | 1.40 | 753 |
| 0.131 | 182 | 3.27 | 20.3 | 1.50 | 683 |
| 0.141 | 172 | 3.65 | 35.3 | 2.12 | 569 |
| 0.150 | 174 | 3.83 | 55.4 | 3.04 | 535 |
| 0.159 | 160 | 3.03 | 31.1 | 1.74 | 490 |
| 0.170 | 132 | 2.32 | 16.6 | 1.22 | 509 |
| 0.180 | 136 | 2.31 | 21.4 | 1.30 | 460 |
| 0.189 | 166 | 2.95 | 26.8 | 1.52 | 451 |
| 0.199 | 165 | 3.18 | 28.9 | 1.71 | 438 |
| 0.208 | 218 | 3.88 | 43.7 | 2.64 | 382 |
| 0.218 | 270 | 4.87 | 53.3 | 3.04 | 294 |
| 0.228 | 252 | 4.44 | 50.5 | 2.91 | 258 |

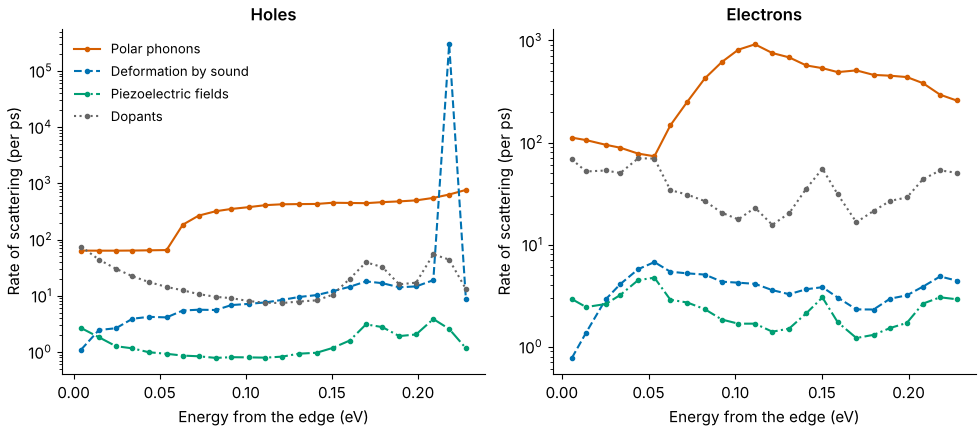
The rates at which holes and electrons in Ca5Mg4H14S2 (F1) are scattered at 300 K, by cause, averaged over the states at each energy. The dopants' rate is for the doping that the table gives.

### The undoped crystal, and its dopants

A band holds carriers as N = 2(m kT/2πħ²)^(3/2) levels at its edge would, with m the density-of-states mass above. Heat then excites nᵢ = √(N_c N_v) exp(−E_g/2kT) of each kind. The gap is 3.095 + 1.460 = 4.555 eV, with the correction from the dielectric-dependent hybrid of r²SCAN, and is kept at its value for atoms at rest. The conductivity is nᵢe times the sum of the two mobilities. Hybrids differ in how much exact exchange they mix in, and so in the gap. In the calculation of this polymorph's optics, HSE06 widens it by 3.676 − 3.095 = 0.581 eV. That would multiply nᵢ at 300 K by exp((1.460 − 0.581) eV/2kT), which is about 2.4×10⁷, and shows how uncertain nᵢ is.

| T (K) | N_c (per cm³) | N_v (per cm³) | E_g/2kT | nᵢ (per cm³) | Fermi level above the valence top (eV) | Conductivity (S/cm) |
| --- | --- | --- | --- | --- | --- | --- |
| 300 | 1.84×10²⁰ | 4.35×10¹⁹ | 88.10 | 4.90×10⁻¹⁹ | 2.259 | 1.23×10⁻³⁶ |
| 600 | 5.51×10²⁰ | 1.53×10²⁰ | 44.05 | 21.5 | 2.244 | 1.02×10⁻¹⁷ |
| 900 | 9.72×10²⁰ | 3.19×10²⁰ | 29.37 | 9.82×10⁷ | 2.234 | 1.90×10⁻¹¹ |

A singly charged acceptor that kept the band's shape would hold one of its holes as a hydrogen atom does. With the mean static permittivity of 13.98, it is bound by 13.606 eV × 1.59/13.98² = 111 meV, at a radius of 0.529 Å × 13.98/1.59 = 4.6 Å. That is under 5 Å, too small for this picture, so the real level depends on the dopant and is likely to be deep.

A singly charged donor that kept the band's shape would hold one of its electrons as a hydrogen atom does. With the mean static permittivity of 13.98, it is bound by 13.606 eV × 2.63/13.98² = 183 meV, at a radius of 0.529 Å × 13.98/2.63 = 2.8 Å. That is under 5 Å, too small for this picture, so the real level depends on the dopant and is likely to be deep.

Doping fills the band, which moves the absorption edge up once the Fermi level is inside it, and the free carriers reflect light below their plasma energy ħ√((σ/τ)/(ε_vac ε∞)), where ε_vac is the vacuum's permittivity. Carriers with a mass over 3 are left out. With a mean ε∞ of 4.34, at 300 K:

| Carriers | Per cm³ | Fermi level into the band (eV) | Mean σ/τ (10¹⁶ S/(m s)) | Plasma energy (eV) |
| --- | --- | --- | --- | --- |
| holes | 10¹⁸ | −0.097 | 1.77 | 0.0141 |
| holes | 10¹⁹ | −0.036 | 17.5 | 0.0444 |
| holes | 10²⁰ | +0.039 | 161 | 0.135 |
| holes | 10²¹ | +0.179 | 810 | 0.302 |
| electrons | 10¹⁸ | −0.135 | 1.07 | 0.0110 |
| electrons | 10¹⁹ | −0.075 | 10.7 | 0.0347 |
| electrons | 10²⁰ | −0.012 | 102 | 0.107 |
| electrons | 10²¹ | +0.082 | 733 | 0.287 |

### The Hall effect

With one kind of carrier alone, a Hall measurement gives n/r in place of the carriers' density n. With one time between collisions, the factor r is 1 for a single parabolic band, and departs from it where bands are warped or where light and heavy carriers conduct together. The sums were taken on a mesh of 75×55×55. For each carrier, S is the sum of v²(−∂f/∂E) along an axis, in 1/mₑ, and A is that of the slopes times the band's curvature in the plane of two axes, in 1/mₑ². For a field along axis 3, r₃ = A₁₂/(S₁S₂), and likewise for the others. None is given where the carriers would have to move along an axis with a mass over 3, since they would hop. A time that changes with energy would raise r. The fit and these sums took 9 s on 16 CPUs (AMD EPYC).

For holes, axes 1, 2 and 3 lie along (−0.90, −0.40, 0.18), (−0.44, 0.82, −0.36) and (0.00, 0.40, 0.91).

| T (K) | Per cm³ | S₁ | S₂ | S₃ | A₂₃ | A₁₃ | A₁₂ | r₁ | r₂ | r₃ |
| --- | --- | --- | --- | --- | --- | --- | --- | --- | --- | --- |
| 300 | 10¹⁷ | 0.7129 | 0.6252 | 0.5443 | 0.3429 | 0.3972 | 0.4564 | 1.01 | 1.02 | 1.02 |
| 300 | 10¹⁹ | 0.7075 | 0.6197 | 0.5371 | 0.3353 | 0.3892 | 0.4493 | 1.01 | 1.02 | 1.02 |
| 300 | 10²⁰ | 0.6646 | 0.5724 | 0.4749 | 0.2730 | 0.3254 | 0.3933 | 1.00 | 1.03 | 1.03 |
| 600 | 10¹⁷ | 0.5729 | 0.4423 | 0.3223 | 0.1722 | 0.2143 | 0.2837 | 1.21 | 1.16 | 1.13 |
| 600 | 10¹⁹ | 0.5703 | 0.4390 | 0.3182 | 0.1691 | 0.2110 | 0.2806 | 1.22 | 1.16 | 1.13 |
| 600 | 10²⁰ | 0.5488 | 0.4103 | 0.2838 | 0.1435 | 0.1835 | 0.2543 | 1.24 | 1.18 | 1.14 |
| 900 | 10¹⁷ | 0.4719 | 0.3202 | 0.1988 | 0.09383 | 0.1227 | 0.1824 | 1.49 | 1.31 | 1.24 |
| 900 | 10¹⁹ | 0.4705 | 0.3183 | 0.1969 | 0.09254 | 0.1213 | 0.1809 | 1.50 | 1.31 | 1.24 |
| 900 | 10²⁰ | 0.4579 | 0.3025 | 0.1801 | 0.08158 | 0.1087 | 0.1675 | 1.52 | 1.32 | 1.25 |

For electrons, axes 1, 2 and 3 lie along (−0.83, −0.49, 0.26), (−0.55, 0.82, −0.19) and [0 0 1].

| T (K) | Per cm³ | S₁ | S₂ | S₃ | A₂₃ | A₁₃ | A₁₂ | r₃ |
| --- | --- | --- | --- | --- | --- | --- | --- | --- |
| 300 | 10¹⁷ | 0.6086 | 0.3469 | 0.1863 | 0.08509 | 0.1003 | 0.1954 | 0.93 |
| 300 | 10¹⁹ | 0.6063 | 0.3450 | 0.1849 | 0.08397 | 0.09880 | 0.1929 | 0.92 |
| 300 | 10²⁰ | 0.5863 | 0.3291 | 0.1733 | 0.07490 | 0.08660 | 0.1720 | 0.89 |
| 600 | 10¹⁷ | 0.4137 | 0.2490 | 0.1461 | 0.03839 | 0.03703 | 0.06738 | 0.66 |
| 600 | 10¹⁹ | 0.4125 | 0.2484 | 0.1458 | 0.03811 | 0.03665 | 0.06662 | 0.65 |
| 600 | 10²⁰ | 0.4020 | 0.2432 | 0.1438 | 0.03567 | 0.03335 | 0.05986 | 0.62 |
| 900 | 10¹⁷ | 0.3007 | 0.1996 | 0.1500 | 0.01998 | 0.01566 | 0.02653 | 0.44 |
| 900 | 10¹⁹ | 0.3000 | 0.1993 | 0.1500 | 0.01985 | 0.01550 | 0.02621 | 0.44 |
| 900 | 10²⁰ | 0.2933 | 0.1964 | 0.1499 | 0.01869 | 0.01406 | 0.02337 | 0.41 |

### Limits

A mass's error bar is its largest change when a tenth of the k-points is left out of the fit. An error bar on a value with calculated scattering is its change on a coarser mesh. That covers the sampling alone, and not the functional or the model. The holes' coupling to polar phonons is α = 3.1, and AMSET's rates are only of the first order in it, so their mobility from the Boltzmann equation is rough. The electrons' coupling to polar phonons is α = 3.9, and AMSET's rates are only of the first order in it, so their mobility from the Boltzmann equation is rough. Along [0 0 1] the electrons' mass is over 3, so their motion that way would be by hopping, and band transport's values along it aren't to be believed. At 600 and 900 K the holes' free path is no more than an atomic spacing, so the Boltzmann equation fails there, with all that rests on it. At 600 and 900 K the electrons' free path is no more than an atomic spacing, so the Boltzmann equation fails there, with all that rests on it. Scattering by optical phonons' short-range forces, by other defects and by grain boundaries is left out, which makes a mobility too high. AMSET counts each collision with a polar phonon in full, though most only deflect a carrier slightly, which makes it too low. These mobilities are of carriers that stay in their bands. One that traps itself on a site hops in every direction, and its band's mobility then doesn't apply. AMSET can't tell whether that happens. Whether the crystal can be doped is a question for its defects.

Further known sources of error: a numerical error that none of the above covers.

## The gap against temperature of Ca5Mg4H14S2 in polymorph F1

Structure: F1-1 (P1), 50 atoms; these results are for that ordering alone

Atoms move even at 0 K, and that moves the band edges. The shift is found here by freezing the motion. In a supercell every phonon is given its root mean square amplitude at a temperature, with a random sign, and DFT gives the levels of that one arrangement. Each pattern of signs is calculated forward and reversed, which cancels every term that is odd in the displacements, and several patterns show how much is left of the cross terms between modes. The same signs serve at every temperature. Freezing the atoms is sound between levels that lie far more than a phonon's energy apart, and is rough for closer ones.

The levels are from VASP with r²SCAN+rVV10 at a cutoff of 500 eV. The density is summed at the one wave vector (¼, ¼, ¼) of the supercell, which can split degenerate levels a little, and the wave vectors of the band edges are added with no weight. The weighted point alone sets the Fermi level, so the occupations that VASP prints at the others mean nothing, and the edges are found by counting bands. Only differences from the same supercell at rest are used. A single edge's shift is measured from the cell's mean electrostatic potential, and only the gap's is free of that reference.

### The supercells and their phonons

A displaced supercell samples only the phonons whose waves fit it, so it should be wide in every direction. Among the multiples of the cell of its size, the roundest was taken, and a smaller one to show how much the size matters.

| Supercell | Atoms | Rows, in the cell's vectors | Lengths (Å) | Volume (Å³) |
| --- | --- | --- | --- | --- |
| Main | 100 | −1 1 0; 1 0 −1; −1 −1 0 | 10.42, 11.10, 12.73 | 1219 |
| Small | 50 | 1 0 0; 0 1 0; 0 0 1 | 7.30, 9.06, 9.84 | 610 |

The phonons come from PET-MAD, a potential learned from r²SCAN, which is the one meant here unless another is named, by displacements of 0.02 Å at DFT's lattice. Its atoms were first relaxed, and moved by at most 0.082 Å. The modes are then laid on DFT's own positions. All of that took 140 s of wall time on 16 virtual x86-64 CPUs (Intel(R) Xeon(R) Processor), loading included. The main supercell has 297 modes besides the translations, all real. Their frequencies in THz are:

```
2.02 2.15 2.34 2.75 2.84 2.87 2.96 2.98 3.06 3.09 3.15 3.23 3.29 3.48 3.48 3.52
3.54 3.72 3.75 3.81 3.83 3.96 3.97 4.05 4.09 4.11 4.16 4.21 4.27 4.31 4.38 4.41
4.50 4.52 4.63 4.64 4.68 4.73 4.78 4.81 4.85 4.86 4.91 4.98 4.98 5.01 5.04 5.13
5.14 5.19 5.20 5.20 5.23 5.31 5.36 5.39 5.45 5.48 5.50 5.59 5.63 5.64 5.67 5.70
5.77 5.86 5.90 6.00 6.05 6.07 6.10 6.13 6.19 6.25 6.27 6.37 6.38 6.43 6.46 6.47
6.58 6.65 6.69 6.70 6.72 6.76 6.79 6.89 6.96 7.02 7.13 7.14 7.27 7.32 7.43 7.46
7.53 7.56 7.70 7.76 7.81 7.83 7.88 8.01 8.07 8.09 8.09 8.22 8.29 8.31 8.35 8.38
8.52 8.56 8.68 8.71 8.94 9.02 9.14 9.16 9.25 9.26 9.37 9.37 9.50 9.50 9.57 9.79
9.80 12.24 12.71 12.81 13.65 14.10 14.44 14.96 15.58 16.15 16.16 17.13 17.48 18.06 18.09 18.59
18.78 18.87 19.22 19.50 19.75 19.92 20.07 20.48 20.63 20.95 21.26 21.28 21.37 21.62 21.71 21.97
21.97 22.26 22.27 22.42 22.75 22.83 23.00 23.01 23.26 23.47 23.55 23.57 23.65 23.84 24.02 24.05
24.08 24.22 24.33 24.41 24.60 24.66 24.93 25.03 25.25 25.28 25.36 25.54 25.56 25.73 25.77 25.95
26.22 26.28 26.47 26.66 26.68 26.72 26.73 27.00 27.02 27.07 27.09 27.17 27.19 27.41 27.55 27.66
27.80 27.91 27.97 27.99 28.11 28.14 28.28 28.50 28.69 28.83 29.04 29.15 29.18 29.33 29.47 29.61
29.64 29.76 29.89 30.03 30.18 30.18 30.38 30.44 30.47 30.53 30.69 30.80 30.92 30.96 31.01 31.10
31.46 31.47 31.56 31.62 31.84 31.88 32.11 32.13 32.16 32.22 32.31 32.42 32.64 32.69 32.97 33.17
33.31 33.47 33.60 33.77 33.84 33.87 34.06 34.40 34.60 34.81 34.89 34.95 35.04 35.11 35.39 35.79
35.83 36.09 36.24 36.58 36.76 36.91 37.55 37.76 37.77 37.94 38.21 39.24 39.27 39.38 39.39 40.20
40.25 44.03 44.10 45.00 45.30 46.13 46.64 50.86 50.89
```

A mode of angular frequency ω has the mean square amplitude σ² = (ħ/2ω) coth(ħω/2kT), in coordinates weighted by the square root of the mass. Summed over the modes, that gives each element's root mean square displacement along one axis, in pm:

| T (K) | H | Mg | S | Ca |
| --- | --- | --- | --- | --- |
| 0 | 14.3 | 6.0 | 5.2 | 5.0 |
| 75 | 14.4 | 6.5 | 5.5 | 5.3 |
| 150 | 14.8 | 7.7 | 6.4 | 6.4 |
| 300 | 15.9 | 10.2 | 8.4 | 8.6 |
| 600 | 19.0 | 14.2 | 11.6 | 11.9 |

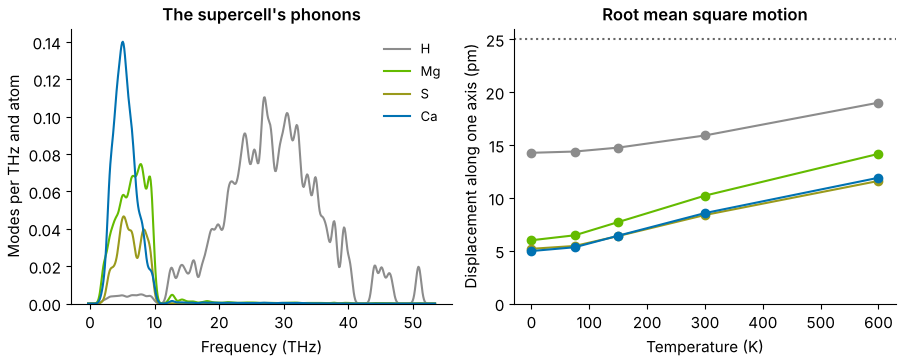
The phonons from which the supercell of 100 atoms is displaced, divided among the elements by their shares of each mode's kinetic energy (left), and each element's harmonic motion (right). Temperatures at which any element passes the dotted line aren't used.

Harmonic motion is taken as a guide only up to 25 pm, and the supercells are displaced as at 0, 300 and 600 K.

### The main supercell, of 100 atoms

At rest its 336 electrons fill 168 bands. VASP's settings, its cycles and its levels round the gap were:

```
ENCUT = 500
EDIFF = 2.9999999999999997e-05
NBANDS = 258
ISMEAR = 0
SIGMA = 0.02
METAGGA = R2SCAN
LUSE_VDW = True
BPARAM = 11.95
CPARAM = 0.0093
ISYM = -1
```

```
       N       E                     dE             d eps       ncg     rms          rms(c)
DAV:   1    -0.627263346775E+03   -0.62726E+03   -0.11806E+01  1905   0.817E+00    0.328E+00
DAV:   2    -0.627286663492E+03   -0.23317E-01   -0.85258E-01  2745   0.314E+00    0.292E+00
DAV:   3    -0.627269559847E+03    0.17104E-01   -0.55882E-02  2745   0.728E-01    0.246E+00
DAV:   4    -0.627253182622E+03    0.16377E-01   -0.36303E-02  2565   0.420E-01    0.465E-01
DAV:   5    -0.627253173114E+03    0.95078E-05   -0.11409E-02  2640   0.224E-01    0.133E-01
DAV:   6    -0.627253121560E+03    0.51554E-04   -0.12161E-03  2220   0.814E-02    0.101E-01
DAV:   7    -0.627253137908E+03   -0.16348E-04   -0.28631E-04  2190   0.377E-02    0.525E-02
DAV:   8    -0.627253135302E+03    0.26066E-05   -0.27974E-05  1455   0.245E-02    0.200E-02
DAV:   9    -0.627253126039E+03    0.92627E-05   -0.17713E-05  1350   0.212E-02    0.130E-02
DAV:  10    -0.627253121373E+03    0.46656E-05   -0.96792E-06  1350   0.147E-02    0.116E-02
DAV:  11    -0.627253119661E+03    0.17128E-05   -0.72498E-06  1215   0.135E-02    0.790E-03
DAV:  12    -0.627253120569E+03   -0.90845E-06   -0.44198E-06  1215   0.924E-03
   1 F= -.62725312E+03 E0= -.62725312E+03  d E =-.748847E-26
```

```
 k-point     2 :       0.3333    0.0000   -0.3333
  band No.  band energies     occupation
    163       1.8897      2.00000
    164       1.9499      2.00000
    165       2.0831      2.00000
    166       2.1546      2.00000
    167       2.2765      2.00000
    168       2.6090      1.99987
    169       5.7779      0.00000
    170       5.8848      0.00000
    171       5.9386      0.00000
    172       6.1303      0.00000
    173       6.1942      0.00000
    174       6.2317      0.00000
 k-point     3 :      -0.2500   -0.0833   -0.2500
  band No.  band energies     occupation
    163       1.8405      2.00000
    164       1.9176      2.00000
    165       1.9502      2.00000
    166       2.1311      2.00000
    167       2.3893      2.00000
    168       2.5084      2.00000
    169       5.7421      0.00000
    170       5.8511      0.00000
    171       5.9032      0.00000
    172       6.1526      0.00000
    173       6.1581      0.00000
    174       6.2112      0.00000
```

In the supercell's zone the valence edge lies at (0.333, 0, −0.333), and the conduction edge at (−0.25, −0.083, −0.25). The gap at rest is 5.7421 − 2.6090 = 3.1331 eV, the energy is −627.2531 eV, and the root mean square force 0.005 eV/Å.

Vibrations mix levels that are closer than a phonon's energy, which here reaches 210 meV. So each edge is followed as the mean of a group of levels, cut off at the widest spacing that starts within 100 meV of the edge and ends beyond 35 meV. That is one level for the valence edge, at 2.6090 eV, and one level for the conduction edge, at 5.7421 eV. Their separation at rest is 3.1331 eV, and its change is taken as the gap's shift.

#### Main supercell at 0 K

Pattern 1, forward: 12 cycles, energy −621.3352 eV, root mean square force 0.505 eV/Å.

```
 k-point     2 :       0.3333    0.0000   -0.3333
  band No.  band energies     occupation
    163       1.9023      2.00000
    164       2.0407      2.00000
    165       2.1819      2.00000
    166       2.2819      2.00000
    167       2.4782      2.00000
    168       2.8411      2.00000
    169       5.6963      0.00000
    170       5.8088      0.00000
    171       5.9743      0.00000
    172       6.0585      0.00000
    173       6.1466      0.00000
    174       6.2260      0.00000
 k-point     3 :      -0.2500   -0.0833   -0.2500
  band No.  band energies     occupation
    163       1.9852      2.00000
    164       2.0547      2.00000
    165       2.1277      2.00000
    166       2.1637      2.00000
    167       2.5301      2.00000
    168       2.7912      2.00000
    169       5.6907      0.00000
    170       5.7629      0.00000
    171       5.9127      0.00000
    172       6.0860      0.00000
    173       6.1174      0.00000
    174       6.2088      0.00000
```

Pattern 1, reversed: 12 cycles, energy −621.1155 eV, root mean square force 0.531 eV/Å.

```
 k-point     2 :       0.3333    0.0000   -0.3333
  band No.  band energies     occupation
    163       1.9772      2.00000
    164       2.0209      2.00000
    165       2.1327      2.00000
    166       2.1890      2.00000
    167       2.3681      2.00000
    168       2.6112      2.00000
    169       5.6853      0.00000
    170       5.7896      0.00000
    171       5.8896      0.00000
    172       6.0120      0.00000
    173       6.1327      0.00000
    174       6.1689      0.00000
 k-point     3 :      -0.2500   -0.0833   -0.2500
  band No.  band energies     occupation
    163       1.9594      2.00000
    164       2.0132      2.00000
    165       2.1370      2.00000
    166       2.2019      2.00000
    167       2.3953      2.00000
    168       2.4955      2.00000
    169       5.6389      0.00000
    170       5.7599      0.00000
    171       5.8920      0.00000
    172       6.0202      0.00000
    173       6.0925      0.00000
    174       6.1472      0.00000
```

Pattern 2, forward: 12 cycles, energy −621.4359 eV, root mean square force 0.501 eV/Å.

```
 k-point     2 :       0.3333    0.0000   -0.3333
  band No.  band energies     occupation
    163       2.0190      2.00000
    164       2.0962      2.00000
    165       2.1884      2.00000
    166       2.3294      2.00000
    167       2.4217      2.00000
    168       2.8784      1.99992
    169       5.7501      0.00000
    170       5.8046      0.00000
    171       5.9456      0.00000
    172       5.9805      0.00000
    173       6.1623      0.00000
    174       6.2236      0.00000
 k-point     3 :      -0.2500   -0.0833   -0.2500
  band No.  band energies     occupation
    163       1.9838      2.00000
    164       2.0675      2.00000
    165       2.1260      2.00000
    166       2.2427      2.00000
    167       2.5385      2.00000
    168       2.8203      2.00000
    169       5.7372      0.00000
    170       5.7838      0.00000
    171       5.8777      0.00000
    172       5.9939      0.00000
    173       6.1194      0.00000
    174       6.2245      0.00000
```

Pattern 2, reversed: 12 cycles, energy −621.0672 eV, root mean square force 0.495 eV/Å.

```
 k-point     2 :       0.3333    0.0000   -0.3333
  band No.  band energies     occupation
    163       1.9532      2.00000
    164       2.1088      2.00000
    165       2.2181      2.00000
    166       2.3025      2.00000
    167       2.4365      2.00000
    168       2.7084      1.98738
    169       5.6285      0.00000
    170       5.7004      0.00000
    171       5.7592      0.00000
    172       6.1064      0.00000
    173       6.1510      0.00000
    174       6.2103      0.00000
 k-point     3 :      -0.2500   -0.0833   -0.2500
  band No.  band energies     occupation
    163       2.0345      2.00000
    164       2.1191      2.00000
    165       2.2337      2.00000
    166       2.2907      2.00000
    167       2.4242      2.00000
    168       2.6663      2.00000
    169       5.5732      0.00000
    170       5.6869      0.00000
    171       5.8229      0.00000
    172       6.0102      0.00000
    173       6.1316      0.00000
    174       6.2989      0.00000
```

Pattern 3, forward: 12 cycles, energy −621.5149 eV, root mean square force 0.462 eV/Å.

```
 k-point     2 :       0.3333    0.0000   -0.3333
  band No.  band energies     occupation
    163       1.9391      2.00000
    164       2.0318      2.00000
    165       2.0871      2.00000
    166       2.3162      2.00000
    167       2.5331      2.00000
    168       2.9046      1.99998
    169       5.7129      0.00000
    170       5.8563      0.00000
    171       5.9443      0.00000
    172       6.0926      0.00000
    173       6.1814      0.00000
    174       6.2531      0.00000
 k-point     3 :      -0.2500   -0.0833   -0.2500
  band No.  band energies     occupation
    163       1.9625      2.00000
    164       2.0497      2.00000
    165       2.1154      2.00000
    166       2.2267      2.00000
    167       2.5649      2.00000
    168       2.8342      2.00000
    169       5.7058      0.00000
    170       5.7805      0.00000
    171       5.9255      0.00000
    172       6.1019      0.00000
    173       6.2070      0.00000
    174       6.2481      0.00000
```

Pattern 3, reversed: 12 cycles, energy −620.9800 eV, root mean square force 0.528 eV/Å.

```
 k-point     2 :       0.3333    0.0000   -0.3333
  band No.  band energies     occupation
    163       2.0642      2.00000
    164       2.1676      2.00000
    165       2.2348      2.00000
    166       2.2983      2.00000
    167       2.3960      2.00000
    168       2.7465      2.00000
    169       5.5773      0.00000
    170       5.7134      0.00000
    171       5.8204      0.00000
    172       5.8668      0.00000
    173       6.0173      0.00000
    174       6.0600      0.00000
 k-point     3 :      -0.2500   -0.0833   -0.2500
  band No.  band energies     occupation
    163       2.0421      2.00000
    164       2.1054      2.00000
    165       2.1669      2.00000
    166       2.3843      2.00000
    167       2.4101      2.00000
    168       2.7039      2.00000
    169       5.5636      0.00000
    170       5.6754      0.00000
    171       5.7668      0.00000
    172       5.8649      0.00000
    173       5.9626      0.00000
    174       6.0861      0.00000
```

| Pattern | Separation, forward (eV) | Reversed (eV) | Their mean (eV) | Less that at rest (meV) | Valence edge's shift (meV) | Conduction edge's shift (meV) |
| --- | --- | --- | --- | --- | --- | --- |
| 1 | 2.8496 | 3.0277 | 2.9386 | −194.5 | +117.2 | −77.3 |
| 2 | 2.8588 | 2.8648 | 2.8618 | −271.3 | +184.4 | −86.9 |
| 3 | 2.8012 | 2.8171 | 2.8091 | −323.9 | +216.5 | −107.4 |

The mean shift of the gap is −263.2 meV, with a standard error of 37.6 meV over the 3 patterns.

#### Main supercell at 300 K

Pattern 1, forward: 12 cycles, energy −620.1334 eV, root mean square force 0.547 eV/Å.

```
 k-point     2 :       0.3333    0.0000   -0.3333
  band No.  band energies     occupation
    163       1.9190      2.00000
    164       2.0835      2.00000
    165       2.2185      2.00000
    166       2.3135      2.00000
    167       2.4823      2.00000
    168       2.8654      2.00000
    169       5.6914      0.00000
    170       5.7985      0.00000
    171       5.9656      0.00000
    172       6.0397      0.00000
    173       6.1311      0.00000
    174       6.2297      0.00000
 k-point     3 :      -0.2500   -0.0833   -0.2500
  band No.  band energies     occupation
    163       2.0117      2.00000
    164       2.0810      2.00000
    165       2.1818      2.00000
    166       2.1920      2.00000
    167       2.5043      2.00000
    168       2.8338      2.00000
    169       5.6812      0.00000
    170       5.7811      0.00000
    171       5.9202      0.00000
    172       6.0624      0.00000
    173       6.1090      0.00000
    174       6.2263      0.00000
```

Pattern 1, reversed: 12 cycles, energy −619.5550 eV, root mean square force 0.610 eV/Å.

```
 k-point     2 :       0.3333    0.0000   -0.3333
  band No.  band energies     occupation
    163       1.9801      2.00000
    164       2.0430      2.00000
    165       2.1329      2.00000
    166       2.2094      2.00000
    167       2.4078      2.00000
    168       2.6387      2.00000
    169       5.6274      0.00000
    170       5.7744      0.00000
    171       5.8816      0.00000
    172       5.9634      0.00000
    173       6.1049      0.00000
    174       6.1596      0.00000
 k-point     3 :      -0.2500   -0.0833   -0.2500
  band No.  band energies     occupation
    163       1.9823      2.00000
    164       2.0430      2.00000
    165       2.1573      2.00000
    166       2.2235      2.00000
    167       2.3989      2.00000
    168       2.5408      2.00000
    169       5.5936      0.00000
    170       5.7287      0.00000
    171       5.8842      0.00000
    172       5.9510      0.00000
    173       6.0767      0.00000
    174       6.1291      0.00000
```

Pattern 2, forward: 12 cycles, energy −620.2330 eV, root mean square force 0.546 eV/Å.

```
 k-point     2 :       0.3333    0.0000   -0.3333
  band No.  band energies     occupation
    163       2.0275      2.00000
    164       2.1392      2.00000
    165       2.2274      2.00000
    166       2.3270      2.00000
    167       2.4597      2.00000
    168       2.9129      2.00000
    169       5.7551      0.00000
    170       5.7816      0.00000
    171       5.9320      0.00000
    172       5.9676      0.00000
    173       6.1441      0.00000
    174       6.1952      0.00000
 k-point     3 :      -0.2500   -0.0833   -0.2500
  band No.  band energies     occupation
    163       2.0008      2.00000
    164       2.0724      2.00000
    165       2.1752      2.00000
    166       2.3116      2.00000
    167       2.5327      2.00000
    168       2.8590      2.00000
    169       5.7427      0.00000
    170       5.7796      0.00000
    171       5.8593      0.00000
    172       5.9674      0.00000
    173       6.1123      0.00000
    174       6.2123      0.00000
```

Pattern 2, reversed: 12 cycles, energy −618.6628 eV, root mean square force 0.724 eV/Å.

```
 k-point     2 :       0.3333    0.0000   -0.3333
  band No.  band energies     occupation
    163       2.0093      2.00000
    164       2.1291      2.00000
    165       2.2552      2.00000
    166       2.3632      2.00000
    167       2.4804      2.00000
    168       2.7702      2.00000
    169       5.6015      0.00000
    170       5.6792      0.00000
    171       5.7323      0.00000
    172       6.1010      0.00000
    173       6.1339      0.00000
    174       6.1995      0.00000
 k-point     3 :      -0.2500   -0.0833   -0.2500
  band No.  band energies     occupation
    163       2.0634      2.00000
    164       2.1487      2.00000
    165       2.2701      2.00000
    166       2.3669      2.00000
    167       2.4543      2.00000
    168       2.7390      2.00000
    169       5.5502      0.00000
    170       5.6546      0.00000
    171       5.8176      0.00000
    172       5.9987      0.00000
    173       6.1124      0.00000
    174       6.2995      0.00000
```

Pattern 3, forward: 12 cycles, energy −620.3041 eV, root mean square force 0.501 eV/Å.

```
 k-point     2 :       0.3333    0.0000   -0.3333
  band No.  band energies     occupation
    163       1.9730      2.00000
    164       2.0810      2.00000
    165       2.1212      2.00000
    166       2.3403      2.00000
    167       2.5863      2.00000
    168       2.9302      2.00000
    169       5.6959      0.00000
    170       5.8556      0.00000
    171       5.9445      0.00000
    172       6.0619      0.00000
    173       6.1417      0.00000
    174       6.2541      0.00000
 k-point     3 :      -0.2500   -0.0833   -0.2500
  band No.  band energies     occupation
    163       1.9954      2.00000
    164       2.0891      2.00000
    165       2.1548      2.00000
    166       2.2863      2.00000
    167       2.6025      2.00000
    168       2.8559      2.00000
    169       5.6984      0.00000
    170       5.7798      0.00000
    171       5.9083      0.00000
    172       6.0817      0.00000
    173       6.1865      0.00000
    174       6.2356      0.00000
```

Pattern 3, reversed: 12 cycles, energy −619.6071 eV, root mean square force 0.575 eV/Å.

```
 k-point     2 :       0.3333    0.0000   -0.3333
  band No.  band energies     occupation
    163       2.1195      2.00000
    164       2.1942      2.00000
    165       2.2776      2.00000
    166       2.3242      2.00000
    167       2.4332      2.00000
    168       2.7475      2.00000
    169       5.5336      0.00000
    170       5.6501      0.00000
    171       5.7854      0.00000
    172       5.8398      0.00000
    173       5.9848      0.00000
    174       6.0388      0.00000
 k-point     3 :      -0.2500   -0.0833   -0.2500
  band No.  band energies     occupation
    163       2.0896      2.00000
    164       2.1571      2.00000
    165       2.2322      2.00000
    166       2.4280      2.00000
    167       2.4521      2.00000
    168       2.7018      2.00000
    169       5.5180      0.00000
    170       5.6290      0.00000
    171       5.7385      0.00000
    172       5.8283      0.00000
    173       5.9374      0.00000
    174       6.0717      0.00000
```

| Pattern | Separation, forward (eV) | Reversed (eV) | Their mean (eV) | Less that at rest (meV) | Valence edge's shift (meV) | Conduction edge's shift (meV) |
| --- | --- | --- | --- | --- | --- | --- |
| 1 | 2.8158 | 2.9549 | 2.8853 | −247.7 | +143.1 | −104.7 |
| 2 | 2.8298 | 2.7800 | 2.8049 | −328.2 | +232.5 | −95.7 |
| 3 | 2.7682 | 2.7705 | 2.7694 | −363.7 | +229.8 | −133.9 |

The mean shift of the gap is −313.2 meV, with a standard error of 34.3 meV over the 3 patterns.

#### Main supercell at 600 K

Pattern 1, forward: 12 cycles, energy −617.2686 eV, root mean square force 0.653 eV/Å.

```
 k-point     2 :       0.3333    0.0000   -0.3333
  band No.  band energies     occupation
    163       1.9698      2.00000
    164       2.1506      2.00000
    165       2.2750      2.00000
    166       2.3754      2.00000
    167       2.5262      2.00000
    168       2.9366      2.00000
    169       5.6536      0.00000
    170       5.7809      0.00000
    171       5.9311      0.00000
    172       6.0079      0.00000
    173       6.0993      0.00000
    174       6.2022      0.00000
 k-point     3 :      -0.2500   -0.0833   -0.2500
  band No.  band energies     occupation
    163       2.0748      2.00000
    164       2.1459      2.00000
    165       2.2280      2.00000
    166       2.2819      2.00000
    167       2.5201      2.00000
    168       2.9163      2.00000
    169       5.6407      0.00000
    170       5.7911      0.00000
    171       5.9038      0.00000
    172       6.0259      0.00000
    173       6.0816      0.00000
    174       6.2127      0.00000
```

Pattern 1, reversed: 12 cycles, energy −615.8914 eV, root mean square force 0.800 eV/Å.

```
 k-point     2 :       0.3333    0.0000   -0.3333
  band No.  band energies     occupation
    163       2.0279      2.00000
    164       2.0900      2.00000
    165       2.1632      2.00000
    166       2.2528      2.00000
    167       2.4691      2.00000
    168       2.6662      2.00000
    169       5.5386      0.00000
    170       5.7511      0.00000
    171       5.8433      0.00000
    172       5.9188      0.00000
    173       6.0540      0.00000
    174       6.1231      0.00000
 k-point     3 :      -0.2500   -0.0833   -0.2500
  band No.  band energies     occupation
    163       2.0330      2.00000
    164       2.1031      2.00000
    165       2.2063      2.00000
    166       2.2625      2.00000
    167       2.4245      2.00000
    168       2.5850      2.00000
    169       5.5179      0.00000
    170       5.7007      0.00000
    171       5.8509      0.00000
    172       5.8823      0.00000
    173       6.0323      0.00000
    174       6.0970      0.00000
```

Pattern 2, forward: 12 cycles, energy −617.2922 eV, root mean square force 0.663 eV/Å.

```
 k-point     2 :       0.3333    0.0000   -0.3333
  band No.  band energies     occupation
    163       2.0591      2.00000
    164       2.1788      2.00000
    165       2.3015      2.00000
    166       2.3679      2.00000
    167       2.5399      2.00000
    168       2.9883      2.00000
    169       5.6979      0.00000
    170       5.7800      0.00000
    171       5.8756      0.00000
    172       5.9605      0.00000
    173       6.0982      0.00000
    174       6.1554      0.00000
 k-point     3 :      -0.2500   -0.0833   -0.2500
  band No.  band energies     occupation
    163       2.0522      2.00000
    164       2.1048      2.00000
    165       2.2513      2.00000
    166       2.4093      2.00000
    167       2.5689      2.00000
    168       2.9409      2.00000
    169       5.6867      0.00000
    170       5.7871      0.00000
    171       5.8248      0.00000
    172       5.9272      0.00000
    173       6.0907      0.00000
    174       6.1891      0.00000
```

Pattern 2, reversed: 12 cycles, energy −611.0746 eV, root mean square force 1.944 eV/Å.

```
 k-point     2 :       0.3333    0.0000   -0.3333
  band No.  band energies     occupation
    163       2.0779      2.00000
    164       2.1793      2.00000
    165       2.3041      2.00000
    166       2.4837      2.00000
    167       2.6039      2.00000
    168       2.8541      1.99779
    169       5.5317      0.00000
    170       5.6420      0.00000
    171       5.7043      0.00000
    172       6.0460      0.00000
    173       6.1223      0.00000
    174       6.1854      0.00000
 k-point     3 :      -0.2500   -0.0833   -0.2500
  band No.  band energies     occupation
    163       2.1197      2.00000
    164       2.1991      2.00000
    165       2.3205      2.00000
    166       2.4787      2.00000
    167       2.6014      2.00000
    168       2.8265      2.00000
    169       5.4875      0.00000
    170       5.6231      0.00000
    171       5.7876      0.00000
    172       5.9740      0.00000
    173       6.0754      0.00000
    174       6.2717      0.00000
```

Pattern 3, forward: 12 cycles, energy −617.4879 eV, root mean square force 0.597 eV/Å.

```
 k-point     2 :       0.3333    0.0000   -0.3333
  band No.  band energies     occupation
    163       2.0759      2.00000
    164       2.1587      2.00000
    165       2.2151      2.00000
    166       2.4013      2.00000
    167       2.6811      2.00000
    168       3.0042      2.00000
    169       5.6562      0.00000
    170       5.8287      0.00000
    171       5.9025      0.00000
    172       6.0168      0.00000
    173       6.1006      0.00000
    174       6.2321      0.00000
 k-point     3 :      -0.2500   -0.0833   -0.2500
  band No.  band energies     occupation
    163       2.0758      2.00000
    164       2.1701      2.00000
    165       2.2651      2.00000
    166       2.3971      2.00000
    167       2.6647      2.00000
    168       2.9361      2.00000
    169       5.6594      0.00000
    170       5.7596      0.00000
    171       5.8617      0.00000
    172       6.0519      0.00000
    173       6.1520      0.00000
    174       6.2060      0.00000
```

Pattern 3, reversed: 12 cycles, energy −616.3214 eV, root mean square force 0.704 eV/Å.

```
 k-point     2 :       0.3333    0.0000   -0.3333
  band No.  band energies     occupation
    163       2.2044      2.00000
    164       2.2420      2.00000
    165       2.3568      2.00000
    166       2.3856      2.00000
    167       2.5247      2.00000
    168       2.7837      2.00000
    169       5.4359      0.00000
    170       5.5755      0.00000
    171       5.7154      0.00000
    172       5.7947      0.00000
    173       5.9117      0.00000
    174       6.0005      0.00000
 k-point     3 :      -0.2500   -0.0833   -0.2500
  band No.  band energies     occupation
    163       2.1681      2.00000
    164       2.2574      2.00000
    165       2.3510      2.00000
    166       2.4665      2.00000
    167       2.5475      2.00000
    168       2.7421      2.00000
    169       5.4241      0.00000
    170       5.5603      0.00000
    171       5.6826      0.00000
    172       5.7754      0.00000
    173       5.8779      0.00000
    174       6.0208      0.00000
```

| Pattern | Separation, forward (eV) | Reversed (eV) | Their mean (eV) | Less that at rest (meV) | Valence edge's shift (meV) | Conduction edge's shift (meV) |
| --- | --- | --- | --- | --- | --- | --- |
| 1 | 2.7041 | 2.8517 | 2.7779 | −355.2 | +192.4 | −162.8 |
| 2 | 2.6984 | 2.6334 | 2.6659 | −467.2 | +312.2 | −155.0 |
| 3 | 2.6552 | 2.6404 | 2.6478 | −485.3 | +285.0 | −200.3 |

The mean shift of the gap is −435.9 meV, with a standard error of 40.7 meV over the 3 patterns.

### The small supercell, of 50 atoms

At rest its 168 electrons fill 84 bands. VASP's settings, its cycles and its levels round the gap were:

```
ENCUT = 500
EDIFF = 1.4999999999999999e-05
NBANDS = 129
ISMEAR = 0
SIGMA = 0.02
METAGGA = R2SCAN
LUSE_VDW = True
BPARAM = 11.95
CPARAM = 0.0093
ISYM = -1
```

```
       N       E                     dE             d eps       ncg     rms          rms(c)
DAV:   1    -0.313655336391E+03   -0.31366E+03   -0.59824E+00   960   0.815E+00    0.237E+00
DAV:   2    -0.313668029969E+03   -0.12694E-01   -0.42774E-01  1395   0.314E+00    0.209E+00
DAV:   3    -0.313659044805E+03    0.89852E-02   -0.25607E-02  1395   0.687E-01    0.172E+00
DAV:   4    -0.313651058695E+03    0.79861E-02   -0.19472E-02  1260   0.430E-01    0.338E-01
DAV:   5    -0.313651187851E+03   -0.12916E-03   -0.47175E-03  1320   0.214E-01    0.780E-02
DAV:   6    -0.313651176707E+03    0.11144E-04   -0.45546E-04  1125   0.679E-02    0.541E-02
DAV:   7    -0.313651185188E+03   -0.84810E-05   -0.10254E-04  1035   0.305E-02    0.380E-02
DAV:   8    -0.313651180192E+03    0.49953E-05   -0.83787E-06   675   0.176E-02    0.146E-02
DAV:   9    -0.313651178458E+03    0.17341E-05   -0.61160E-06   675   0.157E-02    0.477E-03
DAV:  10    -0.313651178420E+03    0.38290E-07   -0.35228E-06   675   0.133E-02    0.377E-03
DAV:  11    -0.313651178510E+03   -0.89931E-07   -0.21266E-06   675   0.995E-03    0.254E-03
DAV:  12    -0.313651179200E+03   -0.69021E-06   -0.11804E-06   675   0.778E-03
   1 F= -.31365118E+03 E0= -.31365118E+03  d E =-.248630E-11
```

```
 k-point     2 :       0.0000    0.3333    0.0000
  band No.  band energies     occupation
     79       1.6199      2.00000
     80       1.7443      2.00000
     81       1.8091      2.00000
     82       1.9479      2.00000
     83       2.1531      2.00000
     84       2.6119      0.00000
     85       5.7792      0.00000
     86       5.9409      0.00000
     87       6.1338      0.00000
     88       6.4383      0.00000
     89       6.5315      0.00000
     90       6.7292      0.00000
 k-point     3 :       0.2500    0.0000    0.3333
  band No.  band energies     occupation
     79       1.6271      2.00000
     80       1.6834      2.00000
     81       1.8019      2.00000
     82       1.8322      2.00000
     83       1.9155      2.00000
     84       2.3932      2.00000
     85       5.7436      0.00000
     86       6.1561      0.00000
     87       6.2142      0.00000
     88       6.4544      0.00000
     89       6.5977      0.00000
     90       6.8038      0.00000
```

In the supercell's zone the valence edge lies at (0, 0.333, 0), and the conduction edge at (0.25, 0, 0.333). The gap at rest is 5.7436 − 2.6119 = 3.1317 eV, the energy is −313.6512 eV, and the root mean square force 0.012 eV/Å.

Vibrations mix levels that are closer than a phonon's energy, which here reaches 210 meV. So each edge is followed as the mean of a group of levels, cut off at the widest spacing that starts within 100 meV of the edge and ends beyond 35 meV. That is one level for the valence edge, at 2.6119 eV, and one level for the conduction edge, at 5.7436 eV. Their separation at rest is 3.1317 eV, and its change is taken as the gap's shift.

#### Small supercell at 300 K

Pattern 1, forward: 12 cycles, energy −310.1564 eV, root mean square force 0.499 eV/Å.

```
 k-point     2 :       0.0000    0.3333    0.0000
  band No.  band energies     occupation
     79       1.6634      2.00000
     80       1.7672      2.00000
     81       1.8368      2.00000
     82       2.0854      2.00000
     83       2.3913      2.00000
     84       2.7441      2.00000
     85       5.7177      0.00000
     86       5.9279      0.00000
     87       6.1462      0.00000
     88       6.3042      0.00000
     89       6.4310      0.00000
     90       6.6376      0.00000
 k-point     3 :       0.2500    0.0000    0.3333
  band No.  band energies     occupation
     79       1.7168      2.00000
     80       1.7989      2.00000
     81       1.8910      2.00000
     82       2.0073      2.00000
     83       2.1965      2.00000
     84       2.6582      2.00000
     85       5.6862      0.00000
     86       6.0093      0.00000
     87       6.1543      0.00000
     88       6.3780      0.00000
     89       6.4380      0.00000
     90       6.6398      0.00000
```

Pattern 1, reversed: 12 cycles, energy −310.1440 eV, root mean square force 0.508 eV/Å.

```
 k-point     2 :       0.0000    0.3333    0.0000
  band No.  band energies     occupation
     79       1.7747      2.00000
     80       1.8864      2.00000
     81       2.0568      2.00000
     82       2.1479      2.00000
     83       2.3041      2.00000
     84       2.7724      0.00000
     85       5.7211      0.00000
     86       5.8471      0.00000
     87       5.9981      0.00000
     88       6.2177      0.00000
     89       6.4889      0.00000
     90       6.5903      0.00000
 k-point     3 :       0.2500    0.0000    0.3333
  band No.  band energies     occupation
     79       1.7551      2.00000
     80       1.8527      2.00000
     81       1.9205      2.00000
     82       1.9841      2.00000
     83       2.0843      2.00000
     84       2.5169      2.00000
     85       5.6808      0.00000
     86       6.0002      0.00000
     87       6.1688      0.00000
     88       6.2955      0.00000
     89       6.5942      0.00000
     90       6.7127      0.00000
```

Pattern 2, forward: 12 cycles, energy −309.9020 eV, root mean square force 0.584 eV/Å.

```
 k-point     2 :       0.0000    0.3333    0.0000
  band No.  band energies     occupation
     79       1.7812      2.00000
     80       1.8652      2.00000
     81       1.9482      2.00000
     82       2.1342      2.00000
     83       2.3057      2.00000
     84       2.9768      0.00000
     85       5.6043      0.00000
     86       5.7923      0.00000
     87       6.0916      0.00000
     88       6.2545      0.00000
     89       6.4114      0.00000
     90       6.7012      0.00000
 k-point     3 :       0.2500    0.0000    0.3333
  band No.  band energies     occupation
     79       1.7212      2.00000
     80       1.7711      2.00000
     81       1.8356      2.00000
     82       2.0062      2.00000
     83       2.2748      2.00000
     84       2.6981      2.00000
     85       5.6507      0.00000
     86       6.0835      0.00000
     87       6.2667      0.00000
     88       6.3165      0.00000
     89       6.5109      0.00000
     90       6.7573      0.00000
```

Pattern 2, reversed: 12 cycles, energy −310.2527 eV, root mean square force 0.521 eV/Å.

```
 k-point     2 :       0.0000    0.3333    0.0000
  band No.  band energies     occupation
     79       1.7758      2.00000
     80       1.8473      2.00000
     81       1.9259      2.00000
     82       2.0958      2.00000
     83       2.2101      2.00000
     84       2.5000      1.50997
     85       5.6588      0.00000
     86       5.7859      0.00000
     87       6.0973      0.00000
     88       6.2945      0.00000
     89       6.5799      0.00000
     90       6.6627      0.00000
 k-point     3 :       0.2500    0.0000    0.3333
  band No.  band energies     occupation
     79       1.6326      2.00000
     80       1.7771      2.00000
     81       1.9012      2.00000
     82       2.0757      2.00000
     83       2.1389      2.00000
     84       2.3118      2.00000
     85       5.7177      0.00000
     86       5.8639      0.00000
     87       6.0360      0.00000
     88       6.4017      0.00000
     89       6.5503      0.00000
     90       6.6269      0.00000
```

| Pattern | Separation, forward (eV) | Reversed (eV) | Their mean (eV) | Less that at rest (meV) | Valence edge's shift (meV) | Conduction edge's shift (meV) |
| --- | --- | --- | --- | --- | --- | --- |
| 1 | 2.9421 | 2.9084 | 2.9253 | −206.4 | +146.4 | −60.1 |
| 2 | 2.6739 | 3.2177 | 2.9458 | −185.9 | +126.5 | −59.4 |

The mean shift of the gap is −196.2 meV, with a standard error of 10.3 meV over the 2 patterns.

### Wider groups of levels

Displacements also make the edge's levels repel those a little further out. That narrows the gap in the real crystal too, but a supercell holds only a few of those levels, and one that happens to lie close can push far too hard. In a flat band the outermost level is also just that of the site which the displacements favour most. The mean of a wider group, cut off at the widest spacing between 0.15 and 0.35 eV from the edge, has none of these effects among its own levels, real or not, though it keeps those with deeper ones, and may take in other bands that move differently. Its difference from the edge's own shift is counted as an error. In the main supercell the wide groups have 1 and 3 of the valence and conduction levels, whose means lie 3.2231 eV apart at rest. In the small supercell the wide groups have 1 and 1 of the valence and conduction levels, whose means lie 3.1317 eV apart at rest.

| Supercell | T (K) | Pattern | Separation, forward (eV) | Reversed (eV) | Their mean less that at rest (meV) |
| --- | --- | --- | --- | --- | --- |
| Main | 0 | 1 | 2.9477 | 3.1524 | −173.1 |
| Main | 0 | 2 | 2.9212 | 2.9859 | −269.6 |
| Main | 0 | 3 | 2.8993 | 2.9221 | −312.4 |
| Main | 300 | 1 | 2.9288 | 3.0968 | −210.4 |
| Main | 300 | 2 | 2.8810 | 2.9039 | −330.7 |
| Main | 300 | 3 | 2.8653 | 2.8810 | −350.0 |
| Main | 600 | 1 | 2.8419 | 3.0236 | −290.4 |
| Main | 600 | 2 | 2.7779 | 2.7786 | −444.9 |
| Main | 600 | 3 | 2.7560 | 2.7720 | −459.1 |
| Small | 300 | 1 | 2.9421 | 2.9084 | −206.4 |
| Small | 300 | 2 | 2.6739 | 3.2177 | −185.9 |

### The amplitudes against DFT's forces

The displaced supercells also test the amplitudes. DFT's forces F do the work W = −F·u against the displacements u, which for harmonic motion is twice the energy E above rest. So 2E − W/2 is the quadratic part of DFT's energy, which should equal the potential's harmonic energy, and W/2 − E is the quartic part.

| T (K) | Pattern | Potential's harmonic energy (eV) | E, mean of the pair (eV) | W, mean of the pair (eV) | Quadratic part (eV) | Quartic part (eV) |
| --- | --- | --- | --- | --- | --- | --- |
| 0 | 1 | 5.748 | 6.028 | 12.389 | 5.861 | 0.167 |
| 0 | 2 | 5.748 | 6.002 | 12.290 | 5.858 | 0.143 |
| 0 | 3 | 5.748 | 6.006 | 12.210 | 5.906 | 0.099 |
| 300 | 1 | 6.908 | 7.409 | 15.513 | 7.061 | 0.348 |
| 300 | 2 | 6.908 | 7.805 | 17.563 | 6.829 | 0.976 |
| 300 | 3 | 6.908 | 7.298 | 14.937 | 7.127 | 0.171 |
| 600 | 1 | 9.562 | 10.673 | 23.098 | 9.797 | 0.876 |
| 600 | 2 | 9.562 | 13.070 | 36.138 | 8.070 | 4.999 |
| 600 | 3 | 9.562 | 10.348 | 21.540 | 9.927 | 0.422 |

The mean work over twice the potential's mean harmonic energy is r = 1.070 at 0 K, r = 1.158 at 300 K and r = 1.408 at 600 K. A ratio above 1, from either part, means that DFT's own amplitudes would be smaller. Their squares, and with them the shift, go as 1/√r at 0 K and nearer to 1/r when warm.

### Polar waves longer than the supercell

A periodic supercell holds no wave longer than itself, and so misses the long-range field of those longitudinal optical phonons, which binds a free electron and a free hole. That part is added by Fröhlich's model, to lowest order, over a sphere of wave vectors with the volume of the supercell's zone. Its radius is q = (6π²/1219)^(1/3) = 0.3649 Å⁻¹. A phonon of energy ħω and strength s moves an edge of mass m into the gap by s (e²k/π) [(n + 1) arctan(q/k) + (n/2) ln|(q − k)/(q + k)|], where k = √(2mω/ħ), n is its Bose occupation and e² = 14.400 eV Å. The second term, for absorption, works against the first, so this part need not grow on warming. Its singularity at q = k is rounded off over a tenth of k.

The phonons and strengths are the poles of the inverse of the direction-averaged permittivity, from this structure's Born charges, modes at Γ and electronic permittivity, ε∞ = 4.340. Those three are taken from the calculation of the permittivity and Born charges, by perturbation theory and finite displacements. The strengths add up to 0.1579, which is 1/ε∞ less the inverse of the static permittivity. The bands' curvatures are second differences of VASP's r²SCAN levels in the relaxed structure, at each edge and 0.05 Å⁻¹ to either side of it:

| Inverse mass (1/mₑ) | Along x | Along y | Along z |
| --- | --- | --- | --- |
| Holes | 0.724 | 0.672 | 0.514 |
| Electrons | 0.625 | 0.630 | 0.667 |

The masses are the inverses of these. The formula is averaged over 400 directions d, along each of which the inverse mass is the sum of d²/m over x, y and z.

| Phonon (meV) | Strength s | Hole at 0 K (meV) | Electron at 0 K (meV) | Hole at 300 K (meV) | Electron at 300 K (meV) | Hole at 600 K (meV) | Electron at 600 K (meV) |
| --- | --- | --- | --- | --- | --- | --- | --- |
| 8.96 | 0.0005 | 0.2 | 0.2 | 0.7 | 0.7 | 1.2 | 1.2 |
| 12.55 | 0.0001 | 0.1 | 0.1 | 0.1 | 0.1 | 0.2 | 0.2 |
| 12.71 | 0.0001 | 0.1 | 0.1 | 0.2 | 0.2 | 0.3 | 0.3 |
| 13.62 | 0.0018 | 0.8 | 0.8 | 1.9 | 1.9 | 3.2 | 3.2 |
| 14.08 | 0.0018 | 0.9 | 0.9 | 1.9 | 1.9 | 3.2 | 3.2 |
| 15.18 | 0.0008 | 0.4 | 0.4 | 0.8 | 0.8 | 1.4 | 1.3 |
| 15.41 | 0.0006 | 0.3 | 0.3 | 0.6 | 0.6 | 1.1 | 1.1 |
| 16.18 | 0.0011 | 0.6 | 0.6 | 1.1 | 1.1 | 1.8 | 1.8 |
| 16.89 | 0.0004 | 0.2 | 0.2 | 0.4 | 0.4 | 0.7 | 0.7 |
| 17.32 | 0.0003 | 0.1 | 0.1 | 0.3 | 0.3 | 0.4 | 0.4 |
| 17.63 | 0.0002 | 0.1 | 0.1 | 0.2 | 0.2 | 0.3 | 0.3 |
| 18.31 | 0.0005 | 0.3 | 0.3 | 0.5 | 0.5 | 0.8 | 0.8 |
| 18.50 | 0.0009 | 0.5 | 0.5 | 0.9 | 0.9 | 1.4 | 1.4 |
| 18.93 | 0.0002 | 0.1 | 0.1 | 0.2 | 0.2 | 0.3 | 0.3 |
| 19.43 | 0.0003 | 0.2 | 0.2 | 0.3 | 0.3 | 0.5 | 0.5 |
| 19.84 | 0.0006 | 0.3 | 0.3 | 0.5 | 0.5 | 0.9 | 0.9 |
| 20.22 | 0.0001 | 0.1 | 0.1 | 0.1 | 0.1 | 0.2 | 0.2 |
| 21.15 | 0.0002 | 0.1 | 0.1 | 0.2 | 0.2 | 0.3 | 0.3 |
| 21.52 | 0.0001 | 0.1 | 0.1 | 0.1 | 0.1 | 0.2 | 0.2 |
| 21.76 | 0.0003 | 0.2 | 0.2 | 0.3 | 0.3 | 0.4 | 0.4 |
| 21.83 | 0.0002 | 0.1 | 0.1 | 0.2 | 0.2 | 0.3 | 0.3 |
| 22.51 | 0.0008 | 0.5 | 0.5 | 0.8 | 0.8 | 1.2 | 1.2 |
| 23.19 | 0.0002 | 0.1 | 0.1 | 0.2 | 0.2 | 0.3 | 0.3 |
| 23.36 | 0.0005 | 0.3 | 0.3 | 0.5 | 0.5 | 0.8 | 0.7 |
| 24.56 | 0.0013 | 0.8 | 0.8 | 1.2 | 1.2 | 1.8 | 1.8 |
| 25.03 | 0.0002 | 0.1 | 0.1 | 0.1 | 0.1 | 0.2 | 0.2 |
| 25.20 | 0.0003 | 0.2 | 0.2 | 0.3 | 0.3 | 0.4 | 0.4 |
| 25.66 | 0.0002 | 0.1 | 0.1 | 0.2 | 0.2 | 0.2 | 0.2 |
| 26.12 | 0.0013 | 0.8 | 0.8 | 1.2 | 1.2 | 1.8 | 1.8 |
| 26.34 | 0.0013 | 0.8 | 0.8 | 1.1 | 1.1 | 1.7 | 1.7 |
| 26.80 | 0.0007 | 0.5 | 0.5 | 0.7 | 0.7 | 1.0 | 1.0 |
| 27.09 | 0.0013 | 0.8 | 0.8 | 1.1 | 1.1 | 1.7 | 1.7 |
| 27.98 | 0.0001 | 0.1 | 0.1 | 0.1 | 0.1 | 0.2 | 0.2 |
| 28.35 | 0.0017 | 1.1 | 1.1 | 1.5 | 1.5 | 2.2 | 2.2 |
| 29.20 | 0.0019 | 1.2 | 1.2 | 1.7 | 1.7 | 2.5 | 2.5 |
| 29.80 | 0.0005 | 0.3 | 0.3 | 0.5 | 0.5 | 0.7 | 0.7 |
| 30.94 | 0.0012 | 0.8 | 0.8 | 1.0 | 1.0 | 1.5 | 1.5 |
| 32.01 | 0.0005 | 0.3 | 0.3 | 0.4 | 0.4 | 0.6 | 0.6 |
| 32.80 | 0.0001 | 0.1 | 0.1 | 0.1 | 0.1 | 0.2 | 0.2 |
| 33.34 | 0.0003 | 0.2 | 0.2 | 0.3 | 0.3 | 0.4 | 0.4 |
| 33.60 | 0.0003 | 0.2 | 0.2 | 0.3 | 0.3 | 0.4 | 0.4 |
| 34.73 | 0.0018 | 1.2 | 1.2 | 1.5 | 1.5 | 2.2 | 2.1 |
| 34.98 | 0.0014 | 1.0 | 1.0 | 1.2 | 1.2 | 1.7 | 1.7 |
| 35.22 | 0.0009 | 0.6 | 0.6 | 0.8 | 0.8 | 1.1 | 1.1 |
| 35.69 | 0.0022 | 1.5 | 1.5 | 1.9 | 1.9 | 2.6 | 2.6 |
| 36.19 | 0.0026 | 1.9 | 1.8 | 2.3 | 2.3 | 3.2 | 3.2 |
| 36.99 | 0.0008 | 0.6 | 0.5 | 0.7 | 0.7 | 0.9 | 0.9 |
| 38.10 | 0.0005 | 0.3 | 0.3 | 0.4 | 0.4 | 0.6 | 0.6 |
| 39.47 | 0.0002 | 0.1 | 0.1 | 0.1 | 0.1 | 0.2 | 0.2 |
| 39.83 | 0.0029 | 2.1 | 2.1 | 2.5 | 2.5 | 3.3 | 3.3 |
| 40.39 | 0.0010 | 0.7 | 0.7 | 0.9 | 0.9 | 1.2 | 1.2 |
| 50.98 | 0.0005 | 0.4 | 0.4 | 0.4 | 0.4 | 0.5 | 0.5 |
| 55.24 | 0.0023 | 1.9 | 1.9 | 2.0 | 2.0 | 2.5 | 2.5 |
| 58.66 | 0.0008 | 0.6 | 0.6 | 0.7 | 0.7 | 0.8 | 0.8 |
| 64.50 | 0.0006 | 0.5 | 0.5 | 0.6 | 0.6 | 0.7 | 0.7 |
| 67.64 | 0.0017 | 1.5 | 1.5 | 1.6 | 1.6 | 1.8 | 1.8 |
| 70.74 | 0.0049 | 4.3 | 4.3 | 4.5 | 4.5 | 5.1 | 5.1 |
| 75.16 | 0.0002 | 0.2 | 0.2 | 0.2 | 0.2 | 0.2 | 0.2 |
| 80.67 | 0.0016 | 1.5 | 1.4 | 1.5 | 1.5 | 1.6 | 1.6 |
| 84.03 | 0.0002 | 0.2 | 0.2 | 0.2 | 0.2 | 0.2 | 0.2 |
| 84.46 | 0.0002 | 0.1 | 0.1 | 0.1 | 0.1 | 0.2 | 0.2 |
| 87.29 | 0.0008 | 0.8 | 0.8 | 0.8 | 0.8 | 0.8 | 0.8 |
| 88.55 | 0.0008 | 0.8 | 0.8 | 0.8 | 0.8 | 0.9 | 0.9 |
| 91.09 | 0.0003 | 0.3 | 0.3 | 0.3 | 0.3 | 0.3 | 0.3 |
| 93.63 | 0.0014 | 1.4 | 1.4 | 1.4 | 1.4 | 1.5 | 1.5 |
| 93.87 | 0.0002 | 0.2 | 0.2 | 0.2 | 0.2 | 0.2 | 0.2 |
| 96.15 | 0.0002 | 0.2 | 0.2 | 0.2 | 0.2 | 0.2 | 0.2 |
| 97.04 | 0.0059 | 5.8 | 5.8 | 5.8 | 5.8 | 6.2 | 6.2 |
| 99.84 | 0.0005 | 0.5 | 0.5 | 0.5 | 0.5 | 0.5 | 0.5 |
| 100.42 | 0.0005 | 0.5 | 0.5 | 0.5 | 0.5 | 0.6 | 0.5 |
| 101.50 | 0.0002 | 0.2 | 0.2 | 0.2 | 0.2 | 0.2 | 0.2 |
| 102.25 | 0.0003 | 0.3 | 0.3 | 0.3 | 0.3 | 0.3 | 0.3 |
| 104.12 | 0.0017 | 1.7 | 1.7 | 1.7 | 1.7 | 1.8 | 1.8 |
| 104.81 | 0.0008 | 0.8 | 0.8 | 0.8 | 0.8 | 0.9 | 0.8 |
| 105.20 | 0.0001 | 0.1 | 0.1 | 0.2 | 0.1 | 0.2 | 0.2 |
| 106.72 | 0.0032 | 3.2 | 3.2 | 3.2 | 3.2 | 3.4 | 3.4 |
| 107.46 | 0.0001 | 0.1 | 0.1 | 0.1 | 0.1 | 0.1 | 0.1 |
| 108.74 | 0.0001 | 0.1 | 0.1 | 0.1 | 0.1 | 0.2 | 0.2 |
| 109.75 | 0.0005 | 0.5 | 0.5 | 0.5 | 0.5 | 0.5 | 0.5 |
| 110.52 | 0.0016 | 1.6 | 1.6 | 1.6 | 1.6 | 1.7 | 1.7 |
| 111.67 | 0.0002 | 0.2 | 0.2 | 0.2 | 0.2 | 0.2 | 0.2 |
| 112.57 | 0.0010 | 1.0 | 1.0 | 1.0 | 1.0 | 1.1 | 1.1 |
| 113.12 | 0.0006 | 0.6 | 0.6 | 0.6 | 0.6 | 0.6 | 0.6 |
| 114.01 | 0.0005 | 0.5 | 0.5 | 0.6 | 0.5 | 0.6 | 0.6 |
| 114.82 | 0.0019 | 2.0 | 2.0 | 2.0 | 2.0 | 2.1 | 2.1 |
| 116.26 | 0.0001 | 0.1 | 0.1 | 0.1 | 0.1 | 0.1 | 0.1 |
| 117.64 | 0.0014 | 1.5 | 1.5 | 1.5 | 1.5 | 1.5 | 1.5 |
| 119.55 | 0.0026 | 2.7 | 2.7 | 2.7 | 2.7 | 2.8 | 2.8 |
| 120.06 | 0.0002 | 0.2 | 0.2 | 0.2 | 0.2 | 0.2 | 0.2 |
| 121.26 | 0.0081 | 8.5 | 8.5 | 8.5 | 8.5 | 8.8 | 8.8 |
| 122.84 | 0.0014 | 1.5 | 1.5 | 1.5 | 1.5 | 1.5 | 1.5 |
| 124.44 | 0.0002 | 0.2 | 0.2 | 0.2 | 0.2 | 0.3 | 0.3 |
| 124.82 | 0.0004 | 0.5 | 0.5 | 0.5 | 0.5 | 0.5 | 0.5 |
| 125.46 | 0.0003 | 0.4 | 0.4 | 0.4 | 0.4 | 0.4 | 0.4 |
| 126.45 | 0.0017 | 1.8 | 1.8 | 1.8 | 1.8 | 1.8 | 1.8 |
| 126.81 | 0.0029 | 3.1 | 3.1 | 3.1 | 3.1 | 3.2 | 3.2 |
| 128.08 | 0.0004 | 0.4 | 0.4 | 0.4 | 0.4 | 0.4 | 0.4 |
| 128.35 | 0.0028 | 3.0 | 3.0 | 3.0 | 3.0 | 3.1 | 3.1 |
| 128.97 | 0.0003 | 0.3 | 0.3 | 0.3 | 0.3 | 0.3 | 0.3 |
| 130.09 | 0.0005 | 0.6 | 0.6 | 0.6 | 0.6 | 0.6 | 0.6 |
| 131.60 | 0.0009 | 1.0 | 1.0 | 1.0 | 1.0 | 1.0 | 1.0 |
| 132.84 | 0.0020 | 2.1 | 2.1 | 2.1 | 2.1 | 2.1 | 2.1 |
| 133.51 | 0.0008 | 0.9 | 0.9 | 0.9 | 0.9 | 0.9 | 0.9 |
| 134.44 | 0.0018 | 2.0 | 2.0 | 2.0 | 2.0 | 2.0 | 2.0 |
| 135.20 | 0.0011 | 1.2 | 1.2 | 1.2 | 1.2 | 1.2 | 1.2 |
| 136.01 | 0.0014 | 1.5 | 1.5 | 1.6 | 1.5 | 1.6 | 1.6 |
| 137.82 | 0.0018 | 1.9 | 1.9 | 1.9 | 1.9 | 1.9 | 1.9 |
| 138.10 | 0.0148 | 16.1 | 16.0 | 16.1 | 16.0 | 16.3 | 16.3 |
| 142.24 | 0.0004 | 0.5 | 0.5 | 0.5 | 0.5 | 0.5 | 0.5 |
| 142.55 | 0.0009 | 1.0 | 1.0 | 1.0 | 1.0 | 1.0 | 1.0 |
| 143.17 | 0.0003 | 0.3 | 0.3 | 0.3 | 0.3 | 0.3 | 0.3 |
| 143.48 | 0.0008 | 0.9 | 0.9 | 0.9 | 0.9 | 0.9 | 0.9 |
| 144.02 | 0.0019 | 2.1 | 2.1 | 2.1 | 2.1 | 2.1 | 2.1 |
| 145.80 | 0.0003 | 0.4 | 0.4 | 0.4 | 0.4 | 0.4 | 0.4 |
| 147.06 | 0.0006 | 0.7 | 0.7 | 0.7 | 0.7 | 0.7 | 0.7 |
| 150.26 | 0.0005 | 0.5 | 0.5 | 0.5 | 0.5 | 0.5 | 0.5 |
| 151.00 | 0.0057 | 6.3 | 6.3 | 6.3 | 6.3 | 6.3 | 6.3 |
| 152.79 | 0.0039 | 4.3 | 4.3 | 4.3 | 4.3 | 4.4 | 4.4 |
| 155.95 | 0.0018 | 2.1 | 2.1 | 2.1 | 2.1 | 2.1 | 2.1 |
| 156.91 | 0.0047 | 5.3 | 5.2 | 5.3 | 5.2 | 5.3 | 5.3 |
| 160.27 | 0.0024 | 2.8 | 2.8 | 2.8 | 2.8 | 2.8 | 2.8 |
| 160.45 | 0.0030 | 3.4 | 3.4 | 3.4 | 3.4 | 3.4 | 3.4 |
| 162.44 | 0.0005 | 0.6 | 0.6 | 0.6 | 0.6 | 0.6 | 0.6 |
| 164.22 | 0.0025 | 2.8 | 2.8 | 2.8 | 2.8 | 2.8 | 2.8 |
| 179.42 | 0.0003 | 0.4 | 0.4 | 0.4 | 0.4 | 0.4 | 0.4 |
| 184.75 | 0.0009 | 1.0 | 1.0 | 1.0 | 1.0 | 1.0 | 1.0 |
| 188.15 | 0.0010 | 1.1 | 1.1 | 1.1 | 1.1 | 1.1 | 1.1 |
| 205.91 | 0.0006 | 0.7 | 0.7 | 0.7 | 0.7 | 0.7 | 0.7 |
| Sum | 0.1579 | 148.1 | 147.7 | 160.8 | 160.3 | 184.1 | 183.7 |

Both edges move into the gap, so its shift is minus their sum. A band isn't parabolic over the whole sphere, so the sum is repeated with every mass halved and doubled, and the larger change is its error bar.

| T (K) | Shift of the gap (meV) | With the masses halved | Doubled | Error bar |
| --- | --- | --- | --- | --- |
| 0 | −295.8 | −235.8 | −355.9 | 60.2 |
| 300 | −321.1 | −257.0 | −381.8 | 64.1 |
| 600 | −367.8 | −300.6 | −414.4 | 67.2 |

Fröhlich's coupling constant, the sum of s e²k/2ħω averaged over directions, is 2.76 for holes and 2.74 for electrons with these masses. The carriers' calculation uses its own bands' thermally averaged masses and one effective phonon, so its constants differ.

### Thermal expansion

The supercells keep the static lattice. In the calculation of compression and biaxial strain, VASP's relaxations under pressure changed this polymorph's gap by dE/d ln V = 1.47 eV. The calculation of thermal expansion and heat capacity works to first order in the phonons' Grüneisen tensors, in the structure search's learned potential, which isn't PET-MAD. It gave the volume's expansion coefficient, in 10⁻⁶/K, as 23.5 at 100 K, 37.2 at 200 K, 46.3 at 300 K, 53.5 at 400 K and 62.6 at 600 K. That is joined by straight lines from zero at 0 K and integrated. This leaves out the expansion by zero-point motion, and takes the cell to swell in the shape in which it shrinks under pressure.

| T (K) | ΔV/V | Shift of the gap (meV) |
| --- | --- | --- |
| 300 | 0.00839 | 1.47 eV × 0.00839 = +12.3 |
| 600 | 0.02499 | 1.47 eV × 0.02499 = +36.7 |

### Error bars and the sum

The sampling error is the standard error over the patterns. The error from the choice of levels is the difference from the wide groups' mean shifts, of −251.7 meV at 0 K, −297.0 meV at 300 K and −398.1 meV at 600 K. The error from the size is the difference between the two supercells' wide groups at 300 K, |−297.0 − (−196.2)| = 100.8 meV, or that difference's standard error of 44.9 meV if it is more. It includes the smaller supercell's sampling noise and its coarser sum over the electrons' wave vectors, and tests no direction in which the two are equally long. At another temperature it is multiplied by the ratio of the wide groups' shifts, capped at 2. The error from the amplitudes is the shift times |1/√r − 1| at 0 K, and times |1/r − 1| above.

| T (K) | Sampling (meV) | Choice of levels (meV) | Supercell's size, by the wider groups (meV) | Amplitudes (meV) | In quadrature (meV) | DFT's restoring work over the harmonic one |
| --- | --- | --- | --- | --- | --- | --- |
| 0 | 37.6 | 11.5 | 85.4 | 8.7 | 94.5 | 1.07 |
| 300 | 34.3 | 16.2 | 100.8 | 42.8 | 115.9 | 1.16 |
| 600 | 40.7 | 37.8 | 135.2 | 126.3 | 193.1 | 1.41 |

The parts add up as follows, and their bars in quadrature.

| T (K) | In the supercell (meV) | By longer polar waves (meV) | By expansion (meV) | In all (meV) |
| --- | --- | --- | --- | --- |
| 0 | −263 ± 94 | −296 ± 60 | 0 | −559 ± 112 |
| 300 | −313 ± 116 | −321 ± 64 | +12 | −622 ± 132 |
| 600 | −436 ± 193 | −368 ± 67 | +37 | −767 ± 204 |

Between 300 and 600 K the slope is (−767 − (−622))/300 = −0.483 meV/K. The patterns' own slopes in the supercell are −0.358, −0.463 and −0.405 meV/K, with a standard error of 0.030. The errors from the levels, the size and the amplitudes change between those temperatures by 0.072, 0.114 and 0.278 meV/K, and all four in quadrature give ±0.311 meV/K.

If one phonon of energy E did it all, the supercell's shift would be A coth(E/2kT). A least-squares fit to the three temperatures gives A = −269.8 meV and E = 74.0 meV, and misses by at most 10.7 meV. Fitted one at a time, the patterns give 65.4, 70.1 and 85.0 meV, a standard error of 5.9. Fitted in the same way, the wider groups of levels give 79.5. The supercell's mean phonon has 77.4 meV.

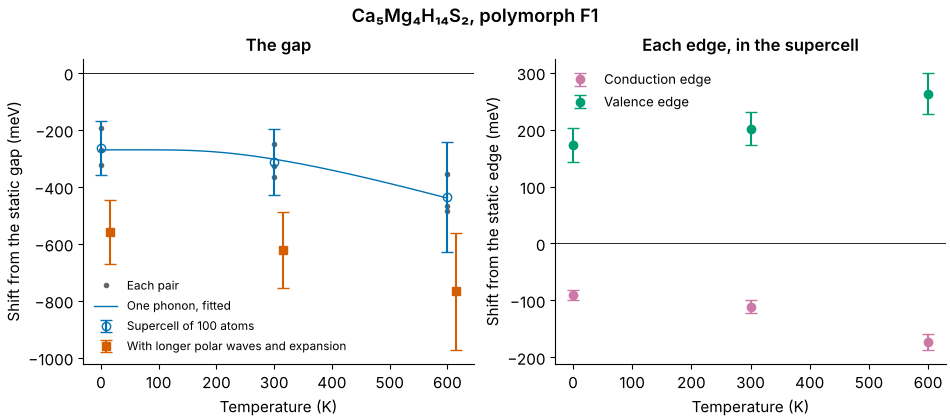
The gap's shift from its value with the atoms at rest, with its error bars (left), and each edge's shift in the main supercell, with its standard error (right). Points of one temperature are set a little apart.

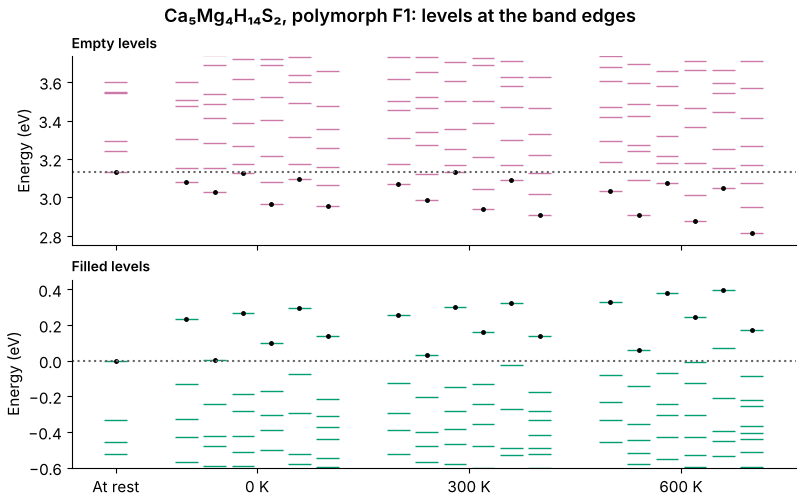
The levels at each band edge's wave vector in the main supercell, at rest and in each displaced arrangement that is used, measured from the highest filled level at rest. Black dots are the means that stand for the edges, and the dotted lines are those at rest.

### Limits

No bar covers the functional's error in the coupling, or the error of the expansion's part. Self-trapping and spin–orbit coupling are left out. Each edge is followed at one wave vector, and another may pass it.

At 600 K DFT's restoring work is over 1.25 times the harmonic one. The amplitudes' error is then one-sided, towards a smaller shift.

The longer polar waves' part is for a free electron and a free hole, and would be smaller for a bound pair. Its bar is from halving and doubling the masses.

The expansion by zero-point motion is left out.

### Wall time and hardware

Phonons by finite displacements in PET-MAD, supercells of 100 and 50 atoms: 140 s of wall time on 16 virtual x86-64 CPUs (Intel(R) Xeon(R) Processor), loading included
VASP, r²SCAN+rVV10, self-consistent supercell of 100 atoms: 4 min of wall time in one run, on 60 virtual x86-64 CPUs of shared hosts
VASP, r²SCAN+rVV10, self-consistent supercell of 100 atoms: a median of 10 min of wall time each (8 to 16 over 18 runs, to the nearest minute), on 16 virtual x86-64 CPUs of shared hosts
VASP, r²SCAN+rVV10, self-consistent supercell of 50 atoms: a median of 2 min of wall time each (2 to 3 over 5 runs, to the nearest minute), on 60 virtual x86-64 CPUs of shared hosts

Further known sources of error: the mesh of k-points or wave vectors.

## Molecular dynamics of Ca5Mg4H14S2, polymorph F1

Classical molecular dynamics in a learned interatomic potential, by velocity Verlet with stochastic rescaling of the velocities and of the cell, which sample the constant-temperature, constant-pressure ensemble. It asks whether the structure survives heat, where it melts, and how its atoms move. The nuclei are classical, which overstates the heat capacity and the expansion of light or stiffly bound atoms near room temperature, and understates their motion. The potential has no explicit electrons. The runs last tens of picoseconds in small boxes, so surviving them shows that nothing happens quickly, and says nothing of slow decomposition.

Polymorph F1 has several orderings. Only F1-1 was run, and it stands for orderings that have 100% of the weight at 300 K. No run is long enough for the orderings to come to equilibrium, so each keeps the one that it began with unless atoms are seen to move.

### The box

Relaxed again in the learned potential, the cell has 50 atoms, with a = 7.269, b = 9.093 and c = 9.846 Å, α = 75.1°, β = 79.3° and γ = 78.4°. Its volume is 12.198 Å³ per atom, 0.1% more than in r²SCAN+rVV10. This is the smallest cell with its shortest edges, and all directions below refer to it.

| Atom | Element | x | y | z |
| --- | --- | --- | --- | --- |
| 1 | H | 0.6633 | 0.6323 | 0.4982 |
| 2 | H | 0.9404 | 0.7624 | 0.3993 |
| 3 | H | 0.8721 | 0.1911 | 0.2435 |
| 4 | H | 0.6149 | 0.7370 | 0.7479 |
| 5 | H | 0.3558 | 0.9009 | 0.5946 |
| 6 | H | 0.7821 | 0.4330 | 0.3295 |
| 7 | H | 0.4888 | 0.4044 | 0.5669 |
| 8 | H | 0.2777 | 0.1768 | 0.6171 |
| 9 | H | 0.7008 | 0.4674 | 0.7067 |
| 10 | H | 0.0961 | 0.1018 | 0.4440 |
| 11 | H | 0.7778 | 0.1902 | 0.6499 |
| 12 | H | 0.0330 | 0.6296 | 0.1673 |
| 13 | H | 0.1733 | 0.1975 | 0.0514 |
| 14 | H | 0.1153 | 0.9629 | 0.2418 |
| 15 | H | 0.1760 | 0.4622 | 0.7066 |
| 16 | H | 0.2336 | 0.6299 | 0.4988 |
| 17 | H | 0.3763 | 0.1828 | 0.2425 |
| 18 | H | 0.1053 | 0.7358 | 0.7491 |
| 19 | H | 0.8551 | 0.9197 | 0.5899 |
| 20 | H | 0.3003 | 0.4276 | 0.3289 |
| 21 | H | 0.9914 | 0.4441 | 0.5164 |
| 22 | H | 0.5939 | 0.0986 | 0.4469 |
| 23 | H | 0.9789 | 0.2038 | 0.8385 |
| 24 | H | 0.4396 | 0.8696 | 0.2957 |
| 25 | H | 0.4638 | 0.1999 | 0.8422 |
| 26 | H | 0.5316 | 0.6274 | 0.1682 |
| 27 | H | 0.6671 | 0.1973 | 0.0428 |
| 28 | H | 0.7434 | 0.9643 | 0.2413 |
| 29 | Mg | 0.8849 | 0.9967 | 0.3848 |
| 30 | Mg | 0.7463 | 0.3966 | 0.5315 |
| 31 | Mg | 0.5757 | 0.6828 | 0.9537 |
| 32 | Mg | 0.6888 | 0.3074 | 0.8574 |
| 33 | Mg | 0.3722 | 0.0276 | 0.4115 |
| 34 | Mg | 0.2534 | 0.3935 | 0.5321 |
| 35 | Mg | 0.0688 | 0.6830 | 0.9549 |
| 36 | Mg | 0.1828 | 0.3204 | 0.8712 |
| 37 | S | 0.2751 | 0.8864 | 0.9421 |
| 38 | S | 0.8688 | 0.4755 | 0.9777 |
| 39 | S | 0.7726 | 0.8889 | 0.9436 |
| 40 | S | 0.3694 | 0.4784 | 0.9703 |
| 41 | Ca | 0.9513 | 0.0610 | 0.0638 |
| 42 | Ca | 0.0877 | 0.3464 | 0.2174 |
| 43 | Ca | 0.4077 | 0.6293 | 0.6654 |
| 44 | Ca | 0.7382 | 0.7146 | 0.2677 |
| 45 | Ca | 0.0519 | 0.0152 | 0.6968 |
| 46 | Ca | 0.4492 | 0.0474 | 0.0761 |
| 47 | Ca | 0.5946 | 0.3475 | 0.2081 |
| 48 | Ca | 0.9106 | 0.6481 | 0.6351 |
| 49 | Ca | 0.2330 | 0.7141 | 0.2683 |
| 50 | Ca | 0.5542 | 0.0191 | 0.6970 |

It was repeated 2×2×2 times, which gives 400 atoms and a box 14.1 Å wide at its narrowest. The time step was 0.8 fs, set by the lightest atom.

### Heating until it flows

Three independent runs began at 100 K and were heated at 20 K/ps at zero pressure, with the cell free to change size and shape. The first run's table has every element. Each row is a mean over 2 ps. An element's order is the projection of its 20 strongest Bragg amplitudes on those of the crystal at rest, Re Σ F(hkl) F₀(hkl)* / Σ |F₀(hkl)|². Vibration lowers it gently, and melting takes it to 0. Its move is the mean squared shift, in Å², of its atoms' mean positions since two rows before. The order counts as lost from where its mean over the atoms stays under 0.25, which sliding layers or turning groups can bring about too. The box flows from where every element's move stays over 1.5 Å².

| T (K) | Enthalpy (meV/atom) | V (Å³/atom) | H order | Mg order | S order | Ca order | Mean order | H move | Mg move | S move | Ca move |
| --- | --- | --- | --- | --- | --- | --- | --- | --- | --- | --- | --- |
| 120 | 0.0 | 12.304 | 0.98 | 0.99 | 0.99 | 0.99 | 0.98 | 0.00 | 0.00 | 0.00 | 0.00 |
| 159 | 10.1 | 12.348 | 0.97 | 0.99 | 0.99 | 0.99 | 0.98 | 0.00 | 0.00 | 0.00 | 0.00 |
| 199 | 21.3 | 12.384 | 0.96 | 0.98 | 0.99 | 0.98 | 0.97 | 0.00 | 0.00 | 0.00 | 0.00 |
| 239 | 32.6 | 12.416 | 0.95 | 0.97 | 0.99 | 0.98 | 0.97 | 0.00 | 0.00 | 0.00 | 0.00 |
| 278 | 41.2 | 12.472 | 0.95 | 0.97 | 0.99 | 0.97 | 0.96 | 0.00 | 0.00 | 0.00 | 0.00 |
| 318 | 52.3 | 12.452 | 0.94 | 0.97 | 0.99 | 0.97 | 0.95 | 0.00 | 0.00 | 0.00 | 0.00 |
| 358 | 61.4 | 12.472 | 0.93 | 0.97 | 0.98 | 0.97 | 0.95 | 0.00 | 0.00 | 0.00 | 0.00 |
| 397 | 74.8 | 12.616 | 0.92 | 0.96 | 0.98 | 0.96 | 0.94 | 0.00 | 0.00 | 0.00 | 0.00 |
| 437 | 85.6 | 12.613 | 0.91 | 0.96 | 0.97 | 0.96 | 0.93 | 0.01 | 0.00 | 0.00 | 0.00 |
| 477 | 96.9 | 12.620 | 0.90 | 0.95 | 0.97 | 0.95 | 0.93 | 0.00 | 0.00 | 0.00 | 0.00 |
| 516 | 105.7 | 12.764 | 0.89 | 0.95 | 0.97 | 0.95 | 0.92 | 0.01 | 0.00 | 0.00 | 0.00 |
| 556 | 116.1 | 12.688 | 0.87 | 0.95 | 0.97 | 0.94 | 0.90 | 0.01 | 0.00 | 0.00 | 0.00 |
| 596 | 126.7 | 12.710 | 0.86 | 0.94 | 0.97 | 0.94 | 0.90 | 0.02 | 0.01 | 0.00 | 0.00 |
| 636 | 137.5 | 12.740 | 0.84 | 0.93 | 0.96 | 0.93 | 0.89 | 0.13 | 0.01 | 0.00 | 0.00 |
| 675 | 149.1 | 12.848 | 0.79 | 0.91 | 0.95 | 0.93 | 0.85 | 0.16 | 0.03 | 0.01 | 0.01 |
| 715 | 160.7 | 12.807 | 0.78 | 0.90 | 0.95 | 0.92 | 0.84 | 0.35 | 0.03 | 0.00 | 0.01 |
| 755 | 174.2 | 12.920 | 0.72 | 0.88 | 0.95 | 0.91 | 0.80 | 0.77 | 0.08 | 0.01 | 0.02 |
| 794 | 192.3 | 12.983 | 0.71 | 0.88 | 0.94 | 0.89 | 0.79 | 0.87 | 0.04 | 0.01 | 0.01 |
| 834 | 201.6 | 12.997 | 0.70 | 0.88 | 0.94 | 0.90 | 0.79 | 1.34 | 0.07 | 0.01 | 0.01 |
| 874 | 220.1 | 13.106 | 0.68 | 0.86 | 0.93 | 0.89 | 0.77 | 1.70 | 0.05 | 0.01 | 0.02 |
| 913 | 227.9 | 13.195 | 0.68 | 0.85 | 0.93 | 0.89 | 0.77 | 1.32 | 0.06 | 0.01 | 0.01 |
| 953 | 238.1 | 13.174 | 0.65 | 0.85 | 0.93 | 0.88 | 0.75 | 2.27 | 0.04 | 0.01 | 0.01 |
| 993 | 255.9 | 13.472 | 0.64 | 0.84 | 0.92 | 0.86 | 0.74 | 3.55 | 0.05 | 0.01 | 0.01 |
| 1032 | 276.1 | 13.345 | 0.65 | 0.83 | 0.92 | 0.85 | 0.74 | 4.05 | 0.03 | 0.01 | 0.01 |
| 1072 | 294.0 | 13.365 | 0.63 | 0.83 | 0.92 | 0.85 | 0.73 | 4.88 | 0.05 | 0.01 | 0.01 |
| 1112 | 294.3 | 13.523 | 0.61 | 0.80 | 0.91 | 0.84 | 0.71 | 4.09 | 0.04 | 0.01 | 0.01 |
| 1151 | 309.6 | 13.575 | 0.58 | 0.80 | 0.91 | 0.83 | 0.69 | 5.51 | 0.04 | 0.01 | 0.01 |
| 1191 | 319.7 | 13.504 | 0.57 | 0.79 | 0.89 | 0.83 | 0.68 | 6.32 | 0.04 | 0.01 | 0.01 |
| 1231 | 329.8 | 13.600 | 0.57 | 0.80 | 0.89 | 0.83 | 0.68 | 7.13 | 0.04 | 0.01 | 0.01 |
| 1270 | 341.5 | 13.584 | 0.56 | 0.78 | 0.89 | 0.82 | 0.67 | 7.42 | 0.04 | 0.02 | 0.02 |
| 1310 | 351.5 | 13.698 | 0.54 | 0.78 | 0.89 | 0.81 | 0.66 | 8.51 | 0.04 | 0.01 | 0.01 |
| 1350 | 368.5 | 13.959 | 0.52 | 0.78 | 0.87 | 0.80 | 0.64 | 10.23 | 0.04 | 0.02 | 0.02 |
| 1389 | 376.4 | 13.981 | 0.50 | 0.77 | 0.86 | 0.78 | 0.63 | 11.92 | 0.04 | 0.02 | 0.02 |
| 1429 | 395.6 | 13.938 | 0.48 | 0.74 | 0.86 | 0.78 | 0.61 | 12.07 | 0.05 | 0.04 | 0.02 |
| 1469 | 419.6 | 14.140 | 0.38 | 0.63 | 0.77 | 0.69 | 0.51 | 14.26 | 0.18 | 0.44 | 0.08 |
| 1508 | 450.4 | 14.626 | 0.23 | 0.46 | 0.58 | 0.51 | 0.35 | 17.26 | 0.59 | 1.10 | 0.37 |
| 1548 | 502.9 | 15.644 | 0.03 | 0.09 | 0.17 | 0.13 | 0.07 | 24.88 | 4.64 | 4.65 | 3.89 |
| 1588 | 524.0 | 15.998 | 0.01 | 0.02 | 0.04 | 0.04 | 0.02 | 32.18 | 11.31 | 8.00 | 8.40 |
| 1628 | 554.4 | 16.500 | 0.00 | 0.02 | 0.01 | 0.03 | 0.01 | 45.49 | 18.34 | 13.09 | 11.71 |
| 1667 | 590.0 | 16.866 | -0.01 | 0.00 | 0.00 | 0.03 | 0.00 | 53.38 | 21.46 | 15.68 | 15.65 |
| 1707 | 570.0 | 16.355 | 0.00 | 0.03 | 0.00 | 0.02 | 0.01 | 51.95 | 19.41 | 16.12 | 14.61 |

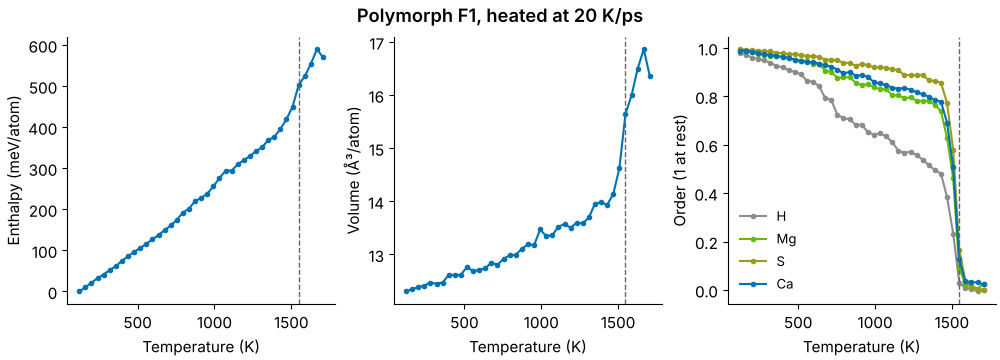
The enthalpy (from the first point), volume and each element's order as polymorph F1 is heated at 20 K/ps in the learned potential. The dashed line, at 1548 K, is where the order's mean over the atoms falls under 0.25 for good.

Heated at 20 K/ps, the crystal lost its order at about 1548 K and flowed from there. A perfect crystal with no surface superheats at this rate, so it would melt below where it flowed.

Another run, with the order's mean over the atoms, and the least move among the elements:

| T (K) | Enthalpy (meV/atom) | V (Å³/atom) | Mean order | Move |
| --- | --- | --- | --- | --- |
| 120 | 0.0 | 12.318 | 0.98 | 0.00 |
| 159 | 10.8 | 12.327 | 0.98 | 0.00 |
| 199 | 21.0 | 12.349 | 0.97 | 0.00 |
| 239 | 31.1 | 12.392 | 0.97 | 0.00 |
| 278 | 41.9 | 12.491 | 0.96 | 0.00 |
| 318 | 54.6 | 12.570 | 0.95 | 0.00 |
| 358 | 64.3 | 12.535 | 0.94 | 0.00 |
| 397 | 70.1 | 12.584 | 0.94 | 0.00 |
| 437 | 86.8 | 12.594 | 0.92 | 0.00 |
| 477 | 97.9 | 12.681 | 0.92 | 0.00 |
| 516 | 105.8 | 12.656 | 0.91 | 0.00 |
| 556 | 118.5 | 12.681 | 0.89 | 0.00 |
| 596 | 131.6 | 12.769 | 0.87 | 0.00 |
| 636 | 143.1 | 12.897 | 0.88 | 0.00 |
| 675 | 155.0 | 12.842 | 0.87 | 0.00 |
| 715 | 164.3 | 12.818 | 0.86 | 0.00 |
| 755 | 174.7 | 12.901 | 0.82 | 0.01 |
| 794 | 193.9 | 12.966 | 0.82 | 0.00 |
| 834 | 200.0 | 13.017 | 0.79 | 0.01 |
| 874 | 220.1 | 13.086 | 0.79 | 0.01 |
| 913 | 212.4 | 13.173 | 0.79 | 0.01 |
| 953 | 240.2 | 13.176 | 0.79 | 0.01 |
| 993 | 242.9 | 13.231 | 0.77 | 0.01 |
| 1032 | 257.3 | 13.144 | 0.76 | 0.01 |
| 1072 | 275.2 | 13.312 | 0.75 | 0.01 |
| 1112 | 274.5 | 13.322 | 0.72 | 0.01 |
| 1151 | 293.5 | 13.523 | 0.73 | 0.01 |
| 1191 | 313.2 | 13.513 | 0.70 | 0.01 |
| 1231 | 335.2 | 13.592 | 0.69 | 0.01 |
| 1270 | 341.1 | 13.605 | 0.69 | 0.01 |
| 1310 | 356.9 | 13.731 | 0.68 | 0.01 |
| 1350 | 368.8 | 13.843 | 0.65 | 0.02 |
| 1389 | 401.4 | 14.041 | 0.60 | 0.02 |
| 1429 | 398.9 | 14.124 | 0.57 | 0.03 |
| 1469 | 435.9 | 14.352 | 0.52 | 0.08 |
| 1508 | 460.0 | 14.796 | 0.34 | 0.62 |
| 1548 | 510.5 | 15.821 | 0.05 | 3.86 |
| 1588 | 546.8 | 16.426 | 0.01 | 9.22 |
| 1628 | 561.0 | 16.522 | 0.02 | 13.48 |
| 1667 | 564.6 | 16.624 | 0.01 | 13.40 |
| 1707 | 587.4 | 16.804 | -0.01 | 13.77 |

Another run, with the order's mean over the atoms, and the least move among the elements:

| T (K) | Enthalpy (meV/atom) | V (Å³/atom) | Mean order | Move |
| --- | --- | --- | --- | --- |
| 120 | 0.0 | 12.319 | 0.99 | 0.00 |
| 159 | 10.1 | 12.327 | 0.98 | 0.00 |
| 199 | 22.0 | 12.430 | 0.97 | 0.00 |
| 239 | 31.6 | 12.433 | 0.96 | 0.00 |
| 278 | 45.3 | 12.512 | 0.95 | 0.00 |
| 318 | 52.4 | 12.510 | 0.95 | 0.00 |
| 358 | 62.9 | 12.534 | 0.94 | 0.00 |
| 397 | 75.5 | 12.576 | 0.93 | 0.00 |
| 437 | 89.8 | 12.661 | 0.92 | 0.00 |
| 477 | 94.7 | 12.689 | 0.93 | 0.00 |
| 516 | 109.4 | 12.712 | 0.91 | 0.00 |
| 556 | 122.7 | 12.817 | 0.89 | 0.00 |
| 596 | 127.9 | 12.761 | 0.88 | 0.00 |
| 636 | 142.0 | 12.822 | 0.89 | 0.00 |
| 675 | 150.7 | 12.852 | 0.88 | 0.00 |
| 715 | 161.9 | 12.824 | 0.87 | 0.00 |
| 755 | 178.1 | 12.969 | 0.85 | 0.00 |
| 794 | 183.7 | 12.883 | 0.81 | 0.01 |
| 834 | 198.2 | 12.958 | 0.81 | 0.01 |
| 874 | 217.4 | 13.129 | 0.78 | 0.00 |
| 913 | 221.5 | 13.086 | 0.77 | 0.01 |
| 953 | 228.9 | 13.061 | 0.77 | 0.01 |
| 993 | 245.1 | 13.230 | 0.76 | 0.01 |
| 1032 | 257.2 | 13.297 | 0.76 | 0.01 |
| 1072 | 278.5 | 13.440 | 0.75 | 0.01 |
| 1112 | 283.9 | 13.371 | 0.72 | 0.01 |
| 1151 | 300.0 | 13.556 | 0.72 | 0.01 |
| 1191 | 325.4 | 13.771 | 0.68 | 0.01 |
| 1231 | 317.8 | 13.610 | 0.70 | 0.01 |
| 1270 | 337.5 | 13.648 | 0.68 | 0.01 |
| 1310 | 360.6 | 13.835 | 0.66 | 0.02 |
| 1350 | 367.3 | 13.865 | 0.63 | 0.02 |
| 1389 | 374.0 | 13.784 | 0.64 | 0.02 |
| 1429 | 384.2 | 13.759 | 0.62 | 0.02 |
| 1469 | 417.6 | 14.116 | 0.59 | 0.02 |
| 1508 | 426.0 | 14.408 | 0.54 | 0.03 |
| 1548 | 471.6 | 14.757 | 0.39 | 0.23 |
| 1588 | 516.0 | 15.533 | 0.06 | 3.93 |
| 1628 | 552.6 | 16.054 | 0.01 | 9.95 |
| 1667 | 570.2 | 16.740 | 0.00 | 13.58 |
| 1707 | 583.7 | 16.515 | 0.01 | 15.10 |
| 1747 | 593.8 | 16.621 | -0.01 | 17.46 |

Read in the same way, the runs give:

| Run | Order lost (K) | Flows (K) |
| --- | --- | --- |
| 1 | 1548 | 1548 |
| 2 | 1548 | 1548 |
| 3 | 1588 | 1588 |

Over 3 independent heating runs the order was lost at 1561 ± 20 K. That error is the runs' scatter, and leaves out the potential's own. It is the standard error of the mean, or half the step between rows if that is larger.

### The crystal beside its own melt

A second copy of the box was melted, and cooled to 1070 K. That melt and the crystal were each followed there for 4 ps at zero pressure. The enthalpy is from the crystal at rest. Errors are from five blocks, and are doubled, since blocks so short are correlated.

|  | Enthalpy (meV/atom) | V (Å³/atom) |
| --- | --- | --- |
| Crystal | 310.9 ± 4.6 | 13.355 ± 0.085 |
| Melt | 385.3 ± 5.6 | 14.793 ± 0.093 |

So the heat of melting at that temperature is 385.3 − 310.9 = 74 ± 7 meV per atom, and the volume changes by 14.793/13.355 − 1 = 11%. A melt that is thick at that temperature may not have had time to settle, which those errors leave out.

A surface takes away the barrier to melting, so such a melt was stacked on a slab of the crystal 38.2 Å thick, cut across the c axis where that leaves the least dipole. That gave 1200 atoms, 60.5 Å long, with two interfaces of 280 Å². Copies settled for 2 ps at each temperature and then ran for 20 ps at zero pressure. Melting takes up heat and freezing gives it out, so the enthalpy shows which side grows. The table has it in meV per atom, from the mean of each run's first three values.

| Time (ps) | 870 K | 980 K | 1080 K | 1190 K | 1300 K | 1410 K |
| --- | --- | --- | --- | --- | --- | --- |
| 0.5 | 2.9 | 5.3 | 1.5 | -3.5 | -0.4 | -3.8 |
| 1.5 | 1.1 | -0.3 | 0.9 | 4.9 | 2.6 | -2.1 |
| 2.5 | -4.1 | -5.1 | -2.4 | -1.4 | -2.2 | 5.8 |
| 3.5 | -2.1 | -2.5 | 3.4 | -7.0 | 8.3 | 13.6 |
| 4.5 | -7.0 | -8.5 | 6.6 | -1.2 | 6.2 | 18.7 |
| 5.5 | -3.8 | -4.4 | 5.5 | 5.6 | 11.5 | 10.5 |
| 6.5 | 3.6 | 0.2 | 1.1 | 7.4 | 14.3 | 24.0 |
| 7.5 | -2.9 | 2.4 | -5.4 | 13.5 | 15.0 | 25.6 |
| 8.5 | -2.1 | -1.4 | -3.1 | 6.8 | 19.1 | 45.1 |
| 9.5 | -4.5 | -0.8 | 6.9 | 9.4 | 23.4 | 43.7 |
| 10.5 | -4.6 | -7.6 | 0.6 | 10.9 | 29.4 | 51.0 |
| 11.5 | -3.7 | -4.6 | 1.9 | 4.8 | 33.5 | 49.1 |
| 12.5 | -4.0 | -4.7 | 6.1 | -5.2 | 37.0 | 56.1 |
| 13.5 | -1.1 | -6.6 | -6.7 | 10.0 | 37.7 | 43.4 |
| 14.5 | -3.7 | -9.1 | -7.4 | -0.2 | 36.9 | 45.9 |
| 15.5 | -1.5 | -7.5 | 2.3 | 3.2 | 33.4 | 34.7 |
| 16.5 | -2.2 | -3.0 | 3.8 | 6.1 | 38.3 | 41.4 |
| 17.5 | -5.0 | -5.7 | 3.7 | 5.7 | 36.6 | 44.6 |
| 18.5 | -8.1 | -7.1 | 4.8 | 10.3 | 38.7 | 51.6 |
| 19.5 | -6.7 | -10.5 | 7.7 | 15.4 | 39.8 | 46.3 |

The mean of the last three values, over the heat of melting of 74 meV per atom, is the run's rise, which is about the share of the box that melted between those times. It misses what melted sooner, so it can be small in a hot run whose slab has gone. Its error is from the scatter between successive values, taken 1.6 times since they are correlated. The table also gives the share of each element's atoms in the slab that ended within 1.5 Å of where they began, and the share of the melt's atoms within 0.7 Å of the crystal's lattice, carried on beyond its faces, at the start and at the end. A run melts if its rise is over 6% and over twice its error. If instead no element kept 30% of its places, its slab counts as gone, by melting while it settled, provided that a colder run melted. Otherwise it has only left its places, as sliding would do too. It grows if half the melt ends on the lattice, or if the enthalpy fell by 6% and the share on the lattice rose by 10 points, since a cold melt also gives out heat by relaxing.

| T (K) | Rise (%) | H kept (%) | Mg kept (%) | S kept (%) | Ca kept (%) | Melt on the lattice (%) | Verdict |
| --- | --- | --- | --- | --- | --- | --- | --- |
| 870 | -9 ± 4 | 51 | 100 | 100 | 100 | 11 to 10 | steady |
| 980 | -10 ± 5 | 40 | 100 | 100 | 100 | 8 to 11 | steady |
| 1080 | 7 ± 7 | 27 | 95 | 95 | 91 | 8 to 6 | steady |
| 1190 | 14 ± 8 | 20 | 86 | 95 | 89 | 8 to 6 | steady |
| 1300 | 52 ± 4 | 1 | 8 | 16 | 14 | 5 to 4 | melts |
| 1410 | 64 ± 10 | 0 | 1 | 3 | 3 | 4 to 3 | melts |

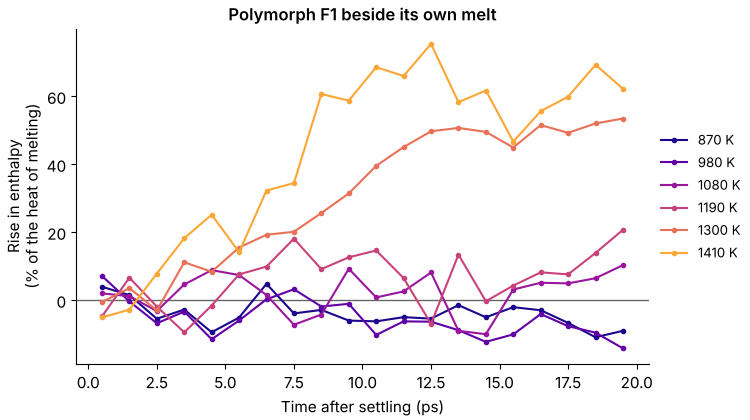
The enthalpy of a box of polymorph F1 and its melt against time, at 6 temperatures, from each run's start and as a share of the heat of melting. A rising line is melting, and a falling one is growth or a relaxing melt. A level line is a slab that neither melts nor grows, or one that has already gone.

Beside its own melt it melted from 1300 K, and at 1190 K did not clearly melt in 20 ps. It was never seen to grow, so the melting point may be well below 1300 K, and below runs in which the slab stood. A complex crystal grows far more slowly than it melts, and a slab this thin can melt a little below the bulk. This is melting to a liquid of the same composition, and a real sample may first split into other compounds, which takes longer than any of these runs.

### Runs at fixed temperatures

Independent runs began from the crystal at rest. Each settled for 5 ps and was measured for 10 ps at zero pressure, and then ran for 10 ps in its mean cell with a weak thermostat, so that the vibrations are undisturbed. The temperatures were chosen from the runs above. The enthalpy is measured from the crystal at rest, and errors are from five blocks, taken 1.5 times since blocks so short are correlated.

| T set (K) | T found (K) | Enthalpy (meV/atom) | V (Å³/atom) | a (Å) | b (Å) | c (Å) | α (°) | β (°) | γ (°) |
| --- | --- | --- | --- | --- | --- | --- | --- | --- | --- |
| 300 | 302 | 79.9 ± 0.9 | 12.504 ± 0.019 | 7.321 ± 0.005 | 9.185 ± 0.013 | 9.915 ± 0.014 | 75.21 ± 0.17 | 79.33 ± 0.16 | 78.42 ± 0.12 |
| 475 | 479 | 127.9 ± 1.7 | 12.650 ± 0.013 | 7.358 ± 0.014 | 9.254 ± 0.011 | 9.920 ± 0.013 | 75.04 ± 0.14 | 79.14 ± 0.16 | 78.39 ± 0.14 |
| 650 | 659 | 179.8 ± 3.5 | 12.848 ± 0.048 | 7.410 ± 0.010 | 9.292 ± 0.025 | 9.958 ± 0.019 | 74.62 ± 0.26 | 79.58 ± 0.25 | 78.78 ± 0.14 |
| 825 | 825 | 230.9 ± 1.6 | 13.087 ± 0.037 | 7.455 ± 0.017 | 9.396 ± 0.011 | 10.028 ± 0.050 | 74.06 ± 0.41 | 79.04 ± 0.65 | 78.27 ± 0.22 |
| 1000 | 992 | 280.1 ± 1.3 | 13.223 ± 0.035 | 7.499 ± 0.024 | 9.473 ± 0.034 | 9.970 ± 0.018 | 74.31 ± 0.32 | 79.03 ± 0.13 | 78.57 ± 0.19 |

A run that is still changing shows a drift. These are successive tenths of each measured stretch, as the enthalpy in meV per atom and V in Å³ per atom.

| Tenth | 300 K | 475 K | 650 K | 825 K | 1000 K |
| --- | --- | --- | --- | --- | --- |
| 1 | 81.8, 12.490 | 123.4, 12.674 | 174.4, 12.777 | 228.7, 13.002 | 285.7, 13.278 |
| 2 | 82.1, 12.548 | 125.1, 12.641 | 177.6, 12.780 | 226.8, 13.000 | 275.8, 13.192 |
| 3 | 79.9, 12.575 | 125.5, 12.580 | 179.5, 12.737 | 228.2, 13.049 | 275.2, 13.275 |
| 4 | 77.1, 12.495 | 128.5, 12.698 | 182.4, 12.902 | 230.6, 13.112 | 278.0, 13.197 |
| 5 | 79.1, 12.480 | 130.4, 12.625 | 184.9, 12.965 | 230.6, 13.175 | 281.5, 13.286 |
| 6 | 80.8, 12.471 | 129.0, 12.665 | 186.2, 12.913 | 232.7, 13.108 | 280.7, 13.296 |
| 7 | 79.6, 12.516 | 128.1, 12.709 | 186.2, 12.947 | 230.6, 13.182 | 284.6, 13.177 |
| 8 | 80.3, 12.522 | 133.0, 12.651 | 180.9, 12.872 | 233.5, 13.074 | 277.8, 13.118 |
| 9 | 79.3, 12.447 | 129.9, 12.675 | 172.6, 12.801 | 236.3, 13.104 | 281.7, 13.268 |
| 10 | 78.7, 12.495 | 125.6, 12.585 | 173.5, 12.783 | 230.8, 13.066 | 280.0, 13.145 |

Straight lines were put through the runs at 300, 475 and 650 K. They take the two coldest runs, and further ones for as long as the framework stands, no element diffuses and the relaxed frame stays within 3 meV per atom of the coldest's (below). A line's slope is Σ (T − T̄) y / Σ (T − T̄)², where T is the temperature found and Σ (T − T̄)² = 63726 K². With y = ln V, the volume's expansion is 4.842/63726 = 76 ± 11 × 10⁻⁶/K. The same for a, b and c gives 34 ± 4, 32 ± 8 and 12 ± 7 × 10⁻⁶/K. With y the enthalpy in meV, the heat capacity is 17844/63726 = 0.2800 meV/K per atom, or 3.25 ± 0.12 k. The errors are from the blocks' errors, or from the points' scatter about the line where that is larger. These are means over that range with classical nuclei, and a classical harmonic crystal has exactly 3 k.

### Whether it survives

The last frame of each run was relaxed at 0 K, cell and all. A crystal that only vibrated returns to its starting energy, one that gathered defects ends above it, and an end below it is a lower structure or distortion that this box can hold. The framework counts as standing if the order's mean over the atoms is over 0.2 and some element's is over 0.3.

| T (K) | H order | Mg order | S order | Ca order | Mean order | Relaxed energy (meV/atom) | Relaxed V (Å³/atom) | Atoms off their sites |
| --- | --- | --- | --- | --- | --- | --- | --- | --- |
| 300 | 0.93 | 0.97 | 0.98 | 0.97 | 0.95 | 0.0 | 12.201 | 0 |
| 475 | 0.87 | 0.93 | 0.97 | 0.94 | 0.90 | -0.2 | 12.203 | 8 H |
| 650 | 0.78 | 0.89 | 0.95 | 0.92 | 0.84 | 1.0 | 12.183 | 22 H, 3 Mg |
| 825 | 0.75 | 0.88 | 0.94 | 0.90 | 0.82 | 2.7 | 12.143 | 40 H, 3 Mg |
| 1000 | 0.66 | 0.85 | 0.92 | 0.87 | 0.75 | 4.4 | 12.171 | 44 H, 2 Mg |

The framework stood for 25 ps at 300, 475, 650, 825 and 1000 K. Relaxed at 0 K, the last frame from 300 K returned to the starting structure. That from 1000 K ended 4.4 meV per atom above the starting structure, with 46 atoms more than 0.7 Å from any starting site of their element, and 650 and 825 K gave a higher state too. That from 475 K ended level with the starting structure, with 8 atoms more than 0.7 Å from any starting site of their element. H diffused through the standing framework at 825 and 1000 K, with D = 1.4 × 10⁻⁵ cm²/s at 1000 K. H changed place at 650 K without travelling far, whether by hops, by groups that turn or by a part that slid.

### Thermal motion

The atoms' paths were followed over the last 20 ps of each run.

The mean squared displacement of H, in Å²:

| Time (ps) | 300 K | 475 K | 650 K | 825 K | 1000 K |
| --- | --- | --- | --- | --- | --- |
| 0.05 | 0.089 | 0.156 | 0.222 | 0.311 | 0.410 |
| 0.10 | 0.114 | 0.200 | 0.289 | 0.412 | 0.555 |
| 0.15 | 0.117 | 0.211 | 0.318 | 0.466 | 0.647 |
| 0.20 | 0.121 | 0.216 | 0.337 | 0.505 | 0.715 |
| 0.30 | 0.113 | 0.209 | 0.348 | 0.549 | 0.815 |
| 0.50 | 0.113 | 0.207 | 0.392 | 0.660 | 1.007 |
| 0.79 | 0.112 | 0.214 | 0.456 | 0.822 | 1.306 |
| 1.24 | 0.113 | 0.223 | 0.539 | 1.051 | 1.705 |
| 1.98 | 0.112 | 0.228 | 0.644 | 1.437 | 2.396 |
| 3.03 | 0.112 | 0.236 | 0.764 | 1.966 | 3.325 |
| 4.02 | 0.111 | 0.244 | 0.877 | 2.499 | 4.221 |
| 5.01 | 0.112 | 0.241 | 0.979 | 2.968 | 5.080 |
| 6.00 | 0.114 | 0.258 | 1.058 | 3.380 | 5.927 |
| 6.99 | 0.110 | 0.253 | 1.176 | 3.859 | 6.716 |
| 8.04 | 0.112 | 0.267 | 1.277 | 4.179 | 7.595 |

The mean squared displacement of Mg, in Å²:

| Time (ps) | 300 K | 475 K | 650 K | 825 K | 1000 K |
| --- | --- | --- | --- | --- | --- |
| 0.05 | 0.052 | 0.084 | 0.114 | 0.143 | 0.180 |
| 0.10 | 0.085 | 0.144 | 0.204 | 0.264 | 0.344 |
| 0.15 | 0.085 | 0.150 | 0.222 | 0.290 | 0.393 |
| 0.20 | 0.084 | 0.151 | 0.228 | 0.302 | 0.418 |
| 0.30 | 0.070 | 0.130 | 0.207 | 0.276 | 0.396 |
| 0.50 | 0.070 | 0.125 | 0.210 | 0.276 | 0.383 |
| 0.79 | 0.068 | 0.129 | 0.221 | 0.290 | 0.407 |
| 1.24 | 0.071 | 0.132 | 0.230 | 0.298 | 0.403 |
| 1.98 | 0.074 | 0.134 | 0.236 | 0.307 | 0.408 |
| 3.03 | 0.072 | 0.134 | 0.238 | 0.311 | 0.407 |
| 4.02 | 0.070 | 0.131 | 0.246 | 0.300 | 0.397 |
| 5.01 | 0.073 | 0.125 | 0.253 | 0.309 | 0.406 |
| 6.00 | 0.073 | 0.134 | 0.244 | 0.305 | 0.403 |
| 6.99 | 0.069 | 0.139 | 0.249 | 0.311 | 0.407 |
| 8.04 | 0.072 | 0.127 | 0.242 | 0.324 | 0.406 |

The mean squared displacement of S, in Å²:

| Time (ps) | 300 K | 475 K | 650 K | 825 K | 1000 K |
| --- | --- | --- | --- | --- | --- |
| 0.05 | 0.042 | 0.066 | 0.091 | 0.112 | 0.138 |
| 0.10 | 0.066 | 0.111 | 0.158 | 0.202 | 0.253 |
| 0.15 | 0.057 | 0.099 | 0.142 | 0.186 | 0.240 |
| 0.20 | 0.053 | 0.093 | 0.131 | 0.173 | 0.230 |
| 0.30 | 0.051 | 0.094 | 0.135 | 0.171 | 0.230 |
| 0.50 | 0.051 | 0.086 | 0.123 | 0.163 | 0.215 |
| 0.79 | 0.047 | 0.084 | 0.126 | 0.168 | 0.226 |
| 1.24 | 0.049 | 0.086 | 0.125 | 0.168 | 0.217 |
| 1.98 | 0.050 | 0.091 | 0.130 | 0.164 | 0.225 |
| 3.03 | 0.050 | 0.091 | 0.132 | 0.169 | 0.222 |
| 4.02 | 0.048 | 0.086 | 0.131 | 0.170 | 0.220 |
| 5.01 | 0.049 | 0.089 | 0.130 | 0.171 | 0.210 |
| 6.00 | 0.050 | 0.088 | 0.133 | 0.171 | 0.210 |
| 6.99 | 0.050 | 0.081 | 0.127 | 0.166 | 0.220 |
| 8.04 | 0.049 | 0.088 | 0.123 | 0.158 | 0.207 |

The mean squared displacement of Ca, in Å²:

| Time (ps) | 300 K | 475 K | 650 K | 825 K | 1000 K |
| --- | --- | --- | --- | --- | --- |
| 0.05 | 0.036 | 0.059 | 0.079 | 0.098 | 0.123 |
| 0.10 | 0.074 | 0.127 | 0.175 | 0.223 | 0.286 |
| 0.15 | 0.071 | 0.126 | 0.183 | 0.242 | 0.323 |
| 0.20 | 0.057 | 0.103 | 0.153 | 0.209 | 0.291 |
| 0.30 | 0.051 | 0.092 | 0.133 | 0.178 | 0.252 |
| 0.50 | 0.053 | 0.091 | 0.137 | 0.185 | 0.248 |
| 0.79 | 0.051 | 0.092 | 0.140 | 0.190 | 0.262 |
| 1.24 | 0.053 | 0.094 | 0.142 | 0.193 | 0.259 |
| 1.98 | 0.055 | 0.096 | 0.146 | 0.193 | 0.256 |
| 3.03 | 0.054 | 0.095 | 0.146 | 0.192 | 0.257 |
| 4.02 | 0.053 | 0.091 | 0.151 | 0.193 | 0.254 |
| 5.01 | 0.053 | 0.095 | 0.150 | 0.193 | 0.252 |
| 6.00 | 0.054 | 0.094 | 0.150 | 0.192 | 0.251 |
| 6.99 | 0.052 | 0.097 | 0.153 | 0.200 | 0.247 |
| 8.04 | 0.051 | 0.097 | 0.140 | 0.192 | 0.250 |

U is the variance of an atom's position along one direction, for the atoms that kept to one site, with their mean position over each picosecond within 1 Å of it, and B = 8π²U is the thermal factor that diffraction would measure. Their errors are from the scatter among copies of one site, and from how far the run was off its temperature, and are doubled, since the copies don't move independently. The counts and the furthest move compare an atom's mean position in the last picosecond with that in the first, so they leave out vibration and fast turning. D is a sixth of the slope of the mean squared displacement, between a tenth and four tenths of the run. It is resolved if it's over three times its error, from resampling the atoms, and ten atoms went beyond 2 Å, or if it's over twice its error and five went beyond 6 Å. The element then diffuses if two went beyond 6 Å, and otherwise D is an upper limit. Short of that, it changes place if any atom went beyond 2 Å, and strays if over a quarter of its atoms didn't keep to one site. Otherwise it vibrates, off its site if half its atoms ended over 0.5 Å from any.

| T (K) | Element | Atoms | Kept one site | Median from a site (Å) | U (Å²) | B (Å²) | Over 2 Å | Over 6 Å | Furthest (Å) | D (cm²/s) | Verdict |
| --- | --- | --- | --- | --- | --- | --- | --- | --- | --- | --- | --- |
| 300 | H | 224 | 224 | 0.05 | 0.0187 ± 0.0003 | 1.48 ± 0.02 | 0 | 0 | 0.4 | not resolved | vibrates |
| 300 | Mg | 64 | 64 | 0.03 | 0.0117 ± 0.0003 | 0.93 ± 0.02 | 0 | 0 | 0.1 | not resolved | vibrates |
| 300 | S | 32 | 32 | 0.02 | 0.0082 ± 0.0002 | 0.65 ± 0.02 | 0 | 0 | 0.1 | not resolved | vibrates |
| 300 | Ca | 80 | 80 | 0.02 | 0.0088 ± 0.0002 | 0.69 ± 0.01 | 0 | 0 | 0.1 | not resolved | vibrates |
| 475 | H | 224 | 211 | 0.09 | 0.0348 ± 0.0009 | 2.75 ± 0.07 | 4 | 0 | 2.1 | not resolved | changes place |
| 475 | Mg | 64 | 64 | 0.06 | 0.0223 ± 0.0010 | 1.76 ± 0.08 | 0 | 0 | 0.5 | not resolved | vibrates |
| 475 | S | 32 | 32 | 0.05 | 0.0145 ± 0.0004 | 1.14 ± 0.03 | 0 | 0 | 0.1 | not resolved | vibrates |
| 475 | Ca | 80 | 80 | 0.04 | 0.0161 ± 0.0004 | 1.27 ± 0.03 | 0 | 0 | 0.3 | not resolved | vibrates |
| 650 | H | 224 | 150 | 0.15 | 0.0462 ± 0.0018 | 3.64 ± 0.14 | 37 | 0 | 5.3 | at most 1.73e-6 ± 2.65e-7 | changes place |
| 650 | Mg | 64 | 64 | 0.14 | 0.0404 ± 0.0020 | 3.19 ± 0.15 | 0 | 0 | 0.7 | not resolved | vibrates |
| 650 | S | 32 | 32 | 0.08 | 0.0216 ± 0.0008 | 1.71 ± 0.06 | 0 | 0 | 0.2 | not resolved | vibrates |
| 650 | Ca | 80 | 80 | 0.08 | 0.0248 ± 0.0008 | 1.96 ± 0.06 | 0 | 0 | 0.4 | not resolved | vibrates |
| 825 | H | 224 | 124 | 0.17 | 0.0556 ± 0.0007 | 4.39 ± 0.06 | 86 | 13 | 9.8 | 7.65e-6 ± 8.58e-7 | diffuses |
| 825 | Mg | 64 | 64 | 0.14 | 0.0504 ± 0.0011 | 3.98 ± 0.09 | 0 | 0 | 0.6 | not resolved | vibrates |
| 825 | S | 32 | 32 | 0.08 | 0.0279 ± 0.0007 | 2.20 ± 0.05 | 0 | 0 | 0.2 | not resolved | vibrates |
| 825 | Ca | 80 | 80 | 0.10 | 0.0320 ± 0.0004 | 2.53 ± 0.04 | 0 | 0 | 0.3 | not resolved | vibrates |
| 1000 | H | 224 | 94 | 0.22 | 0.0682 ± 0.0020 | 5.38 ± 0.16 | 119 | 32 | 15.1 | 1.43e-5 ± 1.60e-6 | diffuses |
| 1000 | Mg | 64 | 64 | 0.17 | 0.0673 ± 0.0019 | 5.31 ± 0.15 | 0 | 0 | 0.7 | not resolved | vibrates |
| 1000 | S | 32 | 32 | 0.09 | 0.0368 ± 0.0013 | 2.91 ± 0.10 | 0 | 0 | 0.2 | not resolved | vibrates |
| 1000 | Ca | 80 | 80 | 0.12 | 0.0429 ± 0.0009 | 3.39 ± 0.07 | 0 | 0 | 0.2 | not resolved | vibrates |

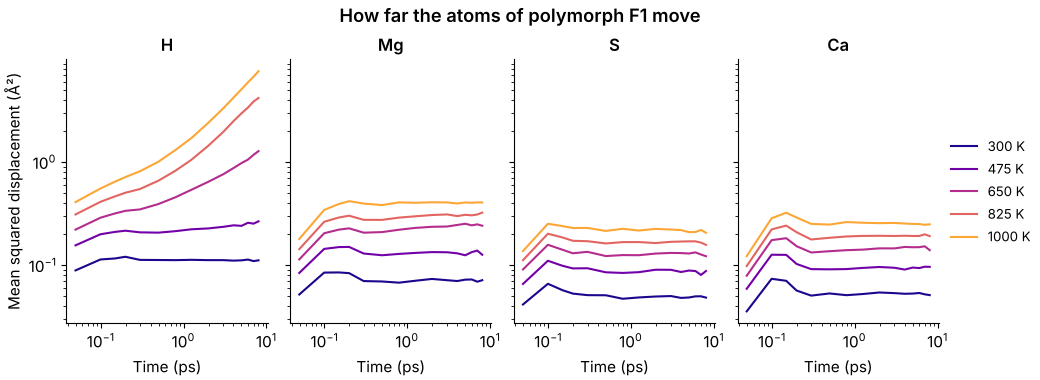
Each element's mean squared displacement against time in polymorph F1, with no defects put in. A level line is bounded motion, such as vibration or a group's turning, and one that keeps rising is hopping, diffusion or the sliding of layers or chains.

### Radial distributions

g(r) is the density of one element's atoms at a distance r from another's, over their mean density. It was gathered in the mean cell in steps of 0.05 Å, and is printed in steps of 0.1 Å from the first that isn't empty.

At 300 K:

| r (Å) | H–H | H–Mg | H–S | H–Ca | Mg–Mg | Mg–S | Mg–Ca | S–S | S–Ca | Ca–Ca |
| --- | --- | --- | --- | --- | --- | --- | --- | --- | --- | --- |
| 1.65 | 0 | 0.06 | 0 | 0 | 0 | 0 | 0 | 0 | 0 | 0 |
| 1.75 | 0 | 1.84 | 0 | 0 | 0 | 0 | 0 | 0 | 0 | 0 |
| 1.85 | 0 | 5.57 | 0 | 0 | 0 | 0 | 0 | 0 | 0 | 0 |
| 1.95 | 0 | 6.13 | 0 | 0.02 | 0 | 0 | 0 | 0 | 0 | 0 |
| 2.05 | 0.03 | 3.81 | 0 | 0.55 | 0 | 0 | 0 | 0 | 0 | 0 |
| 2.15 | 0.14 | 1.79 | 0 | 3.02 | 0 | 0 | 0 | 0 | 0 | 0 |
| 2.25 | 0.37 | 0.83 | 0 | 5.99 | 0 | 0.01 | 0 | 0 | 0 | 0 |
| 2.35 | 0.87 | 0.40 | 0 | 5.93 | 0 | 0.43 | 0 | 0 | 0 | 0 |
| 2.45 | 1.76 | 0.26 | 0 | 3.76 | 0 | 4.05 | 0 | 0 | 0 | 0 |
| 2.55 | 2.76 | 0.17 | 0 | 1.90 | 0 | 9.93 | 0 | 0 | 0.02 | 0 |
| 2.65 | 3.05 | 0.17 | 0 | 0.81 | 0 | 7.37 | 0 | 0 | 0.45 | 0 |
| 2.75 | 2.68 | 0.19 | 0.01 | 0.39 | 0 | 3.33 | 0 | 0 | 2.75 | 0 |
| 2.85 | 1.85 | 0.18 | 0.18 | 0.25 | 0.07 | 1.23 | 0.03 | 0 | 4.42 | 0 |
| 2.95 | 1.19 | 0.17 | 1.12 | 0.17 | 0.27 | 0.54 | 0.16 | 0 | 4.99 | 0 |
| 3.05 | 0.89 | 0.24 | 2.63 | 0.13 | 0.63 | 0.21 | 0.50 | 0 | 4.08 | 0 |
| 3.15 | 0.67 | 0.26 | 3.83 | 0.13 | 0.81 | 0.13 | 1.39 | 0 | 2.73 | 0 |
| 3.25 | 0.60 | 0.28 | 3.86 | 0.15 | 0.89 | 0.05 | 2.70 | 0 | 1.43 | 0 |
| 3.35 | 0.63 | 0.43 | 3.08 | 0.18 | 0.86 | 0.06 | 3.56 | 0.13 | 0.71 | 0.05 |
| 3.45 | 0.78 | 0.56 | 1.79 | 0.22 | 1.42 | 0.14 | 3.90 | 1.67 | 0.45 | 0.51 |
| 3.55 | 1.00 | 0.77 | 0.89 | 0.30 | 2.72 | 0.20 | 4.36 | 6.90 | 0.49 | 2.40 |
| 3.65 | 1.20 | 0.87 | 0.30 | 0.34 | 3.25 | 0.43 | 3.98 | 11.15 | 0.57 | 4.78 |
| 3.75 | 1.25 | 0.95 | 0.24 | 0.36 | 2.73 | 0.54 | 3.26 | 6.38 | 0.88 | 5.26 |
| 3.85 | 1.04 | 1.24 | 0.19 | 0.34 | 1.54 | 0.45 | 2.34 | 1.71 | 0.96 | 3.56 |
| 3.95 | 0.86 | 1.72 | 0.16 | 0.37 | 0.66 | 0.32 | 1.39 | 0.08 | 0.96 | 2.61 |
| 4.05 | 0.83 | 2.24 | 0.09 | 0.48 | 0.34 | 0.05 | 0.62 | 0 | 0.74 | 1.45 |
| 4.15 | 0.87 | 2.38 | 0.10 | 0.84 | 0.28 | 0.01 | 0.22 | 0 | 0.37 | 0.81 |
| 4.25 | 0.98 | 1.91 | 0.12 | 1.51 | 0.21 | 0.01 | 0.06 | 0 | 0.14 | 0.46 |
| 4.35 | 1.03 | 1.25 | 0.17 | 2.17 | 0.08 | 0 | 0.03 | 0 | 0.03 | 0.17 |
| 4.45 | 1.02 | 0.90 | 0.26 | 2.30 | 0.04 | 0 | 0.04 | 0 | 0.02 | 0.05 |
| 4.55 | 0.89 | 0.66 | 0.49 | 1.97 | 0.15 | 0.02 | 0.10 | 0 | 0.14 | 0.02 |
| 4.65 | 0.84 | 0.59 | 0.89 | 1.55 | 0.34 | 0.12 | 0.18 | 0 | 0.43 | 0.04 |
| 4.75 | 0.83 | 0.50 | 1.43 | 1.18 | 0.55 | 0.54 | 0.36 | 0 | 0.94 | 0.09 |
| 4.85 | 0.85 | 0.57 | 1.75 | 0.97 | 0.77 | 1.03 | 0.78 | 0.06 | 1.22 | 0.16 |
| 4.95 | 0.90 | 0.76 | 1.78 | 0.85 | 0.94 | 1.47 | 1.25 | 0.63 | 0.98 | 0.23 |
| 5.05 | 0.98 | 1.01 | 1.57 | 0.76 | 0.98 | 1.59 | 1.48 | 2.25 | 0.85 | 0.37 |
| 5.15 | 1.07 | 1.21 | 1.29 | 0.78 | 1.01 | 1.84 | 1.21 | 3.49 | 1.40 | 0.56 |
| 5.25 | 1.08 | 1.25 | 1.10 | 0.78 | 1.09 | 2.10 | 0.86 | 2.23 | 2.58 | 0.65 |
| 5.35 | 1.07 | 1.29 | 0.97 | 0.86 | 1.25 | 1.81 | 0.40 | 0.67 | 2.60 | 0.67 |
| 5.45 | 1.06 | 1.36 | 0.92 | 1.01 | 1.37 | 1.07 | 0.18 | 0.33 | 2.22 | 0.71 |
| 5.55 | 1.00 | 1.38 | 0.90 | 1.16 | 1.63 | 1.06 | 0.17 | 1.19 | 1.13 | 0.77 |
| 5.65 | 1.10 | 1.31 | 0.90 | 1.33 | 1.82 | 1.46 | 0.30 | 2.39 | 0.69 | 0.78 |
| 5.75 | 1.16 | 1.08 | 0.81 | 1.26 | 2.04 | 1.95 | 0.51 | 2.44 | 0.87 | 0.76 |
| 5.85 | 1.19 | 0.88 | 0.80 | 1.14 | 2.19 | 1.81 | 0.70 | 1.11 | 1.34 | 0.87 |
| 5.95 | 1.13 | 0.75 | 1.04 | 1.02 | 1.77 | 0.92 | 0.87 | 0.22 | 1.50 | 0.96 |

At 475 K:

| r (Å) | H–H | H–Mg | H–S | H–Ca | Mg–Mg | Mg–S | Mg–Ca | S–S | S–Ca | Ca–Ca |
| --- | --- | --- | --- | --- | --- | --- | --- | --- | --- | --- |
| 1.55 | 0 | 0.01 | 0 | 0 | 0 | 0 | 0 | 0 | 0 | 0 |
| 1.65 | 0 | 0.28 | 0 | 0 | 0 | 0 | 0 | 0 | 0 | 0 |
| 1.75 | 0 | 2.26 | 0 | 0 | 0 | 0 | 0 | 0 | 0 | 0 |
| 1.85 | 0 | 5.25 | 0 | 0 | 0 | 0 | 0 | 0 | 0 | 0 |
| 1.95 | 0 | 5.51 | 0 | 0.11 | 0 | 0 | 0 | 0 | 0 | 0 |
| 2.05 | 0.05 | 3.65 | 0 | 1.06 | 0 | 0 | 0 | 0 | 0 | 0 |
| 2.15 | 0.20 | 1.94 | 0 | 3.33 | 0 | 0 | 0 | 0 | 0 | 0 |
| 2.25 | 0.49 | 0.95 | 0 | 5.21 | 0 | 0.06 | 0 | 0 | 0 | 0 |
| 2.35 | 1.09 | 0.54 | 0 | 5.14 | 0 | 0.81 | 0 | 0 | 0 | 0 |
| 2.45 | 1.78 | 0.35 | 0 | 3.44 | 0 | 4.83 | 0 | 0 | 0 | 0 |
| 2.55 | 2.36 | 0.21 | 0 | 1.98 | 0 | 7.73 | 0 | 0 | 0.08 | 0 |
| 2.65 | 2.59 | 0.21 | 0.01 | 1.21 | 0 | 6.80 | 0 | 0 | 0.86 | 0 |
| 2.75 | 2.52 | 0.18 | 0.09 | 0.62 | 0.01 | 3.72 | 0 | 0 | 2.94 | 0 |
| 2.85 | 1.94 | 0.19 | 0.41 | 0.38 | 0.12 | 1.83 | 0.03 | 0 | 4.10 | 0 |
| 2.95 | 1.45 | 0.20 | 1.15 | 0.25 | 0.32 | 0.68 | 0.21 | 0 | 4.66 | 0 |
| 3.05 | 1.05 | 0.24 | 2.51 | 0.18 | 0.49 | 0.34 | 0.58 | 0 | 3.43 | 0 |
| 3.15 | 0.82 | 0.29 | 3.34 | 0.17 | 0.78 | 0.26 | 1.26 | 0 | 2.78 | 0 |
| 3.25 | 0.69 | 0.33 | 3.46 | 0.19 | 1.06 | 0.14 | 2.50 | 0.03 | 1.70 | 0.02 |
| 3.35 | 0.69 | 0.47 | 2.94 | 0.21 | 1.20 | 0.18 | 3.57 | 0.54 | 1.02 | 0.23 |
| 3.45 | 0.79 | 0.56 | 2.03 | 0.22 | 1.63 | 0.18 | 4.03 | 1.84 | 0.59 | 0.83 |
| 3.55 | 0.92 | 0.76 | 1.17 | 0.27 | 2.33 | 0.19 | 4.29 | 6.32 | 0.49 | 2.35 |
| 3.65 | 1.08 | 0.84 | 0.60 | 0.29 | 2.60 | 0.29 | 3.88 | 8.08 | 0.61 | 3.85 |
| 3.75 | 1.11 | 1.06 | 0.29 | 0.34 | 2.20 | 0.40 | 3.20 | 7.28 | 0.93 | 4.65 |
| 3.85 | 1.00 | 1.30 | 0.21 | 0.39 | 1.70 | 0.41 | 2.20 | 2.99 | 0.85 | 3.62 |
| 3.95 | 0.92 | 1.61 | 0.14 | 0.47 | 0.95 | 0.36 | 1.51 | 0.87 | 0.91 | 2.47 |
| 4.05 | 0.87 | 1.97 | 0.11 | 0.64 | 0.60 | 0.18 | 0.74 | 0.09 | 0.66 | 1.79 |
| 4.15 | 0.89 | 2.01 | 0.12 | 0.93 | 0.38 | 0.05 | 0.41 | 0 | 0.46 | 1.13 |
| 4.25 | 0.91 | 1.88 | 0.11 | 1.42 | 0.23 | 0.02 | 0.17 | 0 | 0.20 | 0.67 |
| 4.35 | 1.01 | 1.41 | 0.16 | 1.80 | 0.18 | 0.01 | 0.09 | 0 | 0.06 | 0.34 |
| 4.45 | 0.99 | 0.99 | 0.30 | 1.93 | 0.14 | 0.02 | 0.09 | 0 | 0.06 | 0.15 |
| 4.55 | 0.93 | 0.77 | 0.51 | 1.86 | 0.17 | 0.05 | 0.13 | 0 | 0.21 | 0.07 |
| 4.65 | 0.90 | 0.63 | 0.90 | 1.61 | 0.29 | 0.17 | 0.21 | 0 | 0.50 | 0.10 |
| 4.75 | 0.90 | 0.63 | 1.33 | 1.37 | 0.49 | 0.48 | 0.41 | 0.03 | 0.91 | 0.12 |
| 4.85 | 0.87 | 0.64 | 1.64 | 1.10 | 0.70 | 0.90 | 0.70 | 0.10 | 0.93 | 0.18 |
| 4.95 | 0.91 | 0.81 | 1.68 | 0.97 | 0.88 | 1.44 | 1.03 | 0.76 | 0.95 | 0.25 |
| 5.05 | 0.96 | 0.96 | 1.53 | 0.88 | 1.01 | 1.76 | 1.19 | 1.76 | 0.98 | 0.38 |
| 5.15 | 1.06 | 1.14 | 1.35 | 0.81 | 0.95 | 1.80 | 1.19 | 2.75 | 1.45 | 0.48 |
| 5.25 | 1.08 | 1.20 | 1.16 | 0.84 | 1.10 | 1.79 | 0.91 | 2.37 | 2.08 | 0.59 |
| 5.35 | 1.07 | 1.27 | 1.05 | 0.89 | 1.21 | 1.69 | 0.59 | 1.11 | 2.33 | 0.56 |
| 5.45 | 1.08 | 1.31 | 0.99 | 0.96 | 1.40 | 1.28 | 0.32 | 0.84 | 2.09 | 0.70 |
| 5.55 | 1.04 | 1.30 | 0.86 | 1.04 | 1.68 | 1.25 | 0.27 | 0.88 | 1.51 | 0.74 |
| 5.65 | 1.07 | 1.25 | 0.88 | 1.18 | 1.78 | 1.36 | 0.33 | 1.57 | 1.02 | 0.85 |
| 5.75 | 1.09 | 1.10 | 0.79 | 1.16 | 1.93 | 1.61 | 0.50 | 2.30 | 0.99 | 0.86 |
| 5.85 | 1.10 | 0.95 | 0.84 | 1.18 | 1.81 | 1.63 | 0.66 | 1.35 | 1.25 | 0.88 |
| 5.95 | 1.10 | 0.84 | 0.98 | 1.05 | 1.78 | 1.24 | 0.89 | 0.77 | 1.19 | 0.92 |

At 650 K:

| r (Å) | H–H | H–Mg | H–S | H–Ca | Mg–Mg | Mg–S | Mg–Ca | S–S | S–Ca | Ca–Ca |
| --- | --- | --- | --- | --- | --- | --- | --- | --- | --- | --- |
| 1.55 | 0 | 0.03 | 0 | 0 | 0 | 0 | 0 | 0 | 0 | 0 |
| 1.65 | 0 | 0.47 | 0 | 0 | 0 | 0 | 0 | 0 | 0 | 0 |
| 1.75 | 0 | 2.19 | 0 | 0 | 0 | 0 | 0 | 0 | 0 | 0 |
| 1.85 | 0 | 4.73 | 0 | 0.01 | 0 | 0 | 0 | 0 | 0 | 0 |
| 1.95 | 0.02 | 5.30 | 0 | 0.23 | 0 | 0 | 0 | 0 | 0 | 0 |
| 2.05 | 0.09 | 3.80 | 0 | 1.17 | 0 | 0 | 0 | 0 | 0 | 0 |
| 2.15 | 0.25 | 2.01 | 0 | 3.29 | 0 | 0 | 0 | 0 | 0 | 0 |
| 2.25 | 0.57 | 1.17 | 0 | 4.79 | 0 | 0.13 | 0 | 0 | 0 | 0 |
| 2.35 | 1.10 | 0.63 | 0 | 4.61 | 0 | 1.06 | 0 | 0 | 0 | 0 |
| 2.45 | 1.75 | 0.39 | 0 | 3.53 | 0 | 4.51 | 0 | 0 | 0.01 | 0 |
| 2.55 | 2.21 | 0.30 | 0.01 | 2.23 | 0 | 6.85 | 0 | 0 | 0.20 | 0 |
| 2.65 | 2.39 | 0.21 | 0.02 | 1.32 | 0 | 6.13 | 0 | 0 | 1.02 | 0 |
| 2.75 | 2.31 | 0.22 | 0.15 | 0.79 | 0.03 | 4.11 | 0.01 | 0 | 2.66 | 0 |
| 2.85 | 2.02 | 0.25 | 0.50 | 0.47 | 0.16 | 2.23 | 0.04 | 0 | 4.14 | 0 |
| 2.95 | 1.52 | 0.21 | 1.24 | 0.36 | 0.41 | 0.98 | 0.17 | 0 | 4.06 | 0 |
| 3.05 | 1.19 | 0.23 | 2.14 | 0.23 | 0.61 | 0.56 | 0.58 | 0 | 3.61 | 0 |
| 3.15 | 0.91 | 0.29 | 2.95 | 0.22 | 1.15 | 0.39 | 1.51 | 0 | 2.87 | 0 |
| 3.25 | 0.81 | 0.36 | 3.38 | 0.20 | 1.10 | 0.17 | 2.28 | 0.06 | 1.55 | 0.04 |
| 3.35 | 0.76 | 0.49 | 2.78 | 0.21 | 1.04 | 0.18 | 3.33 | 0.73 | 1.25 | 0.25 |
| 3.45 | 0.78 | 0.64 | 2.20 | 0.23 | 1.58 | 0.21 | 3.85 | 2.18 | 0.77 | 0.99 |
| 3.55 | 0.88 | 0.72 | 1.41 | 0.25 | 1.97 | 0.20 | 3.88 | 4.98 | 0.59 | 2.22 |
| 3.65 | 0.91 | 0.89 | 0.78 | 0.29 | 2.16 | 0.31 | 3.77 | 6.93 | 0.66 | 3.51 |
| 3.75 | 0.98 | 1.05 | 0.46 | 0.32 | 1.94 | 0.40 | 3.23 | 6.61 | 0.75 | 4.02 |
| 3.85 | 0.97 | 1.28 | 0.28 | 0.42 | 1.63 | 0.42 | 2.35 | 4.00 | 0.85 | 3.79 |
| 3.95 | 0.98 | 1.53 | 0.17 | 0.47 | 1.08 | 0.29 | 1.68 | 1.84 | 0.78 | 2.76 |
| 4.05 | 0.94 | 1.68 | 0.13 | 0.66 | 0.83 | 0.22 | 1.04 | 0.58 | 0.69 | 2.06 |
| 4.15 | 0.94 | 1.75 | 0.10 | 0.94 | 0.49 | 0.10 | 0.59 | 0.14 | 0.55 | 1.21 |
| 4.25 | 0.95 | 1.67 | 0.14 | 1.20 | 0.31 | 0.04 | 0.33 | 0.02 | 0.29 | 0.73 |
| 4.35 | 0.98 | 1.47 | 0.17 | 1.60 | 0.26 | 0.02 | 0.20 | 0 | 0.16 | 0.39 |
| 4.45 | 1.01 | 1.16 | 0.33 | 1.73 | 0.22 | 0.03 | 0.19 | 0 | 0.14 | 0.26 |
| 4.55 | 0.94 | 0.95 | 0.54 | 1.77 | 0.31 | 0.10 | 0.18 | 0 | 0.28 | 0.13 |
| 4.65 | 0.93 | 0.72 | 0.83 | 1.66 | 0.38 | 0.22 | 0.23 | 0 | 0.49 | 0.10 |
| 4.75 | 0.91 | 0.71 | 1.22 | 1.42 | 0.49 | 0.53 | 0.39 | 0.03 | 0.75 | 0.09 |
| 4.85 | 0.88 | 0.73 | 1.50 | 1.29 | 0.53 | 0.77 | 0.62 | 0.20 | 0.95 | 0.18 |
| 4.95 | 0.93 | 0.83 | 1.59 | 1.06 | 0.78 | 1.16 | 0.89 | 0.55 | 0.98 | 0.24 |
| 5.05 | 0.98 | 0.95 | 1.49 | 0.97 | 0.88 | 1.55 | 0.96 | 1.72 | 1.14 | 0.28 |
| 5.15 | 0.97 | 1.06 | 1.32 | 0.89 | 1.01 | 1.66 | 1.03 | 1.91 | 1.51 | 0.47 |
| 5.25 | 1.05 | 1.18 | 1.28 | 0.88 | 1.07 | 1.83 | 0.85 | 2.49 | 1.85 | 0.51 |
| 5.35 | 1.07 | 1.21 | 1.13 | 0.90 | 1.16 | 1.62 | 0.72 | 1.47 | 2.13 | 0.50 |
| 5.45 | 1.08 | 1.26 | 0.96 | 0.94 | 1.27 | 1.32 | 0.47 | 0.97 | 1.84 | 0.65 |
| 5.55 | 1.06 | 1.23 | 0.87 | 1.00 | 1.61 | 1.32 | 0.44 | 1.34 | 1.49 | 0.75 |
| 5.65 | 1.05 | 1.20 | 0.81 | 1.10 | 1.68 | 1.35 | 0.42 | 1.35 | 1.25 | 0.79 |
| 5.75 | 1.08 | 1.14 | 0.81 | 1.13 | 1.97 | 1.47 | 0.56 | 1.97 | 1.01 | 0.96 |
| 5.85 | 1.08 | 1.07 | 0.87 | 1.12 | 1.89 | 1.51 | 0.72 | 1.54 | 1.10 | 0.99 |
| 5.95 | 1.03 | 0.95 | 1.02 | 1.03 | 1.65 | 1.48 | 0.86 | 0.95 | 1.17 | 0.94 |

At 825 K:

| r (Å) | H–H | H–Mg | H–S | H–Ca | Mg–Mg | Mg–S | Mg–Ca | S–S | S–Ca | Ca–Ca |
| --- | --- | --- | --- | --- | --- | --- | --- | --- | --- | --- |
| 1.55 | 0 | 0.05 | 0 | 0 | 0 | 0 | 0 | 0 | 0 | 0 |
| 1.65 | 0 | 0.54 | 0 | 0 | 0 | 0 | 0 | 0 | 0 | 0 |
| 1.75 | 0 | 2.62 | 0 | 0 | 0 | 0 | 0 | 0 | 0 | 0 |
| 1.85 | 0.01 | 4.54 | 0 | 0.06 | 0 | 0 | 0 | 0 | 0 | 0 |
| 1.95 | 0.05 | 4.78 | 0 | 0.39 | 0 | 0 | 0 | 0 | 0 | 0 |
| 2.05 | 0.12 | 3.54 | 0 | 1.52 | 0 | 0 | 0 | 0 | 0 | 0 |
| 2.15 | 0.29 | 2.01 | 0 | 3.13 | 0 | 0.02 | 0 | 0 | 0 | 0 |
| 2.25 | 0.63 | 1.29 | 0 | 4.23 | 0 | 0.18 | 0 | 0 | 0 | 0 |
| 2.35 | 1.11 | 0.78 | 0 | 4.24 | 0 | 1.43 | 0 | 0 | 0 | 0 |
| 2.45 | 1.57 | 0.48 | 0 | 3.39 | 0 | 4.23 | 0 | 0 | 0.02 | 0 |
| 2.55 | 2.05 | 0.40 | 0 | 2.26 | 0 | 6.45 | 0 | 0 | 0.18 | 0 |
| 2.65 | 2.28 | 0.28 | 0.09 | 1.48 | 0.01 | 6.21 | 0 | 0 | 1.02 | 0 |
| 2.75 | 2.20 | 0.23 | 0.23 | 0.97 | 0.03 | 3.91 | 0 | 0 | 2.58 | 0 |
| 2.85 | 1.95 | 0.21 | 0.54 | 0.62 | 0.22 | 2.18 | 0.07 | 0 | 4.22 | 0 |
| 2.95 | 1.56 | 0.25 | 1.25 | 0.42 | 0.33 | 1.34 | 0.17 | 0 | 4.08 | 0 |
| 3.05 | 1.30 | 0.27 | 2.11 | 0.29 | 0.63 | 0.70 | 0.66 | 0 | 3.41 | 0 |
| 3.15 | 1.08 | 0.29 | 2.68 | 0.25 | 0.88 | 0.44 | 1.39 | 0 | 2.58 | 0.01 |
| 3.25 | 0.89 | 0.41 | 3.00 | 0.25 | 1.06 | 0.26 | 2.19 | 0.24 | 1.91 | 0.07 |
| 3.35 | 0.84 | 0.46 | 2.67 | 0.23 | 1.22 | 0.16 | 3.06 | 0.55 | 1.20 | 0.35 |
| 3.45 | 0.81 | 0.61 | 2.17 | 0.26 | 1.62 | 0.19 | 3.67 | 2.05 | 0.92 | 0.86 |
| 3.55 | 0.87 | 0.73 | 1.57 | 0.26 | 1.80 | 0.21 | 4.02 | 4.39 | 0.72 | 2.17 |
| 3.65 | 0.93 | 0.91 | 1.02 | 0.29 | 2.13 | 0.29 | 3.66 | 6.15 | 0.66 | 3.15 |
| 3.75 | 0.91 | 1.05 | 0.60 | 0.33 | 2.00 | 0.27 | 3.16 | 6.29 | 0.73 | 3.43 |
| 3.85 | 0.97 | 1.24 | 0.39 | 0.42 | 1.47 | 0.36 | 2.48 | 4.84 | 0.74 | 3.66 |
| 3.95 | 0.93 | 1.43 | 0.23 | 0.52 | 1.19 | 0.31 | 1.78 | 2.35 | 0.71 | 2.88 |
| 4.05 | 0.90 | 1.64 | 0.14 | 0.69 | 0.82 | 0.30 | 1.15 | 0.88 | 0.64 | 2.14 |
| 4.15 | 0.94 | 1.64 | 0.17 | 0.87 | 0.54 | 0.18 | 0.74 | 0.36 | 0.48 | 1.46 |
| 4.25 | 0.96 | 1.61 | 0.15 | 1.16 | 0.45 | 0.12 | 0.43 | 0.10 | 0.45 | 1.00 |
| 4.35 | 0.97 | 1.48 | 0.22 | 1.44 | 0.29 | 0.05 | 0.28 | 0.03 | 0.33 | 0.63 |
| 4.45 | 0.96 | 1.25 | 0.34 | 1.61 | 0.40 | 0.05 | 0.19 | 0 | 0.27 | 0.34 |
| 4.55 | 0.96 | 0.98 | 0.57 | 1.65 | 0.25 | 0.16 | 0.22 | 0.01 | 0.31 | 0.22 |
| 4.65 | 0.92 | 0.83 | 0.82 | 1.62 | 0.35 | 0.22 | 0.25 | 0.01 | 0.51 | 0.16 |
| 4.75 | 0.95 | 0.75 | 1.15 | 1.48 | 0.46 | 0.45 | 0.44 | 0.03 | 0.76 | 0.15 |
| 4.85 | 0.90 | 0.76 | 1.31 | 1.32 | 0.57 | 0.76 | 0.54 | 0.20 | 0.90 | 0.16 |
| 4.95 | 0.92 | 0.84 | 1.43 | 1.16 | 0.71 | 1.16 | 0.82 | 0.55 | 0.92 | 0.20 |
| 5.05 | 1.00 | 0.92 | 1.41 | 1.06 | 0.90 | 1.34 | 0.87 | 1.42 | 1.15 | 0.31 |
| 5.15 | 1.02 | 1.06 | 1.35 | 0.97 | 0.91 | 1.48 | 0.96 | 1.79 | 1.34 | 0.42 |
| 5.25 | 1.04 | 1.08 | 1.28 | 0.92 | 1.03 | 1.71 | 0.91 | 1.99 | 1.57 | 0.50 |
| 5.35 | 1.03 | 1.17 | 1.10 | 0.90 | 1.16 | 1.58 | 0.72 | 1.64 | 1.90 | 0.56 |
| 5.45 | 1.07 | 1.25 | 1.01 | 0.93 | 1.31 | 1.52 | 0.61 | 1.38 | 1.72 | 0.64 |
| 5.55 | 1.07 | 1.23 | 0.91 | 1.00 | 1.43 | 1.37 | 0.48 | 1.06 | 1.69 | 0.75 |
| 5.65 | 1.05 | 1.20 | 0.81 | 1.02 | 1.68 | 1.47 | 0.49 | 1.40 | 1.28 | 0.79 |
| 5.75 | 1.06 | 1.15 | 0.90 | 1.06 | 1.77 | 1.42 | 0.55 | 1.52 | 1.14 | 0.91 |
| 5.85 | 1.05 | 1.05 | 0.94 | 1.08 | 1.76 | 1.48 | 0.66 | 1.42 | 1.16 | 0.90 |
| 5.95 | 1.05 | 0.95 | 0.97 | 1.03 | 1.57 | 1.42 | 0.78 | 1.27 | 1.18 | 0.96 |

At 1000 K:

| r (Å) | H–H | H–Mg | H–S | H–Ca | Mg–Mg | Mg–S | Mg–Ca | S–S | S–Ca | Ca–Ca |
| --- | --- | --- | --- | --- | --- | --- | --- | --- | --- | --- |
| 1.45 | 0 | 0.01 | 0 | 0 | 0 | 0 | 0 | 0 | 0 | 0 |
| 1.55 | 0 | 0.11 | 0 | 0 | 0 | 0 | 0 | 0 | 0 | 0 |
| 1.65 | 0 | 1.00 | 0 | 0 | 0 | 0 | 0 | 0 | 0 | 0 |
| 1.75 | 0 | 2.79 | 0 | 0.01 | 0 | 0 | 0 | 0 | 0 | 0 |
| 1.85 | 0.04 | 4.36 | 0 | 0.08 | 0 | 0 | 0 | 0 | 0 | 0 |
| 1.95 | 0.07 | 4.30 | 0 | 0.57 | 0 | 0 | 0 | 0 | 0 | 0 |
| 2.05 | 0.17 | 3.24 | 0 | 1.74 | 0 | 0 | 0 | 0 | 0 | 0 |
| 2.15 | 0.44 | 2.17 | 0 | 3.21 | 0 | 0.05 | 0 | 0 | 0 | 0 |
| 2.25 | 0.75 | 1.31 | 0 | 4.01 | 0 | 0.51 | 0 | 0 | 0 | 0 |
| 2.35 | 1.20 | 0.79 | 0 | 3.75 | 0 | 1.92 | 0 | 0 | 0 | 0 |
| 2.45 | 1.63 | 0.60 | 0.01 | 3.10 | 0 | 4.59 | 0 | 0 | 0.05 | 0 |
| 2.55 | 1.92 | 0.40 | 0.03 | 2.25 | 0.01 | 5.83 | 0 | 0 | 0.33 | 0 |
| 2.65 | 2.01 | 0.33 | 0.12 | 1.55 | 0.02 | 4.77 | 0 | 0 | 1.25 | 0 |
| 2.75 | 2.03 | 0.27 | 0.24 | 1.01 | 0.07 | 3.56 | 0 | 0 | 2.63 | 0 |
| 2.85 | 1.85 | 0.29 | 0.64 | 0.75 | 0.24 | 2.59 | 0.08 | 0 | 3.78 | 0 |
| 2.95 | 1.56 | 0.29 | 1.21 | 0.52 | 0.53 | 1.49 | 0.33 | 0 | 3.67 | 0 |
| 3.05 | 1.34 | 0.30 | 1.99 | 0.39 | 0.70 | 1.07 | 0.73 | 0 | 3.50 | 0 |
| 3.15 | 1.06 | 0.35 | 2.58 | 0.32 | 1.00 | 0.58 | 1.45 | 0.03 | 2.69 | 0.02 |
| 3.25 | 0.99 | 0.42 | 2.76 | 0.27 | 1.38 | 0.40 | 2.21 | 0.27 | 1.85 | 0.14 |
| 3.35 | 0.86 | 0.48 | 2.57 | 0.26 | 1.11 | 0.21 | 2.99 | 0.90 | 1.30 | 0.40 |
| 3.45 | 0.84 | 0.62 | 2.20 | 0.27 | 1.54 | 0.19 | 3.60 | 1.96 | 1.04 | 1.04 |
| 3.55 | 0.84 | 0.76 | 1.63 | 0.26 | 1.55 | 0.20 | 3.70 | 4.13 | 0.73 | 1.95 |
| 3.65 | 0.91 | 0.85 | 1.10 | 0.32 | 1.83 | 0.21 | 3.37 | 5.07 | 0.72 | 2.84 |
| 3.75 | 0.93 | 1.03 | 0.73 | 0.36 | 1.59 | 0.22 | 2.91 | 6.03 | 0.74 | 3.57 |
| 3.85 | 0.95 | 1.17 | 0.48 | 0.46 | 1.58 | 0.34 | 2.39 | 4.34 | 0.68 | 3.23 |
| 3.95 | 0.96 | 1.39 | 0.29 | 0.54 | 1.19 | 0.27 | 1.85 | 3.09 | 0.76 | 2.81 |
| 4.05 | 0.95 | 1.49 | 0.21 | 0.73 | 0.86 | 0.24 | 1.31 | 1.43 | 0.68 | 2.12 |
| 4.15 | 0.93 | 1.56 | 0.18 | 0.88 | 0.70 | 0.24 | 0.87 | 0.70 | 0.48 | 1.65 |
| 4.25 | 0.93 | 1.59 | 0.22 | 1.11 | 0.48 | 0.17 | 0.59 | 0.19 | 0.45 | 1.17 |
| 4.35 | 0.98 | 1.35 | 0.28 | 1.34 | 0.41 | 0.20 | 0.40 | 0.08 | 0.41 | 0.72 |
| 4.45 | 1.01 | 1.27 | 0.39 | 1.46 | 0.41 | 0.13 | 0.32 | 0.03 | 0.33 | 0.45 |
| 4.55 | 0.96 | 1.05 | 0.61 | 1.56 | 0.39 | 0.19 | 0.29 | 0 | 0.45 | 0.28 |
| 4.65 | 0.97 | 0.92 | 0.80 | 1.52 | 0.40 | 0.37 | 0.35 | 0 | 0.57 | 0.18 |
| 4.75 | 0.93 | 0.87 | 1.08 | 1.43 | 0.53 | 0.42 | 0.41 | 0.06 | 0.63 | 0.15 |
| 4.85 | 0.92 | 0.88 | 1.21 | 1.31 | 0.57 | 0.77 | 0.54 | 0.30 | 0.82 | 0.21 |
| 4.95 | 0.95 | 0.85 | 1.32 | 1.25 | 0.68 | 1.12 | 0.68 | 0.67 | 0.94 | 0.22 |
| 5.05 | 0.96 | 0.91 | 1.37 | 1.12 | 0.80 | 1.31 | 0.82 | 1.07 | 1.13 | 0.40 |
| 5.15 | 1.00 | 1.02 | 1.32 | 1.05 | 0.87 | 1.36 | 0.84 | 1.44 | 1.26 | 0.37 |
| 5.25 | 1.02 | 1.11 | 1.22 | 0.99 | 1.02 | 1.39 | 0.84 | 1.79 | 1.49 | 0.50 |
| 5.35 | 1.04 | 1.16 | 1.09 | 0.93 | 1.07 | 1.49 | 0.78 | 1.80 | 1.79 | 0.45 |
| 5.45 | 1.05 | 1.15 | 1.04 | 0.96 | 1.28 | 1.48 | 0.65 | 1.31 | 1.66 | 0.59 |
| 5.55 | 1.04 | 1.21 | 0.97 | 0.97 | 1.42 | 1.40 | 0.64 | 1.14 | 1.50 | 0.66 |
| 5.65 | 1.08 | 1.14 | 0.93 | 0.99 | 1.57 | 1.44 | 0.56 | 1.04 | 1.42 | 0.80 |
| 5.75 | 1.06 | 1.12 | 0.93 | 1.05 | 1.68 | 1.43 | 0.58 | 1.20 | 1.22 | 0.90 |
| 5.85 | 1.02 | 1.05 | 0.94 | 1.06 | 1.66 | 1.46 | 0.73 | 1.63 | 1.07 | 0.97 |
| 5.95 | 1.01 | 0.98 | 0.99 | 1.04 | 1.59 | 1.44 | 0.80 | 1.46 | 1.08 | 0.99 |

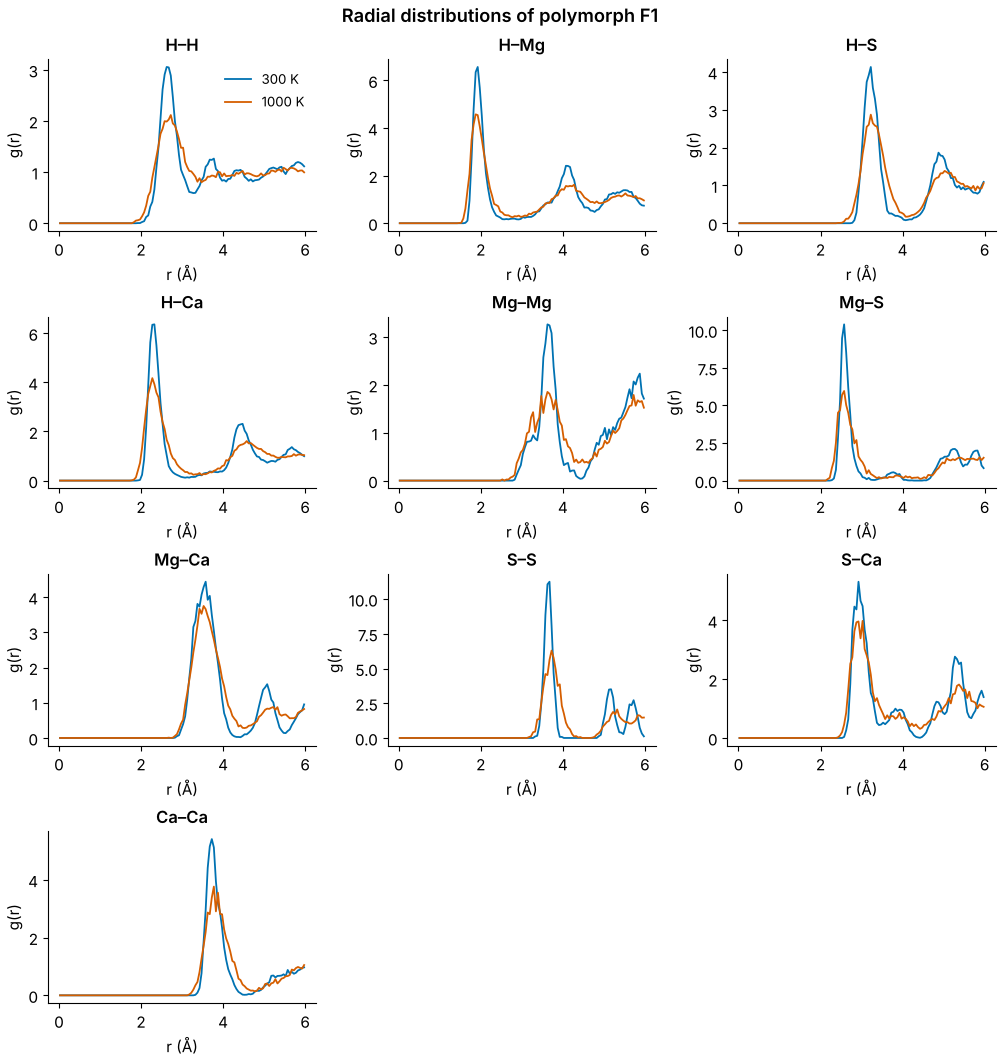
The radial distribution of each pair of elements in polymorph F1, at 300 and 1000 K.

The number of neighbours is the integral of 4πr²ρ g(r) out to the minimum after the first peak, on the finer steps. A peak under 0.8 doesn't count, and a pair is left out unless g(r), smoothed, then falls to under 1 and under 0.6 of the peak within the range gathered.

| T (K) | Pair | Peak (Å) | Height | Minimum (Å) | Of the second round the first | Of the first round the second |
| --- | --- | --- | --- | --- | --- | --- |
| 300 | H–H | 2.62 | 3.1 | 3.30 | 7.00 | 7.00 |
| 475 | H–H | 2.62 | 2.7 | 3.30 | 7.04 | 7.04 |
| 650 | H–H | 2.68 | 2.5 | 3.40 | 7.47 | 7.47 |
| 825 | H–H | 2.68 | 2.3 | 3.45 | 7.66 | 7.66 |
| 1000 | H–H | 2.73 | 2.1 | 3.50 | 7.82 | 7.82 |
| 300 | H–Mg | 1.93 | 6.6 | 2.65 | 1.32 | 4.62 |
| 475 | H–Mg | 1.93 | 5.7 | 2.85 | 1.36 | 4.77 |
| 650 | H–Mg | 1.93 | 5.5 | 3.00 | 1.41 | 4.95 |
| 825 | H–Mg | 1.98 | 4.9 | 2.90 | 1.37 | 4.80 |
| 1000 | H–Mg | 1.88 | 4.6 | 2.80 | 1.34 | 4.68 |
| 300 | H–S | 3.23 | 4.1 | 4.15 | 1.58 | 11.06 |
| 475 | H–S | 3.18 | 3.5 | 4.20 | 1.59 | 11.13 |
| 650 | H–S | 3.28 | 3.4 | 4.15 | 1.59 | 11.11 |
| 825 | H–S | 3.23 | 3.1 | 4.15 | 1.58 | 11.09 |
| 1000 | H–S | 3.23 | 2.9 | 4.15 | 1.59 | 11.11 |
| 300 | H–Ca | 2.33 | 6.4 | 3.15 | 2.58 | 7.22 |
| 475 | H–Ca | 2.27 | 5.5 | 3.15 | 2.57 | 7.20 |
| 650 | H–Ca | 2.27 | 5.0 | 3.30 | 2.64 | 7.40 |
| 825 | H–Ca | 2.33 | 4.5 | 3.35 | 2.65 | 7.41 |
| 1000 | H–Ca | 2.27 | 4.2 | 3.50 | 2.73 | 7.65 |
| 300 | Mg–Mg | 3.62 | 3.3 | 4.45 | 3.50 | 3.50 |
| 475 | Mg–Mg | 3.68 | 2.7 | 4.45 | 3.50 | 3.50 |
| 650 | Mg–Mg | 3.68 | 2.2 | 4.45 | 3.45 | 3.45 |
| 825 | Mg–Mg | 3.62 | 2.1 | 4.60 | 3.58 | 3.58 |
| 1000 | Mg–Mg | 3.62 | 1.9 | 4.60 | 3.59 | 3.59 |
| 300 | Mg–S | 2.58 | 10.4 | 4.40 | 1.75 | 3.50 |
| 475 | Mg–S | 2.58 | 7.8 | 4.40 | 1.75 | 3.50 |
| 650 | Mg–S | 2.58 | 7.3 | 4.40 | 1.75 | 3.50 |
| 825 | Mg–S | 2.58 | 6.5 | 4.40 | 1.75 | 3.50 |
| 1000 | Mg–S | 2.58 | 6.0 | 4.45 | 1.76 | 3.52 |
| 300 | Mg–Ca | 3.58 | 4.4 | 4.40 | 7.25 | 5.80 |
| 475 | Mg–Ca | 3.58 | 4.3 | 4.45 | 7.28 | 5.82 |
| 650 | Mg–Ca | 3.58 | 4.0 | 4.50 | 7.35 | 5.88 |
| 825 | Mg–Ca | 3.58 | 4.2 | 4.50 | 7.30 | 5.84 |
| 1000 | Mg–Ca | 3.53 | 3.7 | 4.55 | 7.32 | 5.86 |
| 300 | S–S | 3.68 | 11.2 | 4.15 | 3.00 | 3.00 |
| 475 | S–S | 3.73 | 8.2 | 4.25 | 3.00 | 3.00 |
| 650 | S–S | 3.68 | 7.5 | 4.40 | 3.00 | 3.00 |
| 825 | S–S | 3.73 | 7.3 | 4.50 | 3.00 | 3.00 |
| 1000 | S–S | 3.73 | 6.3 | 4.60 | 3.00 | 3.00 |
| 300 | S–Ca | 2.93 | 5.3 | 4.45 | 5.50 | 2.20 |
| 475 | S–Ca | 2.98 | 4.7 | 4.40 | 5.49 | 2.20 |
| 650 | S–Ca | 2.93 | 4.4 | 4.40 | 5.48 | 2.19 |
| 825 | S–Ca | 2.88 | 4.5 | 4.50 | 5.54 | 2.21 |
| 1000 | S–Ca | 3.03 | 4.0 | 4.45 | 5.49 | 2.20 |
| 300 | Ca–Ca | 3.73 | 5.4 | 4.60 | 6.41 | 6.41 |
| 475 | Ca–Ca | 3.73 | 4.8 | 4.60 | 6.42 | 6.42 |
| 650 | Ca–Ca | 3.73 | 4.3 | 4.70 | 6.47 | 6.47 |
| 825 | Ca–Ca | 3.83 | 3.9 | 4.75 | 6.49 | 6.49 |
| 1000 | Ca–Ca | 3.78 | 3.8 | 4.75 | 6.49 | 6.49 |

### Vibrational spectra

Each element's spectrum is the power of the Fourier transform of its velocities, in overlapping windows of 4 ps, with the frequencies corrected for the time step. For comparison the 1200 harmonic modes of the same box were found at 0 K by finite displacements, up to 50.9 THz, and none is imaginary beyond 0.3i THz. The difference between the two is from expansion and anharmonic motion.

The spectrum of H in 1/THz, smoothed by a Gaussian of σ = 0.60 THz, up to 58.5 THz and without the empty rows:

| THz | Harmonic | 300 K | 475 K | 650 K | 825 K | 1000 K |
| --- | --- | --- | --- | --- | --- | --- |
| 0.50 | 0.000 | 0.000 | 0.000 | 0.001 | 0.001 | 0.001 |
| 1.50 | 0.000 | 0.001 | 0.001 | 0.001 | 0.002 | 0.002 |
| 2.50 | 0.001 | 0.002 | 0.002 | 0.003 | 0.003 | 0.003 |
| 3.50 | 0.002 | 0.003 | 0.003 | 0.003 | 0.004 | 0.004 |
| 4.50 | 0.002 | 0.003 | 0.003 | 0.004 | 0.004 | 0.004 |
| 5.50 | 0.002 | 0.003 | 0.004 | 0.004 | 0.004 | 0.005 |
| 6.50 | 0.003 | 0.003 | 0.004 | 0.004 | 0.005 | 0.005 |
| 7.50 | 0.003 | 0.003 | 0.004 | 0.004 | 0.005 | 0.006 |
| 8.50 | 0.002 | 0.003 | 0.004 | 0.005 | 0.005 | 0.007 |
| 9.50 | 0.002 | 0.003 | 0.004 | 0.005 | 0.006 | 0.007 |
| 10.50 | 0.001 | 0.003 | 0.005 | 0.006 | 0.008 | 0.009 |
| 11.50 | 0.001 | 0.005 | 0.007 | 0.008 | 0.010 | 0.010 |
| 12.50 | 0.007 | 0.009 | 0.010 | 0.010 | 0.012 | 0.012 |
| 13.50 | 0.012 | 0.012 | 0.011 | 0.012 | 0.014 | 0.015 |
| 14.50 | 0.011 | 0.013 | 0.013 | 0.014 | 0.016 | 0.017 |
| 15.50 | 0.012 | 0.013 | 0.015 | 0.016 | 0.018 | 0.019 |
| 16.50 | 0.012 | 0.014 | 0.016 | 0.018 | 0.020 | 0.022 |
| 17.50 | 0.009 | 0.016 | 0.019 | 0.020 | 0.023 | 0.024 |
| 18.50 | 0.014 | 0.020 | 0.022 | 0.023 | 0.025 | 0.026 |
| 19.50 | 0.022 | 0.024 | 0.025 | 0.026 | 0.028 | 0.029 |
| 20.50 | 0.022 | 0.028 | 0.029 | 0.030 | 0.032 | 0.032 |
| 21.50 | 0.032 | 0.033 | 0.033 | 0.033 | 0.034 | 0.034 |
| 22.50 | 0.038 | 0.035 | 0.035 | 0.036 | 0.037 | 0.036 |
| 23.50 | 0.038 | 0.039 | 0.038 | 0.037 | 0.039 | 0.038 |
| 24.50 | 0.046 | 0.042 | 0.040 | 0.039 | 0.041 | 0.039 |
| 25.50 | 0.043 | 0.044 | 0.042 | 0.042 | 0.043 | 0.041 |
| 26.50 | 0.043 | 0.045 | 0.045 | 0.045 | 0.045 | 0.042 |
| 27.50 | 0.054 | 0.048 | 0.048 | 0.048 | 0.046 | 0.043 |
| 28.50 | 0.059 | 0.051 | 0.050 | 0.049 | 0.046 | 0.043 |
| 29.50 | 0.047 | 0.050 | 0.049 | 0.048 | 0.045 | 0.043 |
| 30.50 | 0.054 | 0.051 | 0.048 | 0.047 | 0.044 | 0.043 |
| 31.50 | 0.057 | 0.050 | 0.047 | 0.045 | 0.042 | 0.039 |
| 32.50 | 0.050 | 0.047 | 0.044 | 0.042 | 0.039 | 0.037 |
| 33.50 | 0.045 | 0.044 | 0.041 | 0.040 | 0.036 | 0.034 |
| 34.50 | 0.037 | 0.039 | 0.037 | 0.037 | 0.032 | 0.032 |
| 35.50 | 0.041 | 0.035 | 0.032 | 0.032 | 0.029 | 0.029 |
| 36.50 | 0.035 | 0.030 | 0.029 | 0.028 | 0.025 | 0.025 |
| 37.50 | 0.027 | 0.025 | 0.025 | 0.024 | 0.022 | 0.022 |
| 38.50 | 0.023 | 0.022 | 0.021 | 0.020 | 0.019 | 0.019 |
| 39.50 | 0.025 | 0.018 | 0.017 | 0.016 | 0.016 | 0.016 |
| 40.50 | 0.017 | 0.010 | 0.012 | 0.013 | 0.012 | 0.013 |
| 41.50 | 0.003 | 0.006 | 0.010 | 0.011 | 0.011 | 0.011 |
| 42.50 | 0.000 | 0.006 | 0.009 | 0.009 | 0.009 | 0.009 |
| 43.50 | 0.002 | 0.007 | 0.008 | 0.008 | 0.007 | 0.007 |
| 44.50 | 0.009 | 0.009 | 0.008 | 0.006 | 0.006 | 0.006 |
| 45.50 | 0.010 | 0.008 | 0.006 | 0.005 | 0.005 | 0.005 |
| 46.50 | 0.011 | 0.005 | 0.005 | 0.004 | 0.004 | 0.004 |
| 47.50 | 0.003 | 0.004 | 0.004 | 0.003 | 0.003 | 0.003 |
| 48.50 | 0.000 | 0.004 | 0.003 | 0.002 | 0.002 | 0.003 |
| 49.50 | 0.001 | 0.003 | 0.002 | 0.002 | 0.002 | 0.002 |
| 50.50 | 0.007 | 0.002 | 0.002 | 0.001 | 0.002 | 0.002 |
| 51.50 | 0.004 | 0.001 | 0.001 | 0.001 | 0.001 | 0.002 |
| 52.50 | 0.000 | 0.001 | 0.001 | 0.001 | 0.001 | 0.002 |
| 53.50 | 0.000 | 0.001 | 0.001 | 0.001 | 0.001 | 0.001 |
| 54.50 | 0.000 | 0.001 | 0.001 | 0.001 | 0.001 | 0.001 |
| 55.50 | 0.000 | 0.001 | 0.001 | 0.001 | 0.001 | 0.001 |
| 56.50 | 0.000 | 0.000 | 0.001 | 0.001 | 0.001 | 0.001 |
| 57.50 | 0.000 | 0.000 | 0.001 | 0.001 | 0.001 | 0.001 |
| 58.50 | 0.000 | 0.000 | 0.000 | 0.001 | 0.001 | 0.001 |

The spectrum of Mg in 1/THz, smoothed by a Gaussian of σ = 0.60 THz, up to 58.5 THz and without the empty rows:

| THz | Harmonic | 300 K | 475 K | 650 K | 825 K | 1000 K |
| --- | --- | --- | --- | --- | --- | --- |
| 0.50 | 0.005 | 0.002 | 0.004 | 0.006 | 0.006 | 0.009 |
| 1.50 | 0.024 | 0.020 | 0.026 | 0.030 | 0.032 | 0.043 |
| 2.50 | 0.051 | 0.064 | 0.070 | 0.075 | 0.077 | 0.090 |
| 3.50 | 0.082 | 0.095 | 0.101 | 0.106 | 0.109 | 0.113 |
| 4.50 | 0.103 | 0.110 | 0.113 | 0.121 | 0.123 | 0.119 |
| 5.50 | 0.122 | 0.129 | 0.127 | 0.127 | 0.133 | 0.128 |
| 6.50 | 0.138 | 0.143 | 0.135 | 0.132 | 0.135 | 0.129 |
| 7.50 | 0.148 | 0.143 | 0.138 | 0.140 | 0.137 | 0.128 |
| 8.50 | 0.141 | 0.138 | 0.138 | 0.123 | 0.110 | 0.103 |
| 9.50 | 0.110 | 0.079 | 0.070 | 0.061 | 0.052 | 0.052 |
| 10.50 | 0.029 | 0.022 | 0.022 | 0.021 | 0.022 | 0.023 |
| 11.50 | 0.002 | 0.008 | 0.010 | 0.011 | 0.012 | 0.013 |
| 12.50 | 0.003 | 0.007 | 0.007 | 0.007 | 0.008 | 0.008 |
| 13.50 | 0.006 | 0.006 | 0.005 | 0.005 | 0.006 | 0.006 |
| 14.50 | 0.004 | 0.004 | 0.004 | 0.004 | 0.004 | 0.004 |
| 15.50 | 0.003 | 0.003 | 0.003 | 0.003 | 0.003 | 0.003 |
| 16.50 | 0.002 | 0.002 | 0.002 | 0.002 | 0.002 | 0.003 |
| 17.50 | 0.001 | 0.002 | 0.002 | 0.002 | 0.002 | 0.002 |
| 18.50 | 0.002 | 0.002 | 0.002 | 0.002 | 0.002 | 0.002 |
| 19.50 | 0.002 | 0.001 | 0.002 | 0.001 | 0.002 | 0.002 |
| 20.50 | 0.001 | 0.001 | 0.001 | 0.001 | 0.002 | 0.002 |
| 21.50 | 0.001 | 0.001 | 0.001 | 0.001 | 0.001 | 0.001 |
| 22.50 | 0.001 | 0.001 | 0.001 | 0.001 | 0.001 | 0.001 |
| 23.50 | 0.001 | 0.001 | 0.001 | 0.001 | 0.001 | 0.001 |
| 24.50 | 0.001 | 0.001 | 0.001 | 0.001 | 0.001 | 0.001 |
| 25.50 | 0.001 | 0.001 | 0.001 | 0.001 | 0.001 | 0.001 |
| 26.50 | 0.001 | 0.001 | 0.001 | 0.001 | 0.001 | 0.001 |
| 27.50 | 0.001 | 0.001 | 0.001 | 0.001 | 0.001 | 0.001 |
| 28.50 | 0.001 | 0.001 | 0.001 | 0.001 | 0.001 | 0.001 |
| 29.50 | 0.001 | 0.001 | 0.001 | 0.001 | 0.001 | 0.001 |
| 30.50 | 0.001 | 0.001 | 0.001 | 0.001 | 0.001 | 0.001 |
| 31.50 | 0.001 | 0.001 | 0.001 | 0.001 | 0.001 | 0.001 |
| 32.50 | 0.001 | 0.001 | 0.001 | 0.001 | 0.001 | 0.001 |
| 33.50 | 0.001 | 0.001 | 0.001 | 0.001 | 0.001 | 0.001 |
| 34.50 | 0.001 | 0.001 | 0.001 | 0.001 | 0.001 | 0.001 |
| 35.50 | 0.001 | 0.001 | 0.001 | 0.001 | 0.001 | 0.001 |
| 36.50 | 0.001 | 0.001 | 0.001 | 0.001 | 0.001 | 0.001 |
| 37.50 | 0.001 | 0.001 | 0.001 | 0.001 | 0.001 | 0.001 |
| 38.50 | 0.001 | 0.001 | 0.001 | 0.001 | 0.001 | 0.001 |
| 39.50 | 0.001 | 0.001 | 0.000 | 0.000 | 0.000 | 0.000 |
| 40.50 | 0.001 | 0.000 | 0.000 | 0.000 | 0.000 | 0.000 |
| 46.50 | 0.001 | 0.000 | 0.000 | 0.000 | 0.000 | 0.000 |

The spectrum of S in 1/THz, smoothed by a Gaussian of σ = 0.60 THz, up to 58.5 THz and without the empty rows:

| THz | Harmonic | 300 K | 475 K | 650 K | 825 K | 1000 K |
| --- | --- | --- | --- | --- | --- | --- |
| 0.50 | 0.004 | 0.001 | 0.003 | 0.003 | 0.004 | 0.005 |
| 1.50 | 0.010 | 0.012 | 0.020 | 0.018 | 0.022 | 0.028 |
| 2.50 | 0.039 | 0.049 | 0.052 | 0.050 | 0.057 | 0.065 |
| 3.50 | 0.075 | 0.087 | 0.093 | 0.098 | 0.108 | 0.109 |
| 4.50 | 0.124 | 0.134 | 0.146 | 0.166 | 0.171 | 0.157 |
| 5.50 | 0.171 | 0.166 | 0.173 | 0.176 | 0.178 | 0.172 |
| 6.50 | 0.163 | 0.153 | 0.152 | 0.151 | 0.156 | 0.159 |
| 7.50 | 0.140 | 0.159 | 0.145 | 0.151 | 0.139 | 0.132 |
| 8.50 | 0.154 | 0.144 | 0.126 | 0.104 | 0.083 | 0.079 |
| 9.50 | 0.092 | 0.060 | 0.049 | 0.038 | 0.032 | 0.035 |
| 10.50 | 0.016 | 0.013 | 0.013 | 0.013 | 0.015 | 0.017 |
| 11.50 | 0.001 | 0.005 | 0.007 | 0.008 | 0.009 | 0.010 |
| 12.50 | 0.001 | 0.003 | 0.004 | 0.005 | 0.006 | 0.007 |
| 13.50 | 0.001 | 0.002 | 0.003 | 0.003 | 0.004 | 0.005 |
| 14.50 | 0.000 | 0.002 | 0.002 | 0.002 | 0.003 | 0.003 |
| 15.50 | 0.000 | 0.001 | 0.001 | 0.002 | 0.002 | 0.003 |
| 16.50 | 0.000 | 0.001 | 0.001 | 0.001 | 0.002 | 0.002 |
| 17.50 | 0.000 | 0.001 | 0.001 | 0.001 | 0.001 | 0.002 |
| 18.50 | 0.000 | 0.001 | 0.001 | 0.001 | 0.001 | 0.001 |
| 19.50 | 0.000 | 0.000 | 0.001 | 0.001 | 0.001 | 0.001 |
| 20.50 | 0.000 | 0.001 | 0.001 | 0.001 | 0.001 | 0.001 |
| 21.50 | 0.000 | 0.001 | 0.001 | 0.001 | 0.001 | 0.001 |
| 22.50 | 0.000 | 0.000 | 0.001 | 0.001 | 0.001 | 0.001 |
| 23.50 | 0.000 | 0.000 | 0.001 | 0.001 | 0.001 | 0.001 |
| 24.50 | 0.000 | 0.000 | 0.000 | 0.000 | 0.001 | 0.001 |
| 25.50 | 0.000 | 0.000 | 0.000 | 0.000 | 0.001 | 0.001 |
| 26.50 | 0.000 | 0.000 | 0.001 | 0.000 | 0.001 | 0.001 |
| 27.50 | 0.001 | 0.001 | 0.001 | 0.000 | 0.000 | 0.000 |
| 28.50 | 0.001 | 0.000 | 0.000 | 0.000 | 0.000 | 0.000 |

The spectrum of Ca in 1/THz, smoothed by a Gaussian of σ = 0.60 THz, up to 58.5 THz and without the empty rows:

| THz | Harmonic | 300 K | 475 K | 650 K | 825 K | 1000 K |
| --- | --- | --- | --- | --- | --- | --- |
| 0.50 | 0.005 | 0.002 | 0.003 | 0.004 | 0.005 | 0.008 |
| 1.50 | 0.016 | 0.020 | 0.027 | 0.030 | 0.035 | 0.047 |
| 2.50 | 0.065 | 0.086 | 0.089 | 0.101 | 0.111 | 0.128 |
| 3.50 | 0.139 | 0.166 | 0.176 | 0.190 | 0.198 | 0.199 |
| 4.50 | 0.206 | 0.210 | 0.218 | 0.223 | 0.217 | 0.208 |
| 5.50 | 0.210 | 0.193 | 0.186 | 0.174 | 0.165 | 0.160 |
| 6.50 | 0.145 | 0.134 | 0.125 | 0.110 | 0.109 | 0.097 |
| 7.50 | 0.096 | 0.087 | 0.076 | 0.071 | 0.068 | 0.061 |
| 8.50 | 0.060 | 0.052 | 0.048 | 0.044 | 0.041 | 0.038 |
| 9.50 | 0.031 | 0.023 | 0.023 | 0.020 | 0.018 | 0.018 |
| 10.50 | 0.008 | 0.007 | 0.007 | 0.008 | 0.008 | 0.009 |
| 11.50 | 0.000 | 0.003 | 0.004 | 0.004 | 0.005 | 0.005 |
| 12.50 | 0.001 | 0.002 | 0.002 | 0.003 | 0.003 | 0.003 |
| 13.50 | 0.002 | 0.002 | 0.002 | 0.002 | 0.002 | 0.002 |
| 14.50 | 0.001 | 0.002 | 0.001 | 0.002 | 0.002 | 0.002 |
| 15.50 | 0.001 | 0.001 | 0.001 | 0.001 | 0.001 | 0.001 |
| 16.50 | 0.001 | 0.001 | 0.001 | 0.001 | 0.001 | 0.001 |
| 17.50 | 0.001 | 0.001 | 0.001 | 0.001 | 0.001 | 0.001 |
| 18.50 | 0.000 | 0.001 | 0.001 | 0.001 | 0.001 | 0.001 |
| 19.50 | 0.001 | 0.001 | 0.001 | 0.001 | 0.001 | 0.001 |
| 20.50 | 0.001 | 0.001 | 0.001 | 0.001 | 0.001 | 0.001 |
| 21.50 | 0.001 | 0.001 | 0.001 | 0.001 | 0.001 | 0.001 |
| 22.50 | 0.001 | 0.001 | 0.001 | 0.001 | 0.001 | 0.001 |
| 23.50 | 0.000 | 0.001 | 0.001 | 0.000 | 0.001 | 0.001 |
| 24.50 | 0.000 | 0.001 | 0.000 | 0.000 | 0.001 | 0.000 |
| 25.50 | 0.000 | 0.001 | 0.000 | 0.000 | 0.001 | 0.000 |
| 27.50 | 0.001 | 0.000 | 0.000 | 0.000 | 0.000 | 0.000 |
| 28.50 | 0.001 | 0.000 | 0.000 | 0.000 | 0.000 | 0.000 |

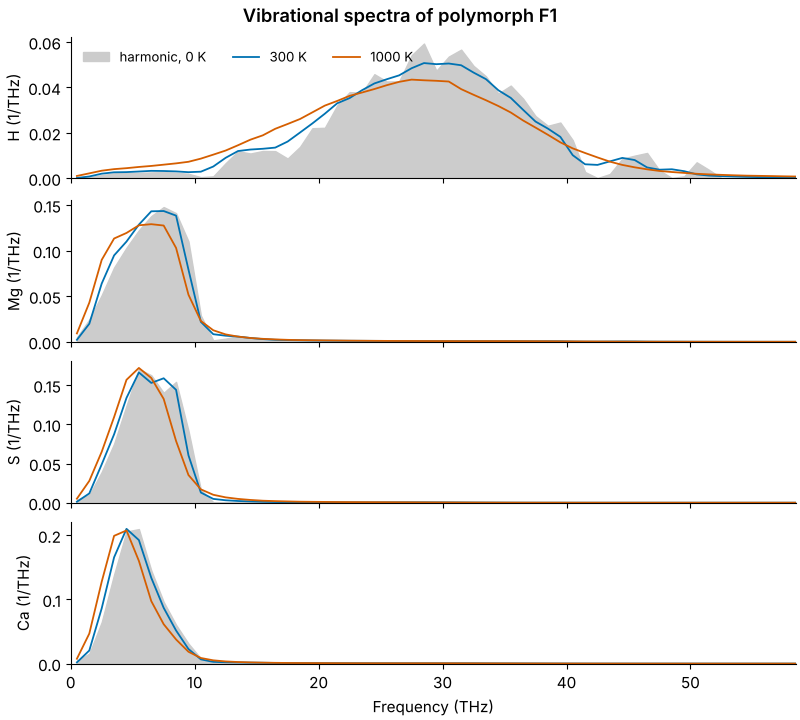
Each element's vibrational spectrum in polymorph F1, from its velocities at 300 and 1000 K, over the harmonic spectrum of the same box at 0 K (grey). Each curve has an area of 1.

Each element's mean frequency is the first moment of its spectrum before smoothing, from 0.2 THz to a quarter above the highest harmonic mode. Broad tails count in it, so it can rise while the peaks fall. The table has it in THz, with the error from the scatter between parts of the run, as a root mean square over the temperatures, and its change from the harmonic one.

| Element | Harmonic | 300 K | 475 K | 650 K | 825 K | 1000 K |
| --- | --- | --- | --- | --- | --- | --- |
| H | 29.00 | 28.36 ± 0.07 (−2.2%) | 28.03 ± 0.07 (−3.4%) | 27.63 ± 0.07 (−4.7%) | 27.13 ± 0.07 (−6.4%) | 26.96 ± 0.07 (−7.1%) |
| Mg | 7.13 | 6.99 ± 0.02 (−1.9%) | 6.86 ± 0.02 (−3.8%) | 6.71 ± 0.02 (−5.8%) | 6.67 ± 0.02 (−6.3%) | 6.54 ± 0.02 (−8.2%) |
| S | 6.56 | 6.46 ± 0.04 (−1.5%) | 6.31 ± 0.04 (−3.8%) | 6.21 ± 0.04 (−5.3%) | 6.10 ± 0.04 (−7.0%) | 6.11 ± 0.04 (−6.9%) |
| Ca | 5.68 | 5.51 ± 0.03 (−2.9%) | 5.40 ± 0.03 (−4.8%) | 5.28 ± 0.03 (−7.0%) | 5.22 ± 0.03 (−8.0%) | 5.10 ± 0.03 (−10.2%) |

## NMR shieldings of Ca5Mg4H14S2, polymorph F1

A magnetic field drives currents in the electrons, whose own field at a nucleus is −σB. The shielding tensor σ has principal values σ₁₁ ≤ σ₂₂ ≤ σ₃₃. Their mean is the isotropic shielding, which places a line under fast spinning. The span σ₃₃ − σ₁₁ and the skew, 3(mean − σ₂₂)/span, give the shape of a powder's line at rest. A spectrum shows shifts and not shieldings, δ = σ(reference) − σ, so each reference here is calculated too.

VASP finds the currents by linear response with gauge-including projectors (GIPAW), at a cutoff of 600 eV and with scalar relativity. It has that response neither for hybrids nor with the kinetic-energy density, so the functional is r²SCAN-L, the form of r²SCAN that takes the density's Laplacian in its place, on the structures as r²SCAN+rVV10 relaxed them. Its gaps are too narrow, which tends to stretch the differences between sites. The k-meshes are moved off Γ, which makes them converge faster, and each crystal is run on two. Their difference is the error bar, which leaves out the functional's error, vibrations and spin–orbit coupling.

VASP lists each atom's tensor without and with the field of the sample's own magnetisation. The first is used here, and that field is added for a sphere from the valence electrons' susceptibility, since spherical cores add nothing to another nucleus's isotropic shielding. VASP has two approximations to that susceptibility, and this is the one called vGv, whereas its own second column takes pGv. The tensors are then averaged over the crystal's symmetry, of which VASP may use only a part.

Ordering of polymorph F1: F1-1, P1, 50 atoms, standing for orderings with 100% of the polymorph's weight at 300 K.

For reference, Ca19Mg8H54, MgH2 and CaS are relaxed in the same way and put through the same calculation. They made up the lowest mixture of competing phases at 0 K in the learned potential of the structure search. DFT may favour another mixture, so a sample that split could hold other phases, with other spectra.

### Ca5Mg4H14S2, polymorph F1, ordering F1-1

Within 0.02 Å its space group is P1, and its cell of 50 atoms has these vectors in Å, which fix x, y and z: a₁ = (7.2956, 0.0000, 0.0000); a₂ = (1.8327, 8.8761, 0.0000); a₃ = (1.8324, 2.1896, 9.4133). Each atom's number in VASP's tables for this cell (a supercell has its own), its site and its fractional coordinates are:

```
  1 H1    0.66343 0.63325 0.49766
  2 H2    0.94040 0.76234 0.39893
  3 H3    0.87255 0.19118 0.24393
  4 H4    0.61493 0.73792 0.74742
  5 H5    0.35614 0.90165 0.59439
  6 H6    0.78326 0.43269 0.32879
  7 H7    0.48888 0.40429 0.56675
  8 H8    0.27723 0.17588 0.62006
  9 H9    0.70029 0.46953 0.70613
 10 H10   0.09451 0.10431 0.44496
 11 H11   0.77615 0.19118 0.65481
 12 H12   0.03300 0.63037 0.16653
 13 H13   0.17386 0.19675 0.05171
 14 H14   0.11553 0.96317 0.24266
 15 H15   0.17609 0.46355 0.70577
 16 H16   0.23325 0.63052 0.49854
 17 H17   0.37557 0.18305 0.24262
 18 H18   0.10517 0.73690 0.74836
 19 H19   0.85422 0.92065 0.59038
 20 H20   0.29965 0.42780 0.32822
 21 H21   0.99157 0.44399 0.51579
 22 H22   0.59324 0.10242 0.44686
 23 H23   0.97992 0.20242 0.83857
 24 H24   0.43972 0.86918 0.29508
 25 H25   0.46371 0.19814 0.84255
 26 H26   0.53204 0.62515 0.16882
 27 H27   0.66700 0.19690 0.04240
 28 H28   0.74191 0.96531 0.24207
 29 Mg1   0.88467 0.99743 0.38544
 30 Mg2   0.74656 0.39692 0.53057
 31 Mg3   0.57597 0.68150 0.95377
 32 Mg4   0.69016 0.30415 0.85466
 33 Mg5   0.37179 0.02845 0.41136
 34 Mg6   0.25348 0.39319 0.53136
 35 Mg7   0.06922 0.68238 0.95474
 36 Mg8   0.18409 0.31850 0.86999
 37 S1    0.27524 0.88608 0.94207
 38 S2    0.86945 0.47414 0.97780
 39 S3    0.77247 0.88813 0.94424
 40 S4    0.36961 0.47747 0.97006
 41 Ca1   0.95116 0.06130 0.06422
 42 Ca2   0.08790 0.34705 0.21666
 43 Ca3   0.40782 0.62928 0.66533
 44 Ca4   0.73826 0.71462 0.26633
 45 Ca5   0.05191 0.01483 0.69802
 46 Ca6   0.44936 0.04714 0.07615
 47 Ca7   0.59472 0.34684 0.20818
 48 Ca8   0.91056 0.64800 0.63520
 49 Ca9   0.23355 0.71383 0.26732
 50 Ca10  0.55367 0.01857 0.69792
```

| Site | Atoms in the cell | Neighbours (within 1.2 times either atom's nearest, as they are or scaled by covalent radii, with no atom but hydrogen between; a cation among anions lists only those) |
| --- | --- | --- |
| H1 | 1 | 1 Mg at 2.06 Å; 3 Ca at 2.20–2.49 Å; 2 H at 2.23–2.46 Å |
| H2 | 1 | 1 Mg at 2.06 Å; 3 Ca at 2.28–2.31 Å; 3 H at 2.46–2.47 Å |
| H3 | 1 | 1 Mg at 1.94 Å; 3 Ca at 2.25–2.29 Å |
| H4 | 1 | 1 Mg at 1.94 Å; 3 Ca at 2.32–2.43 Å |
| H5 | 1 | 1 Mg at 1.87 Å; 3 Ca at 2.36–2.44 Å |
| H6 | 1 | 1 Mg at 1.90 Å; 3 Ca at 2.33–2.44 Å |
| H7 | 1 | 2 Mg at 1.84 Å; 1 Ca at 2.40 Å |
| H8 | 1 | 1 Mg at 1.93 Å; 2 Ca at 2.31–2.35 Å |
| H9 | 1 | 2 Mg at 1.81–1.95 Å; 1 H at 2.23 Å; 2 Ca at 2.34–2.36 Å |
| H10 | 1 | 2 Mg at 1.99–2.20 Å; 2 Ca at 2.39–2.71 Å |
| H11 | 1 | 1 Mg at 1.95 Å; 2 Ca at 2.34–2.39 Å |
| H12 | 1 | 1 Mg at 1.99 Å; 3 Ca at 2.25–2.45 Å |
| H13 | 1 | 1 Mg at 1.84 Å; 3 Ca at 2.19–2.30 Å; 2 S at 3.03–3.03 Å |
| H14 | 1 | 1 Mg at 2.01 Å; 2 Ca at 2.21–2.22 Å; 1 H at 2.47 Å |
| H15 | 1 | 2 Mg at 1.81–1.93 Å; 1 H at 2.23 Å; 2 Ca at 2.37–2.40 Å |
| H16 | 1 | 1 Mg at 2.07 Å; 3 Ca at 2.21–2.48 Å; 2 H at 2.23–2.47 Å |
| H17 | 1 | 1 Mg at 1.88 Å; 3 Ca at 2.22–2.33 Å |
| H18 | 1 | 1 Mg at 1.94 Å; 3 Ca at 2.31–2.40 Å |
| H19 | 1 | 1 Mg at 1.94 Å; 3 Ca at 2.34–2.36 Å |
| H20 | 1 | 1 Mg at 1.92 Å; 3 Ca at 2.33–2.47 Å |
| H21 | 1 | 2 Mg at 1.89–1.90 Å; 1 Ca at 2.36 Å |
| H22 | 1 | 2 Mg at 1.99–2.19 Å; 1 Ca at 2.37 Å; 1 Ca at 2.79 Å |
| H23 | 1 | 2 Mg at 2.10–2.12 Å; 2 Ca at 2.26–2.38 Å; 1 S at 3.02 Å |
| H24 | 1 | 1 Mg at 2.00 Å; 3 Ca at 2.34–2.35 Å |
| H25 | 1 | 2 Mg at 2.11–2.11 Å; 2 Ca at 2.35 Å; 1 S at 3.01 Å |
| H26 | 1 | 1 Mg at 2.02 Å; 3 Ca at 2.29–2.41 Å |
| H27 | 1 | 1 Mg at 1.85 Å; 3 Ca at 2.20–2.30 Å; 2 S at 3.02–3.04 Å |
| H28 | 1 | 1 Mg at 2.01 Å; 2 Ca at 2.22–2.23 Å |
| Mg1 | 1 | 7 H at 1.94–2.20 Å |
| Mg2 | 1 | 6 H at 1.84–2.06 Å |
| Mg3 | 1 | 2 H at 1.94–2.02 Å; 4 S at 2.55–2.57 Å |
| Mg4 | 1 | 4 H at 1.81–2.12 Å; 2 S at 2.77–2.81 Å |
| Mg5 | 1 | 5 H at 1.87–2.00 Å |
| Mg6 | 1 | 6 H at 1.84–2.07 Å |
| Mg7 | 1 | 2 H at 1.94–1.99 Å; 4 S at 2.55–2.57 Å |
| Mg8 | 1 | 4 H at 1.81–2.11 Å; 2 S at 2.62–2.63 Å |
| S1 | 1 | 2 Mg at 2.57 Å; 5 Ca at 2.80–3.17 Å |
| S2 | 1 | 4 Mg at 2.55–2.81 Å; 2 Ca at 2.90–2.94 Å; 3 H at 3.02–3.04 Å; 1 Ca at 3.32 Å |
| S3 | 1 | 2 Mg at 2.55 Å; 5 Ca at 2.79–3.14 Å |
| S4 | 1 | 4 Mg at 2.57–2.77 Å; 3 Ca at 2.95–3.03 Å; 3 H at 3.01–3.03 Å |
| Ca1 | 1 | 6 H at 2.19–2.29 Å; 2 S at 2.81–2.82 Å |
| Ca2 | 1 | 7 H at 2.25–2.71 Å; 2 S at 2.94–3.03 Å |
| Ca3 | 1 | 8 H at 2.25–2.40 Å; 1 S at 2.95 Å |
| Ca4 | 1 | 7 H at 2.20–2.44 Å; 1 S at 3.14 Å |
| Ca5 | 1 | 7 H at 2.31–2.41 Å; 2 S at 3.00 Å |
| Ca6 | 1 | 5 H at 2.20–2.35 Å; 2 S at 2.79–2.80 Å |
| Ca7 | 1 | 6 H at 2.25–2.41 Å; 1 H at 2.79 Å; 2 S at 2.90–2.97 Å |
| Ca8 | 1 | 9 H at 2.28–2.49 Å; 1 S at 3.32 Å |
| Ca9 | 1 | 7 H at 2.21–2.47 Å; 1 S at 3.17 Å |
| Ca10 | 1 | 7 H at 2.35–2.44 Å; 2 S at 3.00 Å |

The main mesh makes the crystal repeat after at least 14.6 Å, with 8 k-points. On it r²SCAN-L's least direct gap is 3.18 eV. VASP's susceptibility, in 10⁻⁶ cm³ per mole of cells, and its tensors, in ppm, are:

```
Approximate magnetic susceptibility, vGv (10^-6 cm^3/mole)
     1       -248.795266          1.107071         -1.938396
     2          1.160783       -224.344055          2.991577
     3         -1.938799          2.803335       -226.082203

CSA tensor (J. Mason, Solid State Nucl. Magn. Reson. 2, 285 (1993))
  for chemical shielding  (including the isotropic core contribution)
  BDIR labels direction of applied magnetic field (i.e. B0)
  For BDIR==1, B0 along x-axis, etc.
  Induced field listed along cartesian directions for each BDIR
 ------------------------------------------------------------------------------------------
                 EXCLUDING G=0 CONTRIBUTION              INCLUDING G=0 CONTRIBUTION
 ------------------------------------------------------------------------------------------
  ion  BDIR            X           Y           Z                X           Y           Z
          (   iso_shield        span        skew ) (   iso_shield        span        skew )
 ------------------------------------------------------------------------------------------
    1     1      18.8257      0.1503     -0.8123          25.1671      0.1243     -0.7701
          2       0.0398     19.6395     -0.4390           0.0120     25.4361     -0.5113
          3      -0.8540     -0.4642     22.6925          -0.8114     -0.5379     28.5299
          (      20.3859      4.2753      0.5692 ) (      26.3777      3.8050      0.8029 )
    2     1      17.2155      0.0345      0.0252          23.5569      0.0085      0.0674
          2      -0.0028     18.4010     -1.0257          -0.0305     24.1977     -1.0980
          3      -0.0190     -0.9691     20.2383           0.0235     -1.0428     26.0758
          (      18.6183      3.4605      0.5672 ) (      24.6101      3.0056      0.8951 )
    3     1      20.1325      0.0131      0.0355          26.4740     -0.0129      0.0777
          2       0.1161     21.7983     -2.0490           0.0883     27.5949     -2.1213
          3      -0.0557     -2.1296     21.2775          -0.0132     -2.2033     27.1149
          (      21.0694      4.2135      0.6664 ) (      27.0613      4.3530      0.4035 )
    4     1      21.5885      0.0111     -0.1418          27.9299     -0.0149     -0.0996
          2       0.0528     19.9306      0.5330           0.0250     25.7273      0.4607
          3      -0.0739      0.8977     20.7658          -0.0313      0.8240     26.6033
          (      20.7617      2.0890     -0.5757 ) (      26.7535      2.5462     -0.2193 )
    5     1      19.9608      0.0160     -0.0406          26.3023     -0.0100      0.0016
          2      -0.0156     20.2878     -1.3454          -0.0434     26.0845     -1.4177
          3      -0.0527     -1.2186     23.7195          -0.0102     -1.2923     29.5569
          (      21.3227      4.2863      0.9520 ) (      27.3146      4.4058      0.6886 )
    6     1      19.0679      0.0614      0.4305          25.4093      0.0354      0.4728
          2       0.1805     18.6043      1.2373           0.1528     24.4010      1.1650
          3       0.4496      1.0133     24.1380           0.4921      0.9397     29.9754
          (      20.6034      6.0145      0.7844 ) (      26.5952      6.0088      0.6172 )
    7     1      22.5633      0.0529      0.0445          28.9048      0.0269      0.0867
          2       0.0442     20.0629      0.4875           0.0164     25.8596      0.4152
          3       0.0628      0.3312     21.5181           0.1054      0.2575     27.3555
          (      21.3814      2.6129     -0.2750 ) (      27.3733      3.1239     -0.0460 )
    8     1      20.2011      0.2873     -0.0659          26.5425      0.2613     -0.0237
          2       0.3212     21.4545     -0.6031           0.2934     27.2512     -0.6754
          3      -0.0325     -0.7083     20.9188           0.0100     -0.7819     26.7562
          (      20.8581      1.8285      0.5511 ) (      26.8500      1.6513      0.5069 )
    9     1      20.0288      0.2005     -0.0629          26.3703      0.1745     -0.0207
          2       0.3809     19.8766      0.6142           0.3531     25.6733      0.5419
          3       0.2122      0.6252     23.9314           0.2547      0.5515     29.7688
          (      21.2790      4.4243      0.7273 ) (      27.2708      4.3181      0.5797 )
   10     1      19.7706      0.1909     -0.0251          26.1120      0.1649      0.0171
          2       0.1210     18.1716      0.2821           0.0933     23.9683      0.2098
          3       0.1561      0.1677     21.3438           0.1986      0.0940     27.1813
          (      19.7620      3.2217     -0.0176 ) (      25.7538      3.2464     -0.3265 )
   11     1      19.8139     -0.2712      0.2441          26.1553     -0.2971      0.2863
          2      -0.3127     21.2977     -0.8810          -0.3405     27.0944     -0.9533
          3       0.1506     -1.1507     20.6623           0.1931     -1.2244     26.4997
          (      20.5913      2.3403      0.8646 ) (      26.5832      2.3432      0.6575 )
   12     1      20.2697      0.1823     -0.0193          26.6111      0.1563      0.0229
          2       0.0565     19.4687      0.6340           0.0287     25.2654      0.5617
          3       0.1121      1.1025     20.5156           0.1546      1.0288     26.3530
          (      20.0847      2.0459     -0.2595 ) (      26.0765      1.9932     -0.7075 )
   13     1      21.3534      0.0439     -0.0004          27.6949      0.0179      0.0418
          2      -0.0754     24.6866     -0.9591          -0.1032     30.4833     -1.0314
          3      -0.2031     -1.1455     18.5115          -0.1606     -1.2192     24.3489
          (      21.5172      6.5273      0.0736 ) (      27.5090      6.5357     -0.0857 )
   14     1      17.6382     -0.2282     -0.3309          23.9797     -0.2542     -0.2887
          2      -0.3002     19.5396      0.9770          -0.3280     25.3363      0.9047
          3      -0.2152      0.7319     20.6653          -0.1726      0.6582     26.5028
          (      19.2810      3.5704      0.1636 ) (      25.2729      3.0155      0.3034 )
   15     1      20.0616     -0.1715      0.0126          26.4030     -0.1975      0.0548
          2      -0.3385     19.4720      0.7543          -0.3663     25.2687      0.6820
          3      -0.2766      0.7404     24.2662          -0.2341      0.6667     30.1036
          (      21.2666      5.0986      0.6716 ) (      27.2584      5.0796      0.4748 )
   16     1      19.0129     -0.1613      0.7615          25.3543     -0.1873      0.8037
          2      -0.0517     19.7309     -0.4399          -0.0795     25.5275     -0.5122
          3       0.8022     -0.2908     22.8002           0.8447     -0.3645     28.6376
          (      20.5146      4.1428      0.5985 ) (      26.5065      3.7386      0.8333 )
   17     1      19.6248      0.0771     -0.0222          25.9662      0.0511      0.0200
          2      -0.0321     21.0170     -1.1958          -0.0599     26.8137     -1.2681
          3       0.0750     -1.4661     22.8749           0.1176     -1.5398     28.7123
          (      21.1722      3.9458      0.6446 ) (      27.1641      3.5011      0.9327 )
   18     1      21.6343     -0.0470      0.0672          27.9758     -0.0730      0.1094
          2      -0.0821     20.0686      0.5084          -0.1099     25.8653      0.4361
          3      -0.0706      0.6940     20.8146          -0.0281      0.6203     26.6520
          (      20.8392      1.9057     -0.4844 ) (      26.8310      2.3841     -0.1085 )
   19     1      20.1069      0.0005      0.0542          26.4484     -0.0255      0.0964
          2       0.0260     19.9381     -0.5043          -0.0018     25.7348     -0.5766
          3      -0.0425     -0.4729     22.3904          -0.0000     -0.5466     28.2278
          (      20.8118      2.6406      0.8000 ) (      26.8036      2.7357      0.3910 )
   20     1      19.3874     -0.0506     -0.4230          25.7288     -0.0766     -0.3808
          2      -0.1255     18.5895      1.1344          -0.1533     24.3862      1.0620
          3      -0.4403      1.0077     24.0971          -0.3977      0.9340     29.9345
          (      20.6913      5.9487      0.6773 ) (      26.6832      5.9347      0.5003 )
   21     1      21.9625     -0.0607      0.0732          28.3039     -0.0867      0.1154
          2       0.0016     19.0193      0.5319          -0.0262     24.8160      0.4596
          3       0.0534      0.9664     21.7940           0.0959      0.8927     27.6315
          (      20.9253      3.1990     -0.9311 ) (      26.9171      3.6606     -0.6991 )
   22     1      19.7741     -0.1723      0.0536          26.1155     -0.1983      0.0958
          2      -0.0782     18.2432      0.3366          -0.1060     24.0399      0.2643
          3      -0.1706      0.1102     21.4458          -0.1281      0.0365     27.2832
          (      19.8210      3.2457      0.0372 ) (      25.8129      3.2686     -0.2874 )
   23     1      19.4500      0.0144      0.1904          25.7915     -0.0116      0.2326
          2      -0.0091     23.3221      0.9782          -0.0368     29.1188      0.9059
          3       0.1101      0.8917     18.0699           0.1526      0.8181     23.9073
          (      20.2807      5.5893      0.4384 ) (      26.2725      5.5076      0.2520 )
   24     1      18.5102     -0.0194     -0.0017          24.8517     -0.0454      0.0405
          2      -0.0298     18.6099      0.4032          -0.0576     24.4065      0.3308
          3       0.0395     -0.2888     21.7559           0.0820     -0.3624     27.5934
          (      19.6253      3.2529      0.9320 ) (      25.6172      3.1942      0.7148 )
   25     1      19.5123      0.0994     -0.1089          25.8538      0.0734     -0.0667
          2       0.1074     23.7038      1.0879           0.0796     29.5005      1.0156
          3      -0.1704      0.6861     17.7460          -0.1279      0.6125     23.5835
          (      20.3207      6.2302      0.3841 ) (      26.3126      6.1428      0.2223 )
   26     1      19.8565     -0.1776     -0.0043          26.1979     -0.2036      0.0379
          2      -0.0357     19.3138      0.8484          -0.0635     25.1105      0.7760
          3      -0.0036      0.6919     20.4190           0.0389      0.6182     26.2564
          (      19.8631      1.9078      0.0005 ) (      25.8549      1.8193     -0.5851 )
   27     1      21.1690     -0.0752      0.0608          27.5105     -0.1012      0.1030
          2      -0.0164     24.8604     -0.8231          -0.0441     30.6571     -0.8954
          3       0.1815     -0.7321     18.4372           0.2240     -0.8058     24.2747
          (      21.4889      6.6143      0.1434 ) (      27.4807      6.6149     -0.0154 )
   28     1      17.6805      0.2422      0.3244          24.0219      0.2162      0.3666
          2       0.3413     19.5669      1.0341           0.3135     25.3635      0.9618
          3       0.3354      0.8459     20.6256           0.3780      0.7722     26.4630
          (      19.2910      3.6050      0.2234 ) (      25.2828      3.0588      0.3857 )
   29     1     544.9376     -0.3750     -0.2431         551.2790     -0.4010     -0.2009
          2      -0.1641    543.9433    -11.9264          -0.1919    549.7400    -11.9987
          3      -0.6726     -6.8073    590.1975          -0.6301     -6.8810    596.0350
          (     559.6928     49.9507      0.8838 ) (     565.6847     50.0394      0.8614 )
   30     1     549.5332     -3.4305     -7.0620         555.8746     -3.4565     -7.0198
          2      -0.9880    558.2138      2.3441          -1.0158    564.0105      2.2718
          3      -5.2783      5.4229    538.0995          -5.2358      5.3492    543.9369
          (     548.6155     25.0399     -0.2421 ) (     554.6074     24.9274     -0.2662 )
   31     1     547.6365     -0.6138      0.6799         553.9780     -0.6398      0.7221
          2      -0.2076    554.1251     -0.4980          -0.2353    559.9218     -0.5703
          3       1.9517     -2.1142    564.0575           1.9942     -2.1879    569.8949
          (     555.2730     16.8194      0.2333 ) (     561.2649     16.3580      0.2787 )
   32     1     554.5885     -0.3697     -0.5004         560.9300     -0.3957     -0.4581
          2      -3.3739    557.8234    -25.6190          -3.4017    563.6201    -25.6913
          3       0.1763    -27.6346    584.8969           0.2188    -27.7083    590.7343
          (     565.7696     59.9679      0.5495 ) (     571.7615     60.1097      0.5313 )
   33     1     528.4339      0.3066     -1.1807         534.7753      0.2806     -1.1385
          2       0.5652    528.2053    -13.6050           0.5375    534.0019    -13.6774
          3      -0.4326     -0.2370    552.0059          -0.3901     -0.3107    557.8433
          (     536.2150     27.5857      0.8473 ) (     542.2069     27.6847      0.8069 )
   34     1     546.9867      3.5499      6.0402         553.3282      3.5239      6.0824
          2       1.6511    561.5055      1.7017           1.6233    567.3021      1.6294
          3       4.3173      2.1179    537.3246           4.3598      2.0442    543.1620
          (     548.6056     27.2296      0.0138 ) (     554.5974     27.1388     -0.0195 )
   35     1     548.6068      0.5179     -0.4482         554.9482      0.4919     -0.4060
          2      -0.1981    554.9837     -0.7950          -0.2259    560.7804     -0.8673
          3      -1.0536     -1.4795    563.6934          -1.0111     -1.5532    569.5309
          (     555.7613     15.3100      0.1809 ) (     561.7532     14.8173      0.2302 )
   36     1     539.0143      1.5513      0.7978         545.3558      1.5253      0.8400
          2       5.5870    552.1221    -18.6631           5.5593    557.9187    -18.7354
          3       0.6562    -21.9085    577.6620           0.6987    -21.9822    583.4994
          (     556.2661     52.5371      0.7254 ) (     562.2580     52.3093      0.7297 )
   37     1     628.2959     29.1673     -4.4110         634.6373     29.1413     -4.3688
          2      29.4312    593.3357    -18.8489          29.4034    599.1324    -18.9212
          3      -4.4016     -5.1505    604.4594          -4.3591     -5.2242    610.2969
          (     608.6970     72.8830      0.1707 ) (     614.6889     73.1590      0.1722 )
   38     1     721.2505     -2.6408      4.0474         727.5919     -2.6668      4.0896
          2      -0.3261    710.1437     -8.6150          -0.3538    715.9404     -8.6873
          3       3.8148     -8.2293    744.4646           3.8573     -8.3030    750.3020
          (     725.2863     38.9274      0.3609 ) (     731.2781     39.0561      0.3350 )
   39     1     613.0616    -30.4400      3.8993         619.4030    -30.4660      3.9415
          2     -29.4164    589.3252    -11.0887         -29.4441    595.1219    -11.1611
          3      -6.6619      5.8007    614.6783          -6.6194      5.7270    620.5157
          (     605.6884     64.5887     -0.4262 ) (     611.6802     64.8492     -0.4174 )
   40     1     704.0566     -0.8336     -6.0808         710.3981     -0.8596     -6.0386
          2      -3.2105    742.5147    -10.5083          -3.2383    748.3114    -10.5806
          3       0.7256      1.1356    732.5058           0.7682      1.0619    738.3432
          (     726.3591     40.7370     -0.3448 ) (     732.3509     40.2528     -0.3334 )
   41     1    1046.1115     -1.0940      1.8948        1052.4529     -1.1200      1.9370
          2      -0.9089   1042.2856      5.1087          -0.9366   1048.0823      5.0364
          3       3.4446     -2.5488   1040.1671           3.4872     -2.6225   1046.0045
          (    1042.8547      8.6821     -0.0082 ) (    1048.8466      9.0924      0.0715 )
   42     1    1157.4131      7.5537      4.2831        1163.7546      7.5277      4.3253
          2       7.5706   1115.8007     11.7364           7.5429   1121.5974     11.6641
          3       2.8366     15.6666   1112.3832           2.8791     15.5929   1118.2207
          (    1128.5324     59.3557      0.1345 ) (    1134.5242     59.7641      0.1445 )
   43     1    1119.7422      0.1285      0.8130        1126.0837      0.1025      0.8552
          2      -0.2153   1100.2108      6.2631          -0.2431   1106.0075      6.1908
          3       0.3774      6.5271   1110.6340           0.4200      6.4534   1116.4714
          (    1110.1957     22.6213     -0.4552 ) (    1116.1875     23.1049     -0.4172 )
   44     1    1077.2425     -6.6126    -14.0400        1083.5839     -6.6386    -13.9978
          2      -2.4054   1052.8347     -0.6776          -2.4332   1058.6314     -0.7499
          3      -9.9976      5.9238   1073.1581          -9.9551      5.8501   1078.9956
          (    1067.7451     36.1254      0.3873 ) (    1073.7370     36.4011      0.3765 )
   45     1    1142.8669     -2.2737     -3.0668        1149.2083     -2.2997     -3.0246
          2      -1.4104   1122.5074     -6.4796          -1.4382   1128.3041     -6.5519
          3      -1.9425     -4.4739   1092.7774          -1.9000     -4.5476   1098.6149
          (    1119.3839     51.4660     -0.2334 ) (    1125.3757     51.9877     -0.2213 )
   46     1    1037.9332     -2.8771     -0.1392        1044.2746     -2.9031     -0.0970
          2      -3.0206   1069.7884     30.3891          -3.0484   1075.5851     30.3168
          3      -0.6138     22.0686   1048.8716          -0.5712     21.9949   1054.7090
          (    1052.1977     56.8741      0.7463 ) (    1058.1896     56.7276      0.7296 )
   47     1    1150.6185     -7.6718     -3.5061        1156.9600     -7.6978     -3.4639
          2      -7.3130   1100.5020     13.1835          -7.3408   1106.2987     13.1112
          3      -3.3014     14.1986   1106.9111          -3.2588     14.1249   1112.7485
          (    1119.3439     62.9842      0.1482 ) (    1125.3357     63.4192      0.1570 )
   48     1    1150.6883     -0.3315     -3.0079        1157.0297     -0.3575     -2.9657
          2       0.5976   1114.5664     11.7021           0.5698   1120.3631     11.6298
          3      -2.7344     14.4527   1106.8396          -2.6919     14.3790   1112.6770
          (    1124.0314     53.9301     -0.0117 ) (    1130.0233     54.3657      0.0021 )
   49     1    1074.1181      6.4884     13.3621        1080.4596      6.4624     13.4043
          2       1.6725   1047.9808      1.4413           1.6447   1053.7774      1.3690
          3       9.0152      8.8014   1072.9520           9.0578      8.7277   1078.7894
          (    1065.0170     39.0318      0.2026 ) (    1071.0088     39.3141      0.1978 )
   50     1    1137.3355      1.8693      2.8995        1143.6770      1.8433      2.9417
          2       1.7843   1121.6269      2.1960           1.7565   1127.4236      2.1237
          3       0.6422      2.5496   1102.0279           0.6848      2.4759   1107.8654
          (    1120.3301     35.9840     -0.1101 ) (    1126.3220     36.4634     -0.0925 )
```

The susceptibility's mean is -233.1. For a cell of 609.6 Å³ that is -0.635×10⁻⁶ by volume, so the sample's own field adds −(8π/3) × (-0.635) = 5.32 ppm. Atom 1's tensor without that term has the diagonal 18.83, 19.64, 22.69, whose mean is 20.39. With the term, and averaged over like atoms, H1 has 25.70 ppm. Like atoms differ by at most 0.00 ppm before they are averaged.

| Site | σ₁₁ | σ₂₂ | σ₃₃ | Isotropic |
| --- | --- | --- | --- | --- |
| H1 | 24.3 | 24.7 | 28.1 | 25.7 |
| H2 | 22.9 | 23.0 | 25.9 | 23.9 |
| H3 | 24.5 | 25.8 | 28.8 | 26.4 |
| H4 | 24.7 | 26.3 | 27.3 | 26.1 |
| H5 | 24.9 | 25.6 | 29.3 | 26.6 |
| H6 | 23.5 | 24.7 | 29.5 | 25.9 |
| H7 | 25.1 | 26.7 | 28.2 | 26.7 |
| H8 | 25.5 | 25.9 | 27.1 | 26.2 |
| H9 | 24.9 | 25.8 | 29.2 | 26.6 |
| H10 | 23.3 | 25.4 | 26.5 | 25.1 |
| H11 | 25.0 | 25.4 | 27.3 | 25.9 |
| H12 | 24.2 | 25.9 | 26.2 | 25.4 |
| H13 | 23.5 | 27.0 | 30.0 | 26.8 |
| H14 | 23.3 | 24.3 | 26.3 | 24.6 |
| H15 | 24.4 | 25.8 | 29.5 | 26.6 |
| H16 | 24.5 | 24.8 | 28.2 | 25.8 |
| H17 | 25.3 | 25.4 | 28.8 | 26.5 |
| H18 | 24.9 | 26.2 | 27.3 | 26.2 |
| H19 | 24.9 | 25.8 | 27.7 | 26.1 |
| H20 | 23.5 | 25.0 | 29.5 | 26.0 |
| H21 | 24.0 | 27.1 | 27.7 | 26.2 |
| H22 | 23.3 | 25.5 | 26.6 | 25.1 |
| H23 | 23.1 | 25.1 | 28.6 | 25.6 |
| H24 | 23.7 | 24.2 | 26.9 | 24.9 |
| H25 | 22.8 | 25.2 | 28.9 | 25.6 |
| H26 | 24.1 | 25.5 | 25.9 | 25.2 |
| H27 | 23.5 | 26.9 | 30.1 | 26.8 |
| H28 | 23.3 | 24.2 | 26.3 | 24.6 |
| Mg1 | 547.2 | 550.7 | 597.2 | 565.0 |
| Mg2 | 540.4 | 556.2 | 565.3 | 553.9 |
| Mg3 | 553.2 | 559.1 | 569.5 | 560.6 |
| Mg4 | 546.4 | 560.5 | 606.5 | 571.1 |
| Mg5 | 531.4 | 534.1 | 559.1 | 541.5 |
| Mg6 | 540.3 | 554.1 | 567.4 | 553.9 |
| Mg7 | 554.2 | 559.9 | 569.1 | 561.1 |
| Mg8 | 541.8 | 548.9 | 594.1 | 561.6 |
| S1 | 579.5 | 609.8 | 652.7 | 614.0 |
| S2 | 713.3 | 726.3 | 752.3 | 730.6 |
| S3 | 574.1 | 620.0 | 638.9 | 611.0 |
| S4 | 709.3 | 736.2 | 749.6 | 731.7 |
| Ca1 | 1043.7 | 1048.0 | 1052.8 | 1048.2 |
| Ca2 | 1105.4 | 1131.0 | 1165.2 | 1133.9 |
| Ca3 | 1102.3 | 1118.7 | 1125.5 | 1115.5 |
| Ca4 | 1057.1 | 1068.5 | 1093.6 | 1073.1 |
| Ca5 | 1096.8 | 1128.5 | 1148.8 | 1124.7 |
| Ca6 | 1036.0 | 1043.7 | 1092.8 | 1057.5 |
| Ca7 | 1094.6 | 1121.3 | 1158.0 | 1124.7 |
| Ca8 | 1102.2 | 1129.3 | 1156.6 | 1129.4 |
| Ca9 | 1052.0 | 1067.7 | 1091.3 | 1070.3 |
| Ca10 | 1106.8 | 1126.8 | 1143.3 | 1125.6 |

The coarser mesh makes the crystal repeat after at least 9.8 Å, with 4 k-points. On it r²SCAN-L's least direct gap is 3.27 eV. VASP's susceptibility, in 10⁻⁶ cm³ per mole of cells, and its tensors, in ppm, are:

```
Approximate magnetic susceptibility, vGv (10^-6 cm^3/mole)
     1       -235.220483         10.053994         -0.454552
     2         10.019717       -215.034508          3.397419
     3         -0.853327          3.088743       -227.061428

CSA tensor (J. Mason, Solid State Nucl. Magn. Reson. 2, 285 (1993))
  for chemical shielding  (including the isotropic core contribution)
  BDIR labels direction of applied magnetic field (i.e. B0)
  For BDIR==1, B0 along x-axis, etc.
  Induced field listed along cartesian directions for each BDIR
 ------------------------------------------------------------------------------------------
                 EXCLUDING G=0 CONTRIBUTION              INCLUDING G=0 CONTRIBUTION
 ------------------------------------------------------------------------------------------
  ion  BDIR            X           Y           Z                X           Y           Z
          (   iso_shield        span        skew ) (   iso_shield        span        skew )
 ------------------------------------------------------------------------------------------
    1     1      18.7260      0.2694     -1.0338          24.7307      0.0905     -1.0179
          2       0.2799     19.7446     -0.4600           0.0911     25.3114     -0.5425
          3      -0.7736     -0.5199     22.8351          -0.7598     -0.6070     28.6978
          (      20.4353      4.5986      0.4906 ) (      26.2466      4.4406      0.6930 )
    2     1      17.3409     -0.0899     -0.2442          23.3456     -0.2689     -0.2283
          2       0.4166     18.4776     -1.0561           0.2278     24.0444     -1.1386
          3       0.0662     -1.0482     20.3412           0.0800     -1.1352     26.2039
          (      18.7199      3.5049      0.5971 ) (      24.5313      3.3590      0.8616 )
    3     1      19.6245      0.1264      0.2758          25.6292     -0.0525      0.2917
          2      -0.4420     21.5510     -2.1592          -0.6308     27.1178     -2.2417
          3      -0.0023     -2.1273     21.3590           0.0115     -2.2143     27.2217
          (      20.8448      4.3020      0.8584 ) (      26.6562      4.5168      0.6847 )
    4     1      21.3369     -0.1314     -0.1577          27.3416     -0.3103     -0.1418
          2       0.2834     19.7992      0.5231           0.0946     25.3659      0.4406
          3       0.0373      1.0388     20.7521           0.0511      0.9518     26.6147
          (      20.6294      1.9869     -0.8449 ) (      26.4408      2.3087     -0.6082 )
    5     1      20.0578      0.1301     -0.2783          26.0625     -0.0489     -0.2625
          2       0.0559     20.2849     -1.2873          -0.1329     25.8517     -1.3698
          3       0.1456     -1.1981     23.7027           0.1594     -1.2851     29.5654
          (      21.3485      4.2513      0.8958 ) (      27.1599      4.5813      0.7082 )
    6     1      19.5026      0.3472      0.3491          25.5073      0.1683      0.3650
          2       0.0670     18.8025      1.1141          -0.1218     24.3693      1.0316
          3       0.3769      0.9112     24.1386           0.3907      0.8242     30.0012
          (      20.8146      5.7613      0.6885 ) (      26.6259      5.9613      0.5777 )
    7     1      23.2202      0.2050      0.0416          29.2249      0.0261      0.0575
          2       0.1017     20.3418      0.5328          -0.0871     25.9086      0.4503
          3      -0.0736      0.2248     21.5305          -0.0598      0.1378     27.3932
          (      21.6975      3.0047      0.0569 ) (      27.5089      3.3730      0.0530 )
    8     1      20.3620      0.3899      0.0807          26.3667      0.2110      0.0965
          2       0.7102     21.6156     -0.4884           0.5213     27.1824     -0.5709
          3      -0.3568     -0.7515     20.8758          -0.3429     -0.8385     26.7385
          (      20.9511      1.9982      0.5614 ) (      26.7625      1.6646      0.7206 )
    9     1      20.4712      0.1249     -0.1404          26.4759     -0.0540     -0.1246
          2       0.3234     20.2937      0.5597           0.1346     25.8605      0.4771
          3       0.0860      0.6463     24.0025           0.0998      0.5593     29.8652
          (      21.5891      4.0271      0.7380 ) (      27.4005      4.1391      0.6683 )
   10     1      19.9246      0.3913     -0.0010          25.9293      0.2123      0.0149
          2       0.2115     18.2147      0.4102           0.0227     23.7815      0.3277
          3       0.0058      0.0780     21.3696           0.0196     -0.0090     27.2323
          (      19.8363      3.2436     -0.1281 ) (      25.6477      3.4722     -0.2484 )
   11     1      19.7556     -0.3875      0.4158          25.7603     -0.5665      0.4316
          2      -0.2309     21.3234     -0.6960          -0.4197     26.8902     -0.7786
          3      -0.0099     -0.9924     20.6291           0.0039     -1.0794     26.4917
          (      20.5694      2.2581      0.6721 ) (      26.3807      2.2406      0.7365 )
   12     1      19.7882      0.1607     -0.1192          25.7929     -0.0182     -0.1034
          2       0.5939     19.3214      0.4441           0.4051     24.8882      0.3616
          3       0.1714      1.1125     20.3817           0.1852      1.0255     26.2443
          (      19.8304      2.0305     -0.0364 ) (      25.6418      1.9787     -0.2363 )
   13     1      21.3295      0.0118      0.2412          27.3342     -0.1671      0.2571
          2      -0.6935     24.7470     -0.9045          -0.8823     30.3138     -0.9870
          3      -0.2198     -1.1941     18.5500          -0.2060     -1.2811     24.4127
          (      21.5422      6.5749      0.1111 ) (      27.3536      6.4064      0.0471 )
   14     1      17.9112     -0.4550     -0.1885          23.9159     -0.6340     -0.1726
          2      -0.4215     19.7835      0.8604          -0.6103     25.3503      0.7779
          3      -0.3019      0.6771     20.6965          -0.2881      0.5901     26.5591
          (      19.4637      3.3794      0.0668 ) (      25.2751      3.2586      0.0693 )
   15     1      20.5358      0.0906     -0.0715          26.5405     -0.0883     -0.0556
          2      -0.3602     19.7480      0.7892          -0.5490     25.3147      0.7067
          3      -0.3295      0.6095     24.2270          -0.3156      0.5224     30.0896
          (      21.5036      4.7167      0.6160 ) (      27.3149      5.0076      0.4344 )
   16     1      18.8381     -0.0075      1.0721          24.8428     -0.1864      1.0879
          2       0.2063     19.6339     -0.4313           0.0175     25.2007     -0.5138
          3       0.8511     -0.4047     22.7330           0.8649     -0.4917     28.5957
          (      20.4017      4.4238      0.5261 ) (      26.2130      4.3030      0.7527 )
   17     1      19.4374      0.1110      0.1780          25.4420     -0.0679      0.1939
          2      -0.6392     21.0619     -1.2697          -0.8281     26.6287     -1.3522
          3       0.0453     -1.5969     22.9338           0.0592     -1.6840     28.7965
          (      21.1444      4.3315      0.5698 ) (      26.9557      4.3715      0.6326 )
   18     1      21.4151      0.0856      0.0214          27.4198     -0.0933      0.0372
          2      -0.0517     20.1637      0.4148          -0.2405     25.7305      0.3323
          3       0.0385      0.6971     20.7643           0.0523      0.6100     26.6270
          (      20.7810      1.5866     -0.5884 ) (      26.5924      1.9230     -0.3676 )
   19     1      20.3241      0.0566     -0.1335          26.3288     -0.1223     -0.1176
          2       0.1212     19.9129     -0.3763          -0.0676     25.4796     -0.4589
          3       0.0187     -0.4158     22.4434           0.0325     -0.5028     28.3061
          (      20.8935      2.6669      0.6284 ) (      26.7048      2.9967      0.3660 )
   20     1      19.5317     -0.1000     -0.4781          25.5364     -0.2789     -0.4623
          2      -0.2678     18.8048      0.8690          -0.4566     24.3716      0.7864
          3      -0.4008      0.9664     24.0905          -0.3870      0.8794     29.9532
          (      20.8090      5.6542      0.6945 ) (      26.6204      5.9433      0.5368 )
   21     1      22.5879     -0.1084     -0.0842          28.5926     -0.2873     -0.0683
          2      -0.0832     19.2818      0.2303          -0.2720     24.8485      0.1478
          3      -0.0451      0.8625     21.7577          -0.0313      0.7755     27.6204
          (      21.2091      3.4346     -0.5715 ) (      27.0205      3.8659     -0.5163 )
   22     1      19.9547      0.0845     -0.0699          25.9594     -0.0944     -0.0540
          2       0.1499     18.3511      0.4867          -0.0389     23.9179      0.4042
          3      -0.2284      0.0040     21.4313          -0.2146     -0.0831     27.2939
          (      19.9124      3.1421     -0.0378 ) (      25.7237      3.4070     -0.1968 )
   23     1      19.6371     -0.0258      0.3319          25.6418     -0.2047      0.3478
          2      -0.3185     23.2358      1.0969          -0.5073     28.8025      1.0144
          3       0.0466      0.9438     18.1801           0.0604      0.8567     24.0427
          (      20.3510      5.4851      0.3774 ) (      26.1623      5.1830      0.2952 )
   24     1      18.0365     -0.0440     -0.1455          24.0412     -0.2229     -0.1297
          2       0.2818     18.5318      0.5388           0.0930     24.0985      0.4563
          3       0.1831     -0.2705     21.7409           0.1969     -0.3575     27.6036
          (      19.4364      3.7373      0.7090 ) (      25.2478      3.6066      0.9209 )
   25     1      19.7707     -0.0457     -0.0170          25.7754     -0.2247     -0.0011
          2      -0.0110     23.8693      1.0678          -0.1998     29.4361      0.9853
          3      -0.3496      0.8473     17.8200          -0.3358      0.7603     23.6827
          (      20.4867      6.3608      0.3310 ) (      26.2980      6.0351      0.2629 )
   26     1      19.7242     -0.2620     -0.1986          25.7289     -0.4409     -0.1827
          2       0.2538     18.8183      1.0096           0.0650     24.3851      0.9271
          3       0.0845      0.6726     20.4359           0.0983      0.5856     26.2985
          (      19.6595      2.3367     -0.0800 ) (      25.4708      2.4681     -0.3187 )
   27     1      21.2272     -0.0400      0.2295          27.2319     -0.2189      0.2454
          2      -0.8016     25.0248     -0.7379          -0.9904     30.5916     -0.8205
          3       0.2536     -0.8386     18.4781           0.2674     -0.9256     24.3408
          (      21.5767      6.7973      0.1709 ) (      27.3881      6.6121      0.1172 )
   28     1      17.7522      0.4453      0.3196          23.7569      0.2664      0.3354
          2       0.2203     19.2270      1.3046           0.0315     24.7938      1.2220
          3       0.3629      0.6975     20.6705           0.3768      0.6105     26.5332
          (      19.2166      3.5684      0.4063 ) (      25.0279      3.2626      0.5772 )
   29     1     552.3719     -6.3497     -4.0515         558.3766     -6.5287     -4.0356
          2      -2.8360    551.3938    -11.4762          -3.0248    556.9606    -11.5587
          3       1.3716     -6.9361    589.8494           1.3855     -7.0231    595.7121
          (     564.5384     46.1207      0.5650 ) (     570.3497     46.4704      0.5476 )
   30     1     559.4361     -0.7765     -5.7676         565.4408     -0.9554     -5.7517
          2      -2.2225    561.9831      5.0542          -2.4113    567.5499      4.9717
          3      -4.3062      4.6866    537.7080          -4.2924      4.5996    543.5707
          (     553.0424     28.5134     -0.6203 ) (     558.8538     28.4341     -0.6107 )
   31     1     550.6935      0.1703      2.1135         556.6981     -0.0086      2.1294
          2       0.7361    554.3815      0.1455           0.5473    559.9483      0.0630
          3       1.1218     -3.8077    564.5508           1.1356     -3.8947    570.4135
          (     556.5419     14.6395      0.4793 ) (     562.3533     14.4919      0.5488 )
   32     1     554.1140     -1.2318     -2.1735         560.1187     -1.4108     -2.1576
          2      -4.7014    556.8065    -26.6929          -4.8902    562.3732    -26.7755
          3       0.8641    -27.4484    584.8915           0.8780    -27.5355    590.7541
          (     565.2706     61.5898      0.5163 ) (     571.0820     61.9233      0.5024 )
   33     1     531.7320      0.3685      2.9887         537.7367      0.1896      3.0046
          2      -2.6008    531.1827    -16.3246          -2.7896    536.7495    -16.4071
          3       2.5151      0.7970    551.9580           2.5289      0.7099    557.8207
          (     538.2909     26.3287      0.7890 ) (     544.1023     26.7149      0.7551 )
   34     1     558.4528      3.7482     12.0870         564.4574      3.5693     12.1029
          2      -5.4889    563.3723      1.8916          -5.6777    568.9391      1.8091
          3       2.9132      1.3707    536.5840           2.9270      1.2837    542.4466
          (     552.8030     29.3829     -0.8097 ) (     558.6144     29.1608     -0.8269 )
   35     1     553.9907      2.0943      0.8906         559.9953      1.9154      0.9065
          2       1.6009    558.5499     -0.3678           1.4120    564.1167     -0.4503
          3      -2.5080     -3.4758    563.9686          -2.4941     -3.5628    569.8313
          (     558.8364     11.4166      0.1085 ) (     564.6478     11.2113      0.1952 )
   36     1     538.5803      2.3546     -0.5797         544.5850      2.1756     -0.5638
          2       6.6837    548.6655    -21.9429           6.4949    554.2322    -22.0254
          3       1.4421    -20.5467    578.2032           1.4560    -20.6337    584.0659
          (     555.1497     55.5548      0.6954 ) (     560.9610     55.5112      0.7038 )
   37     1     614.7309     23.2646    -27.6717         620.7356     23.0857    -27.6558
          2      24.7658    628.1940    -25.0908          24.5770    633.7607    -25.1733
          3       8.4645    -10.6478    620.7780           8.4783    -10.7348    626.6407
          (     621.2343     61.4790      0.5310 ) (     627.0457     61.1814      0.5341 )
   38     1     739.3573     -4.4260    -31.4529         745.3620     -4.6049    -31.4370
          2     -32.4020    677.2760      1.8184         -32.5908    682.8428      1.7359
          3      17.2205      6.7731    750.2133          17.2343      6.6861    756.0759
          (     722.2822     83.7022     -0.5930 ) (     728.0936     84.0876     -0.5981 )
   39     1     626.8965     -3.9008    -26.6937         632.9012     -4.0797    -26.6778
          2       1.6859    602.5667    -10.9458           1.4971    608.1335    -11.0283
          3       0.2687     -3.4896    624.9158           0.2825     -3.5766    630.7785
          (     618.1263     40.2353      0.2061 ) (     623.9377     40.6339      0.1877 )
   40     1     669.0170      0.4734    -34.7381         675.0217      0.2945    -34.7222
          2      -4.3988    728.8886    -21.9624          -4.5876    734.4553    -22.0449
          3      11.6357     11.1183    747.2358          11.6495     11.0313    753.0984
          (     715.0471     82.9023     -0.4610 ) (     720.8585     82.7872     -0.4531 )
   41     1    1046.0046     -7.0322      7.2239        1052.0093     -7.2111      7.2398
          2     -31.0178   1056.7583      8.7777         -31.2066   1062.3251      8.6952
          3       8.1247     -5.8311   1035.9449           8.1385     -5.9181   1041.8076
          (    1046.2360     45.1528      0.3571 ) (    1052.0473     45.2915      0.3624 )
   42     1    1155.8780    -15.5551      3.3636        1161.8827    -15.7340      3.3795
          2     -11.8769   1104.2973     13.8312         -12.0657   1109.8640     13.7487
          3       7.5982     25.3670   1112.0172           7.6121     25.2800   1117.8798
          (    1124.0641     73.9531     -0.1407 ) (    1129.8755     74.3073     -0.1338 )
   43     1    1137.6960    -10.7137     -0.8725        1143.7007    -10.8926     -0.8567
          2     -18.2751   1109.5668      5.6460         -18.4640   1115.1335      5.5635
          3      -1.6300      4.8799   1109.6339          -1.6162      4.7929   1115.4965
          (    1118.9656     42.9956      0.5116 ) (    1124.7769     43.4181      0.5117 )
   44     1    1088.2938    -34.5112    -10.3066        1094.2984    -34.6901    -10.2907
          2     -11.0345   1064.6254      6.1303         -11.2233   1070.1922      6.0478
          3      -7.1262      6.7871   1071.6774          -7.1123      6.7001   1077.5401
          (    1074.8655     54.8266      0.3600 ) (    1080.6769     55.2988      0.3517 )
   45     1    1159.7542     -4.3085     -5.3885        1165.7589     -4.4875     -5.3726
          2      -3.4013   1139.1871    -21.8952          -3.5901   1144.7539    -21.9777
          3      -4.9252     -5.4858   1097.4487          -4.9114     -5.5728   1103.3113
          (    1132.1300     67.7696     -0.4810 ) (    1137.9414     68.0310     -0.4700 )
   46     1    1051.9139    -16.5834     -6.2520        1057.9186    -16.7623     -6.2361
          2     -27.2334   1073.9654     39.8107         -27.4223   1079.5321     39.7282
          3       0.2657     24.0473   1046.8381           0.2795     23.9603   1052.7008
          (    1057.5725     81.0814      0.3646 ) (    1063.3839     81.0533      0.3600 )
   47     1    1150.3592    -12.7008     -2.1040        1156.3639    -12.8797     -2.0881
          2     -12.8020   1068.6902     17.3199         -12.9909   1074.2570     17.2373
          3      -1.2123     19.7396   1102.4779          -1.1984     19.6526   1108.3406
          (    1107.1758     93.5562     -0.0787 ) (    1112.9872     93.9683     -0.0765 )
   48     1    1148.3324     -2.2762     -2.7841        1154.3371     -2.4551     -2.7682
          2      -7.4077   1100.1897      8.8079          -7.5965   1105.7565      8.7253
          3      -0.7524     19.3046   1109.9657          -0.7386     19.2176   1115.8284
          (    1119.4959     59.0484      0.0077 ) (    1125.3073     59.3591      0.0149 )
   49     1    1082.3661    -20.1178     11.7295        1088.3708    -20.2968     11.7454
          2      -3.4044   1072.3077     -3.0783          -3.5932   1077.8744     -3.1608
          3      11.3291      7.9296   1069.7975          11.3429      7.8426   1075.6601
          (    1074.8238     35.7804      0.1109 ) (    1080.6351     36.0994      0.1268 )
   50     1    1151.9900     -8.6362      8.1856        1157.9947     -8.8151      8.2015
          2     -15.7665   1115.5386     -6.3500         -15.9553   1121.1053     -6.4326
          3       1.4540     11.2801   1103.4587           1.4678     11.1930   1109.3213
          (    1123.6624     54.2156      0.5774 ) (    1129.4738     54.4268      0.5925 )
```

The susceptibility's mean is -225.8. For a cell of 609.6 Å³ that is -0.615×10⁻⁶ by volume, so the sample's own field adds −(8π/3) × (-0.615) = 5.15 ppm. Atom 1's tensor without that term has the diagonal 18.73, 19.74, 22.84, whose mean is 20.44. With the term, and averaged over like atoms, H1 has 25.59 ppm. Like atoms differ by at most 0.00 ppm before they are averaged.

| Site | σ₁₁ | σ₂₂ | σ₃₃ | Isotropic |
| --- | --- | --- | --- | --- |
| H1 | 23.9 | 24.6 | 28.3 | 25.6 |
| H2 | 22.7 | 22.9 | 26.0 | 23.9 |
| H3 | 24.2 | 25.0 | 28.8 | 26.0 |
| H4 | 24.4 | 26.2 | 26.7 | 25.8 |
| H5 | 24.7 | 25.5 | 29.3 | 26.5 |
| H6 | 23.6 | 24.8 | 29.5 | 26.0 |
| H7 | 25.2 | 26.8 | 28.6 | 26.8 |
| H8 | 25.5 | 25.7 | 27.1 | 26.1 |
| H9 | 25.1 | 25.8 | 29.3 | 26.7 |
| H10 | 23.1 | 25.3 | 26.6 | 25.0 |
| H11 | 24.9 | 25.2 | 27.1 | 25.7 |
| H12 | 23.9 | 25.2 | 25.9 | 25.0 |
| H13 | 23.5 | 26.6 | 30.0 | 26.7 |
| H14 | 23.0 | 24.6 | 26.3 | 24.6 |
| H15 | 24.5 | 26.0 | 29.5 | 26.7 |
| H16 | 24.0 | 24.5 | 28.2 | 25.6 |
| H17 | 24.6 | 25.4 | 28.9 | 26.3 |
| H18 | 24.8 | 26.2 | 26.8 | 25.9 |
| H19 | 24.7 | 25.7 | 27.7 | 26.0 |
| H20 | 23.5 | 24.9 | 29.4 | 26.0 |
| H21 | 24.1 | 27.0 | 28.0 | 26.4 |
| H22 | 23.2 | 25.3 | 26.6 | 25.1 |
| H23 | 23.1 | 25.0 | 28.4 | 25.5 |
| H24 | 23.3 | 23.5 | 26.9 | 24.6 |
| H25 | 22.9 | 25.1 | 28.9 | 25.6 |
| H26 | 23.4 | 25.1 | 25.9 | 24.8 |
| H27 | 23.5 | 26.5 | 30.2 | 26.7 |
| H28 | 23.1 | 23.7 | 26.3 | 24.4 |
| Mg1 | 550.7 | 561.3 | 597.1 | 569.7 |
| Mg2 | 541.1 | 564.0 | 569.6 | 558.2 |
| Mg3 | 555.8 | 559.0 | 570.2 | 561.7 |
| Mg4 | 544.6 | 560.1 | 606.5 | 570.4 |
| Mg5 | 533.4 | 536.7 | 560.1 | 543.4 |
| Mg6 | 539.3 | 566.0 | 568.5 | 558.0 |
| Mg7 | 558.8 | 563.2 | 569.9 | 564.0 |
| Mg8 | 539.1 | 547.3 | 594.5 | 560.3 |
| S1 | 601.3 | 615.5 | 662.4 | 626.4 |
| S2 | 677.0 | 744.2 | 761.1 | 727.4 |
| S3 | 604.2 | 620.8 | 644.9 | 623.3 |
| S4 | 672.6 | 732.7 | 755.3 | 720.2 |
| Ca1 | 1031.4 | 1045.9 | 1076.8 | 1051.4 |
| Ca2 | 1090.4 | 1132.5 | 1164.8 | 1129.2 |
| Ca3 | 1106.1 | 1116.7 | 1149.6 | 1124.1 |
| Ca4 | 1055.6 | 1073.5 | 1111.0 | 1080.0 |
| Ca5 | 1097.9 | 1147.9 | 1166.0 | 1137.3 |
| Ca6 | 1027.0 | 1053.0 | 1108.1 | 1062.7 |
| Ca7 | 1064.1 | 1114.7 | 1158.2 | 1112.3 |
| Ca8 | 1095.1 | 1124.3 | 1154.5 | 1124.6 |
| Ca9 | 1062.7 | 1078.4 | 1098.8 | 1080.0 |
| Ca10 | 1106.9 | 1118.1 | 1161.4 | 1128.8 |

| Site | Atoms | Isotropic shielding (ppm) | Span (ppm) | Skew |
| --- | --- | --- | --- | --- |
| H1 | 1 | 25.7 ± 0.1 | 3.8 ± 0.6 | +0.81 |
| H2 | 1 | 23.9 ± 0.1 | 3.0 ± 0.3 | +0.90 |
| H3 | 1 | 26.4 ± 0.4 | 4.3 ± 0.2 | +0.40 |
| H4 | 1 | 26.1 ± 0.3 | 2.6 ± 0.2 | -0.22 |
| H5 | 1 | 26.6 ± 0.1 | 4.4 ± 0.2 | +0.68 |
| H6 | 1 | 25.9 ± <0.1 | 6.0 ± 0.1 | +0.61 |
| H7 | 1 | 26.7 ± 0.1 | 3.1 ± 0.3 | -0.04 |
| H8 | 1 | 26.2 ± 0.1 | 1.6 ± <0.1 | +0.49 |
| H9 | 1 | 26.6 ± 0.1 | 4.3 ± 0.2 | +0.57 |
| H10 | 1 | 25.1 ± 0.1 | 3.2 ± 0.2 | -0.33 |
| H11 | 1 | 25.9 ± 0.2 | 2.3 ± 0.1 | +0.65 |
| H12 | 1 | 25.4 ± 0.4 | 2.0 ± <0.1 | -0.71 |
| H13 | 1 | 26.8 ± 0.1 | 6.5 ± 0.1 | -0.09 |
| H14 | 1 | 24.6 ± <0.1 | 3.0 ± 0.3 | +0.31 |
| H15 | 1 | 26.6 ± 0.1 | 5.1 ± 0.1 | +0.47 |
| H16 | 1 | 25.8 ± 0.3 | 3.7 ± 0.5 | +0.84 |
| H17 | 1 | 26.5 ± 0.2 | 3.5 ± 0.9 | +0.94 |
| H18 | 1 | 26.2 ± 0.2 | 2.4 ± 0.4 | -0.11 |
| H19 | 1 | 26.1 ± 0.1 | 2.7 ± 0.3 | +0.38 |
| H20 | 1 | 26.0 ± <0.1 | 5.9 ± <0.1 | +0.50 |
| H21 | 1 | 26.2 ± 0.1 | 3.7 ± 0.2 | -0.69 |
| H22 | 1 | 25.1 ± 0.1 | 3.3 ± 0.1 | -0.30 |
| H23 | 1 | 25.6 ± 0.1 | 5.5 ± 0.3 | +0.25 |
| H24 | 1 | 24.9 ± 0.4 | 3.2 ± 0.4 | +0.71 |
| H25 | 1 | 25.6 ± <0.1 | 6.1 ± 0.1 | +0.22 |
| H26 | 1 | 25.2 ± 0.4 | 1.8 ± 0.6 | -0.60 |
| H27 | 1 | 26.8 ± 0.1 | 6.6 ± <0.1 | -0.02 |
| H28 | 1 | 24.6 ± 0.2 | 3.1 ± 0.2 | +0.40 |
| Mg1 | 1 | 565.0 ± 4.7 | 50.0 ± 3.6 | +0.86 |
| Mg2 | 1 | 553.9 ± 4.3 | 24.9 ± 3.6 | -0.27 |
| Mg3 | 1 | 560.6 ± 1.1 | 16.3 ± 1.9 | +0.28 |
| Mg4 | 1 | 571.1 ± 0.7 | 60.1 ± 1.8 | +0.53 |
| Mg5 | 1 | 541.5 ± 1.9 | 27.7 ± 1.0 | +0.81 |
| Mg6 | 1 | 553.9 ± 4.0 | 27.1 ± 2.1 | -0.02 |
| Mg7 | 1 | 561.1 ± 2.9 | 14.8 ± 3.7 | +0.23 |
| Mg8 | 1 | 561.6 ± 1.3 | 52.3 ± 3.1 | +0.73 |
| S1 | 1 | 614.0 ± 12.4 | 73.2 ± 12.1 | +0.17 |
| S2 | 1 | 730.6 ± 3.2 | 39.0 ± 45.1 | +0.33 |
| S3 | 1 | 611.0 ± 12.3 | 64.9 ± 24.2 | -0.42 |
| S4 | 1 | 731.7 ± 11.5 | 40.2 ± 42.5 | -0.33 |
| Ca1 | 1 | 1048.2 ± 3.2 | 9.1 ± 36.3 | +0.07 |
| Ca2 | 1 | 1133.9 ± 4.6 | 59.8 ± 14.6 | +0.14 |
| Ca3 | 1 | 1115.5 ± 8.6 | 23.1 ± 20.4 | -0.42 |
| Ca4 | 1 | 1073.1 ± 7.0 | 36.4 ± 19.0 | +0.38 |
| Ca5 | 1 | 1124.7 ± 12.6 | 52.0 ± 16.1 | -0.22 |
| Ca6 | 1 | 1057.5 ± 5.2 | 56.7 ± 24.4 | +0.73 |
| Ca7 | 1 | 1124.7 ± 12.3 | 63.4 ± 30.6 | +0.16 |
| Ca8 | 1 | 1129.4 ± 4.7 | 54.4 ± 5.0 | +0.00 |
| Ca9 | 1 | 1070.3 ± 9.6 | 39.3 ± 3.1 | +0.20 |
| Ca10 | 1 | 1125.6 ± 3.2 | 36.5 ± 18.0 | -0.09 |

### Ca19Mg8H54, a competing phase

Within 0.02 Å its space group is Im-3, and its cell of 81 atoms has these vectors in Å, which fix x, y and z: a₁ = (-6.0515, 6.0515, 6.0515); a₂ = (6.0515, -6.0515, 6.0515); a₃ = (6.0515, 6.0515, -6.0515). Each atom's number in VASP's tables for this cell (a supercell has its own), its site and its fractional coordinates are:

```
  1 H1    0.71891 0.19801 0.14105
  2 H1    0.28109 0.42214 0.47911
  3 H1    0.05696 0.57786 0.85895
  4 H1    0.94304 0.80199 0.52089
  5 H1    0.80199 0.52089 0.94304
  6 H1    0.57786 0.85895 0.05696
  7 H1    0.42214 0.47911 0.28109
  8 H1    0.19801 0.14105 0.71891
  9 H1    0.47911 0.28109 0.42214
 10 H1    0.14105 0.71891 0.19801
 11 H1    0.52089 0.94304 0.80199
 12 H1    0.85895 0.05696 0.57786
 13 H1    0.28109 0.80199 0.85895
 14 H1    0.71891 0.57786 0.52089
 15 H1    0.94304 0.42214 0.14105
 16 H1    0.05696 0.19801 0.47911
 17 H1    0.19801 0.47911 0.05696
 18 H1    0.42214 0.14105 0.94304
 19 H1    0.57786 0.52089 0.71891
 20 H1    0.80199 0.85895 0.28109
 21 H1    0.52089 0.71891 0.57786
 22 H1    0.85895 0.28109 0.80199
 23 H1    0.47911 0.05696 0.19801
 24 H1    0.14105 0.94304 0.42214
 25 H2    0.42141 0.60299 0.81842
 26 H2    0.57859 0.39701 0.18158
 27 H2    0.78457 0.60299 0.18158
 28 H2    0.21543 0.39701 0.81842
 29 H2    0.39701 0.81842 0.21543
 30 H2    0.60299 0.18158 0.78457
 31 H2    0.39701 0.18158 0.57859
 32 H2    0.60299 0.81842 0.42141
 33 H2    0.18158 0.57859 0.39701
 34 H2    0.81842 0.42141 0.60299
 35 H2    0.81842 0.21543 0.39701
 36 H2    0.18158 0.78457 0.60299
 37 H3    0.71862 0.82828 0.89034
 38 H3    0.28138 0.17172 0.10966
 39 H3    0.93794 0.82828 0.10966
 40 H3    0.06206 0.17172 0.89034
 41 H3    0.17172 0.89034 0.06206
 42 H3    0.82828 0.10966 0.93794
 43 H3    0.17172 0.10966 0.28138
 44 H3    0.82828 0.89034 0.71862
 45 H3    0.10966 0.28138 0.17172
 46 H3    0.89034 0.71862 0.82828
 47 H3    0.89034 0.06206 0.17172
 48 H3    0.10966 0.93794 0.82828
 49 H4    0.50000 0.61401 0.11401
 50 H4    0.50000 0.38599 0.88599
 51 H4    0.38599 0.88599 0.50000
 52 H4    0.61401 0.11401 0.50000
 53 H4    0.11401 0.50000 0.61401
 54 H4    0.88599 0.50000 0.38599
 55 Mg1   0.68590 0.00000 0.00000
 56 Mg1   0.31410 0.31410 0.31410
 57 Mg1   0.00000 0.68590 0.00000
 58 Mg1   0.00000 0.00000 0.68590
 59 Mg1   0.31410 0.00000 0.00000
 60 Mg1   0.68590 0.68590 0.68590
 61 Mg1   0.00000 0.31410 0.00000
 62 Mg1   0.00000 0.00000 0.31410
 63 Ca1   0.34109 0.68733 0.65376
 64 Ca1   0.65891 0.31267 0.34624
 65 Ca1   0.03357 0.68733 0.34624
 66 Ca1   0.96642 0.31267 0.65376
 67 Ca1   0.31267 0.65376 0.96642
 68 Ca1   0.68733 0.34624 0.03357
 69 Ca1   0.31267 0.34624 0.65891
 70 Ca1   0.68733 0.65376 0.34109
 71 Ca1   0.34624 0.65891 0.31267
 72 Ca1   0.65376 0.34109 0.68733
 73 Ca1   0.65376 0.96642 0.31267
 74 Ca1   0.34624 0.03357 0.68733
 75 Ca2   0.00000 0.33141 0.33141
 76 Ca2   0.00000 0.66859 0.66859
 77 Ca2   0.66859 0.66859 0.00000
 78 Ca2   0.33141 0.33141 0.00000
 79 Ca2   0.33141 0.00000 0.33141
 80 Ca2   0.66859 0.00000 0.66859
 81 Ca3   0.00000 0.00000 0.00000
```

| Site | Atoms in the cell | Neighbours (within 1.2 times either atom's nearest, as they are or scaled by covalent radii, with no atom but hydrogen between; a cation among anions lists only those) |
| --- | --- | --- |
| H1 | 24 | 1 Mg at 1.94 Å; 3 Ca at 2.25–2.48 Å; 2 H at 2.45–2.75 Å |
| H2 | 12 | 4 Ca at 2.24–2.34 Å; 4 H at 2.45–2.77 Å |
| H3 | 12 | 2 Mg at 1.99 Å; 2 Ca at 2.34–2.47 Å |
| H4 | 6 | 4 Ca at 2.32–2.46 Å; 7 H at 2.75–2.77 Å |
| Mg1 | 8 | 6 H at 1.94–1.99 Å |
| Ca1 | 12 | 8 H at 2.24–2.48 Å |
| Ca2 | 6 | 10 H at 2.34–2.47 Å |
| Ca3 | 1 | 12 H at 2.47 Å |

The main mesh makes the crystal repeat after at least 12.1 Å, with 2 k-points. On it r²SCAN-L's least direct gap is 3.95 eV. VASP's susceptibility, in 10⁻⁶ cm³ per mole of cells, and its tensors, in ppm, are:

```
Approximate magnetic susceptibility, vGv (10^-6 cm^3/mole)
     1       -295.145153         -0.000000          0.000000
     2         -0.000000       -295.145153         -0.000000
     3         -0.000000          0.000000       -295.145153

CSA tensor (J. Mason, Solid State Nucl. Magn. Reson. 2, 285 (1993))
  for chemical shielding  (including the isotropic core contribution)
  BDIR labels direction of applied magnetic field (i.e. B0)
  For BDIR==1, B0 along x-axis, etc.
  Induced field listed along cartesian directions for each BDIR
 ------------------------------------------------------------------------------------------
                 EXCLUDING G=0 CONTRIBUTION              INCLUDING G=0 CONTRIBUTION
 ------------------------------------------------------------------------------------------
  ion  BDIR            X           Y           Z                X           Y           Z
          (   iso_shield        span        skew ) (   iso_shield        span        skew )
 ------------------------------------------------------------------------------------------
    1     1      22.0529     -0.1883     -0.0352          27.0522     -0.1883     -0.0352
          2      -0.6252     22.2374     -0.4855          -0.6252     27.2367     -0.4855
          3      -0.0084     -0.3058     21.2807          -0.0084     -0.3058     26.2800
          (      21.8570      1.5227      0.0494 ) (      26.8563      1.5227      0.0494 )
    2     1      22.0529      0.1883      0.0352          27.0522      0.1883      0.0352
          2       0.6252     22.2374     -0.4855           0.6252     27.2367     -0.4855
          3       0.0084     -0.3058     21.2807           0.0084     -0.3058     26.2800
          (      21.8570      1.5227      0.0494 ) (      26.8563      1.5227      0.0494 )
    3     1      22.0529     -0.1883      0.0352          27.0522     -0.1883      0.0352
          2      -0.6252     22.2374      0.4855          -0.6252     27.2367      0.4855
          3       0.0084      0.3058     21.2807           0.0084      0.3058     26.2800
          (      21.8570      1.5227      0.0494 ) (      26.8563      1.5227      0.0494 )
    4     1      22.0529      0.1883     -0.0352          27.0522      0.1883     -0.0352
          2       0.6252     22.2374      0.4855           0.6252     27.2367      0.4855
          3      -0.0084      0.3058     21.2807          -0.0084      0.3058     26.2800
          (      21.8570      1.5227      0.0494 ) (      26.8563      1.5227      0.0494 )
    5     1      22.2374      0.4855      0.6252          27.2367      0.4855      0.6252
          2       0.3058     21.2807     -0.0084           0.3058     26.2800     -0.0084
          3       0.1883     -0.0352     22.0529           0.1883     -0.0352     27.0522
          (      21.8570      1.5227      0.0494 ) (      26.8563      1.5227      0.0494 )
    6     1      22.2374      0.4855     -0.6252          27.2367      0.4855     -0.6252
          2       0.3058     21.2807      0.0084           0.3058     26.2800      0.0084
          3      -0.1883      0.0352     22.0529          -0.1883      0.0352     27.0522
          (      21.8570      1.5227      0.0494 ) (      26.8563      1.5227      0.0494 )
    7     1      22.2374     -0.4855      0.6252          27.2367     -0.4855      0.6252
          2      -0.3058     21.2807      0.0084          -0.3058     26.2800      0.0084
          3       0.1883      0.0352     22.0529           0.1883      0.0352     27.0522
          (      21.8570      1.5227      0.0494 ) (      26.8563      1.5227      0.0494 )
    8     1      22.2374     -0.4855     -0.6252          27.2367     -0.4855     -0.6252
          2      -0.3058     21.2807     -0.0084          -0.3058     26.2800     -0.0084
          3      -0.1883     -0.0352     22.0529          -0.1883     -0.0352     27.0522
          (      21.8570      1.5227      0.0494 ) (      26.8563      1.5227      0.0494 )
    9     1      21.2807      0.0084     -0.3058          26.2800      0.0084     -0.3058
          2       0.0352     22.0529      0.1883           0.0352     27.0522      0.1883
          3      -0.4855      0.6252     22.2374          -0.4855      0.6252     27.2367
          (      21.8570      1.5227      0.0494 ) (      26.8563      1.5227      0.0494 )
   10     1      21.2807     -0.0084     -0.3058          26.2800     -0.0084     -0.3058
          2      -0.0352     22.0529     -0.1883          -0.0352     27.0522     -0.1883
          3      -0.4855     -0.6252     22.2374          -0.4855     -0.6252     27.2367
          (      21.8570      1.5227      0.0494 ) (      26.8563      1.5227      0.0494 )
   11     1      21.2807     -0.0084      0.3058          26.2800     -0.0084      0.3058
          2      -0.0352     22.0529      0.1883          -0.0352     27.0522      0.1883
          3       0.4855      0.6252     22.2374           0.4855      0.6252     27.2367
          (      21.8570      1.5227      0.0494 ) (      26.8563      1.5227      0.0494 )
   12     1      21.2807      0.0084      0.3058          26.2800      0.0084      0.3058
          2       0.0352     22.0529     -0.1883           0.0352     27.0522     -0.1883
          3       0.4855     -0.6252     22.2374           0.4855     -0.6252     27.2367
          (      21.8570      1.5227      0.0494 ) (      26.8563      1.5227      0.0494 )
   13     1      22.0529     -0.1883     -0.0352          27.0522     -0.1883     -0.0352
          2      -0.6252     22.2374     -0.4855          -0.6252     27.2367     -0.4855
          3      -0.0084     -0.3058     21.2807          -0.0084     -0.3058     26.2800
          (      21.8570      1.5227      0.0494 ) (      26.8563      1.5227      0.0494 )
   14     1      22.0529      0.1883      0.0352          27.0522      0.1883      0.0352
          2       0.6252     22.2374     -0.4855           0.6252     27.2367     -0.4855
          3       0.0084     -0.3058     21.2807           0.0084     -0.3058     26.2800
          (      21.8570      1.5227      0.0494 ) (      26.8563      1.5227      0.0494 )
   15     1      22.0529     -0.1883      0.0352          27.0522     -0.1883      0.0352
          2      -0.6252     22.2374      0.4855          -0.6252     27.2367      0.4855
          3       0.0084      0.3058     21.2807           0.0084      0.3058     26.2800
          (      21.8570      1.5227      0.0494 ) (      26.8563      1.5227      0.0494 )
   16     1      22.0529      0.1883     -0.0352          27.0522      0.1883     -0.0352
          2       0.6252     22.2374      0.4855           0.6252     27.2367      0.4855
          3      -0.0084      0.3058     21.2807          -0.0084      0.3058     26.2800
          (      21.8570      1.5227      0.0494 ) (      26.8563      1.5227      0.0494 )
   17     1      22.2374      0.4855      0.6252          27.2367      0.4855      0.6252
          2       0.3058     21.2807     -0.0084           0.3058     26.2800     -0.0084
          3       0.1883     -0.0352     22.0529           0.1883     -0.0352     27.0522
          (      21.8570      1.5227      0.0494 ) (      26.8563      1.5227      0.0494 )
   18     1      22.2374      0.4855     -0.6252          27.2367      0.4855     -0.6252
          2       0.3058     21.2807      0.0084           0.3058     26.2800      0.0084
          3      -0.1883      0.0352     22.0529          -0.1883      0.0352     27.0522
          (      21.8570      1.5227      0.0494 ) (      26.8563      1.5227      0.0494 )
   19     1      22.2374     -0.4855      0.6252          27.2367     -0.4855      0.6252
          2      -0.3058     21.2807      0.0084          -0.3058     26.2800      0.0084
          3       0.1883      0.0352     22.0529           0.1883      0.0352     27.0522
          (      21.8570      1.5227      0.0494 ) (      26.8563      1.5227      0.0494 )
   20     1      22.2374     -0.4855     -0.6252          27.2367     -0.4855     -0.6252
          2      -0.3058     21.2807     -0.0084          -0.3058     26.2800     -0.0084
          3      -0.1883     -0.0352     22.0529          -0.1883     -0.0352     27.0522
          (      21.8570      1.5227      0.0494 ) (      26.8563      1.5227      0.0494 )
   21     1      21.2807      0.0084     -0.3058          26.2800      0.0084     -0.3058
          2       0.0352     22.0529      0.1883           0.0352     27.0522      0.1883
          3      -0.4855      0.6252     22.2374          -0.4855      0.6252     27.2367
          (      21.8570      1.5227      0.0494 ) (      26.8563      1.5227      0.0494 )
   22     1      21.2807     -0.0084     -0.3058          26.2800     -0.0084     -0.3058
          2      -0.0352     22.0529     -0.1883          -0.0352     27.0522     -0.1883
          3      -0.4855     -0.6252     22.2374          -0.4855     -0.6252     27.2367
          (      21.8570      1.5227      0.0494 ) (      26.8563      1.5227      0.0494 )
   23     1      21.2807     -0.0084      0.3058          26.2800     -0.0084      0.3058
          2      -0.0352     22.0529      0.1883          -0.0352     27.0522      0.1883
          3       0.4855      0.6252     22.2374           0.4855      0.6252     27.2367
          (      21.8570      1.5227      0.0494 ) (      26.8563      1.5227      0.0494 )
   24     1      21.2807      0.0084      0.3058          26.2800      0.0084      0.3058
          2       0.0352     22.0529     -0.1883           0.0352     27.0522     -0.1883
          3       0.4855     -0.6252     22.2374           0.4855     -0.6252     27.2367
          (      21.8570      1.5227      0.0494 ) (      26.8563      1.5227      0.0494 )
   25     1      21.3399      0.0000     -0.0000          26.3392      0.0000     -0.0000
          2       0.0000     23.4276      0.1680          -0.0000     28.4269      0.1680
          3       0.0000      0.3011     21.1462           0.0000      0.3011     26.1455
          (      21.9712      2.3291      0.8132 ) (      26.9705      2.3291      0.8132 )
   26     1      21.3399      0.0000      0.0000          26.3392      0.0000     -0.0000
          2       0.0000     23.4276      0.1680          -0.0000     28.4269      0.1680
          3      -0.0000      0.3011     21.1462          -0.0000      0.3011     26.1455
          (      21.9712      2.3291      0.8132 ) (      26.9705      2.3291      0.8132 )
   27     1      21.3399      0.0000     -0.0000          26.3392      0.0000     -0.0000
          2       0.0000     23.4276     -0.1680          -0.0000     28.4269     -0.1680
          3       0.0000     -0.3011     21.1462           0.0000     -0.3011     26.1455
          (      21.9712      2.3291      0.8132 ) (      26.9705      2.3291      0.8132 )
   28     1      21.3399     -0.0000     -0.0000          26.3392     -0.0000     -0.0000
          2      -0.0000     23.4276     -0.1680          -0.0000     28.4269     -0.1680
          3       0.0000     -0.3011     21.1462           0.0000     -0.3011     26.1455
          (      21.9712      2.3291      0.8132 ) (      26.9705      2.3291      0.8132 )
   29     1      23.4276     -0.1680     -0.0000          28.4269     -0.1680     -0.0000
          2      -0.3011     21.1462      0.0000          -0.3011     26.1455      0.0000
          3      -0.0000      0.0000     21.3399          -0.0000      0.0000     26.3392
          (      21.9712      2.3291      0.8132 ) (      26.9705      2.3291      0.8132 )
   30     1      23.4276     -0.1680      0.0000          28.4269     -0.1680     -0.0000
          2      -0.3011     21.1462      0.0000          -0.3011     26.1455      0.0000
          3      -0.0000      0.0000     21.3399          -0.0000      0.0000     26.3392
          (      21.9712      2.3291      0.8132 ) (      26.9705      2.3291      0.8132 )
   31     1      23.4276      0.1680     -0.0000          28.4269      0.1680     -0.0000
          2       0.3011     21.1462     -0.0000           0.3011     26.1455     -0.0000
          3      -0.0000     -0.0000     21.3399          -0.0000     -0.0000     26.3392
          (      21.9712      2.3291      0.8132 ) (      26.9705      2.3291      0.8132 )
   32     1      23.4276      0.1680      0.0000          28.4269      0.1680     -0.0000
          2       0.3011     21.1462     -0.0000           0.3011     26.1455     -0.0000
          3      -0.0000     -0.0000     21.3399          -0.0000     -0.0000     26.3392
          (      21.9712      2.3291      0.8132 ) (      26.9705      2.3291      0.8132 )
   33     1      21.1462      0.0000      0.3011          26.1455      0.0000      0.3011
          2       0.0000     21.3399     -0.0000          -0.0000     26.3392     -0.0000
          3       0.1680     -0.0000     23.4276           0.1680     -0.0000     28.4269
          (      21.9712      2.3291      0.8132 ) (      26.9705      2.3291      0.8132 )
   34     1      21.1462      0.0000      0.3011          26.1455      0.0000      0.3011
          2       0.0000     21.3399     -0.0000          -0.0000     26.3392     -0.0000
          3       0.1680      0.0000     23.4276           0.1680      0.0000     28.4269
          (      21.9712      2.3291      0.8132 ) (      26.9705      2.3291      0.8132 )
   35     1      21.1462     -0.0000     -0.3011          26.1455     -0.0000     -0.3011
          2       0.0000     21.3399      0.0000          -0.0000     26.3392      0.0000
          3      -0.1680      0.0000     23.4276          -0.1680      0.0000     28.4269
          (      21.9712      2.3291      0.8132 ) (      26.9705      2.3291      0.8132 )
   36     1      21.1462      0.0000     -0.3011          26.1455      0.0000     -0.3011
          2       0.0000     21.3399      0.0000          -0.0000     26.3392      0.0000
          3      -0.1680      0.0000     23.4276          -0.1680      0.0000     28.4269
          (      21.9712      2.3291      0.8132 ) (      26.9705      2.3291      0.8132 )
   37     1      22.4518      0.0000     -0.0000          27.4511      0.0000     -0.0000
          2       0.0000     21.3815     -0.1621          -0.0000     26.3809     -0.1621
          3      -0.0000      0.0175     21.9566          -0.0000      0.0175     26.9559
          (      21.9300      1.0792     -0.0989 ) (      26.9293      1.0792     -0.0989 )
   38     1      22.4518      0.0000     -0.0000          27.4511      0.0000     -0.0000
          2       0.0000     21.3815     -0.1621          -0.0000     26.3809     -0.1621
          3      -0.0000      0.0175     21.9566          -0.0000      0.0175     26.9559
          (      21.9300      1.0792     -0.0989 ) (      26.9293      1.0792     -0.0989 )
   39     1      22.4518      0.0000     -0.0000          27.4511      0.0000     -0.0000
          2      -0.0000     21.3815      0.1621          -0.0000     26.3809      0.1621
          3       0.0000     -0.0175     21.9566           0.0000     -0.0175     26.9559
          (      21.9300      1.0792     -0.0989 ) (      26.9293      1.0792     -0.0989 )
   40     1      22.4518      0.0000     -0.0000          27.4511      0.0000     -0.0000
          2      -0.0000     21.3815      0.1621          -0.0000     26.3809      0.1621
          3      -0.0000     -0.0175     21.9566          -0.0000     -0.0175     26.9559
          (      21.9300      1.0792     -0.0989 ) (      26.9293      1.0792     -0.0989 )
   41     1      21.3815      0.1621      0.0000          26.3809      0.1621     -0.0000
          2      -0.0175     21.9566      0.0000          -0.0175     26.9559      0.0000
          3       0.0000      0.0000     22.4518           0.0000      0.0000     27.4511
          (      21.9300      1.0792     -0.0989 ) (      26.9293      1.0792     -0.0989 )
   42     1      21.3815      0.1621     -0.0000          26.3809      0.1621     -0.0000
          2      -0.0175     21.9566      0.0000          -0.0175     26.9559      0.0000
          3       0.0000     -0.0000     22.4518           0.0000     -0.0000     27.4511
          (      21.9300      1.0792     -0.0989 ) (      26.9293      1.0792     -0.0989 )
   43     1      21.3815     -0.1621      0.0000          26.3809     -0.1621     -0.0000
          2       0.0175     21.9566     -0.0000           0.0175     26.9559     -0.0000
          3      -0.0000     -0.0000     22.4518          -0.0000     -0.0000     27.4511
          (      21.9300      1.0792     -0.0989 ) (      26.9293      1.0792     -0.0989 )
   44     1      21.3815     -0.1621      0.0000          26.3809     -0.1621     -0.0000
          2       0.0175     21.9566     -0.0000           0.0175     26.9559     -0.0000
          3      -0.0000     -0.0000     22.4518          -0.0000     -0.0000     27.4511
          (      21.9300      1.0792     -0.0989 ) (      26.9293      1.0792     -0.0989 )
   45     1      21.9566     -0.0000      0.0175          26.9559     -0.0000      0.0175
          2       0.0000     22.4518     -0.0000          -0.0000     27.4511     -0.0000
          3      -0.1621      0.0000     21.3815          -0.1621      0.0000     26.3809
          (      21.9300      1.0792     -0.0989 ) (      26.9293      1.0792     -0.0989 )
   46     1      21.9566     -0.0000      0.0175          26.9559     -0.0000      0.0175
          2      -0.0000     22.4518     -0.0000          -0.0000     27.4511     -0.0000
          3      -0.1621      0.0000     21.3815          -0.1621      0.0000     26.3809
          (      21.9300      1.0792     -0.0989 ) (      26.9293      1.0792     -0.0989 )
   47     1      21.9566      0.0000     -0.0175          26.9559      0.0000     -0.0175
          2       0.0000     22.4518      0.0000          -0.0000     27.4511      0.0000
          3       0.1621     -0.0000     21.3815           0.1621     -0.0000     26.3809
          (      21.9300      1.0792     -0.0989 ) (      26.9293      1.0792     -0.0989 )
   48     1      21.9566      0.0000     -0.0175          26.9559      0.0000     -0.0175
          2      -0.0000     22.4518      0.0000          -0.0000     27.4511      0.0000
          3       0.1621      0.0000     21.3815           0.1621      0.0000     26.3809
          (      21.9300      1.0792     -0.0989 ) (      26.9293      1.0792     -0.0989 )
   49     1      21.9548     -0.0000     -0.0000          26.9541     -0.0000     -0.0000
          2      -0.0000     23.0279      0.0000          -0.0000     28.0272      0.0000
          3       0.0000     -0.0000     21.7123           0.0000     -0.0000     26.7116
          (      22.2317      1.3156      0.6313 ) (      27.2310      1.3156      0.6313 )
   50     1      21.9548     -0.0000     -0.0000          26.9541     -0.0000     -0.0000
          2      -0.0000     23.0279      0.0000          -0.0000     28.0272      0.0000
          3      -0.0000      0.0000     21.7123          -0.0000      0.0000     26.7116
          (      22.2317      1.3156      0.6313 ) (      27.2310      1.3156      0.6313 )
   51     1      23.0279      0.0000      0.0000          28.0272      0.0000     -0.0000
          2      -0.0000     21.7123      0.0000          -0.0000     26.7116      0.0000
          3      -0.0000      0.0000     21.9548          -0.0000      0.0000     26.9541
          (      22.2317      1.3156      0.6313 ) (      27.2310      1.3156      0.6313 )
   52     1      23.0279      0.0000      0.0000          28.0272      0.0000     -0.0000
          2      -0.0000     21.7123      0.0000          -0.0000     26.7116      0.0000
          3       0.0000      0.0000     21.9548           0.0000      0.0000     26.9541
          (      22.2317      1.3156      0.6313 ) (      27.2310      1.3156      0.6313 )
   53     1      21.7123      0.0000     -0.0000          26.7116      0.0000     -0.0000
          2       0.0000     21.9548     -0.0000          -0.0000     26.9541     -0.0000
          3       0.0000      0.0000     23.0279           0.0000      0.0000     28.0272
          (      22.2317      1.3156      0.6313 ) (      27.2310      1.3156      0.6313 )
   54     1      21.7123      0.0000      0.0000          26.7116      0.0000     -0.0000
          2       0.0000     21.9548      0.0000          -0.0000     26.9541      0.0000
          3       0.0000      0.0000     23.0279           0.0000      0.0000     28.0272
          (      22.2317      1.3156      0.6313 ) (      27.2310      1.3156      0.6313 )
   55     1     530.7253      1.2735      1.2486         535.7247      1.2735      1.2486
          2       1.2486    530.7253     -1.2735           1.2486    535.7247     -1.2735
          3       1.2735     -1.2486    530.7253           1.2735     -1.2486    535.7247
          (     530.7253      3.7832     -1.0000 ) (     535.7247      3.7832     -1.0000 )
   56     1     530.7253     -1.2735     -1.2486         535.7247     -1.2735     -1.2486
          2      -1.2486    530.7253     -1.2735          -1.2486    535.7247     -1.2735
          3      -1.2735     -1.2486    530.7253          -1.2735     -1.2486    535.7247
          (     530.7253      3.7832     -1.0000 ) (     535.7247      3.7832     -1.0000 )
   57     1     530.7253      1.2735     -1.2486         535.7247      1.2735     -1.2486
          2       1.2486    530.7253      1.2735           1.2486    535.7247      1.2735
          3      -1.2735      1.2486    530.7253          -1.2735      1.2486    535.7247
          (     530.7253      3.7832     -1.0000 ) (     535.7247      3.7832     -1.0000 )
   58     1     530.7253     -1.2735      1.2486         535.7247     -1.2735      1.2486
          2      -1.2486    530.7253      1.2735          -1.2486    535.7247      1.2735
          3       1.2735      1.2486    530.7253           1.2735      1.2486    535.7247
          (     530.7253      3.7832     -1.0000 ) (     535.7247      3.7832     -1.0000 )
   59     1     530.7253      1.2735      1.2486         535.7247      1.2735      1.2486
          2       1.2486    530.7253     -1.2735           1.2486    535.7247     -1.2735
          3       1.2735     -1.2486    530.7253           1.2735     -1.2486    535.7247
          (     530.7253      3.7832     -1.0000 ) (     535.7247      3.7832     -1.0000 )
   60     1     530.7253     -1.2735     -1.2486         535.7247     -1.2735     -1.2486
          2      -1.2486    530.7253     -1.2735          -1.2486    535.7247     -1.2735
          3      -1.2735     -1.2486    530.7253          -1.2735     -1.2486    535.7247
          (     530.7253      3.7832     -1.0000 ) (     535.7247      3.7832     -1.0000 )
   61     1     530.7253      1.2735     -1.2486         535.7247      1.2735     -1.2486
          2       1.2486    530.7253      1.2735           1.2486    535.7247      1.2735
          3      -1.2735      1.2486    530.7253          -1.2735      1.2486    535.7247
          (     530.7253      3.7832     -1.0000 ) (     535.7247      3.7832     -1.0000 )
   62     1     530.7253     -1.2735      1.2486         535.7247     -1.2735      1.2486
          2      -1.2486    530.7253      1.2735          -1.2486    535.7247      1.2735
          3       1.2735      1.2486    530.7253           1.2735      1.2486    535.7247
          (     530.7253      3.7832     -1.0000 ) (     535.7247      3.7832     -1.0000 )
   63     1     970.6088      0.0000     -0.0000         975.6081      0.0000     -0.0000
          2      -0.0000   1025.1562    -15.4903          -0.0000   1030.1555    -15.4903
          3       0.0000     -3.1503   1040.7636           0.0000     -3.1503   1045.7629
          (    1012.1762     74.5070     -0.3474 ) (    1017.1755     74.5070     -0.3474 )
   64     1     970.6088      0.0000      0.0000         975.6081      0.0000     -0.0000
          2      -0.0000   1025.1562    -15.4903          -0.0000   1030.1555    -15.4903
          3       0.0000     -3.1503   1040.7636           0.0000     -3.1503   1045.7629
          (    1012.1762     74.5070     -0.3474 ) (    1017.1755     74.5070     -0.3474 )
   65     1     970.6088      0.0000     -0.0000         975.6081      0.0000     -0.0000
          2       0.0000   1025.1562     15.4903           0.0000   1030.1555     15.4903
          3       0.0000      3.1503   1040.7636           0.0000      3.1503   1045.7629
          (    1012.1762     74.5070     -0.3474 ) (    1017.1755     74.5070     -0.3474 )
   66     1     970.6088     -0.0000     -0.0000         975.6081     -0.0000     -0.0000
          2       0.0000   1025.1562     15.4903           0.0000   1030.1555     15.4903
          3       0.0000      3.1503   1040.7636           0.0000      3.1503   1045.7629
          (    1012.1762     74.5070     -0.3474 ) (    1017.1755     74.5070     -0.3474 )
   67     1    1025.1562     15.4903      0.0000        1030.1555     15.4903      0.0000
          2       3.1503   1040.7636      0.0000           3.1503   1045.7629      0.0000
          3       0.0000      0.0000    970.6088           0.0000      0.0000    975.6081
          (    1012.1762     74.5070     -0.3474 ) (    1017.1755     74.5070     -0.3474 )
   68     1    1025.1562     15.4903      0.0000        1030.1555     15.4903      0.0000
          2       3.1503   1040.7636      0.0000           3.1503   1045.7629      0.0000
          3      -0.0000      0.0000    970.6088          -0.0000      0.0000    975.6081
          (    1012.1762     74.5070     -0.3474 ) (    1017.1755     74.5070     -0.3474 )
   69     1    1025.1562    -15.4903     -0.0000        1030.1555    -15.4903     -0.0000
          2      -3.1503   1040.7636      0.0000          -3.1503   1045.7629      0.0000
          3      -0.0000      0.0000    970.6088          -0.0000      0.0000    975.6081
          (    1012.1762     74.5070     -0.3474 ) (    1017.1755     74.5070     -0.3474 )
   70     1    1025.1562    -15.4903     -0.0000        1030.1555    -15.4903     -0.0000
          2      -3.1503   1040.7636      0.0000          -3.1503   1045.7629      0.0000
          3       0.0000      0.0000    970.6088           0.0000      0.0000    975.6081
          (    1012.1762     74.5070     -0.3474 ) (    1017.1755     74.5070     -0.3474 )
   71     1    1040.7636     -0.0000     -3.1503        1045.7629     -0.0000     -3.1503
          2      -0.0000    970.6088      0.0000          -0.0000    975.6081      0.0000
          3     -15.4903     -0.0000   1025.1562         -15.4903     -0.0000   1030.1555
          (    1012.1762     74.5070     -0.3474 ) (    1017.1755     74.5070     -0.3474 )
   72     1    1040.7636     -0.0000     -3.1503        1045.7629     -0.0000     -3.1503
          2      -0.0000    970.6088      0.0000          -0.0000    975.6081      0.0000
          3     -15.4903      0.0000   1025.1562         -15.4903      0.0000   1030.1555
          (    1012.1762     74.5070     -0.3474 ) (    1017.1755     74.5070     -0.3474 )
   73     1    1040.7636      0.0000      3.1503        1045.7629      0.0000      3.1503
          2      -0.0000    970.6088     -0.0000          -0.0000    975.6081     -0.0000
          3      15.4903     -0.0000   1025.1562          15.4903     -0.0000   1030.1555
          (    1012.1762     74.5070     -0.3474 ) (    1017.1755     74.5070     -0.3474 )
   74     1    1040.7636      0.0000      3.1503        1045.7629      0.0000      3.1503
          2      -0.0000    970.6088      0.0000          -0.0000    975.6081      0.0000
          3      15.4903      0.0000   1025.1562          15.4903      0.0000   1030.1555
          (    1012.1762     74.5070     -0.3474 ) (    1017.1755     74.5070     -0.3474 )
   75     1    1141.7521     -0.0000      0.0000        1146.7514     -0.0000      0.0000
          2      -0.0000   1086.1954     -0.0000          -0.0000   1091.1947     -0.0000
          3      -0.0000      0.0000   1121.0968          -0.0000      0.0000   1126.0961
          (    1116.3481     55.5567     -0.2564 ) (    1121.3474     55.5567     -0.2564 )
   76     1    1141.7521      0.0000      0.0000        1146.7514      0.0000      0.0000
          2      -0.0000   1086.1954     -0.0000          -0.0000   1091.1947     -0.0000
          3      -0.0000     -0.0000   1121.0968          -0.0000     -0.0000   1126.0961
          (    1116.3481     55.5567     -0.2564 ) (    1121.3474     55.5567     -0.2564 )
   77     1    1086.1954      0.0000      0.0000        1091.1947      0.0000     -0.0000
          2       0.0000   1121.0968     -0.0000           0.0000   1126.0961     -0.0000
          3      -0.0000      0.0000   1141.7521          -0.0000      0.0000   1146.7514
          (    1116.3481     55.5567     -0.2564 ) (    1121.3474     55.5567     -0.2564 )
   78     1    1086.1954      0.0000      0.0000        1091.1947      0.0000     -0.0000
          2       0.0000   1121.0968      0.0000           0.0000   1126.0961      0.0000
          3      -0.0000     -0.0000   1141.7521          -0.0000     -0.0000   1146.7514
          (    1116.3481     55.5567     -0.2564 ) (    1121.3474     55.5567     -0.2564 )
   79     1    1121.0968     -0.0000     -0.0000        1126.0961     -0.0000     -0.0000
          2       0.0000   1141.7521      0.0000           0.0000   1146.7514      0.0000
          3      -0.0000      0.0000   1086.1954          -0.0000      0.0000   1091.1947
          (    1116.3481     55.5567     -0.2564 ) (    1121.3474     55.5567     -0.2564 )
   80     1    1121.0968     -0.0000     -0.0000        1126.0961     -0.0000     -0.0000
          2       0.0000   1141.7521      0.0000           0.0000   1146.7514      0.0000
          3      -0.0000     -0.0000   1086.1954          -0.0000     -0.0000   1091.1947
          (    1116.3481     55.5567     -0.2564 ) (    1121.3474     55.5567     -0.2564 )
   81     1    1186.0680     -0.0000      0.0000        1191.0673     -0.0000      0.0000
          2      -0.0000   1186.0680      0.0000          -0.0000   1191.0673      0.0000
          3       0.0000      0.0000   1186.0680           0.0000      0.0000   1191.0673
          (    1186.0680      0.0000      0.0000 ) (    1191.0673      0.0000      0.0000 )
```

The susceptibility's mean is -295.1. For a cell of 886.4 Å³ that is -0.553×10⁻⁶ by volume, so the sample's own field adds −(8π/3) × (-0.553) = 4.63 ppm. Atom 1's tensor without that term has the diagonal 22.05, 22.24, 21.28, whose mean is 21.86. With the term, and averaged over like atoms, H1 has 26.49 ppm. Like atoms differ by at most 0.00 ppm before they are averaged.

| Site | σ₁₁ | σ₂₂ | σ₃₃ | Isotropic |
| --- | --- | --- | --- | --- |
| H1 | 25.7 | 26.5 | 27.3 | 26.5 |
| H2 | 25.8 | 26.0 | 28.1 | 26.6 |
| H3 | 26.0 | 26.6 | 27.1 | 26.6 |
| H4 | 26.3 | 26.6 | 27.7 | 26.9 |
| Mg1 | 532.8 | 536.6 | 536.6 | 535.4 |
| Ca1 | 975.2 | 1025.4 | 1049.7 | 1016.8 |
| Ca2 | 1090.8 | 1125.7 | 1146.4 | 1121.0 |
| Ca3 | 1190.7 | 1190.7 | 1190.7 | 1190.7 |

| Site | Atoms | Isotropic shielding (ppm) | Span (ppm) | Skew |
| --- | --- | --- | --- | --- |
| H1 | 24 | 26.5 | 1.5 | +0.05 |
| H2 | 12 | 26.6 | 2.3 | +0.81 |
| H3 | 12 | 26.6 | 1.1 | -0.10 |
| H4 | 6 | 26.9 | 1.3 | +0.63 |
| Mg1 | 8 | 535.4 | 3.8 | -1.00 |
| Ca1 | 12 | 1016.8 | 74.5 | -0.35 |
| Ca2 | 6 | 1121.0 | 55.6 | -0.26 |
| Ca3 | 1 | 1190.7 | 0.0 | none |

### MgH2, a competing phase

Within 0.02 Å its space group is P42/mnm, and its cell of 6 atoms has these vectors in Å, which fix x, y and z: a₁ = (0.0000, 0.0000, 2.9901); a₂ = (4.4659, 0.0000, 0.0000); a₃ = (0.0000, 4.4659, 0.0000). Each atom's number in VASP's tables for this cell (a supercell has its own), its site and its fractional coordinates are:

```
  1 H1    0.00000 0.19540 0.19540
  2 H1    0.50000 0.30460 0.69540
  3 H1    0.00000 0.80460 0.80460
  4 H1    0.50000 0.69540 0.30460
  5 Mg1   0.50000 0.00000 0.00000
  6 Mg1   0.00000 0.50000 0.50000
```

| Site | Atoms in the cell | Neighbours (within 1.2 times either atom's nearest, as they are or scaled by covalent radii, with no atom but hydrogen between; a cation among anions lists only those) |
| --- | --- | --- |
| H1 | 4 | 3 Mg at 1.92–1.94 Å |
| Mg1 | 2 | 6 H at 1.92–1.94 Å |

The main mesh makes the crystal repeat after at least 29.9 Å, with 490 k-points. On it r²SCAN-L's least direct gap is 5.22 eV. VASP's susceptibility, in 10⁻⁶ cm³ per mole of cells, and its tensors, in ppm, are:

```
Approximate magnetic susceptibility, vGv (10^-6 cm^3/mole)
     1        -14.880350         -0.000000          0.000000
     2          0.000000        -14.880350          0.000000
     3          0.000000          0.000000        -15.989677

CSA tensor (J. Mason, Solid State Nucl. Magn. Reson. 2, 285 (1993))
  for chemical shielding  (including the isotropic core contribution)
  BDIR labels direction of applied magnetic field (i.e. B0)
  For BDIR==1, B0 along x-axis, etc.
  Induced field listed along cartesian directions for each BDIR
 ------------------------------------------------------------------------------------------
                 EXCLUDING G=0 CONTRIBUTION              INCLUDING G=0 CONTRIBUTION
 ------------------------------------------------------------------------------------------
  ion  BDIR            X           Y           Z                X           Y           Z
          (   iso_shield        span        skew ) (   iso_shield        span        skew )
 ------------------------------------------------------------------------------------------
    1     1      22.7011      1.3731      0.0000          26.2582      1.3731      0.0000
          2       1.3731     22.7011      0.0000           1.3731     26.2582      0.0000
          3      -0.0000      0.0000     22.7193          -0.0000      0.0000     26.5146
          (      22.7072      2.7462     -0.0133 ) (      26.3437      2.7462     -0.1867 )
    2     1      22.7011     -1.3731      0.0000          26.2582     -1.3731      0.0000
          2      -1.3731     22.7011     -0.0000          -1.3731     26.2582     -0.0000
          3      -0.0000      0.0000     22.7193          -0.0000      0.0000     26.5146
          (      22.7072      2.7462     -0.0133 ) (      26.3437      2.7462     -0.1867 )
    3     1      22.7011      1.3731      0.0000          26.2582      1.3731      0.0000
          2       1.3731     22.7011      0.0000           1.3731     26.2582      0.0000
          3      -0.0000      0.0000     22.7193          -0.0000      0.0000     26.5146
          (      22.7072      2.7462     -0.0133 ) (      26.3437      2.7462     -0.1867 )
    4     1      22.7011     -1.3731      0.0000          26.2582     -1.3731      0.0000
          2      -1.3731     22.7011     -0.0000          -1.3731     26.2582     -0.0000
          3      -0.0000      0.0000     22.7193          -0.0000      0.0000     26.5146
          (      22.7072      2.7462     -0.0133 ) (      26.3437      2.7462     -0.1867 )
    5     1     556.8838      4.3327      0.0000         560.4409      4.3327      0.0000
          2       4.3327    556.8838      0.0000           4.3327    560.4409      0.0000
          3       0.0000      0.0000    567.6205           0.0000      0.0000    571.4158
          (     560.4627     15.0695     -0.1501 ) (     564.0992     15.3076     -0.1322 )
    6     1     556.8838     -4.3327      0.0000         560.4409     -4.3327      0.0000
          2      -4.3327    556.8838      0.0000          -4.3327    560.4409      0.0000
          3       0.0000      0.0000    567.6205           0.0000      0.0000    571.4158
          (     560.4627     15.0695     -0.1501 ) (     564.0992     15.3076     -0.1322 )
```

The susceptibility's mean is -15.3. For a cell of 59.6 Å³ that is -0.425×10⁻⁶ by volume, so the sample's own field adds −(8π/3) × (-0.425) = 3.56 ppm. Atom 1's tensor without that term has the diagonal 22.70, 22.70, 22.72, whose mean is 22.71. With the term, and averaged over like atoms, H1 has 26.26 ppm. Like atoms differ by at most 0.00 ppm before they are averaged.

| Site | σ₁₁ | σ₂₂ | σ₃₃ | Isotropic |
| --- | --- | --- | --- | --- |
| H1 | 24.8 | 26.4 | 27.5 | 26.3 |
| Mg1 | 556.0 | 564.7 | 571.4 | 564.0 |

The coarser mesh makes the crystal repeat after at least 20.9 Å, with 175 k-points. On it r²SCAN-L's least direct gap is 5.13 eV. VASP's susceptibility, in 10⁻⁶ cm³ per mole of cells, and its tensors, in ppm, are:

```
Approximate magnetic susceptibility, vGv (10^-6 cm^3/mole)
     1        -14.880208          0.000000          0.000000
     2         -0.000000        -14.880208          0.000000
     3          0.000000          0.000000        -15.757128

CSA tensor (J. Mason, Solid State Nucl. Magn. Reson. 2, 285 (1993))
  for chemical shielding  (including the isotropic core contribution)
  BDIR labels direction of applied magnetic field (i.e. B0)
  For BDIR==1, B0 along x-axis, etc.
  Induced field listed along cartesian directions for each BDIR
 ------------------------------------------------------------------------------------------
                 EXCLUDING G=0 CONTRIBUTION              INCLUDING G=0 CONTRIBUTION
 ------------------------------------------------------------------------------------------
  ion  BDIR            X           Y           Z                X           Y           Z
          (   iso_shield        span        skew ) (   iso_shield        span        skew )
 ------------------------------------------------------------------------------------------
    1     1      22.6995      1.3729      0.0000          26.2430      1.3729      0.0000
          2       1.3729     22.6995      0.0000           1.3729     26.2430      0.0000
          3       0.0000     -0.0000     22.7174           0.0000     -0.0000     26.4536
          (      22.7054      2.7458     -0.0131 ) (      26.3132      2.7458     -0.1534 )
    2     1      22.6995     -1.3729      0.0000          26.2430     -1.3729      0.0000
          2      -1.3729     22.6995     -0.0000          -1.3729     26.2430     -0.0000
          3      -0.0000      0.0000     22.7174          -0.0000      0.0000     26.4536
          (      22.7054      2.7458     -0.0131 ) (      26.3132      2.7458     -0.1534 )
    3     1      22.6995      1.3729      0.0000          26.2430      1.3729      0.0000
          2       1.3729     22.6995      0.0000           1.3729     26.2430      0.0000
          3       0.0000     -0.0000     22.7174           0.0000     -0.0000     26.4536
          (      22.7054      2.7458     -0.0131 ) (      26.3132      2.7458     -0.1534 )
    4     1      22.6995     -1.3729      0.0000          26.2430     -1.3729      0.0000
          2      -1.3729     22.6995     -0.0000          -1.3729     26.2430     -0.0000
          3       0.0000      0.0000     22.7174           0.0000      0.0000     26.4536
          (      22.7054      2.7458     -0.0131 ) (      26.3132      2.7458     -0.1534 )
    5     1     556.9465      4.3745      0.0000         560.4901      4.3745      0.0000
          2       4.3745    556.9465      0.0000           4.3745    560.4901      0.0000
          3       0.0000      0.0000    567.6754           0.0000      0.0000    571.4116
          (     560.5228     15.1034     -0.1585 ) (     564.1306     15.2960     -0.1440 )
    6     1     556.9465     -4.3745      0.0000         560.4901     -4.3745      0.0000
          2      -4.3745    556.9465      0.0000          -4.3745    560.4901      0.0000
          3       0.0000      0.0000    567.6754           0.0000      0.0000    571.4116
          (     560.5228     15.1034     -0.1585 ) (     564.1306     15.2960     -0.1440 )
```

The susceptibility's mean is -15.2. For a cell of 59.6 Å³ that is -0.422×10⁻⁶ by volume, so the sample's own field adds −(8π/3) × (-0.422) = 3.54 ppm. Atom 1's tensor without that term has the diagonal 22.70, 22.70, 22.72, whose mean is 22.71. With the term, and averaged over like atoms, H1 has 26.24 ppm. Like atoms differ by at most 0.00 ppm before they are averaged.

| Site | σ₁₁ | σ₂₂ | σ₃₃ | Isotropic |
| --- | --- | --- | --- | --- |
| H1 | 24.8 | 26.4 | 27.5 | 26.2 |
| Mg1 | 556.0 | 564.8 | 571.4 | 564.1 |

| Site | Atoms | Isotropic shielding (ppm) | Span (ppm) | Skew |
| --- | --- | --- | --- | --- |
| H1 | 4 | 26.3 ± <0.1 | 2.7 ± <0.1 | -0.20 |
| Mg1 | 2 | 564.0 ± <0.1 | 15.3 ± <0.1 | -0.13 |

### CaS, a competing phase

Within 0.02 Å its space group is Fm-3m, and its cell of 2 atoms has these vectors in Å, which fix x, y and z: a₁ = (0.0000, 2.8355, 2.8355); a₂ = (2.8355, 0.0000, 2.8355); a₃ = (2.8355, 2.8355, 0.0000). Each atom's number in VASP's tables for this cell (a supercell has its own), its site and its fractional coordinates are:

```
  1 S1    0.00000 0.00000 0.00000
  2 Ca1   0.50000 0.50000 0.50000
```

| Site | Atoms in the cell | Neighbours (within 1.2 times either atom's nearest, as they are or scaled by covalent radii, with no atom but hydrogen between; a cation among anions lists only those) |
| --- | --- | --- |
| S1 | 1 | 6 Ca at 2.84 Å |
| Ca1 | 1 | 6 S at 2.84 Å |

The main mesh makes the crystal repeat after at least 34 Å, with 864 k-points. On it r²SCAN-L's least direct gap is 3.69 eV. VASP's susceptibility, in 10⁻⁶ cm³ per mole of cells, and its tensors, in ppm, are:

```
Approximate magnetic susceptibility, vGv (10^-6 cm^3/mole)
     1        -24.440212         -0.000000         -0.000000
     2         -0.000000        -24.440212          0.000000
     3         -0.000000          0.000000        -24.440212

CSA tensor (J. Mason, Solid State Nucl. Magn. Reson. 2, 285 (1993))
  for chemical shielding  (including the isotropic core contribution)
  BDIR labels direction of applied magnetic field (i.e. B0)
  For BDIR==1, B0 along x-axis, etc.
  Induced field listed along cartesian directions for each BDIR
 ------------------------------------------------------------------------------------------
                 EXCLUDING G=0 CONTRIBUTION              INCLUDING G=0 CONTRIBUTION
 ------------------------------------------------------------------------------------------
  ion  BDIR            X           Y           Z                X           Y           Z
          (   iso_shield        span        skew ) (   iso_shield        span        skew )
 ------------------------------------------------------------------------------------------
    1     1     431.6542     -0.0000      0.0000         441.0120     -0.0000      0.0000
          2      -0.0000    431.6542      0.0000          -0.0000    441.0120      0.0000
          3      -0.0000      0.0000    431.6542          -0.0000      0.0000    441.0120
          (     431.6542      0.0000      0.0000 ) (     441.0120      0.0000      0.0000 )
    2     1    1017.8317     -0.0000     -0.0000        1027.1894     -0.0000     -0.0000
          2      -0.0000   1017.8317      0.0000          -0.0000   1027.1894      0.0000
          3      -0.0000      0.0000   1017.8317          -0.0000      0.0000   1027.1894
          (    1017.8317      0.0000      0.0000 ) (    1027.1894      0.0000      0.0000 )
```

The susceptibility's mean is -24.4. For a cell of 45.6 Å³ that is -0.890×10⁻⁶ by volume, so the sample's own field adds −(8π/3) × (-0.890) = 7.46 ppm. Atom 1's tensor without that term has the diagonal 431.65, 431.65, 431.65, whose mean is 431.65. With the term, and averaged over like atoms, S1 has 439.11 ppm. Like atoms differ by at most 0.00 ppm before they are averaged.

| Site | σ₁₁ | σ₂₂ | σ₃₃ | Isotropic |
| --- | --- | --- | --- | --- |
| S1 | 439.1 | 439.1 | 439.1 | 439.1 |
| Ca1 | 1025.3 | 1025.3 | 1025.3 | 1025.3 |

The coarser mesh makes the crystal repeat after at least 22.7 Å, with 256 k-points. On it r²SCAN-L's least direct gap is 3.96 eV. VASP's susceptibility, in 10⁻⁶ cm³ per mole of cells, and its tensors, in ppm, are:

```
Approximate magnetic susceptibility, vGv (10^-6 cm^3/mole)
     1        -25.032510          0.000000          0.000000
     2         -0.000000        -25.032510          0.000000
     3          0.000000          0.000000        -25.032510

CSA tensor (J. Mason, Solid State Nucl. Magn. Reson. 2, 285 (1993))
  for chemical shielding  (including the isotropic core contribution)
  BDIR labels direction of applied magnetic field (i.e. B0)
  For BDIR==1, B0 along x-axis, etc.
  Induced field listed along cartesian directions for each BDIR
 ------------------------------------------------------------------------------------------
                 EXCLUDING G=0 CONTRIBUTION              INCLUDING G=0 CONTRIBUTION
 ------------------------------------------------------------------------------------------
  ion  BDIR            X           Y           Z                X           Y           Z
          (   iso_shield        span        skew ) (   iso_shield        span        skew )
 ------------------------------------------------------------------------------------------
    1     1     429.2251      0.0000     -0.0000         438.7888      0.0000     -0.0000
          2       0.0000    429.2251      0.0000           0.0000    438.7888      0.0000
          3       0.0000      0.0000    429.2251           0.0000      0.0000    438.7888
          (     429.2251      0.0000      0.0000 ) (     438.7888      0.0000      0.0000 )
    2     1    1016.4162      0.0000      0.0000        1025.9799      0.0000      0.0000
          2      -0.0000   1016.4162      0.0000          -0.0000   1025.9799      0.0000
          3      -0.0000      0.0000   1016.4162          -0.0000      0.0000   1025.9799
          (    1016.4162      0.0000      0.0000 ) (    1025.9799      0.0000      0.0000 )
```

The susceptibility's mean is -25.0. For a cell of 45.6 Å³ that is -0.912×10⁻⁶ by volume, so the sample's own field adds −(8π/3) × (-0.912) = 7.64 ppm. Atom 1's tensor without that term has the diagonal 429.23, 429.23, 429.23, whose mean is 429.23. With the term, and averaged over like atoms, S1 has 436.86 ppm. Like atoms differ by at most 0.00 ppm before they are averaged.

| Site | σ₁₁ | σ₂₂ | σ₃₃ | Isotropic |
| --- | --- | --- | --- | --- |
| S1 | 436.9 | 436.9 | 436.9 | 436.9 |
| Ca1 | 1024.1 | 1024.1 | 1024.1 | 1024.1 |

| Site | Atoms | Isotropic shielding (ppm) | Span (ppm) | Skew |
| --- | --- | --- | --- | --- |
| S1 | 1 | 439.1 ± 2.2 | 0.0 ± <0.1 | none |
| Ca1 | 1 | 1025.3 ± 1.2 | 0.0 ± <0.1 | none |

### Shifts

H's mean shielding in Ca19Mg8H54 is 26.6 ppm, so H1 has a shift of 26.6 − (25.7) = +0.9 ppm. The others follow in the same way.

| Element | Reference | Its mean shielding (ppm) |
| --- | --- | --- |
| H | Ca19Mg8H54 | 26.6 |
| Mg | Ca19Mg8H54 | 535.4 |
| S | CaS | 439.1 |
| Ca | Ca19Mg8H54 | 1058.9 |

| Phase | Site | Reference | Shift (ppm) |
| --- | --- | --- | --- |
| F1-1 | H1 | Ca19Mg8H54 | +0.9 |
| F1-1 | H2 | Ca19Mg8H54 | +2.6 |
| F1-1 | H3 | Ca19Mg8H54 | +0.2 |
| F1-1 | H4 | Ca19Mg8H54 | +0.5 |
| F1-1 | H5 | Ca19Mg8H54 | -0.1 |
| F1-1 | H6 | Ca19Mg8H54 | +0.6 |
| F1-1 | H7 | Ca19Mg8H54 | -0.1 |
| F1-1 | H8 | Ca19Mg8H54 | +0.4 |
| F1-1 | H9 | Ca19Mg8H54 | +0.0 |
| F1-1 | H10 | Ca19Mg8H54 | +1.5 |
| F1-1 | H11 | Ca19Mg8H54 | +0.7 |
| F1-1 | H12 | Ca19Mg8H54 | +1.2 |
| F1-1 | H13 | Ca19Mg8H54 | -0.3 |
| F1-1 | H14 | Ca19Mg8H54 | +2.0 |
| F1-1 | H15 | Ca19Mg8H54 | +0.0 |
| F1-1 | H16 | Ca19Mg8H54 | +0.7 |
| F1-1 | H17 | Ca19Mg8H54 | +0.1 |
| F1-1 | H18 | Ca19Mg8H54 | +0.4 |
| F1-1 | H19 | Ca19Mg8H54 | +0.4 |
| F1-1 | H20 | Ca19Mg8H54 | +0.6 |
| F1-1 | H21 | Ca19Mg8H54 | +0.3 |
| F1-1 | H22 | Ca19Mg8H54 | +1.4 |
| F1-1 | H23 | Ca19Mg8H54 | +1.0 |
| F1-1 | H24 | Ca19Mg8H54 | +1.6 |
| F1-1 | H25 | Ca19Mg8H54 | +0.9 |
| F1-1 | H26 | Ca19Mg8H54 | +1.4 |
| F1-1 | H27 | Ca19Mg8H54 | -0.2 |
| F1-1 | H28 | Ca19Mg8H54 | +2.0 |
| Ca19Mg8H54 | H1 | Ca19Mg8H54 | +0.1 |
| Ca19Mg8H54 | H2 | Ca19Mg8H54 | +0.0 |
| Ca19Mg8H54 | H3 | Ca19Mg8H54 | +0.0 |
| Ca19Mg8H54 | H4 | Ca19Mg8H54 | -0.3 |
| MgH2 | H1 | Ca19Mg8H54 | +0.3 |
| F1-1 | Mg1 | Ca19Mg8H54 | -29.7 |
| F1-1 | Mg2 | Ca19Mg8H54 | -18.6 |
| F1-1 | Mg3 | Ca19Mg8H54 | -25.2 |
| F1-1 | Mg4 | Ca19Mg8H54 | -35.7 |
| F1-1 | Mg5 | Ca19Mg8H54 | -6.2 |
| F1-1 | Mg6 | Ca19Mg8H54 | -18.6 |
| F1-1 | Mg7 | Ca19Mg8H54 | -25.7 |
| F1-1 | Mg8 | Ca19Mg8H54 | -26.2 |
| MgH2 | Mg1 | Ca19Mg8H54 | -28.7 |
| F1-1 | S1 | CaS | -174.9 ± 14.6 |
| F1-1 | S2 | CaS | -291.5 ± 0.9 |
| F1-1 | S3 | CaS | -171.9 ± 14.5 |
| F1-1 | S4 | CaS | -292.6 ± 9.2 |
| F1-1 | Ca1 | Ca19Mg8H54 | +10.7 |
| F1-1 | Ca2 | Ca19Mg8H54 | -75.0 |
| F1-1 | Ca3 | Ca19Mg8H54 | -56.7 |
| F1-1 | Ca4 | Ca19Mg8H54 | -14.2 |
| F1-1 | Ca5 | Ca19Mg8H54 | -65.8 |
| F1-1 | Ca6 | Ca19Mg8H54 | +1.3 |
| F1-1 | Ca7 | Ca19Mg8H54 | -65.8 |
| F1-1 | Ca8 | Ca19Mg8H54 | -70.5 |
| F1-1 | Ca9 | Ca19Mg8H54 | -11.5 |
| F1-1 | Ca10 | Ca19Mg8H54 | -66.8 |
| Ca19Mg8H54 | Ca1 | Ca19Mg8H54 | +42.0 |
| Ca19Mg8H54 | Ca2 | Ca19Mg8H54 | -62.1 |
| Ca19Mg8H54 | Ca3 | Ca19Mg8H54 | -131.8 |
| CaS | Ca1 | Ca19Mg8H54 | +33.6 |

### Pictures

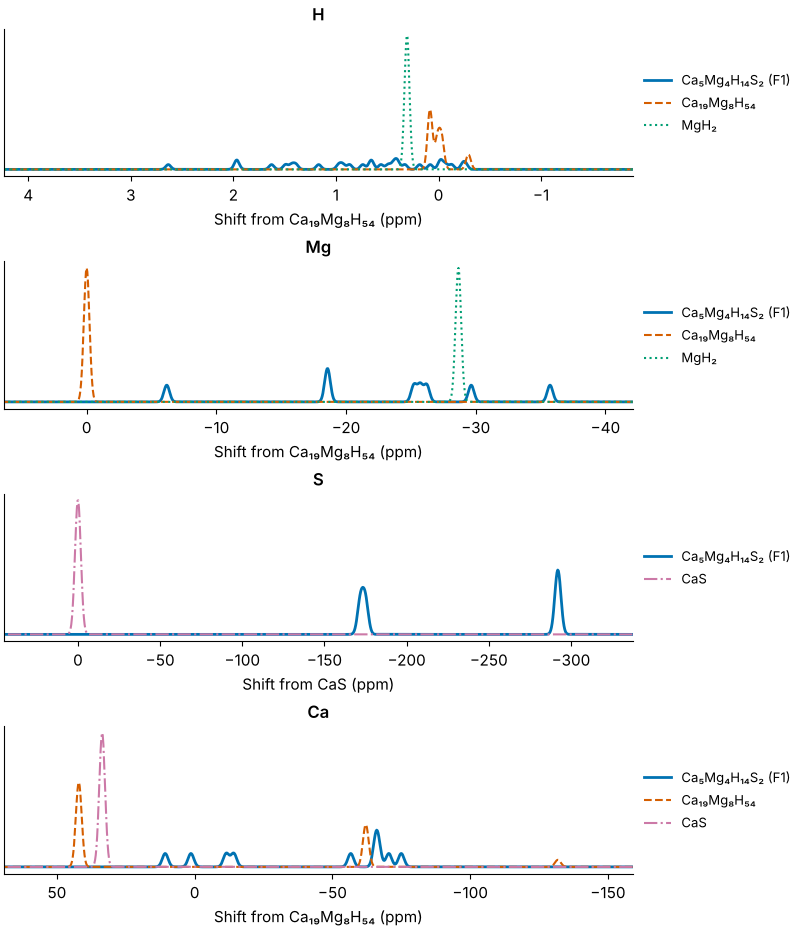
The isotropic NMR lines of Ca5Mg4H14S2 (F1) and of its competing phases, as fast spinning would leave them, in r²SCAN-L. Areas follow the numbers of atoms. The widths are only for drawing, and quadrupolar shifts and broadening are left out.

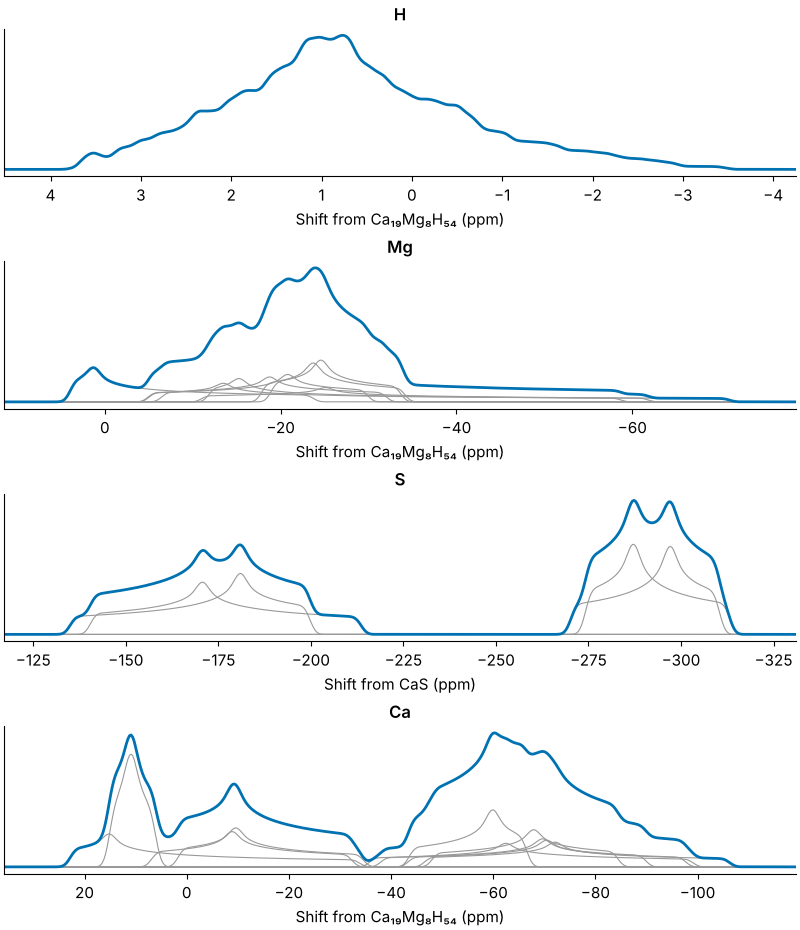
The lines of a powder of Ca5Mg4H14S2 (F1-1) at rest, from the shieldings' anisotropy alone. Thick lines are the sums, and thin ones single sites. Quadrupolar and dipolar broadening are left out.

### Wall times

Each is the whole time from the start to the converged result. Like runs can differ several times over from one machine to another.

```
VASP, r²SCAN-L, NMR shieldings, Ca5Mg4H14S2 (F1-1), 50 atoms, 600 eV, 8 k-points: 29.6 min on 16 virtual CPU cores (AMD EPYC)
VASP, r²SCAN-L, NMR shieldings, Ca5Mg4H14S2 (F1-1), 50 atoms, 600 eV, 4 k-points: 20.2 min on 16 virtual CPU cores (AMD EPYC)
VASP, r²SCAN-L, NMR shieldings, Ca19Mg8H54, 81 atoms, 600 eV, 2 k-points: 32.2 min on 16 virtual CPU cores (AMD EPYC)
VASP, r²SCAN-L, NMR shieldings, MgH2, 6 atoms, 600 eV, 490 k-points: 2.3 min on 16 virtual CPU cores (AMD EPYC)
VASP, r²SCAN-L, NMR shieldings, MgH2, 6 atoms, 600 eV, 175 k-points: 1.1 min on 16 virtual CPU cores (AMD EPYC)
VASP, r²SCAN-L, NMR shieldings, CaS, 2 atoms, 600 eV, 864 k-points: 1.1 min on 16 virtual CPU cores (Intel(R) Xeon(R) Processor @ 2.80GHz)
VASP, r²SCAN-L, NMR shieldings, CaS, 2 atoms, 600 eV, 256 k-points: 0.82 min on 16 virtual CPU cores (AMD EPYC)
```

## Field gradients at the nuclei of Ca5Mg4H14S2, polymorph F1

A nucleus with a spin above 1/2 isn't spherical, so its energy depends on its direction in the gradient of the electric field at its site. That gradient is a traceless tensor, zero at a cubic site, and comes mostly from the atom's own p and d electrons close to the nucleus. It is therefore a sensitive mark of how a site is bonded. Its principal values are ordered so that |Vxx| ≤ |Vyy| ≤ |Vzz|, and it is described by Vzz and the asymmetry η = |Vxx − Vyy|/|Vzz|. The sign of Vzz means little where η is near 1.

VASP finds the tensor from the all-electron density that the PAW method rebuilds inside each atom. The structures are held as they were relaxed in r²SCAN+rVV10, and the dispersion term, which hardly touches the density, is left out here. Each run is made in r²SCAN and again in LAK, a meta-GGA of another design, and the difference is the error bar. Each functional has its own zero of total energy, so the two energies can't be compared. The bar shows how far a value hangs on the functional, and leaves out the error of the structure, vibrations and spin–orbit coupling. Like atoms' values are averaged. A gradient under 0.005×10²¹ V/m² is within the numerical noise, and gets no η or coupling.

The coupling C_Q = eQVzz/h sets the levels of H = h C_Q [3Iz² − I(I + 1) + η(Ix² − Iy²)]/(4I(2I − 1)), whose transitions in no magnetic field are the lines of quadrupole resonance. Nuclear constants, which are inputs: ²H, spin 1, Q = 2.858 mb; ²⁵Mg, spin 5/2, Q = 199 mb; ³³S, spin 3/2, Q = -69.4 mb; ⁴³Ca, spin 7/2, Q = -40.8 mb.

Ordering of polymorph F1: F1-1, P1, 50 atoms, standing for orderings with 100% of the polymorph's weight at 300 K.

For reference, Ca19Mg8H54, MgH2 and CaS are relaxed in the same way and put through the same calculation. They made up the lowest mixture of competing phases at 0 K in the learned potential of the structure search. DFT may favour another mixture, so a sample that split could hold other phases, with other spectra.

### Ca5Mg4H14S2, polymorph F1, ordering F1-1

Within 0.02 Å its space group is P1, and its cell of 50 atoms has these vectors in Å, which fix x, y and z: a₁ = (7.2956, 0.0011, -0.0009); a₂ = (1.8314, 8.8764, -0.0073); a₃ = (1.8332, 2.1974, 9.4113). Each atom's number in VASP's tables for this cell (a supercell has its own), its site and its fractional coordinates are:

```
  1 H1    0.66343 0.63325 0.49766
  2 H2    0.94040 0.76234 0.39893
  3 H3    0.87255 0.19118 0.24393
  4 H4    0.61493 0.73792 0.74742
  5 H5    0.35614 0.90165 0.59439
  6 H6    0.78326 0.43269 0.32879
  7 H7    0.48888 0.40429 0.56675
  8 H8    0.27723 0.17588 0.62006
  9 H9    0.70029 0.46953 0.70613
 10 H10   0.09451 0.10431 0.44496
 11 H11   0.77615 0.19118 0.65481
 12 H12   0.03300 0.63037 0.16653
 13 H13   0.17386 0.19675 0.05171
 14 H14   0.11553 0.96317 0.24266
 15 H15   0.17609 0.46355 0.70577
 16 H16   0.23325 0.63052 0.49854
 17 H17   0.37557 0.18305 0.24262
 18 H18   0.10517 0.73690 0.74836
 19 H19   0.85422 0.92065 0.59038
 20 H20   0.29965 0.42780 0.32822
 21 H21   0.99157 0.44399 0.51579
 22 H22   0.59324 0.10242 0.44686
 23 H23   0.97992 0.20243 0.83857
 24 H24   0.43972 0.86918 0.29508
 25 H25   0.46371 0.19814 0.84255
 26 H26   0.53204 0.62515 0.16882
 27 H27   0.66700 0.19690 0.04240
 28 H28   0.74191 0.96531 0.24207
 29 Mg1   0.88467 0.99743 0.38544
 30 Mg2   0.74656 0.39692 0.53056
 31 Mg3   0.57597 0.68150 0.95377
 32 Mg4   0.69016 0.30415 0.85466
 33 Mg5   0.37179 0.02845 0.41136
 34 Mg6   0.25347 0.39319 0.53136
 35 Mg7   0.06922 0.68238 0.95474
 36 Mg8   0.18409 0.31850 0.86999
 37 S1    0.27524 0.88608 0.94207
 38 S2    0.86945 0.47414 0.97780
 39 S3    0.77247 0.88813 0.94424
 40 S4    0.36961 0.47747 0.97006
 41 Ca1   0.95116 0.06130 0.06422
 42 Ca2   0.08790 0.34705 0.21666
 43 Ca3   0.40782 0.62928 0.66533
 44 Ca4   0.73826 0.71462 0.26633
 45 Ca5   0.05191 0.01483 0.69802
 46 Ca6   0.44936 0.04714 0.07615
 47 Ca7   0.59472 0.34684 0.20818
 48 Ca8   0.91056 0.64801 0.63520
 49 Ca9   0.23355 0.71383 0.26732
 50 Ca10  0.55367 0.01857 0.69792
```

(This table is printed above, under “NMR shieldings of Ca5Mg4H14S2, polymorph F1”.)

The main run is in r²SCAN, on a 4×3×3 mesh of k-points. Its settings, its last cycles and its gradients are:

```
ENCUT = 600
LASPH = True
EDIFF = 9.999999999999999e-06
ISMEAR = 0
SIGMA = 0.03
METAGGA = R2SCAN
LEFG = True

       N       E                     dE             d eps       ncg     rms          rms(c)
DAV:   8    -0.431964944793E+03    0.51605E-04   -0.16176E-05  6072   0.259E-02    0.201E-02
DAV:   9    -0.431964955224E+03   -0.10432E-04   -0.70107E-06  5600   0.238E-02    0.596E-03
DAV:  10    -0.431964950424E+03    0.48002E-05   -0.46198E-06  5280   0.153E-02
   1 F= -.43196495E+03 E0= -.43196495E+03  d E =-.557184E-15

Electric field gradients (V/A^2)
---------------------------------------------------------------------
 ion       V_xx      V_yy      V_zz      V_xy      V_xz      V_yz
---------------------------------------------------------------------
   1      -1.229    -0.498     1.727    -0.565    -1.289    -0.295
   2      -0.690     0.193     0.498    -0.019     0.015     0.222
   3      -0.570     1.135    -0.566     0.024     0.077    -1.743
   4      -0.761    -1.121     1.882     0.101    -0.235     0.490
   5      -1.997    -0.098     2.095    -0.061    -0.112    -2.055
   6      -1.095    -1.628     2.723     0.174     0.197     0.844
   7       8.328    -3.681    -4.646     0.101    -0.038     1.101
   8      -0.481     2.348    -1.867     0.285    -0.144    -2.774
   9      -2.649     0.052     2.597     0.482    -0.396    -2.139
  10       2.106    -1.810    -0.297    -0.539    -0.215    -0.095
  11      -0.839     1.716    -0.877    -0.327     0.099    -2.446
  12      -0.006    -1.296     1.302     0.015     0.086     0.736
  13      -0.569    -0.900     1.468    -0.163     0.242    -1.293
  14      -0.367    -0.047     0.414    -1.989    -0.323    -0.033
  15      -3.034    -0.906     3.940    -0.435     0.352    -1.546
  16      -1.200    -0.518     1.717     0.527     1.238    -0.288
  17      -1.647     0.323     1.324     0.037    -0.071    -1.447
  18      -0.816    -1.043     1.859    -0.120     0.233     0.500
  19      -1.087    -0.767     1.854     0.028     0.087    -0.064
  20      -0.937    -1.667     2.605    -0.179    -0.189     0.898
  21       6.656    -2.456    -4.200    -0.059     0.013     0.922
  22       2.206    -1.959    -0.248     0.507     0.239     0.088
  23       0.855    -0.429    -0.425     0.341     0.143     0.386
  24      -1.165     1.549    -0.384     0.014     0.005     1.362
  25       0.962    -0.217    -0.744    -0.178    -0.147     0.669
  26      -0.128    -0.930     1.058    -0.021    -0.087     0.650
  27      -0.578    -1.359     1.936     0.097    -0.174    -0.986
  28      -0.283    -0.097     0.380     1.884     0.369     0.003
  29      11.801     2.856   -14.657     0.201    -0.027     5.017
  30      -7.726    11.925    -4.200    -1.482     3.525     4.545
  31       2.074     3.125    -5.199     0.381    -0.297     2.998
  32      12.112     8.091   -20.204    -1.027     1.793    22.243
  33       5.084    11.230   -16.314    -0.391    -0.065    14.745
  34      -5.860     5.871    -0.011     1.147    -3.708     2.500
  35       2.206     3.376    -5.582    -0.487     0.215     2.600
  36       9.755     9.278   -19.034     0.223    -1.637    21.401
  37       0.911   -13.848    12.938     0.625     2.948   -12.788
  38       4.931    -3.335    -1.596    -0.898     1.177    -2.110
  39      -0.275   -10.760    11.035    -0.193    -2.861   -17.732
  40       5.698   -12.229     6.531     0.773    -0.922    -0.510
  41     -14.089    22.786    -8.697    -0.444    -0.372    -2.808
  42     -15.579    -2.355    17.934    -2.583    -2.041    -5.540
  43     -15.181    10.290     4.891     1.038    -0.027    -5.367
  44      -2.709    -2.844     5.554    -4.103    -3.701    -2.188
  45      -5.322     0.078     5.244    -1.982    -0.755    -1.667
  46      -4.445     2.397     2.048     1.380     0.164   -14.130
  47     -15.004    -2.275    17.279     2.451     2.020    -7.114
  48      -4.891    -0.380     5.271    -0.601     0.740    -4.307
  49      -3.817    -1.812     5.629     4.496     3.802    -2.894
  50      -3.092     2.611     0.481     2.680     0.992    -4.052
```

For an error bar it is repeated in LAK, on a 4×3×3 mesh of k-points. Its settings, its last cycles and its gradients are:

```
ENCUT = 600
LASPH = True
EDIFF = 9.999999999999999e-06
ISMEAR = 0
SIGMA = 0.03
METAGGA = LAK
LEFG = True

       N       E                     dE             d eps       ncg     rms          rms(c)
DAV:   7    -0.291047831833E+03    0.10728E-03   -0.39188E-04  8576   0.918E-02    0.108E-01
DAV:   8    -0.291047804333E+03    0.27500E-04   -0.68269E-05  7736   0.397E-02    0.282E-02
DAV:   9    -0.291047805148E+03   -0.81479E-06   -0.76703E-06  5616   0.231E-02
   1 F= -.29104781E+03 E0= -.29104781E+03  d E =-.283732E-28

Electric field gradients (V/A^2)
---------------------------------------------------------------------
 ion       V_xx      V_yy      V_zz      V_xy      V_xz      V_yz
---------------------------------------------------------------------
   1      -1.252    -0.544     1.797    -0.554    -1.331    -0.339
   2      -0.667     0.147     0.520    -0.015     0.015     0.202
   3      -0.588     1.211    -0.622     0.023     0.074    -1.710
   4      -0.753    -1.124     1.878     0.112    -0.232     0.525
   5      -2.007    -0.075     2.082    -0.062    -0.114    -2.044
   6      -1.109    -1.600     2.709     0.178     0.203     0.869
   7       8.272    -3.646    -4.626     0.106    -0.038     1.098
   8      -0.493     2.358    -1.865     0.290    -0.145    -2.758
   9      -2.648     0.051     2.597     0.479    -0.380    -2.145
  10       2.085    -1.782    -0.304    -0.556    -0.228    -0.079
  11      -0.842     1.734    -0.892    -0.329     0.103    -2.431
  12       0.008    -1.310     1.303     0.020     0.091     0.773
  13      -0.537    -0.860     1.397    -0.154     0.241    -1.295
  14      -0.381    -0.013     0.394    -2.021    -0.265    -0.077
  15      -3.026    -0.918     3.944    -0.435     0.337    -1.558
  16      -1.217    -0.564     1.782     0.512     1.278    -0.335
  17      -1.656     0.345     1.311     0.043    -0.067    -1.395
  18      -0.808    -1.043     1.851    -0.127     0.230     0.530
  19      -1.087    -0.752     1.838     0.032     0.094    -0.045
  20      -0.952    -1.642     2.594    -0.178    -0.191     0.902
  21       6.597    -2.450    -4.147    -0.062     0.015     0.913
  22       2.182    -1.930    -0.253     0.513     0.256     0.095
  23       0.781    -0.417    -0.364     0.340     0.144     0.376
  24      -1.140     1.524    -0.384     0.016     0.005     1.349
  25       0.897    -0.183    -0.714    -0.165    -0.139     0.674
  26      -0.117    -0.917     1.035    -0.023    -0.089     0.678
  27      -0.553    -1.306     1.859     0.085    -0.169    -0.985
  28      -0.294    -0.074     0.369     1.921     0.315    -0.030
  29      12.366     3.269   -15.636     0.226    -0.058     5.210
  30      -8.418    12.880    -4.462    -1.499     3.951     4.876
  31       2.142     3.225    -5.367     0.443    -0.302     3.210
  32      12.992     8.747   -21.740    -1.142     2.027    23.812
  33       5.325    12.060   -17.385    -0.419    -0.125    15.662
  34      -6.441     6.329     0.112     1.196    -4.117     2.710
  35       2.341     3.508    -5.849    -0.489     0.235     2.782
  36      10.654     9.982   -20.636     0.286    -1.804    22.983
  37       2.145   -14.022    11.876     0.686     2.994   -12.327
  38       6.396    -3.738    -2.658    -1.366     0.753    -2.278
  39       0.975   -10.863     9.888    -0.269    -2.910   -17.051
  40       6.703   -12.597     5.894     1.163    -0.536    -0.648
  41     -14.957    24.595    -9.639    -0.519    -0.411    -3.029
  42     -16.439    -1.967    18.406    -2.750    -2.198    -5.699
  43     -16.001    10.952     5.049     1.094    -0.015    -6.000
  44      -2.741    -3.058     5.799    -4.453    -3.845    -2.337
  45      -5.496     0.336     5.160    -2.150    -0.613    -1.509
  46      -4.559     2.503     2.055     1.497     0.203   -14.937
  47     -15.996    -1.746    17.742     2.610     2.167    -7.165
  48      -4.966    -0.682     5.647    -0.644     0.794    -4.645
  49      -3.896    -2.044     5.941     4.865     3.955    -3.108
  50      -3.066     2.899     0.167     2.880     0.882    -3.998
```

At Mg4, atom 32 of the table, the tensor's principal values are 12.21, 20.30 and -32.51 V/Å². As 1 V/Å² is 10²⁰ V/m², Vzz = -3.251×10²¹ V/m², and η = |1.221 − (2.030)|/3.251 = 0.25. Its coupling is C_Q = eQVzz/h = 0.02418 × (199) × (-3.251) = -15.645 MHz.

| Site | Atoms | Vzz (10²¹ V/m²) | η |
| --- | --- | --- | --- |
| H1 | 1 | +0.221 ± 0.009 | 0.79 ± 0.03 |
| H2 | 1 | -0.069 ± 0.002 | 0.78 ± 0.04 |
| H3 | 1 | +0.222 ± 0.001 | 0.49 ± 0.01 |
| H4 | 1 | +0.198 ± 0.001 | 0.25 ± 0.02 |
| H5 | 1 | +0.333 ± 0.001 | 0.21 ± 0.01 |
| H6 | 1 | +0.289 ± <0.001 | 0.25 ± 0.01 |
| H7 | 1 | +0.833 ± 0.006 | 0.29 ± <0.01 |
| H8 | 1 | +0.375 ± <0.001 | 0.73 ± 0.01 |
| H9 | 1 | +0.387 ± <0.001 | 0.41 ± <0.01 |
| H10 | 1 | +0.219 ± 0.001 | 0.72 ± 0.01 |
| H11 | 1 | +0.321 ± <0.001 | 0.46 ± <0.01 |
| H12 | 1 | +0.150 ± 0.002 | 0.99 ± 0.01 |
| H13 | 1 | +0.207 ± 0.005 | 0.42 ± 0.02 |
| H14 | 1 | -0.223 ± 0.002 | 0.63 ± 0.01 |
| H15 | 1 | +0.442 ± 0.001 | 0.41 ± 0.01 |
| H16 | 1 | +0.217 ± 0.009 | 0.75 ± 0.03 |
| H17 | 1 | +0.236 ± 0.005 | 0.40 ± 0.04 |
| H18 | 1 | +0.196 ± <0.001 | 0.22 ± 0.01 |
| H19 | 1 | +0.186 ± 0.002 | 0.18 ± 0.01 |
| H20 | 1 | +0.280 ± 0.001 | 0.34 ± 0.01 |
| H21 | 1 | +0.666 ± 0.006 | 0.38 ± <0.01 |
| H22 | 1 | +0.229 ± 0.002 | 0.76 ± 0.01 |
| H23 | 1 | +0.098 ± 0.006 | 0.69 ± 0.02 |
| H24 | 1 | +0.225 ± 0.003 | 0.03 ± 0.01 |
| H25 | 1 | -0.120 ± 0.003 | 0.71 ± 0.07 |
| H26 | 1 | +0.126 ± <0.001 | 0.79 ± 0.02 |
| H27 | 1 | +0.222 ± 0.007 | 0.47 ± 0.01 |
| H28 | 1 | -0.210 ± 0.003 | 0.66 ± <0.01 |
| Mg1 | 1 | -1.599 ± 0.098 | 0.48 ± 0.02 |
| Mg2 | 1 | +1.313 ± 0.103 | 0.60 ± 0.02 |
| Mg3 | 1 | -0.619 ± 0.027 | 0.33 ± 0.01 |
| Mg4 | 1 | -3.251 ± 0.237 | 0.25 ± <0.01 |
| Mg5 | 1 | -2.272 ± 0.144 | 0.55 ± 0.01 |
| Mg6 | 1 | -0.799 ± 0.078 | 0.70 ± 0.02 |
| Mg7 | 1 | -0.630 ± 0.033 | 0.32 ± 0.01 |
| Mg8 | 1 | -3.060 ± 0.241 | 0.36 ± 0.01 |
| S1 | 1 | -1.911 ± 0.002 | 0.93 ± 0.12 |
| S2 | 1 | +0.533 ± 0.137 | 0.78 ± 0.12 |
| S3 | 1 | +2.122 ± 0.064 | 0.96 ± 0.04 |
| S4 | 1 | -1.227 ± 0.041 | 0.17 ± 0.05 |
| Ca1 | 1 | +2.304 ± 0.183 | 0.23 ± 0.02 |
| Ca2 | 1 | +1.940 ± 0.055 | 0.69 ± 0.04 |
| Ca3 | 1 | -1.523 ± 0.082 | 0.79 ± 0.04 |
| Ca4 | 1 | -0.815 ± 0.052 | 0.72 ± 0.03 |
| Ca5 | 1 | -0.611 ± 0.019 | 0.88 ± 0.10 |
| Ca6 | 1 | +1.639 ± 0.087 | 0.47 ± 0.02 |
| Ca7 | 1 | +1.963 ± 0.050 | 0.61 ± 0.06 |
| Ca8 | 1 | +0.767 ± 0.051 | 0.30 ± 0.06 |
| Ca9 | 1 | -0.898 ± 0.057 | 0.60 ± 0.02 |
| Ca10 | 1 | +0.601 ± 0.014 | 0.80 ± 0.03 |

| Site | Nucleus | C_Q (MHz) | Lines with no applied or hyperfine field (MHz) |
| --- | --- | --- | --- |
| H1 | ²H | +0.015 ± 0.001 | 0.008, 0.014 |
| H2 | ²H | -0.005 ± <0.001 | 0.003, 0.005 |
| H3 | ²H | +0.015 ± <0.001 | 0.010, 0.013 |
| H4 | ²H | +0.014 ± <0.001 | 0.009, 0.011 |
| H5 | ²H | +0.023 ± <0.001 | 0.016, 0.018 |
| H6 | ²H | +0.020 ± <0.001 | 0.014, 0.016 |
| H7 | ²H | +0.058 ± <0.001 | 0.039, 0.047 |
| H8 | ²H | +0.026 ± <0.001 | 0.015, 0.024 |
| H9 | ²H | +0.027 ± <0.001 | 0.017, 0.023 |
| H10 | ²H | +0.015 ± <0.001 | 0.009, 0.014 |
| H11 | ²H | +0.022 ± <0.001 | 0.014, 0.019 |
| H12 | ²H | +0.010 ± <0.001 | 0.005, 0.010 |
| H13 | ²H | +0.014 ± <0.001 | 0.009, 0.012 |
| H14 | ²H | -0.015 ± <0.001 | 0.009, 0.014 |
| H15 | ²H | +0.031 ± <0.001 | 0.020, 0.026 |
| H16 | ²H | +0.015 ± 0.001 | 0.008, 0.014 |
| H17 | ²H | +0.016 ± <0.001 | 0.011, 0.014 |
| H18 | ²H | +0.014 ± <0.001 | 0.009, 0.011 |
| H19 | ²H | +0.013 ± <0.001 | 0.009, 0.010 |
| H20 | ²H | +0.019 ± <0.001 | 0.013, 0.016 |
| H21 | ²H | +0.046 ± <0.001 | 0.030, 0.039 |
| H22 | ²H | +0.016 ± <0.001 | 0.009, 0.015 |
| H23 | ²H | +0.007 ± <0.001 | 0.004, 0.006 |
| H24 | ²H | +0.016 ± <0.001 | 0.012, 0.012 |
| H25 | ²H | -0.008 ± <0.001 | 0.005, 0.008 |
| H26 | ²H | +0.009 ± <0.001 | 0.005, 0.008 |
| H27 | ²H | +0.015 ± <0.001 | 0.010, 0.013 |
| H28 | ²H | -0.015 ± <0.001 | 0.009, 0.013 |
| Mg1 | ²⁵Mg | -7.70 ± 0.47 | 1.41, 2.22 |
| Mg2 | ²⁵Mg | +6.32 ± 0.50 | 1.27, 1.79 |
| Mg3 | ²⁵Mg | -2.98 ± 0.13 | 0.50, 0.87 |
| Mg4 | ²⁵Mg | -15.64 ± 1.14 | 2.50, 4.64 |
| Mg5 | ²⁵Mg | -10.93 ± 0.69 | 2.11, 3.11 |
| Mg6 | ²⁵Mg | -3.84 ± 0.38 | 0.83, 1.07 |
| Mg7 | ²⁵Mg | -3.03 ± 0.16 | 0.50, 0.89 |
| Mg8 | ²⁵Mg | -14.72 ± 1.16 | 2.50, 4.31 |
| S1 | ³³S | +3.21 ± <0.01 | 1.82 |
| S2 | ³³S | -0.894 ± 0.230 | 0.491 |
| S3 | ³³S | -3.56 ± 0.11 | 2.04 |
| S4 | ³³S | +2.06 ± 0.07 | 1.03 |
| Ca1 | ⁴³Ca | -2.27 ± 0.18 | 0.19, 0.32, 0.48 |
| Ca2 | ⁴³Ca | -1.91 ± 0.05 | 0.28, 0.25, 0.39 |
| Ca3 | ⁴³Ca | +1.50 ± 0.08 | 0.24, 0.20, 0.30 |
| Ca4 | ⁴³Ca | +0.804 ± 0.052 | 0.121, 0.104, 0.163 |
| Ca5 | ⁴³Ca | +0.603 ± 0.019 | 0.105, 0.079, 0.118 |
| Ca6 | ⁴³Ca | -1.62 ± 0.09 | 0.18, 0.21, 0.34 |
| Ca7 | ⁴³Ca | -1.94 ± 0.05 | 0.26, 0.25, 0.40 |
| Ca8 | ⁴³Ca | -0.756 ± 0.051 | 0.069, 0.104, 0.161 |
| Ca9 | ⁴³Ca | +0.886 ± 0.056 | 0.118, 0.116, 0.183 |
| Ca10 | ⁴³Ca | -0.593 ± 0.014 | 0.096, 0.077, 0.118 |

### Ca19Mg8H54, a competing phase

Within 0.02 Å its space group is Im-3, and its cell of 81 atoms has these vectors in Å, which fix x, y and z: a₁ = (-6.0515, 6.0515, 6.0515); a₂ = (6.0515, -6.0515, 6.0515); a₃ = (6.0515, 6.0515, -6.0515). Each atom's number in VASP's tables for this cell (a supercell has its own), its site and its fractional coordinates are:

```
  1 H1    0.71891 0.19801 0.14105
  2 H1    0.28109 0.42214 0.47911
  3 H1    0.05696 0.57786 0.85895
  4 H1    0.94304 0.80199 0.52089
  5 H1    0.80199 0.52089 0.94304
  6 H1    0.57786 0.85895 0.05696
  7 H1    0.42214 0.47911 0.28109
  8 H1    0.19801 0.14105 0.71891
  9 H1    0.47911 0.28109 0.42214
 10 H1    0.14105 0.71891 0.19801
 11 H1    0.52089 0.94304 0.80199
 12 H1    0.85895 0.05696 0.57786
 13 H1    0.28109 0.80199 0.85895
 14 H1    0.71891 0.57786 0.52089
 15 H1    0.94304 0.42214 0.14105
 16 H1    0.05696 0.19801 0.47911
 17 H1    0.19801 0.47911 0.05696
 18 H1    0.42214 0.14105 0.94304
 19 H1    0.57786 0.52089 0.71891
 20 H1    0.80199 0.85895 0.28109
 21 H1    0.52089 0.71891 0.57786
 22 H1    0.85895 0.28109 0.80199
 23 H1    0.47911 0.05696 0.19801
 24 H1    0.14105 0.94304 0.42214
 25 H2    0.42141 0.60299 0.81842
 26 H2    0.57859 0.39701 0.18158
 27 H2    0.78457 0.60299 0.18158
 28 H2    0.21543 0.39701 0.81842
 29 H2    0.39701 0.81842 0.21543
 30 H2    0.60299 0.18158 0.78457
 31 H2    0.39701 0.18158 0.57859
 32 H2    0.60299 0.81842 0.42141
 33 H2    0.18158 0.57859 0.39701
 34 H2    0.81842 0.42141 0.60299
 35 H2    0.81842 0.21543 0.39701
 36 H2    0.18158 0.78457 0.60299
 37 H3    0.71862 0.82828 0.89034
 38 H3    0.28138 0.17172 0.10966
 39 H3    0.93794 0.82828 0.10966
 40 H3    0.06206 0.17172 0.89034
 41 H3    0.17172 0.89034 0.06206
 42 H3    0.82828 0.10966 0.93794
 43 H3    0.17172 0.10966 0.28138
 44 H3    0.82828 0.89034 0.71862
 45 H3    0.10966 0.28138 0.17172
 46 H3    0.89034 0.71862 0.82828
 47 H3    0.89034 0.06206 0.17172
 48 H3    0.10966 0.93794 0.82828
 49 H4    0.50000 0.61401 0.11401
 50 H4    0.50000 0.38599 0.88599
 51 H4    0.38599 0.88599 0.50000
 52 H4    0.61401 0.11401 0.50000
 53 H4    0.11401 0.50000 0.61401
 54 H4    0.88599 0.50000 0.38599
 55 Mg1   0.68590 0.00000 0.00000
 56 Mg1   0.31410 0.31410 0.31410
 57 Mg1   0.00000 0.68590 0.00000
 58 Mg1   0.00000 0.00000 0.68590
 59 Mg1   0.31410 0.00000 0.00000
 60 Mg1   0.68590 0.68590 0.68590
 61 Mg1   0.00000 0.31410 0.00000
 62 Mg1   0.00000 0.00000 0.31410
 63 Ca1   0.34109 0.68733 0.65376
 64 Ca1   0.65891 0.31267 0.34624
 65 Ca1   0.03358 0.68733 0.34624
 66 Ca1   0.96642 0.31267 0.65376
 67 Ca1   0.31267 0.65376 0.96642
 68 Ca1   0.68733 0.34624 0.03358
 69 Ca1   0.31267 0.34624 0.65891
 70 Ca1   0.68733 0.65376 0.34109
 71 Ca1   0.34624 0.65891 0.31267
 72 Ca1   0.65376 0.34109 0.68733
 73 Ca1   0.65376 0.96642 0.31267
 74 Ca1   0.34624 0.03357 0.68733
 75 Ca2   0.00000 0.33141 0.33141
 76 Ca2   0.00000 0.66859 0.66859
 77 Ca2   0.66859 0.66859 0.00000
 78 Ca2   0.33141 0.33141 0.00000
 79 Ca2   0.33141 0.00000 0.33141
 80 Ca2   0.66859 0.00000 0.66859
 81 Ca3   0.00000 0.00000 0.00000
```

(This table is printed above, under “NMR shieldings of Ca5Mg4H14S2, polymorph F1”.)

The main run is in r²SCAN, on a 3×3×3 mesh of k-points. Its settings, its last cycles and its gradients are:

```
ENCUT = 600
LASPH = True
EDIFF = 1.62e-05
ISMEAR = 0
SIGMA = 0.03
METAGGA = R2SCAN
LEFG = True

       N       E                     dE             d eps       ncg     rms          rms(c)
DAV:   7    -0.605573113825E+03    0.53848E-04   -0.14150E-04  2272   0.453E-02    0.292E-02
DAV:   8    -0.605573093625E+03    0.20200E-04   -0.11230E-05  1760   0.221E-02    0.117E-02
DAV:   9    -0.605573097870E+03   -0.42448E-05   -0.61912E-06  1616   0.167E-02
   1 F= -.60557310E+03 E0= -.60557310E+03  d E =-.372469E-80

Electric field gradients (V/A^2)
---------------------------------------------------------------------
 ion       V_xx      V_yy      V_zz      V_xy      V_xz      V_yz
---------------------------------------------------------------------
   1       2.496    -0.860    -1.635    -0.659     1.410    -0.872
   2       2.496    -0.863    -1.632     0.670    -1.401    -0.872
   3       2.499    -0.863    -1.636    -0.659    -1.400     0.881
   4       2.497    -0.862    -1.634     0.665     1.405     0.876
   5      -0.862    -1.634     2.497     0.877     0.664     1.405
   6      -0.863    -1.636     2.499     0.882    -0.660    -1.400
   7      -0.863    -1.632     2.495    -0.871     0.669    -1.401
   8      -0.860    -1.635     2.496    -0.871    -0.660     1.410
   9      -1.632     2.496    -0.863    -1.400    -0.872     0.669
  10      -1.635     2.495    -0.860     1.411    -0.872    -0.660
  11      -1.634     2.497    -0.862     1.406     0.876     0.664
  12      -1.636     2.499    -0.863    -1.400     0.881    -0.660
  13       2.496    -0.860    -1.635    -0.659     1.410    -0.872
  14       2.496    -0.863    -1.632     0.670    -1.401    -0.872
  15       2.499    -0.863    -1.636    -0.659    -1.400     0.881
  16       2.497    -0.862    -1.634     0.665     1.405     0.876
  17      -0.862    -1.634     2.497     0.877     0.664     1.405
  18      -0.863    -1.636     2.499     0.882    -0.660    -1.400
  19      -0.863    -1.632     2.495    -0.871     0.669    -1.401
  20      -0.860    -1.635     2.496    -0.871    -0.660     1.410
  21      -1.632     2.496    -0.863    -1.400    -0.872     0.669
  22      -1.635     2.495    -0.860     1.411    -0.872    -0.660
  23      -1.634     2.497    -0.862     1.406     0.876     0.664
  24      -1.636     2.499    -0.863    -1.400     0.881    -0.660
  25       0.331     0.887    -1.219     0.001     0.000    -0.532
  26       0.331     0.887    -1.219     0.001     0.000    -0.532
  27       0.333     0.887    -1.219    -0.000    -0.001     0.535
  28       0.333     0.887    -1.219    -0.000    -0.001     0.535
  29       0.887    -1.219     0.332     0.536    -0.001    -0.001
  30       0.887    -1.219     0.332     0.536    -0.001    -0.001
  31       0.887    -1.219     0.331    -0.532     0.000     0.000
  32       0.887    -1.219     0.331    -0.532     0.000     0.000
  33      -1.219     0.331     0.887     0.001    -0.532     0.000
  34      -1.219     0.331     0.887     0.001    -0.532     0.000
  35      -1.219     0.333     0.887    -0.000     0.535    -0.001
  36      -1.219     0.333     0.887    -0.000     0.535    -0.001
  37       3.683    -2.273    -1.410     0.009     0.008    -0.603
  38       3.683    -2.273    -1.410     0.009     0.008    -0.603
  39       3.684    -2.274    -1.410     0.009     0.008     0.619
  40       3.684    -2.274    -1.410     0.009     0.008     0.619
  41      -2.274    -1.410     3.684     0.620     0.008     0.008
  42      -2.274    -1.410     3.684     0.620     0.008     0.008
  43      -2.274    -1.410     3.684    -0.602     0.008     0.008
  44      -2.274    -1.410     3.684    -0.602     0.008     0.008
  45      -1.410     3.683    -2.274     0.009    -0.603     0.008
  46      -1.410     3.683    -2.274     0.009    -0.603     0.008
  47      -1.410     3.684    -2.274     0.009     0.619     0.008
  48      -1.410     3.684    -2.274     0.009     0.619     0.008
  49      -1.601     2.136    -0.534     0.003     0.002     0.004
  50      -1.601     2.136    -0.534     0.003     0.002     0.004
  51       2.136    -0.534    -1.601     0.005     0.002     0.002
  52       2.136    -0.534    -1.601     0.005     0.002     0.002
  53      -0.534    -1.601     2.136     0.003     0.004     0.002
  54      -0.534    -1.601     2.136     0.003     0.004     0.002
  55       0.002    -0.001    -0.001    -2.921    -2.925     2.975
  56       0.000     0.000    -0.000     2.978     2.975     2.975
  57      -0.001     0.002    -0.001    -2.921     2.975    -2.925
  58      -0.001    -0.001     0.002     2.980    -2.927    -2.927
  59       0.002    -0.001    -0.001    -2.921    -2.925     2.975
  60       0.000     0.000    -0.000     2.978     2.975     2.975
  61      -0.001     0.002    -0.001    -2.921     2.975    -2.925
  62      -0.001    -0.001     0.002     2.980    -2.927    -2.927
  63       7.019    -3.895    -3.124    -0.001    -0.001    -2.060
  64       7.019    -3.895    -3.124    -0.001    -0.001    -2.060
  65       7.020    -3.894    -3.125     0.000     0.000     2.059
  66       7.020    -3.894    -3.125     0.000     0.000     2.059
  67      -3.895    -3.125     7.020     2.059     0.000    -0.000
  68      -3.895    -3.125     7.020     2.059     0.000    -0.000
  69      -3.894    -3.125     7.018    -2.061    -0.001    -0.000
  70      -3.894    -3.125     7.018    -2.061    -0.001    -0.000
  71      -3.124     7.019    -3.895    -0.001    -2.061    -0.001
  72      -3.124     7.019    -3.895    -0.001    -2.061    -0.001
  73      -3.125     7.020    -3.894    -0.001     2.059    -0.000
  74      -3.125     7.020    -3.894    -0.001     2.059    -0.000
  75       1.072     8.792    -9.864    -0.006    -0.003    -0.003
  76       1.072     8.792    -9.864    -0.006    -0.003    -0.003
  77       8.792    -9.864     1.072    -0.005    -0.003    -0.003
  78       8.792    -9.864     1.072    -0.005    -0.003    -0.003
  79      -9.864     1.072     8.792    -0.006    -0.003    -0.003
  80      -9.864     1.072     8.792    -0.006    -0.003    -0.003
  81       0.000     0.000    -0.000    -0.012    -0.019    -0.019
```

For an error bar it is repeated in LAK, on a 3×3×3 mesh of k-points. Its settings, its last cycles and its gradients are:

```
ENCUT = 600
LASPH = True
EDIFF = 1.62e-05
ISMEAR = 0
SIGMA = 0.03
METAGGA = LAK
LEFG = True

       N       E                     dE             d eps       ncg     rms          rms(c)
DAV:   8    -0.407053830053E+03   -0.98826E-04   -0.10066E-04  2424   0.376E-02    0.561E-02
DAV:   9    -0.407053692664E+03    0.13739E-03   -0.14906E-05  1792   0.297E-02    0.185E-02
DAV:  10    -0.407053701412E+03   -0.87474E-05   -0.84889E-06  1584   0.169E-02
   1 F= -.40705370E+03 E0= -.40705370E+03  d E =-.794493E-27

Electric field gradients (V/A^2)
---------------------------------------------------------------------
 ion       V_xx      V_yy      V_zz      V_xy      V_xz      V_yz
---------------------------------------------------------------------
   1       2.443    -0.827    -1.616    -0.653     1.402    -0.906
   2       2.443    -0.830    -1.614     0.663    -1.394    -0.906
   3       2.446    -0.830    -1.616    -0.653    -1.394     0.914
   4       2.445    -0.829    -1.615     0.658     1.398     0.910
   5      -0.829    -1.615     2.444     0.911     0.657     1.398
   6      -0.830    -1.616     2.446     0.915    -0.654    -1.394
   7      -0.830    -1.614     2.443    -0.905     0.662    -1.394
   8      -0.827    -1.616     2.443    -0.905    -0.654     1.402
   9      -1.614     2.443    -0.830    -1.393    -0.906     0.662
  10      -1.616     2.443    -0.827     1.403    -0.906    -0.654
  11      -1.615     2.444    -0.829     1.399     0.910     0.657
  12      -1.616     2.447    -0.830    -1.393     0.914    -0.654
  13       2.443    -0.827    -1.616    -0.653     1.402    -0.906
  14       2.443    -0.830    -1.614     0.663    -1.394    -0.906
  15       2.446    -0.830    -1.616    -0.653    -1.394     0.914
  16       2.445    -0.829    -1.615     0.658     1.398     0.910
  17      -0.829    -1.615     2.444     0.911     0.657     1.398
  18      -0.830    -1.616     2.446     0.915    -0.654    -1.394
  19      -0.830    -1.614     2.443    -0.905     0.662    -1.394
  20      -0.827    -1.616     2.443    -0.905    -0.654     1.402
  21      -1.614     2.443    -0.830    -1.393    -0.906     0.662
  22      -1.616     2.443    -0.827     1.403    -0.906    -0.654
  23      -1.615     2.444    -0.829     1.399     0.910     0.657
  24      -1.616     2.447    -0.830    -1.393     0.914    -0.654
  25       0.354     0.842    -1.196     0.001     0.000    -0.537
  26       0.354     0.842    -1.196     0.001     0.000    -0.537
  27       0.355     0.842    -1.197     0.000    -0.001     0.539
  28       0.355     0.842    -1.197     0.000    -0.001     0.539
  29       0.842    -1.197     0.355     0.540    -0.001    -0.001
  30       0.842    -1.197     0.355     0.540    -0.001    -0.001
  31       0.842    -1.196     0.354    -0.536     0.000     0.000
  32       0.842    -1.196     0.354    -0.536     0.000     0.000
  33      -1.196     0.354     0.842     0.001    -0.537     0.000
  34      -1.196     0.354     0.842     0.001    -0.537     0.000
  35      -1.197     0.355     0.842    -0.000     0.539    -0.001
  36      -1.197     0.355     0.842    -0.000     0.539    -0.001
  37       3.676    -2.275    -1.400     0.008     0.007    -0.612
  38       3.676    -2.275    -1.400     0.008     0.007    -0.612
  39       3.676    -2.275    -1.401     0.008     0.007     0.627
  40       3.676    -2.275    -1.401     0.008     0.007     0.627
  41      -2.275    -1.401     3.676     0.627     0.007     0.007
  42      -2.275    -1.401     3.676     0.627     0.007     0.007
  43      -2.275    -1.400     3.676    -0.612     0.007     0.007
  44      -2.275    -1.400     3.676    -0.612     0.007     0.007
  45      -1.400     3.676    -2.275     0.008    -0.612     0.007
  46      -1.400     3.676    -2.275     0.008    -0.612     0.007
  47      -1.401     3.676    -2.276     0.008     0.627     0.007
  48      -1.401     3.676    -2.276     0.008     0.627     0.007
  49      -1.605     2.185    -0.580     0.003     0.002     0.003
  50      -1.605     2.185    -0.580     0.003     0.002     0.003
  51       2.185    -0.580    -1.605     0.004     0.002     0.002
  52       2.185    -0.580    -1.605     0.004     0.002     0.002
  53      -0.580    -1.605     2.185     0.003     0.003     0.002
  54      -0.580    -1.605     2.185     0.003     0.003     0.002
  55       0.002    -0.001    -0.002    -3.072    -3.076     3.134
  56       0.000     0.000    -0.000     3.139     3.135     3.135
  57      -0.001     0.002    -0.002    -3.072     3.134    -3.076
  58      -0.001    -0.001     0.002     3.140    -3.078    -3.078
  59       0.002    -0.001    -0.002    -3.072    -3.076     3.134
  60       0.000     0.000    -0.000     3.139     3.135     3.135
  61      -0.001     0.002    -0.002    -3.072     3.134    -3.076
  62      -0.001    -0.001     0.002     3.140    -3.078    -3.078
  63       7.414    -4.190    -3.224    -0.001    -0.001    -2.332
  64       7.414    -4.190    -3.224    -0.001    -0.001    -2.332
  65       7.415    -4.190    -3.226    -0.000     0.000     2.331
  66       7.415    -4.190    -3.226    -0.000     0.000     2.331
  67      -4.191    -3.225     7.416     2.331     0.000    -0.001
  68      -4.191    -3.225     7.416     2.331     0.000    -0.001
  69      -4.189    -3.225     7.414    -2.333    -0.001    -0.001
  70      -4.189    -3.225     7.414    -2.333    -0.001    -0.001
  71      -3.225     7.414    -4.190    -0.001    -2.333    -0.001
  72      -3.225     7.414    -4.190    -0.001    -2.333    -0.001
  73      -3.226     7.416    -4.190    -0.001     2.331    -0.000
  74      -3.226     7.416    -4.190    -0.001     2.331    -0.000
  75       1.014     9.654   -10.668    -0.007    -0.004    -0.003
  76       1.014     9.654   -10.668    -0.007    -0.004    -0.003
  77       9.654   -10.668     1.014    -0.006    -0.004    -0.004
  78       9.654   -10.668     1.014    -0.006    -0.004    -0.004
  79     -10.668     1.014     9.654    -0.007    -0.003    -0.004
  80     -10.668     1.014     9.654    -0.007    -0.003    -0.004
  81       0.000     0.000    -0.000    -0.015    -0.024    -0.024
```

At Mg1, atom 55 of the table, the tensor's principal values are -2.92, -2.98 and 5.90 V/Å². As 1 V/Å² is 10²⁰ V/m², Vzz = 0.590×10²¹ V/m², and η = |-0.292 − (-0.298)|/0.590 = 0.01. Its coupling is C_Q = eQVzz/h = 0.02418 × (199) × (0.590) = 2.839 MHz.

| Site | Atoms | Vzz (10²¹ V/m²) | η |
| --- | --- | --- | --- |
| H1 | 24 | +0.313 ± 0.004 | 0.51 ± 0.02 |
| H2 | 12 | -0.135 ± 0.002 | 0.51 ± 0.04 |
| H3 | 12 | +0.368 ± 0.001 | 0.41 ± 0.01 |
| H4 | 6 | +0.214 ± 0.005 | 0.50 ± 0.03 |
| Mg1 | 8 | +0.590 ± 0.031 | 0.01 ± <0.01 |
| Ca1 | 12 | +0.702 ± 0.040 | 0.60 ± 0.05 |
| Ca2 | 6 | -0.986 ± 0.080 | 0.78 ± 0.03 |
| Ca3 | 1 | -0.003 ± 0.001 | none |

| Site | Nucleus | C_Q (MHz) | Lines with no applied or hyperfine field (MHz) |
| --- | --- | --- | --- |
| H1 | ²H | +0.022 ± <0.001 | 0.013, 0.019 |
| H2 | ²H | -0.009 ± <0.001 | 0.006, 0.008 |
| H3 | ²H | +0.025 ± <0.001 | 0.017, 0.022 |
| H4 | ²H | +0.015 ± <0.001 | 0.009, 0.013 |
| Mg1 | ²⁵Mg | +2.84 ± 0.15 | 0.43, 0.85 |
| Ca1 | ⁴³Ca | -0.692 ± 0.039 | 0.092, 0.090, 0.143 |
| Ca2 | ⁴³Ca | +0.973 ± 0.079 | 0.156, 0.127, 0.195 |

### MgH2, a competing phase

Within 0.02 Å its space group is P42/mnm, and its cell of 6 atoms has these vectors in Å, which fix x, y and z: a₁ = (0.0000, 0.0000, 2.9901); a₂ = (4.4659, 0.0000, 0.0000); a₃ = (0.0000, 4.4659, 0.0000). Each atom's number in VASP's tables for this cell (a supercell has its own), its site and its fractional coordinates are:

```
  1 H1    0.00000 0.19540 0.19540
  2 H1    0.50000 0.30460 0.69540
  3 H1    0.00000 0.80460 0.80460
  4 H1    0.50000 0.69540 0.30460
  5 Mg1   0.50000 0.00000 0.00000
  6 Mg1   0.00000 0.50000 0.50000
```

| Site | Atoms in the cell | Neighbours (within 1.2 times either atom's nearest, as they are or scaled by covalent radii, with no atom but hydrogen between; a cation among anions lists only those) |
| --- | --- | --- |
| H1 | 4 | 3 Mg at 1.92–1.94 Å |
| Mg1 | 2 | 6 H at 1.92–1.94 Å |

The main run is in r²SCAN, on a 8×5×5 mesh of k-points. Its settings, its last cycles and its gradients are:

```
ENCUT = 600
LASPH = True
EDIFF = 1.2e-06
ISMEAR = 0
SIGMA = 0.03
METAGGA = R2SCAN
LEFG = True

       N       E                     dE             d eps       ncg     rms          rms(c)
DAV:   4    -0.520771176276E+02    0.78581E-03   -0.14394E-03  2592   0.991E-01    0.879E-02
DAV:   5    -0.520770335943E+02    0.84033E-04   -0.41042E-05  2592   0.121E-01    0.356E-02
DAV:   6    -0.520770336673E+02   -0.72944E-07   -0.43183E-06  2976   0.143E-02
   1 F= -.52077034E+02 E0= -.52077034E+02  d E =-.562677E-71

Electric field gradients (V/A^2)
---------------------------------------------------------------------
 ion       V_xx      V_yy      V_zz      V_xy      V_xz      V_yz
---------------------------------------------------------------------
   1      -0.554    -0.554     1.109     4.938     0.000     0.000
   2      -0.554    -0.554     1.109    -4.938    -0.000    -0.000
   3      -0.554    -0.554     1.109     4.938    -0.000     0.000
   4      -0.554    -0.554     1.109    -4.938    -0.000    -0.000
   5       3.608     3.608    -7.215     4.022     0.000     0.000
   6       3.608     3.608    -7.215    -4.022    -0.000    -0.000
```

For an error bar it is repeated in LAK, on a 8×5×5 mesh of k-points. Its settings, its last cycles and its gradients are:

```
ENCUT = 600
LASPH = True
EDIFF = 1.2e-06
ISMEAR = 0
SIGMA = 0.03
METAGGA = LAK
LEFG = True

       N       E                     dE             d eps       ncg     rms          rms(c)
DAV:   7    -0.456922990618E+02    0.12965E-04   -0.12211E-06  2528   0.158E-02    0.409E-03
DAV:   8    -0.456922915238E+02    0.75380E-05   -0.56925E-08  1888   0.354E-03    0.110E-03
DAV:   9    -0.456922920227E+02   -0.49887E-06   -0.12608E-08  1552   0.154E-03
   1 F= -.45692292E+02 E0= -.45692292E+02  d E =-.230122E-65

Electric field gradients (V/A^2)
---------------------------------------------------------------------
 ion       V_xx      V_yy      V_zz      V_xy      V_xz      V_yz
---------------------------------------------------------------------
   1      -0.546    -0.546     1.092     4.900    -0.000    -0.000
   2      -0.546    -0.546     1.092    -4.900    -0.000    -0.000
   3      -0.546    -0.546     1.092     4.900    -0.000    -0.000
   4      -0.546    -0.546     1.092    -4.900    -0.000    -0.000
   5       4.042     4.042    -8.085     4.404     0.000     0.000
   6       4.042     4.042    -8.085    -4.404    -0.000     0.000
```

At Mg1, atom 5 of the table, the tensor's principal values are -0.41, -7.21 and 7.63 V/Å². As 1 V/Å² is 10²⁰ V/m², Vzz = 0.763×10²¹ V/m², and η = |-0.041 − (-0.722)|/0.763 = 0.89. Its coupling is C_Q = eQVzz/h = 0.02418 × (199) × (0.763) = 3.671 MHz.

| Site | Atoms | Vzz (10²¹ V/m²) | η |
| --- | --- | --- | --- |
| H1 | 4 | -0.549 ± 0.005 | 0.60 ± <0.01 |
| Mg1 | 2 | +0.763 ± 0.082 | 0.89 ± 0.02 |

| Site | Nucleus | C_Q (MHz) | Lines with no applied or hyperfine field (MHz) |
| --- | --- | --- | --- |
| H1 | ²H | -0.038 ± <0.001 | 0.023, 0.034 |
| Mg1 | ²⁵Mg | +3.67 ± 0.39 | 0.90, 0.99 |

### CaS, a competing phase

Within 0.02 Å its space group is Fm-3m, and its cell of 2 atoms has these vectors in Å, which fix x, y and z: a₁ = (0.0000, 2.8355, 2.8355); a₂ = (2.8355, 0.0000, 2.8355); a₃ = (2.8355, 2.8355, 0.0000). Each atom's number in VASP's tables for this cell (a supercell has its own), its site and its fractional coordinates are:

```
  1 S1    0.00000 0.00000 0.00000
  2 Ca1   0.50000 0.50000 0.50000
```

| Site | Atoms in the cell | Neighbours (within 1.2 times either atom's nearest, as they are or scaled by covalent radii, with no atom but hydrogen between; a cation among anions lists only those) |
| --- | --- | --- |
| S1 | 1 | 6 Ca at 2.84 Å |
| Ca1 | 1 | 6 S at 2.84 Å |

The main run is in r²SCAN, on a 7×7×7 mesh of k-points. Its settings, its last cycles and its gradients are:

```
ENCUT = 600
LASPH = True
EDIFF = 4e-07
ISMEAR = 0
SIGMA = 0.03
METAGGA = R2SCAN
LEFG = True

       N       E                     dE             d eps       ncg     rms          rms(c)
DAV:   4    -0.249013216984E+02   -0.83616E-06   -0.55183E-05   880   0.806E-02    0.282E-02
DAV:   5    -0.249013266323E+02   -0.49339E-05   -0.14971E-05   992   0.454E-02    0.693E-03
DAV:   6    -0.249013265167E+02    0.11562E-06   -0.98713E-08   832   0.288E-03
   1 F= -.24901327E+02 E0= -.24901327E+02  d E =-.317823E-22

Electric field gradients (V/A^2)
---------------------------------------------------------------------
 ion       V_xx      V_yy      V_zz      V_xy      V_xz      V_yz
---------------------------------------------------------------------
   1      -0.000    -0.000     0.000     0.001     0.001     0.001
   2      -0.000    -0.000     0.000     0.002     0.002     0.002
```

For an error bar it is repeated in LAK, on a 7×7×7 mesh of k-points. Its settings, its last cycles and its gradients are:

```
ENCUT = 600
LASPH = True
EDIFF = 4e-07
ISMEAR = 0
SIGMA = 0.03
METAGGA = LAK
LEFG = True

       N       E                     dE             d eps       ncg     rms          rms(c)
DAV:   5    -0.981405241342E+01   -0.27525E-04   -0.97134E-05   992   0.992E-02    0.270E-02
DAV:   6    -0.981406444880E+01   -0.12035E-04   -0.14172E-05   816   0.278E-02    0.272E-02
DAV:   7    -0.981406429699E+01    0.15180E-06   -0.22681E-06   880   0.161E-02
   1 F= -.98140643E+01 E0= -.98140643E+01  d E =-.258763E-40

Electric field gradients (V/A^2)
---------------------------------------------------------------------
 ion       V_xx      V_yy      V_zz      V_xy      V_xz      V_yz
---------------------------------------------------------------------
   1      -0.000    -0.000     0.000     0.000     0.000     0.000
   2      -0.000    -0.000     0.000     0.002     0.002     0.002
```

Every gradient is under 0.005×10²¹ V/m², which is the numerical noise.

| Site | Atoms | Vzz (10²¹ V/m²) | η |
| --- | --- | --- | --- |
| S1 | 1 | +0.000 ± <0.001 | none |
| Ca1 | 1 | +0.000 ± <0.001 | none |

### Pictures

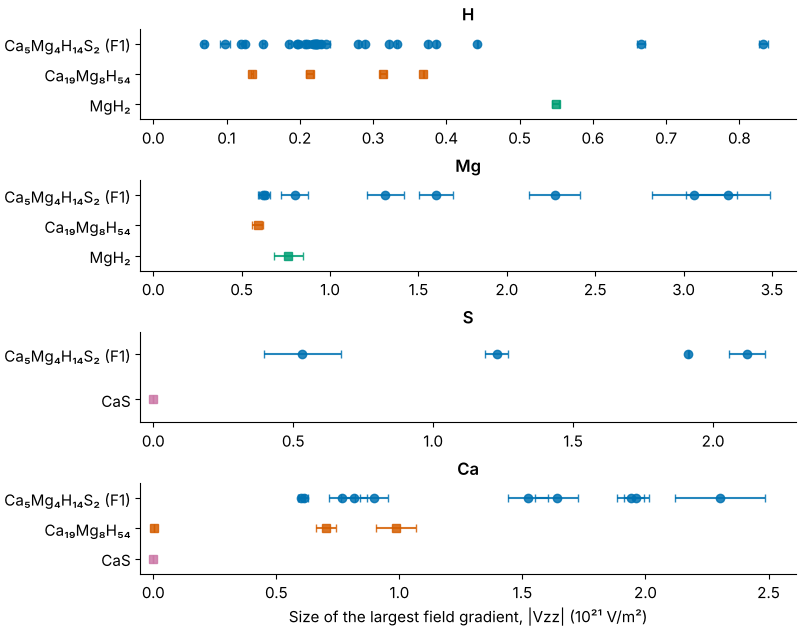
The size of the largest principal field gradient, |Vzz|, at each site of Ca5Mg4H14S2 (F1), as circles, and of its competing phases, as squares, in VASP's r²SCAN. A bar is the change to LAK. Each element has its own scale.

### Wall times

Each is the whole time from the start to the converged result. Like runs can differ several times over from one machine to another.

```
VASP, r²SCAN, field gradients, Ca5Mg4H14S2 (F1-1), 50 atoms, 600 eV, 4×3×3 k-points: 8.7 min on 16 virtual CPU cores (AMD EPYC)
VASP, LAK, field gradients, Ca5Mg4H14S2 (F1-1), 50 atoms, 600 eV, 4×3×3 k-points: 15.0 min on 16 virtual CPU cores (AMD EPYC)
VASP, r²SCAN, field gradients, Ca19Mg8H54, 81 atoms, 600 eV, 3×3×3 k-points: 9.9 min on 16 virtual CPU cores (AMD EPYC)
VASP, LAK, field gradients, Ca19Mg8H54, 81 atoms, 600 eV, 3×3×3 k-points: 10.2 min on 16 virtual CPU cores (Intel(R) Xeon(R) Processor)
VASP, r²SCAN, field gradients, MgH2, 6 atoms, 600 eV, 8×5×5 k-points: 0.30 min on 16 virtual CPU cores (AMD EPYC)
VASP, LAK, field gradients, MgH2, 6 atoms, 600 eV, 8×5×5 k-points: 0.55 min on 16 virtual CPU cores (Intel(R) Xeon(R) Processor @ 2.80GHz)
VASP, r²SCAN, field gradients, CaS, 2 atoms, 600 eV, 7×7×7 k-points: 0.23 min on 16 virtual CPU cores (AMD EPYC)
VASP, LAK, field gradients, CaS, 2 atoms, 600 eV, 7×7×7 k-points: 0.22 min on 16 virtual CPU cores (AMD EPYC)
```

Further known sources of error: the PAW files or their frozen cores.

## Core-level photoemission of Ca5Mg4H14S2, polymorph F1

A core electron's binding energy is the cost of taking it out, and has two parts. The first is the depth of its level in the ground state, which follows the electrostatic potential at the atom. The second is the energy that the other electrons gain as they screen the hole. The second's change between crystals can outweigh the first's, so both are calculated. What the hole adds to the depth is E(hole) − E(ground) + the level in that supercell + the images' correction, or in a metal less the Fermi level in place of that correction. Softer PAW files move the zero of all levels, so a supercell's level differs from that in the crystal's own cell.

The depths come from the crystal's own cell, in r²SCAN at a cutoff of 500 eV, on the structure that r²SCAN+rVV10 relaxed. They are repeated in LAK, a meta-GGA of another design, for an error bar. A level includes exchange and correlation, and feels the potential over its own shell, so its shifts differ from shell to shell, and from those of the electrostatic potential at the core. The holes are made one at a time in supercells, in the same functional at 450 eV with the atoms held, and with softer PAW files for the atoms that only screen. They are made on sites that are picked to differ in depth and in neighbours, and each other site takes the screening of the one that is most like it in both.

Every energy with a hole holds a constant of that atom's PAW file, so the sums below aren't binding energies, and only their differences between crystals or sites have meaning. Each crystal's energies are counted from its own valence top, or from its Fermi level if it has no gap. A spectrometer counts from the Fermi level, whose place in a gap depends on the sample, so a measurement would shift all of one insulator's lines together, and their spacings are the safer test. Spin–orbit partners, multiplets and satellites aren't calculated.

Ordering of polymorph F1: F1-1, P1, 50 atoms, standing for orderings with 100% of the polymorph's weight at 300 K.

For reference, Ca19Mg8H54, MgH2 and CaS are relaxed in the same way and put through the same calculation. They made up the lowest mixture of competing phases at 0 K in the learned potential of the structure search. DFT may favour another mixture, so a sample that split could hold other phases, with other spectra.

### Ca5Mg4H14S2, polymorph F1, ordering F1-1

Within 0.02 Å its space group is P1, and its cell of 50 atoms has these vectors in Å, which fix x, y and z: a₁ = (7.2956, 0.0011, -0.0009); a₂ = (1.8314, 8.8764, -0.0073); a₃ = (1.8332, 2.1974, 9.4113). Each atom's number in VASP's tables for this cell (a supercell has its own), its site and its fractional coordinates are:

(This output is printed above, under “Field gradients at the nuclei of Ca5Mg4H14S2, polymorph F1”.)

(This table is printed above, under “NMR shieldings of Ca5Mg4H14S2, polymorph F1”.)

The ground state in r²SCAN, on a 4×3×3 mesh, where the highest filled level is at 2.6142 and the lowest empty one at 5.7851 eV. Its core levels, by atom, are:

```
       N       E                     dE             d eps       ncg     rms          rms(c)
DAV:   7    -0.318386720964E+03   -0.69729E-05   -0.85658E-05  6416   0.315E-02
   1 F= -.31838672E+03 E0= -.31838672E+03  d E =-.142337E-25

the core state eigenenergies are
   1-
   2-
   3-
   4-
   5-
   6-
   7-
   8-
   9-
  10-
  11-
  12-
  13-
  14-
  15-
  16-
  17-
  18-
  19-
  20-
  21-
  22-
  23-
  24-
  25-
  26-
  27-
  28-
  29-  1s  -1273.7387  2s    -78.0487  2p    -44.1702
  30-  1s  -1273.3581  2s    -77.8258  2p    -43.9477
  31-  1s  -1273.8834  2s    -78.2112  2p    -44.3335
  32-  1s  -1274.1516  2s    -78.4601  2p    -44.5821
  33-  1s  -1273.8386  2s    -78.2222  2p    -44.3442
  34-  1s  -1273.3322  2s    -77.7971  2p    -43.9191
  35-  1s  -1273.8541  2s    -78.1914  2p    -44.3138
  36-  1s  -1273.9107  2s    -78.2809  2p    -44.4032
  37-  1s  -2426.2057  2s   -210.4246  2p   -155.0266
  38-  1s  -2426.1673  2s   -210.3871  2p   -154.9889
  39-  1s  -2426.2252  2s   -210.4546  2p   -155.0557
  40-  1s  -2426.2890  2s   -210.5101  2p   -155.1118
  41-  1s  -3978.9642  2s   -415.6548  2p   -336.4016
  42-  1s  -3980.0981  2s   -416.7721  2p   -337.5214
  43-  1s  -3979.5777  2s   -416.2560  2p   -337.0047
  44-  1s  -3979.7350  2s   -416.4305  2p   -337.1774
  45-  1s  -3979.8539  2s   -416.5266  2p   -337.2760
  46-  1s  -3979.5641  2s   -416.2567  2p   -337.0037
  47-  1s  -3979.9204  2s   -416.5976  2p   -337.3465
  48-  1s  -3979.7450  2s   -416.4194  2p   -337.1686
  49-  1s  -3979.7435  2s   -416.4398  2p   -337.1866
  50-  1s  -3979.9192  2s   -416.5923  2p   -337.3418
```

The ground state in LAK, on a 4×3×3 mesh, where the highest filled level is at 2.6166 and the lowest empty one at 6.0374 eV. Its core levels, by atom, are:

```
       N       E                     dE             d eps       ncg     rms          rms(c)
DAV:  11    -0.177453754043E+03   -0.37150E-05   -0.31172E-05  5104   0.238E-02
   1 F= -.17745375E+03 E0= -.17745375E+03  d E =-.922511E-11

the core state eigenenergies are
   1-
   2-
   3-
   4-
   5-
   6-
   7-
   8-
   9-
  10-
  11-
  12-
  13-
  14-
  15-
  16-
  17-
  18-
  19-
  20-
  21-
  22-
  23-
  24-
  25-
  26-
  27-
  28-
  29-  1s  -1275.4363  2s    -79.6677  2p    -45.3535
  30-  1s  -1275.0515  2s    -79.4251  2p    -45.1144
  31-  1s  -1275.6222  2s    -79.8609  2p    -45.5478
  32-  1s  -1275.8872  2s    -80.1176  2p    -45.8037
  33-  1s  -1275.5437  2s    -79.8459  2p    -45.5340
  34-  1s  -1275.0247  2s    -79.3954  2p    -45.0847
  35-  1s  -1275.5917  2s    -79.8389  2p    -45.5260
  36-  1s  -1275.6433  2s    -79.9274  2p    -45.6149
  37-  1s  -2430.2975  2s   -212.8008  2p   -157.1771
  38-  1s  -2430.2509  2s   -212.7559  2p   -157.1320
  39-  1s  -2430.3200  2s   -212.8331  2p   -157.2087
  40-  1s  -2430.3799  2s   -212.8856  2p   -157.2617
  41-  1s  -3985.7767  2s   -418.9357  2p   -339.8302
  42-  1s  -3986.9509  2s   -420.0843  2p   -340.9822
  43-  1s  -3986.4050  2s   -419.5451  2p   -340.4421
  44-  1s  -3986.5674  2s   -419.7235  2p   -340.6190
  45-  1s  -3986.6939  2s   -419.8265  2p   -340.7244
  46-  1s  -3986.3992  2s   -419.5557  2p   -340.4509
  47-  1s  -3986.7677  2s   -419.9054  2p   -340.8028
  48-  1s  -3986.5816  2s   -419.7160  2p   -340.6137
  49-  1s  -3986.5747  2s   -419.7315  2p   -340.6269
  50-  1s  -3986.7604  2s   -419.8929  2p   -340.7908
```

A level's depth is the highest filled level less its own energy:

| Site | Shell | Depth in r²SCAN (eV) | Depth in LAK (eV) |
| --- | --- | --- | --- |
| Mg1 | 2p | 46.784 | 47.970 |
| Mg2 | 2p | 46.562 | 47.731 |
| Mg3 | 2p | 46.948 | 48.164 |
| Mg4 | 2p | 47.196 | 48.420 |
| Mg5 | 2p | 46.958 | 48.151 |
| Mg6 | 2p | 46.533 | 47.701 |
| Mg7 | 2p | 46.928 | 48.143 |
| Mg8 | 2p | 47.017 | 48.231 |
| S1 | 2p | 157.641 | 159.794 |
| S2 | 2p | 157.603 | 159.749 |
| S3 | 2p | 157.670 | 159.825 |
| S4 | 2p | 157.726 | 159.878 |
| Ca1 | 2p | 339.016 | 342.447 |
| Ca2 | 2p | 340.136 | 343.599 |
| Ca3 | 2p | 339.619 | 343.059 |
| Ca4 | 2p | 339.792 | 343.236 |
| Ca5 | 2p | 339.890 | 343.341 |
| Ca6 | 2p | 339.618 | 343.067 |
| Ca7 | 2p | 339.961 | 343.419 |
| Ca8 | 2p | 339.783 | 343.230 |
| Ca9 | 2p | 339.801 | 343.243 |
| Ca10 | 2p | 339.956 | 343.407 |

Its holes are made in a supercell of 100 atoms, in which a hole's images lie at least 10.4 Å away. The electron leaves the cell, whose charge a uniform background cancels.

The charge's images are screened by the electrons' permittivity, which r²SCAN gives, for independent particles and at zero frequency, as:

```
  frequency dependent      REAL DIELECTRIC FUNCTION (independent particle, no local field effects) density-density
     E(ev)        X           Y           Z
  ------------------------------------------------
    0.000000    4.396211    4.469498    4.381740
```

Only the diagonal is shown and used.

With it, Ewald's sum for a point charge in this supercell gives 0.435 eV, which the images have taken off the hole's energy and is added back.

A hole in Mg1's 2p shell, on a 2×2×2 mesh. The settings with the hole are below, and then the last cycles without it and with it.

```
ENCUT = 450
LREAL = Auto
NBANDS = 163
ISMEAR = 0
SIGMA = 0.03
METAGGA = R2SCAN
ICORELEVEL = 2
CLNT = 2
CLN = 2
CLL = 1
CLZ = 1
NELECT = 296.0

       N       E                     dE             d eps       ncg     rms          rms(c)
DAV:   5    -0.537665784161E+03   -0.23361E-02   -0.16240E-02  4000   0.408E-01    0.277E-01
DAV:   6    -0.537665863849E+03   -0.79688E-04   -0.91283E-04  3104   0.892E-02
   1 F= -.53766586E+03 E0= -.53766586E+03  d E =-.862273E-17
the core state eigenenergies are
  57-  1s  -1274.6992  2s    -79.0094  2p    -45.1309

       N       E                     dE             d eps       ncg     rms          rms(c)
DAV:  15    -0.530407506922E+03    0.11904E-03   -0.16012E-04  1920   0.551E-02    0.102E-01
DAV:  16    -0.530407472362E+03    0.34560E-04   -0.49150E-04  2616   0.577E-02
   1 F= -.53040747E+03 E0= -.53040747E+03  d E =-.334699E-23
```

VASP's list of core levels for the supercell without the hole has it at -45.1309 eV. So the hole adds (-530.407) − (-537.666) + (-45.131) + 0.435 = -37.438 eV to the level's depth.

A hole in Mg3's 2p shell, on a 2×2×2 mesh. The settings with the hole are below, and then the last cycles without it and with it.

```
ENCUT = 450
LREAL = Auto
NBANDS = 163
ISMEAR = 0
SIGMA = 0.03
METAGGA = R2SCAN
ICORELEVEL = 2
CLNT = 2
CLN = 2
CLL = 1
CLZ = 1
NELECT = 296.0

       N       E                     dE             d eps       ncg     rms          rms(c)
DAV:   7    -0.537667236607E+03   -0.30904E-03   -0.18273E-04  1872   0.589E-02    0.165E-01
DAV:   8    -0.537667155105E+03    0.81501E-04   -0.64562E-04  2584   0.110E-01
   1 F= -.53766716E+03 E0= -.53766716E+03  d E =-.110481E-19
the core state eigenenergies are
  57-  1s  -1274.8422  2s    -79.1710  2p    -45.2933

       N       E                     dE             d eps       ncg     rms          rms(c)
DAV:  15    -0.530333452675E+03   -0.60416E-03   -0.62135E-03  2928   0.176E-01    0.182E-01
DAV:  16    -0.530333436598E+03    0.16077E-04   -0.13836E-04  1768   0.385E-02
   1 F= -.53033344E+03 E0= -.53033344E+03  d E =-.125427E-10
```

VASP's list of core levels for the supercell without the hole has it at -45.2933 eV. So the hole adds (-530.333) − (-537.667) + (-45.293) + 0.435 = -37.525 eV to the level's depth.

A hole in Mg4's 2p shell, on a 2×2×2 mesh. The settings with the hole are below, and then the last cycles without it and with it.

```
ENCUT = 450
LREAL = Auto
NBANDS = 163
ISMEAR = 0
SIGMA = 0.03
METAGGA = R2SCAN
ICORELEVEL = 2
CLNT = 2
CLN = 2
CLL = 1
CLZ = 1
NELECT = 296.0

       N       E                     dE             d eps       ncg     rms          rms(c)
DAV:   5    -0.537665794152E+03   -0.23087E-02   -0.16259E-02  3992   0.406E-01    0.282E-01
DAV:   6    -0.537665884098E+03   -0.89946E-04   -0.98347E-04  3104   0.921E-02
   1 F= -.53766588E+03 E0= -.53766588E+03  d E =-.213409E-19
the core state eigenenergies are
  57-  1s  -1275.1088  2s    -79.4179  2p    -45.5398

       N       E                     dE             d eps       ncg     rms          rms(c)
DAV:  18    -0.530006202048E+03   -0.99751E-04   -0.21157E-03  3024   0.896E-02    0.716E-02
DAV:  19    -0.530006156837E+03    0.45212E-04   -0.62022E-04  2152   0.531E-02
   1 F= -.53000616E+03 E0= -.53000616E+03  d E =-.182084E-19
```

VASP's list of core levels for the supercell without the hole has it at -45.5398 eV. So the hole adds (-530.006) − (-537.666) + (-45.540) + 0.435 = -37.445 eV to the level's depth.

A hole in Mg5's 2p shell, on a 2×2×2 mesh. The settings with the hole are below, and then the last cycles without it and with it.

```
ENCUT = 450
LREAL = Auto
NBANDS = 163
ISMEAR = 0
SIGMA = 0.03
METAGGA = R2SCAN
ICORELEVEL = 2
CLNT = 2
CLN = 2
CLL = 1
CLZ = 1
NELECT = 296.0

       N       E                     dE             d eps       ncg     rms          rms(c)
DAV:   5    -0.537665562420E+03   -0.23730E-02   -0.16625E-02  4024   0.411E-01    0.287E-01
DAV:   6    -0.537665644987E+03   -0.82567E-04   -0.93964E-04  3072   0.923E-02
   1 F= -.53766564E+03 E0= -.53766564E+03  d E =-.207863E-16
the core state eigenenergies are
  57-  1s  -1274.8011  2s    -79.1847  2p    -45.3067

       N       E                     dE             d eps       ncg     rms          rms(c)
DAV:  12    -0.530256588349E+03   -0.40284E-04   -0.11787E-03  3016   0.136E-01    0.547E-02
DAV:  13    -0.530256588357E+03   -0.77598E-08   -0.33447E-04  2056   0.669E-02
   1 F= -.53025659E+03 E0= -.53025659E+03  d E =-.214387E-23
```

VASP's list of core levels for the supercell without the hole has it at -45.3067 eV. So the hole adds (-530.257) − (-537.666) + (-45.307) + 0.435 = -37.463 eV to the level's depth.

A hole in Mg6's 2p shell, on a 2×2×2 mesh. The settings with the hole are below, and then the last cycles without it and with it.

```
ENCUT = 450
LREAL = Auto
NBANDS = 163
ISMEAR = 0
SIGMA = 0.03
METAGGA = R2SCAN
ICORELEVEL = 2
CLNT = 2
CLN = 2
CLL = 1
CLZ = 1
NELECT = 296.0

       N       E                     dE             d eps       ncg     rms          rms(c)
DAV:   5    -0.537666529260E+03   -0.23142E-02   -0.16461E-02  4040   0.411E-01    0.275E-01
DAV:   6    -0.537666601448E+03   -0.72188E-04   -0.93272E-04  3024   0.921E-02
   1 F= -.53766660E+03 E0= -.53766660E+03  d E =-.182341E-12
the core state eigenenergies are
  57-  1s  -1274.2938  2s    -78.7590  2p    -44.8810

       N       E                     dE             d eps       ncg     rms          rms(c)
DAV:  11    -0.530718802928E+03   -0.44481E-04   -0.23528E-03  3096   0.287E-01    0.122E-01
DAV:  12    -0.530718720092E+03    0.82835E-04   -0.92087E-04  3096   0.112E-01
   1 F= -.53071872E+03 E0= -.53071872E+03  d E =-.254589E-20
```

VASP's list of core levels for the supercell without the hole has it at -44.8810 eV. So the hole adds (-530.719) − (-537.667) + (-44.881) + 0.435 = -37.498 eV to the level's depth.

A hole in Mg7's 2p shell, on a 2×2×2 mesh. The settings with the hole are below, and then the last cycles without it and with it.

```
ENCUT = 450
LREAL = Auto
NBANDS = 163
ISMEAR = 0
SIGMA = 0.03
METAGGA = R2SCAN
ICORELEVEL = 2
CLNT = 2
CLN = 2
CLL = 1
CLZ = 1
NELECT = 296.0

       N       E                     dE             d eps       ncg     rms          rms(c)
DAV:   7    -0.537667242204E+03   -0.26260E-03   -0.11807E-04  1752   0.533E-02    0.197E-01
DAV:   8    -0.537667281431E+03   -0.39226E-04   -0.83527E-04  2664   0.130E-01
   1 F= -.53766728E+03 E0= -.53766728E+03  d E =-.435662E-15
the core state eigenenergies are
  57-  1s  -1274.8137  2s    -79.1519  2p    -45.2742

       N       E                     dE             d eps       ncg     rms          rms(c)
DAV:  32    -0.530357411493E+03   -0.10593E-03   -0.94907E-04  2944   0.933E-02    0.365E-01
DAV:  33    -0.530357415393E+03   -0.38998E-05   -0.91324E-05  1552   0.396E-02
   1 F= -.53035742E+03 E0= -.53035742E+03  d E =-.279645E-11
```

VASP's list of core levels for the supercell without the hole has it at -45.2742 eV. So the hole adds (-530.357) − (-537.667) + (-45.274) + 0.435 = -37.530 eV to the level's depth.

A hole in Mg8's 2p shell, on a 2×2×2 mesh. The settings with the hole are below, and then the last cycles without it and with it.

```
ENCUT = 450
LREAL = Auto
NBANDS = 163
ISMEAR = 0
SIGMA = 0.03
METAGGA = R2SCAN
ICORELEVEL = 2
CLNT = 2
CLN = 2
CLL = 1
CLZ = 1
NELECT = 296.0

       N       E                     dE             d eps       ncg     rms          rms(c)
DAV:   7    -0.537666652294E+03   -0.29731E-03   -0.14083E-04  1736   0.548E-02    0.171E-01
DAV:   8    -0.537666630494E+03    0.21800E-04   -0.73472E-04  2640   0.114E-01
   1 F= -.53766663E+03 E0= -.53766663E+03  d E =-.108740E-12
the core state eigenenergies are
  57-  1s  -1274.8723  2s    -79.2431  2p    -45.3653

       N       E                     dE             d eps       ncg     rms          rms(c)
DAV:  27    -0.530234576867E+03    0.22853E-03   -0.10832E-02  2216   0.197E-01    0.803E-02
DAV:  28    -0.530234594886E+03   -0.18018E-04   -0.32902E-04  2208   0.428E-02
   1 F= -.53023459E+03 E0= -.53023459E+03  d E =-.568431E-15
```

VASP's list of core levels for the supercell without the hole has it at -45.3653 eV. So the hole adds (-530.235) − (-537.667) + (-45.365) + 0.435 = -37.499 eV to the level's depth.

A hole in S2's 2p shell, on a 2×2×2 mesh. The settings with the hole are below, and then the last cycles without it and with it.

```
ENCUT = 450
LREAL = Auto
NBANDS = 163
ISMEAR = 0
SIGMA = 0.03
METAGGA = R2SCAN
ICORELEVEL = 2
CLNT = 3
CLN = 2
CLL = 1
CLZ = 1
NELECT = 296.0

       N       E                     dE             d eps       ncg     rms          rms(c)
DAV:   7    -0.537666549054E+03   -0.32042E-03   -0.86317E-05  1576   0.560E-02    0.191E-01
DAV:   8    -0.537666544212E+03    0.48427E-05   -0.61346E-04  2496   0.110E-01
   1 F= -.53766654E+03 E0= -.53766654E+03  d E =-.207748E-13
the core state eigenenergies are
  73-  1s  -2427.1437  2s   -211.3607  2p   -155.9627

       N       E                     dE             d eps       ncg     rms          rms(c)
DAV:  31    -0.600377015552E+03    0.39021E-03   -0.37651E-03  2864   0.135E-01    0.143E+00
DAV:  32    -0.600377079019E+03   -0.63467E-04   -0.48745E-04  2080   0.543E-02
   1 F= -.60037708E+03 E0= -.60037708E+03  d E =-.486832E-13
```

VASP's list of core levels for the supercell without the hole has it at -155.9627 eV. So the hole adds (-600.377) − (-537.667) + (-155.963) + 0.435 = -218.239 eV to the level's depth.

A hole in S3's 2p shell, on a 2×2×2 mesh. The settings with the hole are below, and then the last cycles without it and with it.

```
ENCUT = 450
LREAL = Auto
NBANDS = 163
ISMEAR = 0
SIGMA = 0.03
METAGGA = R2SCAN
ICORELEVEL = 2
CLNT = 3
CLN = 2
CLL = 1
CLZ = 1
NELECT = 296.0

       N       E                     dE             d eps       ncg     rms          rms(c)
DAV:   5    -0.537665833147E+03   -0.22851E-02   -0.16741E-02  3952   0.417E-01    0.269E-01
DAV:   6    -0.537665932122E+03   -0.98974E-04   -0.95639E-04  3000   0.896E-02
   1 F= -.53766593E+03 E0= -.53766593E+03  d E =-.192811E-14
the core state eigenenergies are
  73-  1s  -2427.2334  2s   -211.4535  2p   -156.0553

       N       E                     dE             d eps       ncg     rms          rms(c)
DAV:  17    -0.600283669637E+03   -0.25133E-03   -0.17095E-04  2040   0.626E-02    0.171E-01
DAV:  18    -0.600283584248E+03    0.85390E-04   -0.33715E-04  2272   0.984E-02
   1 F= -.60028358E+03 E0= -.60028358E+03  d E =-.958871E-22
```

VASP's list of core levels for the supercell without the hole has it at -156.0553 eV. So the hole adds (-600.284) − (-537.666) + (-156.055) + 0.435 = -218.238 eV to the level's depth.

A hole in S4's 2p shell, on a 2×2×2 mesh. The settings with the hole are below, and then the last cycles without it and with it.

```
ENCUT = 450
LREAL = Auto
NBANDS = 163
ISMEAR = 0
SIGMA = 0.03
METAGGA = R2SCAN
ICORELEVEL = 2
CLNT = 3
CLN = 2
CLL = 1
CLZ = 1
NELECT = 296.0

       N       E                     dE             d eps       ncg     rms          rms(c)
DAV:   7    -0.537667027798E+03   -0.32638E-03   -0.91141E-05  1576   0.542E-02    0.215E-01
DAV:   8    -0.537667048050E+03   -0.20252E-04   -0.61984E-04  2528   0.134E-01
   1 F= -.53766705E+03 E0= -.53766705E+03  d E =-.172539E-13
the core state eigenenergies are
  73-  1s  -2427.2654  2s   -211.4833  2p   -156.0852

       N       E                     dE             d eps       ncg     rms          rms(c)
DAV:  21    -0.600233974035E+03   -0.29303E-03   -0.33355E-03  2856   0.139E-01    0.811E-01
DAV:  22    -0.600233912942E+03    0.61093E-04   -0.10649E-04  1944   0.516E-02
   1 F= -.60023391E+03 E0= -.60023391E+03  d E =-.133264E-21
```

VASP's list of core levels for the supercell without the hole has it at -156.0852 eV. So the hole adds (-600.234) − (-537.667) + (-156.085) + 0.435 = -218.217 eV to the level's depth.

A hole in Ca1's 2p shell, on a 2×2×2 mesh. The settings with the hole are below, and then the last cycles without it and with it.

```
ENCUT = 450
LREAL = Auto
NBANDS = 164
ISMEAR = 0
SIGMA = 0.03
NELECT = 298.0
METAGGA = R2SCAN
ICORELEVEL = 2
CLNT = 4
CLN = 2
CLL = 1
CLZ = 1

       N       E                     dE             d eps       ncg     rms          rms(c)
DAV:   7    -0.542631273662E+03   -0.31159E-03   -0.40539E-04  2448   0.630E-02    0.106E-01
DAV:   8    -0.542631211626E+03    0.62036E-04   -0.18813E-04  1744   0.870E-02
   1 F= -.54263121E+03 E0= -.54263121E+03  d E =-.368532E-14
the core state eigenenergies are
  81-  1s  -3979.8316  2s   -416.5437  2p   -337.2881

       N       E                     dE             d eps       ncg     rms          rms(c)
DAV:  23    -0.712711366921E+03    0.55838E-04   -0.59185E-03  3520   0.198E-01    0.565E-01
DAV:  24    -0.712711307372E+03    0.59549E-04   -0.25754E-04  2128   0.586E-02
   1 F= -.71271131E+03 E0= -.71271131E+03  d E =-.205455E-34
```

VASP's list of core levels for the supercell without the hole has it at -337.2881 eV. So the hole adds (-712.711) − (-542.631) + (-337.288) + 0.435 = -506.933 eV to the level's depth.

A hole in Ca2's 2p shell, on a 2×2×2 mesh. The settings with the hole are below, and then the last cycles without it and with it.

```
ENCUT = 450
LREAL = Auto
NBANDS = 164
ISMEAR = 0
SIGMA = 0.03
NELECT = 298.0
METAGGA = R2SCAN
ICORELEVEL = 2
CLNT = 4
CLN = 2
CLL = 1
CLZ = 1

       N       E                     dE             d eps       ncg     rms          rms(c)
DAV:   7    -0.542620038161E+03   -0.29250E-03   -0.65067E-04  2936   0.751E-02    0.938E-02
DAV:   8    -0.542619955366E+03    0.82794E-04   -0.16228E-04  1672   0.781E-02
   1 F= -.54261996E+03 E0= -.54261996E+03  d E =-.115538E-27
the core state eigenenergies are
  81-  1s  -3980.9653  2s   -417.6611  2p   -338.4082

       N       E                     dE             d eps       ncg     rms          rms(c)
DAV:  12    -0.711512180080E+03    0.16132E-02   -0.27341E-03  3152   0.259E-01    0.179E-01
DAV:  13    -0.711512264079E+03   -0.83999E-04   -0.65984E-04  2864   0.749E-02
   1 F= -.71151226E+03 E0= -.71151226E+03  d E =-.413868E-30
```

VASP's list of core levels for the supercell without the hole has it at -338.4082 eV. So the hole adds (-711.512) − (-542.620) + (-338.408) + 0.435 = -506.866 eV to the level's depth.

A hole in Ca3's 2p shell, on a 2×2×2 mesh. The settings with the hole are below, and then the last cycles without it and with it.

```
ENCUT = 450
LREAL = Auto
NBANDS = 164
ISMEAR = 0
SIGMA = 0.03
NELECT = 298.0
METAGGA = R2SCAN
ICORELEVEL = 2
CLNT = 4
CLN = 2
CLL = 1
CLZ = 1

       N       E                     dE             d eps       ncg     rms          rms(c)
DAV:   7    -0.542622700225E+03   -0.23701E-03   -0.32187E-04  2144   0.607E-02    0.113E-01
DAV:   8    -0.542622693874E+03    0.63510E-05   -0.33455E-04  2280   0.976E-02
   1 F= -.54262269E+03 E0= -.54262269E+03  d E =-.181028E-11
the core state eigenenergies are
  81-  1s  -3980.4409  2s   -417.1416  2p   -337.8879

       N       E                     dE             d eps       ncg     rms          rms(c)
DAV:  12    -0.712011937402E+03   -0.29040E-02   -0.13284E-02  3064   0.368E-01    0.577E-01
DAV:  13    -0.712011922933E+03    0.14469E-04   -0.29716E-04  2360   0.591E-02
   1 F= -.71201192E+03 E0= -.71201192E+03  d E =-.145138E-11
```

VASP's list of core levels for the supercell without the hole has it at -337.8879 eV. So the hole adds (-712.012) − (-542.623) + (-337.888) + 0.435 = -506.842 eV to the level's depth.

A hole in Ca5's 2p shell, on a 2×2×2 mesh. The settings with the hole are below, and then the last cycles without it and with it.

```
ENCUT = 450
LREAL = Auto
NBANDS = 164
ISMEAR = 0
SIGMA = 0.03
NELECT = 298.0
METAGGA = R2SCAN
ICORELEVEL = 2
CLNT = 4
CLN = 2
CLL = 1
CLZ = 1

       N       E                     dE             d eps       ncg     rms          rms(c)
DAV:   7    -0.542619330147E+03   -0.22990E-03   -0.41583E-04  2480   0.657E-02    0.128E-01
DAV:   8    -0.542619264568E+03    0.65579E-04   -0.28099E-04  2008   0.109E-01
   1 F= -.54261926E+03 E0= -.54261926E+03  d E =-.259857E-28
the core state eigenenergies are
  81-  1s  -3980.7196  2s   -417.4143  2p   -338.1613

       N       E                     dE             d eps       ncg     rms          rms(c)
DAV:  63    -0.711793542973E+03   -0.43532E-03   -0.31935E-03  3760   0.189E-01    0.200E+00
DAV:  64    -0.711793579505E+03   -0.36532E-04   -0.10283E-04  1584   0.512E-02
   1 F= -.71179358E+03 E0= -.71179358E+03  d E =-.125413E-18
```

VASP's list of core levels for the supercell without the hole has it at -338.1613 eV. So the hole adds (-711.794) − (-542.619) + (-338.161) + 0.435 = -506.901 eV to the level's depth.

A hole in Ca6's 2p shell, on a 2×2×2 mesh. The settings with the hole are below, and then the last cycles without it and with it.

```
ENCUT = 450
LREAL = Auto
NBANDS = 164
ISMEAR = 0
SIGMA = 0.03
NELECT = 298.0
METAGGA = R2SCAN
ICORELEVEL = 2
CLNT = 4
CLN = 2
CLL = 1
CLZ = 1

       N       E                     dE             d eps       ncg     rms          rms(c)
DAV:   7    -0.542625686353E+03   -0.24600E-03   -0.39376E-04  2384   0.708E-02    0.790E-02
DAV:   8    -0.542625619649E+03    0.66704E-04   -0.15494E-04  1776   0.840E-02
   1 F= -.54262562E+03 E0= -.54262562E+03  d E =-.412414E-31
the core state eigenenergies are
  81-  1s  -3980.4271  2s   -417.1425  2p   -337.8871

       N       E                     dE             d eps       ncg     rms          rms(c)
DAV:  29    -0.712054206104E+03   -0.14302E-02   -0.88221E-03  3440   0.283E-01    0.158E+00
DAV:  30    -0.712054138173E+03    0.67931E-04   -0.28707E-04  2072   0.783E-02
   1 F= -.71205414E+03 E0= -.71205414E+03  d E =-.229553E-27
```

VASP's list of core levels for the supercell without the hole has it at -337.8871 eV. So the hole adds (-712.054) − (-542.626) + (-337.887) + 0.435 = -506.881 eV to the level's depth.

A hole in Ca8's 2p shell, on a 2×2×2 mesh. The settings with the hole are below, and then the last cycles without it and with it.

```
ENCUT = 450
LREAL = Auto
NBANDS = 164
ISMEAR = 0
SIGMA = 0.03
NELECT = 298.0
METAGGA = R2SCAN
ICORELEVEL = 2
CLNT = 4
CLN = 2
CLL = 1
CLZ = 1

       N       E                     dE             d eps       ncg     rms          rms(c)
DAV:   7    -0.542620701950E+03   -0.23587E-03   -0.34621E-04  2256   0.680E-02    0.116E-01
DAV:   8    -0.542620691663E+03    0.10287E-04   -0.34737E-04  2272   0.102E-01
   1 F= -.54262069E+03 E0= -.54262069E+03  d E =-.908035E-31
the core state eigenenergies are
  81-  1s  -3980.6087  2s   -417.3056  2p   -338.0525

       N       E                     dE             d eps       ncg     rms          rms(c)
DAV:  20    -0.711833506358E+03    0.62800E-03   -0.19869E-03  3344   0.175E-01    0.444E-01
DAV:  21    -0.711833478888E+03    0.27470E-04   -0.16636E-04  2048   0.583E-02
   1 F= -.71183348E+03 E0= -.71183348E+03  d E =-.727633E-25
```

VASP's list of core levels for the supercell without the hole has it at -338.0525 eV. So the hole adds (-711.833) − (-542.621) + (-338.053) + 0.435 = -506.831 eV to the level's depth.

A hole in Ca9's 2p shell, on a 2×2×2 mesh. The settings with the hole are below, and then the last cycles without it and with it.

```
ENCUT = 450
LREAL = Auto
NBANDS = 164
ISMEAR = 0
SIGMA = 0.03
NELECT = 298.0
METAGGA = R2SCAN
ICORELEVEL = 2
CLNT = 4
CLN = 2
CLL = 1
CLZ = 1

       N       E                     dE             d eps       ncg     rms          rms(c)
DAV:   8    -0.542622320850E+03    0.14122E-03   -0.24921E-04  2096   0.104E-01    0.376E-02
DAV:   9    -0.542622328996E+03   -0.81458E-05   -0.17116E-04  1736   0.559E-02
   1 F= -.54262233E+03 E0= -.54262233E+03  d E =-.172410E-29
the core state eigenenergies are
  81-  1s  -3980.6058  2s   -417.3242  2p   -338.0687

       N       E                     dE             d eps       ncg     rms          rms(c)
DAV:  48    -0.711840912791E+03    0.10008E-03   -0.33250E-05  1728   0.286E-02    0.107E+00
DAV:  49    -0.711840844576E+03    0.68215E-04   -0.25262E-05  1488   0.260E-02
   1 F= -.71184084E+03 E0= -.71184084E+03  d E =-.631245E-43
```

VASP's list of core levels for the supercell without the hole has it at -338.0687 eV. So the hole adds (-711.841) − (-542.622) + (-338.069) + 0.435 = -506.853 eV to the level's depth.

A hole in Ca10's 2p shell, on a 2×2×2 mesh. The settings with the hole are below, and then the last cycles without it and with it.

```
ENCUT = 450
LREAL = Auto
NBANDS = 164
ISMEAR = 0
SIGMA = 0.03
NELECT = 298.0
METAGGA = R2SCAN
ICORELEVEL = 2
CLNT = 4
CLN = 2
CLL = 1
CLZ = 1

       N       E                     dE             d eps       ncg     rms          rms(c)
DAV:   7    -0.542618643229E+03   -0.25786E-03   -0.39791E-04  2488   0.695E-02    0.116E-01
DAV:   8    -0.542618580123E+03    0.63106E-04   -0.22233E-04  1912   0.956E-02
   1 F= -.54261858E+03 E0= -.54261858E+03  d E =-.623371E-31
the core state eigenenergies are
  81-  1s  -3980.7876  2s   -417.4824  2p   -338.2295

       N       E                     dE             d eps       ncg     rms          rms(c)
DAV:  11    -0.711699367975E+03    0.94690E-04   -0.11024E-03  3216   0.126E-01    0.356E-01
DAV:  12    -0.711699291354E+03    0.76621E-04   -0.14468E-04  1848   0.590E-02
   1 F= -.71169929E+03 E0= -.71169929E+03  d E =-.692614E-11
```

VASP's list of core levels for the supercell without the hole has it at -338.2295 eV. So the hole adds (-711.699) − (-542.619) + (-338.229) + 0.435 = -506.876 eV to the level's depth.

| Site | Depth (eV) | Hole taken from | What it adds (eV) | Sum (eV) |
| --- | --- | --- | --- | --- |
| Mg1 | 46.784 | Mg1 | -37.438 | 9.347 |
| Mg2 | 46.562 | Mg6 | -37.498 | 9.063 |
| Mg3 | 46.948 | Mg3 | -37.525 | 9.423 |
| Mg4 | 47.196 | Mg4 | -37.445 | 9.751 |
| Mg5 | 46.958 | Mg5 | -37.463 | 9.495 |
| Mg6 | 46.533 | Mg6 | -37.498 | 9.035 |
| Mg7 | 46.928 | Mg7 | -37.530 | 9.398 |
| Mg8 | 47.017 | Mg8 | -37.499 | 9.519 |
| S1 | 157.641 | S3 | -218.238 | -60.597 |
| S2 | 157.603 | S2 | -218.239 | -60.635 |
| S3 | 157.670 | S3 | -218.238 | -60.568 |
| S4 | 157.726 | S4 | -218.217 | -60.491 |
| Ca1 | 339.016 | Ca1 | -506.933 | -167.918 |
| Ca2 | 340.136 | Ca2 | -506.866 | -166.730 |
| Ca3 | 339.619 | Ca3 | -506.842 | -167.224 |
| Ca4 | 339.792 | Ca9 | -506.853 | -167.061 |
| Ca5 | 339.890 | Ca5 | -506.901 | -167.011 |
| Ca6 | 339.618 | Ca6 | -506.881 | -167.263 |
| Ca7 | 339.961 | Ca2 | -506.866 | -166.905 |
| Ca8 | 339.783 | Ca8 | -506.831 | -167.048 |
| Ca9 | 339.801 | Ca9 | -506.853 | -167.052 |
| Ca10 | 339.956 | Ca10 | -506.876 | -166.920 |

### Ca19Mg8H54, a competing phase

Within 0.02 Å its space group is Im-3, and its cell of 81 atoms has these vectors in Å, which fix x, y and z: a₁ = (-6.0515, 6.0515, 6.0515); a₂ = (6.0515, -6.0515, 6.0515); a₃ = (6.0515, 6.0515, -6.0515). Each atom's number in VASP's tables for this cell (a supercell has its own), its site and its fractional coordinates are:

(This output is printed above, under “Field gradients at the nuclei of Ca5Mg4H14S2, polymorph F1”.)

(This table is printed above, under “NMR shieldings of Ca5Mg4H14S2, polymorph F1”.)

The ground state in r²SCAN, on a 3×3×3 mesh, where the highest filled level is at 1.8553 and the lowest empty one at 5.2557 eV. Its core levels, by atom, are:

```
       N       E                     dE             d eps       ncg     rms          rms(c)
DAV:   7    -0.491839356446E+03    0.11067E-04   -0.19116E-05  1544   0.164E-02
   1 F= -.49183936E+03 E0= -.49183936E+03  d E =-.980708E-11

the core state eigenenergies are
   1-
   2-
   3-
   4-
   5-
   6-
   7-
   8-
   9-
  10-
  11-
  12-
  13-
  14-
  15-
  16-
  17-
  18-
  19-
  20-
  21-
  22-
  23-
  24-
  25-
  26-
  27-
  28-
  29-
  30-
  31-
  32-
  33-
  34-
  35-
  36-
  37-
  38-
  39-
  40-
  41-
  42-
  43-
  44-
  45-
  46-
  47-
  48-
  49-
  50-
  51-
  52-
  53-
  54-
  55-  1s  -1273.9330  2s    -78.3369  2p    -44.4587
  56-  1s  -1273.9330  2s    -78.3369  2p    -44.4587
  57-  1s  -1273.9330  2s    -78.3369  2p    -44.4587
  58-  1s  -1273.9330  2s    -78.3369  2p    -44.4587
  59-  1s  -1273.9330  2s    -78.3369  2p    -44.4587
  60-  1s  -1273.9330  2s    -78.3369  2p    -44.4587
  61-  1s  -1273.9330  2s    -78.3369  2p    -44.4587
  62-  1s  -1273.9330  2s    -78.3369  2p    -44.4587
  63-  1s  -3979.8215  2s   -416.5206  2p   -337.2671
  64-  1s  -3979.8215  2s   -416.5206  2p   -337.2671
  65-  1s  -3979.8215  2s   -416.5206  2p   -337.2671
  66-  1s  -3979.8215  2s   -416.5206  2p   -337.2671
  67-  1s  -3979.8215  2s   -416.5206  2p   -337.2671
  68-  1s  -3979.8215  2s   -416.5206  2p   -337.2671
  69-  1s  -3979.8215  2s   -416.5206  2p   -337.2671
  70-  1s  -3979.8215  2s   -416.5206  2p   -337.2671
  71-  1s  -3979.8215  2s   -416.5206  2p   -337.2671
  72-  1s  -3979.8215  2s   -416.5206  2p   -337.2671
  73-  1s  -3979.8215  2s   -416.5206  2p   -337.2671
  74-  1s  -3979.8215  2s   -416.5206  2p   -337.2671
  75-  1s  -3980.1468  2s   -416.8243  2p   -337.5733
  76-  1s  -3980.1468  2s   -416.8243  2p   -337.5733
  77-  1s  -3980.1468  2s   -416.8243  2p   -337.5733
  78-  1s  -3980.1468  2s   -416.8243  2p   -337.5733
  79-  1s  -3980.1468  2s   -416.8243  2p   -337.5733
  80-  1s  -3980.1468  2s   -416.8243  2p   -337.5733
  81-  1s  -3980.3210  2s   -416.9730  2p   -337.7244
```

The ground state in LAK, on a 3×3×3 mesh, where the highest filled level is at 1.8424 and the lowest empty one at 5.4918 eV. Its core levels, by atom, are:

```
       N       E                     dE             d eps       ncg     rms          rms(c)
DAV:  11    -0.293369921540E+03    0.42957E-05   -0.21042E-05  1344   0.281E-02
   1 F= -.29336992E+03 E0= -.29336992E+03  d E =-.737326E-25

the core state eigenenergies are
   1-
   2-
   3-
   4-
   5-
   6-
   7-
   8-
   9-
  10-
  11-
  12-
  13-
  14-
  15-
  16-
  17-
  18-
  19-
  20-
  21-
  22-
  23-
  24-
  25-
  26-
  27-
  28-
  29-
  30-
  31-
  32-
  33-
  34-
  35-
  36-
  37-
  38-
  39-
  40-
  41-
  42-
  43-
  44-
  45-
  46-
  47-
  48-
  49-
  50-
  51-
  52-
  53-
  54-
  55-  1s  -1275.6231  2s    -79.9395  2p    -45.6276
  56-  1s  -1275.6231  2s    -79.9395  2p    -45.6276
  57-  1s  -1275.6231  2s    -79.9395  2p    -45.6276
  58-  1s  -1275.6231  2s    -79.9395  2p    -45.6276
  59-  1s  -1275.6231  2s    -79.9395  2p    -45.6276
  60-  1s  -1275.6231  2s    -79.9395  2p    -45.6276
  61-  1s  -1275.6231  2s    -79.9395  2p    -45.6276
  62-  1s  -1275.6231  2s    -79.9395  2p    -45.6276
  63-  1s  -3986.6408  2s   -419.8025  2p   -340.6973
  64-  1s  -3986.6408  2s   -419.8025  2p   -340.6973
  65-  1s  -3986.6408  2s   -419.8025  2p   -340.6973
  66-  1s  -3986.6408  2s   -419.8025  2p   -340.6973
  67-  1s  -3986.6408  2s   -419.8025  2p   -340.6973
  68-  1s  -3986.6408  2s   -419.8025  2p   -340.6973
  69-  1s  -3986.6408  2s   -419.8025  2p   -340.6972
  70-  1s  -3986.6408  2s   -419.8025  2p   -340.6972
  71-  1s  -3986.6408  2s   -419.8025  2p   -340.6973
  72-  1s  -3986.6408  2s   -419.8025  2p   -340.6973
  73-  1s  -3986.6408  2s   -419.8025  2p   -340.6973
  74-  1s  -3986.6408  2s   -419.8025  2p   -340.6973
  75-  1s  -3986.9767  2s   -420.1141  2p   -341.0116
  76-  1s  -3986.9767  2s   -420.1141  2p   -341.0116
  77-  1s  -3986.9767  2s   -420.1141  2p   -341.0116
  78-  1s  -3986.9767  2s   -420.1141  2p   -341.0116
  79-  1s  -3986.9767  2s   -420.1141  2p   -341.0116
  80-  1s  -3986.9767  2s   -420.1141  2p   -341.0116
  81-  1s  -3987.1447  2s   -420.2582  2p   -341.1578
```

A level's depth is the highest filled level less its own energy:

| Site | Shell | Depth in r²SCAN (eV) | Depth in LAK (eV) |
| --- | --- | --- | --- |
| Mg1 | 2p | 46.314 | 47.470 |
| Ca1 | 2p | 339.122 | 342.540 |
| Ca2 | 2p | 339.429 | 342.854 |
| Ca3 | 2p | 339.580 | 343.000 |

Its holes are made in a supercell of 81 atoms, in which a hole's images lie at least 10.5 Å away. The electron leaves the cell, whose charge a uniform background cancels.

The charge's images are screened by the electrons' permittivity, which r²SCAN gives, for independent particles and at zero frequency, as:

```
  frequency dependent      REAL DIELECTRIC FUNCTION (independent particle, no local field effects) density-density
     E(ev)        X           Y           Z          XY          YZ          ZX
  --------------------------------------------------------------------------------------------------------------
    0.000000    4.115234    4.115234    4.115234   -0.000000    0.000000    0.000000
```

With it, Ewald's sum for a point charge in this supercell gives 0.526 eV, which the images have taken off the hole's energy and is added back.

A hole in Mg1's 2p shell, on a 2×2×2 mesh. The settings with the hole are below, and then the last cycles without it and with it.

```
ENCUT = 450
LREAL = Auto
NBANDS = 124
ISMEAR = 0
SIGMA = 0.03
METAGGA = R2SCAN
ICORELEVEL = 2
CLNT = 2
CLN = 2
CLL = 1
CLZ = 1
NELECT = 222.0

       N       E                     dE             d eps       ncg     rms          rms(c)
DAV:   7    -0.397710423544E+03   -0.61775E-03   -0.65265E-04  1088   0.110E-01    0.440E-02
DAV:   8    -0.397710377906E+03    0.45638E-04   -0.78699E-05   612   0.508E-02
   1 F= -.39771038E+03 E0= -.39771038E+03  d E =-.929288E-11
the core state eigenenergies are
  55-  1s  -1275.0864  2s    -79.4910  2p    -45.6128

       N       E                     dE             d eps       ncg     rms          rms(c)
DAV:  12    -0.390107020775E+03    0.11657E-03   -0.39567E-04  1024   0.112E-01    0.234E-02
DAV:  13    -0.390107009049E+03    0.11726E-04   -0.21898E-04   864   0.682E-02
   1 F= -.39010701E+03 E0= -.39010701E+03  d E =-.326195E-15
```

VASP's list of core levels for the supercell without the hole has it at -45.6128 eV. So the hole adds (-390.107) − (-397.710) + (-45.613) + 0.526 = -37.483 eV to the level's depth.

A hole in Ca1's 2p shell, on a 2×2×2 mesh. The settings with the hole are below, and then the last cycles without it and with it.

```
ENCUT = 450
LREAL = Auto
NBANDS = 125
ISMEAR = 0
SIGMA = 0.03
NELECT = 224.0
METAGGA = R2SCAN
ICORELEVEL = 2
CLNT = 3
CLN = 2
CLL = 1
CLZ = 1

       N       E                     dE             d eps       ncg     rms          rms(c)
DAV:  11    -0.402668198802E+03   -0.47514E-06   -0.12297E-03  1875   0.164E-01    0.160E-01
DAV:  12    -0.402668146723E+03    0.52079E-04   -0.34012E-05   984   0.595E-02
   1 F= -.40266815E+03 E0= -.40266815E+03  d E =-.129944E-24
the core state eigenenergies are
  63-  1s  -3980.8399  2s   -417.5604  2p   -338.3046

       N       E                     dE             d eps       ncg     rms          rms(c)
DAV:  17    -0.571664712337E+03    0.38917E-03   -0.49911E-04  1640   0.809E-02    0.641E-01
DAV:  18    -0.571664647813E+03    0.64525E-04   -0.16629E-04  1168   0.729E-02
   1 F= -.57166465E+03 E0= -.57166465E+03  d E =-.479108E-11
```

VASP's list of core levels for the supercell without the hole has it at -338.3046 eV. So the hole adds (-571.665) − (-402.668) + (-338.305) + 0.526 = -506.775 eV to the level's depth.

A hole in Ca2's 2p shell, on a 2×2×2 mesh. The settings with the hole are below, and then the last cycles without it and with it.

```
ENCUT = 450
LREAL = Auto
NBANDS = 125
ISMEAR = 0
SIGMA = 0.03
NELECT = 224.0
METAGGA = R2SCAN
ICORELEVEL = 2
CLNT = 3
CLN = 2
CLL = 1
CLZ = 1

       N       E                     dE             d eps       ncg     rms          rms(c)
DAV:  16    -0.402663715704E+03    0.10025E-03   -0.19362E-04  1088   0.842E-02    0.129E-02
DAV:  17    -0.402663726837E+03   -0.11133E-04   -0.14509E-04   872   0.623E-02
   1 F= -.40266373E+03 E0= -.40266373E+03  d E =-.101969E-30
the core state eigenenergies are
  63-  1s  -3981.1938  2s   -417.8930  2p   -338.6396

       N       E                     dE             d eps       ncg     rms          rms(c)
DAV:  13    -0.571324474386E+03   -0.16669E-03   -0.32673E-04  1248   0.190E-01    0.187E-01
DAV:  14    -0.571324481344E+03   -0.69575E-05   -0.14655E-04   968   0.798E-02
   1 F= -.57132448E+03 E0= -.57132448E+03  d E =-.706708E-25
```

VASP's list of core levels for the supercell without the hole has it at -338.6396 eV. So the hole adds (-571.324) − (-402.664) + (-338.640) + 0.526 = -506.774 eV to the level's depth.

A hole in Ca3's 2p shell, on a 2×2×2 mesh. The settings with the hole are below, and then the last cycles without it and with it.

```
ENCUT = 450
LREAL = Auto
NBANDS = 125
ISMEAR = 0
SIGMA = 0.03
NELECT = 224.0
METAGGA = R2SCAN
ICORELEVEL = 2
CLNT = 3
CLN = 2
CLL = 1
CLZ = 1

       N       E                     dE             d eps       ncg     rms          rms(c)
DAV:   8    -0.402663114097E+03    0.11690E-03   -0.40173E-04   768   0.810E-02    0.230E-02
DAV:   9    -0.402663116945E+03   -0.28482E-05   -0.27935E-05   504   0.333E-02
   1 F= -.40266312E+03 E0= -.40266312E+03  d E =-.839088E-29
the core state eigenenergies are
  63-  1s  -3981.3750  2s   -418.0470  2p   -338.7963

       N       E                     dE             d eps       ncg     rms          rms(c)
DAV:  14    -0.571217383786E+03    0.87251E-04   -0.13292E-04   592   0.568E-02    0.766E-02
DAV:  15    -0.571217410634E+03   -0.26848E-04   -0.85532E-05   560   0.527E-02
   1 F= -.57121741E+03 E0= -.57121741E+03  d E =-.210670E-25
```

VASP's list of core levels for the supercell without the hole has it at -338.7963 eV. So the hole adds (-571.217) − (-402.663) + (-338.796) + 0.526 = -506.825 eV to the level's depth.

| Site | Depth (eV) | Hole taken from | What it adds (eV) | Sum (eV) |
| --- | --- | --- | --- | --- |
| Mg1 | 46.314 | Mg1 | -37.483 | 8.831 |
| Ca1 | 339.122 | Ca1 | -506.775 | -167.653 |
| Ca2 | 339.429 | Ca2 | -506.774 | -167.346 |
| Ca3 | 339.580 | Ca3 | -506.825 | -167.245 |

### MgH2, a competing phase

Within 0.02 Å its space group is P42/mnm, and its cell of 6 atoms has these vectors in Å, which fix x, y and z: a₁ = (0.0000, 0.0000, 2.9901); a₂ = (4.4659, 0.0000, 0.0000); a₃ = (0.0000, 4.4659, 0.0000). Each atom's number in VASP's tables for this cell (a supercell has its own), its site and its fractional coordinates are:

```
  1 H1    0.00000 0.19540 0.19540
  2 H1    0.50000 0.30460 0.69540
  3 H1    0.00000 0.80460 0.80460
  4 H1    0.50000 0.69540 0.30460
  5 Mg1   0.50000 0.00000 0.00000
  6 Mg1   0.00000 0.50000 0.50000
```

| Site | Atoms in the cell | Neighbours (within 1.2 times either atom's nearest, as they are or scaled by covalent radii, with no atom but hydrogen between; a cation among anions lists only those) |
| --- | --- | --- |
| H1 | 4 | 3 Mg at 1.92–1.94 Å |
| Mg1 | 2 | 6 H at 1.92–1.94 Å |

The ground state in r²SCAN, on a 8×5×5 mesh, where the highest filled level is at -0.8165 and the lowest empty one at 3.5931 eV. Its core levels, by atom, are:

```
       N       E                     dE             d eps       ncg     rms          rms(c)
DAV:   9    -0.237091408489E+02   -0.50364E-06   -0.54444E-08   576   0.142E-03
   1 F= -.23709141E+02 E0= -.23709141E+02  d E =-.942861E-14

the core state eigenenergies are
   1-
   2-
   3-
   4-
   5-  1s  -1276.1668  2s    -80.5502  2p    -46.6721
   6-  1s  -1276.1668  2s    -80.5502  2p    -46.6721
```

The ground state in LAK, on a 8×5×5 mesh, where the highest filled level is at -0.8712 and the lowest empty one at 3.8068 eV. Its core levels, by atom, are:

```
       N       E                     dE             d eps       ncg     rms          rms(c)
DAV:  11    -0.173168762980E+02    0.12179E-06   -0.17539E-07   512   0.214E-03
   1 F= -.17316876E+02 E0= -.17316876E+02  d E =-.818657E-13

the core state eigenenergies are
   1-
   2-
   3-
   4-
   5-  1s  -1277.9025  2s    -82.1967  2p    -47.8843
   6-  1s  -1277.9025  2s    -82.1967  2p    -47.8843
```

A level's depth is the highest filled level less its own energy:

| Site | Shell | Depth in r²SCAN (eV) | Depth in LAK (eV) |
| --- | --- | --- | --- |
| Mg1 | 2p | 45.856 | 47.013 |

Its holes are made in a supercell of 48 atoms, in which a hole's images lie at least 8.7 Å away. The electron leaves the cell, whose charge a uniform background cancels.

The charge's images are screened by the electrons' permittivity, which r²SCAN gives, for independent particles and at zero frequency, as:

```
  frequency dependent      REAL DIELECTRIC FUNCTION (independent particle, no local field effects) density-density
     E(ev)        X           Y           Z          XY          YZ          ZX
  --------------------------------------------------------------------------------------------------------------
    0.000000    3.538835    3.538835    3.577661   -0.000000    0.000000    0.000000
```

With it, Ewald's sum for a point charge in this supercell gives 0.749 eV, which the images have taken off the hole's energy and is added back.

A hole in Mg1's 2p shell, on a 3×3×3 mesh. The settings with the hole are below, and then the last cycles without it and with it.

```
ENCUT = 450
LREAL = Auto
NBANDS = 40
ISMEAR = 0
SIGMA = 0.03
METAGGA = R2SCAN
ICORELEVEL = 2
CLNT = 2
CLN = 2
CLL = 1
CLZ = 1
NELECT = 64.0

       N       E                     dE             d eps       ncg     rms          rms(c)
DAV:   5    -0.189756547565E+03    0.11752E-03   -0.28578E-04   712   0.711E-02    0.112E-02
DAV:   6    -0.189756549013E+03   -0.14481E-05   -0.11053E-05   472   0.164E-02
   1 F= -.18975655E+03 E0= -.18975655E+03  d E =-.120782E-13
the core state eigenenergies are
  33-  1s  -1276.1688  2s    -80.5516  2p    -46.6735

       N       E                     dE             d eps       ncg     rms          rms(c)
DAV:   9    -0.181112132292E+03   -0.19392E-03   -0.21096E-03   752   0.199E-01    0.229E-02
DAV:  10    -0.181112121037E+03    0.11255E-04   -0.38710E-05   488   0.365E-02
   1 F= -.18111212E+03 E0= -.18111212E+03  d E =-.935600E-13
```

VASP's list of core levels for the supercell without the hole has it at -46.6735 eV. So the hole adds (-181.112) − (-189.757) + (-46.673) + 0.749 = -37.280 eV to the level's depth.

| Site | Depth (eV) | Hole taken from | What it adds (eV) | Sum (eV) |
| --- | --- | --- | --- | --- |
| Mg1 | 45.856 | Mg1 | -37.280 | 8.576 |

### CaS, a competing phase

Within 0.02 Å its space group is Fm-3m, and its cell of 2 atoms has these vectors in Å, which fix x, y and z: a₁ = (0.0000, 2.8355, 2.8355); a₂ = (2.8355, 0.0000, 2.8355); a₃ = (2.8355, 2.8355, 0.0000). Each atom's number in VASP's tables for this cell (a supercell has its own), its site and its fractional coordinates are:

```
  1 S1    0.00000 0.00000 0.00000
  2 Ca1   0.50000 0.50000 0.50000
```

| Site | Atoms in the cell | Neighbours (within 1.2 times either atom's nearest, as they are or scaled by covalent radii, with no atom but hydrogen between; a cation among anions lists only those) |
| --- | --- | --- |
| S1 | 1 | 6 Ca at 2.84 Å |
| Ca1 | 1 | 6 S at 2.84 Å |

The ground state in r²SCAN, on a 7×7×7 mesh, where the highest filled level is at 4.2182 and the lowest empty one at 7.0686 eV. Its core levels, by atom, are:

```
       N       E                     dE             d eps       ncg     rms          rms(c)
DAV:   6    -0.248967600227E+02    0.17191E-06   -0.14134E-07   784   0.377E-03
   1 F= -.24896760E+02 E0= -.24896760E+02  d E =-.541099E-23

the core state eigenenergies are
   1-  1s  -2424.1720  2s   -208.3937  2p   -152.9955
   2-  1s  -3977.8799  2s   -414.5817  2p   -335.3282
```

The ground state in LAK, on a 7×7×7 mesh, where the highest filled level is at 4.2298 and the lowest empty one at 7.3747 eV. Its core levels, by atom, are:

```
       N       E                     dE             d eps       ncg     rms          rms(c)
DAV:   8    -0.980990866705E+01   -0.17405E-06   -0.77034E-07   944   0.549E-03
   1 F= -.98099087E+01 E0= -.98099087E+01  d E =-.198493E-41

the core state eigenenergies are
   1-  1s  -2428.2691  2s   -210.7730  2p   -155.1492
   2-  1s  -3984.7006  2s   -417.8635  2p   -338.7585
```

A level's depth is the highest filled level less its own energy:

| Site | Shell | Depth in r²SCAN (eV) | Depth in LAK (eV) |
| --- | --- | --- | --- |
| S1 | 2p | 157.214 | 159.379 |
| Ca1 | 2p | 339.546 | 342.988 |

Its holes are made in a supercell of 26 atoms, in which a hole's images lie at least 9.0 Å away. The electron leaves the cell, whose charge a uniform background cancels.

The charge's images are screened by the electrons' permittivity, which r²SCAN gives, for independent particles and at zero frequency, as:

```
  frequency dependent      REAL DIELECTRIC FUNCTION (independent particle, no local field effects) density-density
     E(ev)        X           Y           Z          XY          YZ          ZX
  --------------------------------------------------------------------------------------------------------------
    0.000000    4.923584    4.923584    4.923584    0.000000   -0.000000    0.000000
```

With it, Ewald's sum for a point charge in this supercell gives 0.502 eV, which the images have taken off the hole's energy and is added back.

A hole in S1's 2p shell, on a 2×2×2 mesh. The settings with the hole are below, and then the last cycles without it and with it.

```
ENCUT = 450
LREAL = Auto
NBANDS = 99
ISMEAR = 0
SIGMA = 0.03
METAGGA = R2SCAN
ICORELEVEL = 2
CLNT = 1
CLN = 2
CLL = 1
CLZ = 1
NELECT = 182.0

       N       E                     dE             d eps       ncg     rms          rms(c)
DAV:   8    -0.259107100434E+03   -0.59523E-04   -0.11179E-05   480   0.259E-02    0.162E-03
DAV:   9    -0.259107106924E+03   -0.64906E-05   -0.75043E-06   472   0.182E-02
   1 F= -.25910711E+03 E0= -.25910711E+03  d E =-.116881E-11
the core state eigenenergies are
   1-  1s  -2425.5864  2s   -209.8129  2p   -154.4143

       N       E                     dE             d eps       ncg     rms          rms(c)
DAV:  16    -0.323395016783E+03    0.44152E-04   -0.18498E-04   904   0.607E-02    0.140E-01
DAV:  17    -0.323395020447E+03   -0.36640E-05   -0.81048E-05   648   0.362E-02
   1 F= -.32339502E+03 E0= -.32339502E+03  d E =-.386202E-18
```

VASP's list of core levels for the supercell without the hole has it at -154.4143 eV. So the hole adds (-323.395) − (-259.107) + (-154.414) + 0.502 = -218.200 eV to the level's depth.

A hole in Ca1's 2p shell, on a 2×2×2 mesh. The settings with the hole are below, and then the last cycles without it and with it.

```
ENCUT = 450
LREAL = Auto
NBANDS = 100
ISMEAR = 0
SIGMA = 0.03
NELECT = 184.0
METAGGA = R2SCAN
ICORELEVEL = 2
CLNT = 2
CLN = 2
CLL = 1
CLZ = 1

       N       E                     dE             d eps       ncg     rms          rms(c)
DAV:   8    -0.264060233969E+03   -0.20402E-03   -0.73755E-05   680   0.404E-02    0.344E-02
DAV:   9    -0.264060236648E+03   -0.26797E-05   -0.10724E-05   512   0.285E-02
   1 F= -.26406024E+03 E0= -.26406024E+03  d E =-.252966E-17
the core state eigenenergies are
  14-  1s  -3979.1925  2s   -415.9144  2p   -336.6587

       N       E                     dE             d eps       ncg     rms          rms(c)
DAV:  16    -0.434702709758E+03    0.48893E-05   -0.38276E-04   896   0.517E-02    0.167E-01
DAV:  17    -0.434702730141E+03   -0.20383E-04   -0.22825E-05   464   0.243E-02
   1 F= -.43470273E+03 E0= -.43470273E+03  d E =-.166503E-46
```

VASP's list of core levels for the supercell without the hole has it at -336.6587 eV. So the hole adds (-434.703) − (-264.060) + (-336.659) + 0.502 = -506.799 eV to the level's depth.

| Site | Depth (eV) | Hole taken from | What it adds (eV) | Sum (eV) |
| --- | --- | --- | --- | --- |
| S1 | 157.214 | S1 | -218.200 | -60.986 |
| Ca1 | 339.546 | Ca1 | -506.799 | -167.253 |

### Shifts

The mean of Mg's sums in Ca19Mg8H54, weighted by atoms, is 8.831 eV. So Mg1's line lies at 9.347 − (8.831) = +0.52 eV from it. The column without the hole is the same difference of the depths alone, and the error bar is how much that changes in LAK.

| Element | Reference | Mean of its sums (eV) |
| --- | --- | --- |
| Mg | Ca19Mg8H54 | 8.831 |
| S | CaS | -60.986 |
| Ca | Ca19Mg8H54 | -167.534 |

| Line | Phase | Site | Atoms | Reference | Shift (eV) | That shell's level, without the hole (eV) | Own hole |
| --- | --- | --- | --- | --- | --- | --- | --- |
| Mg 2p | F1-1 | Mg1 | 1 | Ca19Mg8H54 | +0.52 ± 0.03 | +0.47 | yes |
| Mg 2p | F1-1 | Mg2 | 1 | Ca19Mg8H54 | +0.23 ± 0.01 | +0.25 | no |
| Mg 2p | F1-1 | Mg3 | 1 | Ca19Mg8H54 | +0.59 ± 0.06 | +0.63 | yes |
| Mg 2p | F1-1 | Mg4 | 1 | Ca19Mg8H54 | +0.92 ± 0.07 | +0.88 | yes |
| Mg 2p | F1-1 | Mg5 | 1 | Ca19Mg8H54 | +0.66 ± 0.04 | +0.64 | yes |
| Mg 2p | F1-1 | Mg6 | 1 | Ca19Mg8H54 | +0.20 ± 0.01 | +0.22 | yes |
| Mg 2p | F1-1 | Mg7 | 1 | Ca19Mg8H54 | +0.57 ± 0.06 | +0.61 | yes |
| Mg 2p | F1-1 | Mg8 | 1 | Ca19Mg8H54 | +0.69 ± 0.06 | +0.70 | yes |
| Mg 2p | MgH2 | Mg1 | 2 | Ca19Mg8H54 | -0.25 ± <0.01 | -0.46 | yes |
| S 2p | F1-1 | S1 | 1 | CaS | +0.39 ± 0.01 | +0.43 | no |
| S 2p | F1-1 | S2 | 1 | CaS | +0.35 ± 0.02 | +0.39 | yes |
| S 2p | F1-1 | S3 | 1 | CaS | +0.42 ± 0.01 | +0.46 | yes |
| S 2p | F1-1 | S4 | 1 | CaS | +0.49 ± 0.01 | +0.51 | yes |
| Ca 2p | F1-1 | Ca1 | 1 | Ca19Mg8H54 | -0.38 ± 0.01 | -0.23 | yes |
| Ca 2p | F1-1 | Ca2 | 1 | Ca19Mg8H54 | +0.80 ± 0.04 | +0.89 | yes |
| Ca 2p | F1-1 | Ca3 | 1 | Ca19Mg8H54 | +0.31 ± 0.02 | +0.38 | yes |
| Ca 2p | F1-1 | Ca4 | 1 | Ca19Mg8H54 | +0.47 ± 0.02 | +0.55 | no |
| Ca 2p | F1-1 | Ca5 | 1 | Ca19Mg8H54 | +0.52 ± 0.03 | +0.65 | yes |
| Ca 2p | F1-1 | Ca6 | 1 | Ca19Mg8H54 | +0.27 ± 0.03 | +0.37 | yes |
| Ca 2p | F1-1 | Ca7 | 1 | Ca19Mg8H54 | +0.63 ± 0.04 | +0.72 | no |
| Ca 2p | F1-1 | Ca8 | 1 | Ca19Mg8H54 | +0.49 ± 0.03 | +0.54 | yes |
| Ca 2p | F1-1 | Ca9 | 1 | Ca19Mg8H54 | +0.48 ± 0.02 | +0.56 | yes |
| Ca 2p | F1-1 | Ca10 | 1 | Ca19Mg8H54 | +0.61 ± 0.03 | +0.71 | yes |
| Ca 2p | Ca19Mg8H54 | Ca1 | 12 | Ca19Mg8H54 | -0.12 ± <0.01 | -0.12 | yes |
| Ca 2p | Ca19Mg8H54 | Ca2 | 6 | Ca19Mg8H54 | +0.19 ± 0.01 | +0.19 | yes |
| Ca 2p | Ca19Mg8H54 | Ca3 | 1 | Ca19Mg8H54 | +0.29 ± <0.01 | +0.34 | yes |
| Ca 2p | CaS | Ca1 | 1 | Ca19Mg8H54 | +0.28 ± 0.02 | +0.30 | yes |

The spacing of two elements' lines needs no valence top, and no correction for images while both holes stay compact, so its change from a competing phase is the surer mark. Its error bar is how much the same change, taken from the depths alone, differs in LAK.

| Lines | Phase | Competing phase | Difference of the mean sums (eV) | The same in the competing phase (eV) | Change (eV) |
| --- | --- | --- | --- | --- | --- |
| Ca 2p − Mg 2p | F1-1 | Ca19Mg8H54 | -176.492 | -176.365 | -0.13 ± 0.01 |
| Ca 2p − S 2p | F1-1 | CaS | -106.540 | -106.266 | -0.27 ± 0.02 |

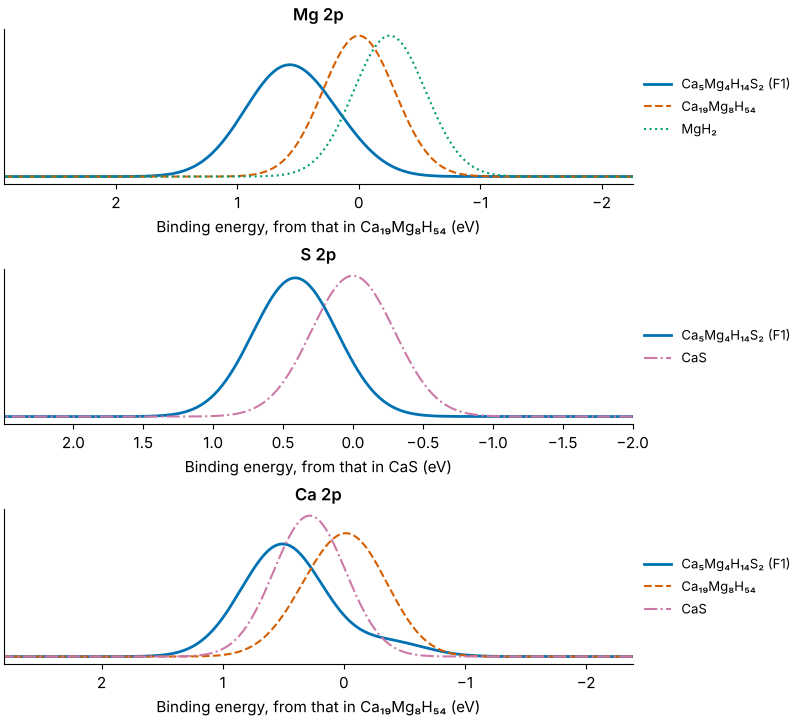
The core-level photoemission lines of Ca5Mg4H14S2 (F1) and of its competing phases, with a core hole, in r²SCAN. Each crystal's energies are counted from its own valence top, or Fermi level if it has no gap, so unless both are metals, an offset between two crystals' lines includes the difference between those zeros. Each panel's zero is the mean line of the phase that its axis names. Lines are drawn 0.7 eV wide, without spin–orbit partners or satellites.

### Wall times

Each is the whole time from the start to the converged result. Like runs can differ several times over from one machine to another.

```
VASP, r²SCAN, core levels, Ca5Mg4H14S2 (F1-1), 50 atoms, 500 eV, 4×3×3 k-points: 5.7 min on 16 virtual CPU cores (Intel(R) Xeon(R) Processor)
VASP, LAK, core levels, Ca5Mg4H14S2 (F1-1), 50 atoms, 500 eV, 4×3×3 k-points: 9.6 min on 16 virtual CPU cores (AMD EPYC)
VASP, r²SCAN, permittivity, Ca5Mg4H14S2 (F1-1), 50 atoms, 450 eV, 3×3×3 k-points: 11.9 min on 16 virtual CPU cores (AMD EPYC)
VASP, r²SCAN, ground state and a hole in Mg1's 2p, Ca5Mg4H14S2 (F1-1), 100 atoms, 450 eV, 2×2×2 k-points: 9.4 min on 16 virtual CPU cores (AMD EPYC)
VASP, r²SCAN, ground state and a hole in Mg3's 2p, Ca5Mg4H14S2 (F1-1), 100 atoms, 450 eV, 2×2×2 k-points: 11.4 min on 16 virtual CPU cores (AMD EPYC)
VASP, r²SCAN, ground state and a hole in Mg4's 2p, Ca5Mg4H14S2 (F1-1), 100 atoms, 450 eV, 2×2×2 k-points: 10.7 min on 16 virtual CPU cores (AMD EPYC)
VASP, r²SCAN, ground state and a hole in Mg5's 2p, Ca5Mg4H14S2 (F1-1), 100 atoms, 450 eV, 2×2×2 k-points: 8.7 min on 16 virtual CPU cores (AMD EPYC)
VASP, r²SCAN, ground state and a hole in Mg6's 2p, Ca5Mg4H14S2 (F1-1), 100 atoms, 450 eV, 2×2×2 k-points: 5.4 min on 16 virtual CPU cores (AMD EPYC)
VASP, r²SCAN, ground state and a hole in Mg7's 2p, Ca5Mg4H14S2 (F1-1), 100 atoms, 450 eV, 2×2×2 k-points: 15.7 min on 16 virtual CPU cores (AMD EPYC)
VASP, r²SCAN, ground state and a hole in Mg8's 2p, Ca5Mg4H14S2 (F1-1), 100 atoms, 450 eV, 2×2×2 k-points: 12.2 min on 16 virtual CPU cores (AMD EPYC)
VASP, r²SCAN, ground state and a hole in S2's 2p, Ca5Mg4H14S2 (F1-1), 100 atoms, 450 eV, 2×2×2 k-points: 13.8 min on 16 virtual CPU cores (AMD EPYC)
VASP, r²SCAN, ground state and a hole in S3's 2p, Ca5Mg4H14S2 (F1-1), 100 atoms, 450 eV, 2×2×2 k-points: 7.8 min on 16 virtual CPU cores (Intel(R) Xeon(R) Processor)
VASP, r²SCAN, ground state and a hole in S4's 2p, Ca5Mg4H14S2 (F1-1), 100 atoms, 450 eV, 2×2×2 k-points: 7.6 min on 16 virtual CPU cores (AMD EPYC)
VASP, r²SCAN, ground state and a hole in Ca1's 2p, Ca5Mg4H14S2 (F1-1), 100 atoms, 450 eV, 2×2×2 k-points: 9.3 min on 16 virtual CPU cores (AMD EPYC)
VASP, r²SCAN, ground state and a hole in Ca2's 2p, Ca5Mg4H14S2 (F1-1), 100 atoms, 450 eV, 2×2×2 k-points: 6.3 min on 16 virtual CPU cores (AMD EPYC)
VASP, r²SCAN, ground state and a hole in Ca3's 2p, Ca5Mg4H14S2 (F1-1), 100 atoms, 450 eV, 2×2×2 k-points: 7.4 min on 16 virtual CPU cores (AMD EPYC)
VASP, r²SCAN, ground state and a hole in Ca5's 2p, Ca5Mg4H14S2 (F1-1), 100 atoms, 450 eV, 2×2×2 k-points: 33.5 min on 16 virtual CPU cores (AMD EPYC)
VASP, r²SCAN, ground state and a hole in Ca6's 2p, Ca5Mg4H14S2 (F1-1), 100 atoms, 450 eV, 2×2×2 k-points: 21.1 min on 16 virtual CPU cores (AMD EPYC)
VASP, r²SCAN, ground state and a hole in Ca8's 2p, Ca5Mg4H14S2 (F1-1), 100 atoms, 450 eV, 2×2×2 k-points: 7.5 min on 16 virtual CPU cores (AMD EPYC)
VASP, r²SCAN, ground state and a hole in Ca9's 2p, Ca5Mg4H14S2 (F1-1), 100 atoms, 450 eV, 2×2×2 k-points: 31.5 min on 16 virtual CPU cores (AMD EPYC)
VASP, r²SCAN, ground state and a hole in Ca10's 2p, Ca5Mg4H14S2 (F1-1), 100 atoms, 450 eV, 2×2×2 k-points: 9.2 min on 16 virtual CPU cores (AMD EPYC)
VASP, r²SCAN, core levels, Ca19Mg8H54, 81 atoms, 500 eV, 3×3×3 k-points: 5.9 min on 16 virtual CPU cores (AMD EPYC)
VASP, LAK, core levels, Ca19Mg8H54, 81 atoms, 500 eV, 3×3×3 k-points: 6.2 min on 16 virtual CPU cores (Intel(R) Xeon(R) Processor)
VASP, r²SCAN, permittivity, Ca19Mg8H54, 81 atoms, 450 eV, 3×3×3 k-points: 8.0 min on 16 virtual CPU cores (Intel(R) Xeon(R) Processor)
VASP, r²SCAN, ground state and a hole in Mg1's 2p, Ca19Mg8H54, 81 atoms, 450 eV, 2×2×2 k-points: 5.3 min on 16 virtual CPU cores (AMD EPYC)
VASP, r²SCAN, ground state and a hole in Ca1's 2p, Ca19Mg8H54, 81 atoms, 450 eV, 2×2×2 k-points: 4.6 min on 16 virtual CPU cores (AMD EPYC)
VASP, r²SCAN, ground state and a hole in Ca2's 2p, Ca19Mg8H54, 81 atoms, 450 eV, 2×2×2 k-points: 5.8 min on 16 virtual CPU cores (AMD EPYC)
VASP, r²SCAN, ground state and a hole in Ca3's 2p, Ca19Mg8H54, 81 atoms, 450 eV, 2×2×2 k-points: 2.1 min on 16 virtual CPU cores (AMD EPYC)
VASP, r²SCAN, core levels, MgH2, 6 atoms, 500 eV, 8×5×5 k-points: 0.27 min on 16 virtual CPU cores (Intel(R) Xeon(R) Processor)
VASP, LAK, core levels, MgH2, 6 atoms, 500 eV, 8×5×5 k-points: 0.40 min on 16 virtual CPU cores (AMD EPYC)
VASP, r²SCAN, permittivity, MgH2, 6 atoms, 450 eV, 7×5×5 k-points: 0.20 min on 16 virtual CPU cores (AMD EPYC)
VASP, r²SCAN, ground state and a hole in Mg1's 2p, MgH2, 48 atoms, 450 eV, 3×3×3 k-points: 1.0 min on 16 virtual CPU cores (AMD EPYC)
VASP, r²SCAN, core levels, CaS, 2 atoms, 500 eV, 7×7×7 k-points: 0.25 min on 16 virtual CPU cores (Intel(R) Xeon(R) Processor)
VASP, LAK, core levels, CaS, 2 atoms, 500 eV, 7×7×7 k-points: 0.25 min on 16 virtual CPU cores (AMD EPYC)
VASP, r²SCAN, permittivity, CaS, 2 atoms, 450 eV, 8×8×8 k-points: 0.42 min on 16 virtual CPU cores (Intel(R) Xeon(R) Processor @ 2.80GHz)
VASP, r²SCAN, ground state and a hole in S1's 2p, CaS, 26 atoms, 450 eV, 2×2×2 k-points: 2.5 min on 16 virtual CPU cores (AMD EPYC)
VASP, r²SCAN, ground state and a hole in Ca1's 2p, CaS, 26 atoms, 450 eV, 2×2×2 k-points: 2.4 min on 16 virtual CPU cores (AMD EPYC)
```

## Valence photoemission of Ca5Mg4H14S2, polymorph F1

An X-ray ejects a valence electron from close to a nucleus, where its orbital is much as in the free atom. So the spectrum is the density of filled states, with each element's s, p, d and f parts weighted by that atomic shell's cross-section: I(E) = Σ (σ/s) × D(E), with s the share that is explained below. The weights fall at different rates as the photons harden, so two photon energies tell the orbitals apart.

The states are from r²SCAN, at a cutoff of 500 eV, on the structure that r²SCAN+rVV10 relaxed, and are repeated in LAK, a meta-GGA of another design, for an error bar. Their energies are Kohn–Sham levels, which put localised bands at too small a binding energy. Spin–orbit splitting, satellites, lifetimes and the angle of emission are left out. Spectra are broadened to 0.6 eV at half height.

A cross-section is for a whole electron, while D(E) counts only the part of each state that lies inside the atoms' spheres. So each cross-section is divided by the share of the free atom's orbital that lies inside the same sphere. That is rough where the share is small, as for a cation's empty outer shells.

Nothing bound by more than 34 eV is shown.

Ordering of polymorph F1: F1-1, P1, 50 atoms, standing for orderings with 100% of the polymorph's weight at 300 K.

For reference, Ca19Mg8H54, MgH2 and CaS are relaxed in the same way and put through the same calculation. They made up the lowest mixture of competing phases at 0 K in the learned potential of the structure search. DFT may favour another mixture, so a sample that split could hold other phases, with other spectra.

The cross-sections are calculated for free atoms in their ground configurations, in the Hartree–Fock–Slater model, without relativity. For each electron of a shell l they are σ = (4π²αω/3)[l R(l − 1)² + (l + 1) R(l + 1)²]/(2l + 1), with R the radial dipole integral to the continuum. Each orbital is given the cross-section of the element's outermost shell of that kind. Where the filled s or p shell beneath is in the valence too, states within 6 eV of that deep band's peak are given the deep shell's cross-section instead. A d or f part with no such shell in the valence is mostly the neighbours' tails, and gets no weight.

| Shell | Level in the free atom (eV) | Barns per electron at 1.5 keV | Barns per electron at 6 keV | Radius set for the sphere (Å) | Share inside it |
| --- | --- | --- | --- | --- | --- |
| H 1s | -13.6 | 2.94 | 0.0263 | 0.6 | 0.396 |
| Mg 3s | -6.9 | 190 | 5.1 | 1.41 | 0.42 |
| Mg 3p | -3.6 | 13.9 | 0.0991 | 1.41 | 0.15 |
| S 3s | -20.8 | 975 | 33.4 | 1.1 | 0.783 |
| S 3p | -10.3 | 255 | 2.46 | 1.1 | 0.62 |
| Ca 4s | -5.4 | 179 | 7.33 | 1.45 | 0.208 |
| Ca 4p | -3.1 | 40.2 | 0.508 | 1.45 | 0.0626 |
| Ca 3p | -33.8 | 1120 | 13.9 | 1.45 | 0.99 |
| Ca 3d | -5.7 | 32.7 | 0.0921 | 1.45 | 0.853 |

### Ca5Mg4H14S2, polymorph F1, ordering F1-1

In r²SCAN, on a 4×3×3 mesh, the highest filled level is at 2.6142 eV. The settings and the last cycles are below, and then, as a sample of VASP's projections, those of the highest filled band at the first k-point. The atoms are 28 H, 8 Mg, 4 S, 10 Ca, in that order.

```
ENCUT = 500
ISMEAR = 0
SIGMA = 0.03
METAGGA = R2SCAN
LORBIT = 1
RWIGS = 0.6 1.41 1.1 1.45

       N       E                     dE             d eps       ncg     rms          rms(c)
DAV:   6    -0.318370910307E+03   -0.39068E-05   -0.57759E-04  6656   0.911E-02    0.636E-02
DAV:   7    -0.318370918477E+03   -0.81706E-05   -0.10686E-04  5000   0.440E-02
   1 F= -.31837092E+03 E0= -.31837092E+03  d E =-.743996E-25

band    84 # energy    2.43325158 # occ.  2.00000000
ion      s     py     pz     px    dxy    dyz    dz2    dxz  x2-y2    tot
    1  0.016  0.000  0.000  0.000  0.000  0.000  0.000  0.000  0.000  0.016
    2  0.071  0.000  0.000  0.000  0.000  0.000  0.000  0.000  0.000  0.071
    3  0.002  0.000  0.000  0.000  0.000  0.000  0.000  0.000  0.000  0.002
    4  0.005  0.000  0.000  0.000  0.000  0.000  0.000  0.000  0.000  0.005
    5  0.000  0.000  0.000  0.000  0.000  0.000  0.000  0.000  0.000  0.000
    6  0.000  0.000  0.000  0.000  0.000  0.000  0.000  0.000  0.000  0.001
    7  0.004  0.000  0.000  0.000  0.000  0.000  0.000  0.000  0.000  0.004
    8  0.003  0.000  0.000  0.000  0.000  0.000  0.000  0.000  0.000  0.003
    9  0.003  0.000  0.000  0.000  0.000  0.000  0.000  0.000  0.000  0.003
   10  0.005  0.000  0.000  0.000  0.000  0.000  0.000  0.000  0.000  0.005
   11  0.001  0.000  0.000  0.000  0.000  0.000  0.000  0.000  0.000  0.001
   12  0.008  0.000  0.000  0.000  0.000  0.000  0.000  0.000  0.000  0.008
   13  0.003  0.000  0.000  0.000  0.000  0.000  0.000  0.000  0.000  0.003
   14  0.031  0.000  0.000  0.000  0.000  0.000  0.000  0.000  0.000  0.031
   15  0.004  0.000  0.000  0.000  0.000  0.000  0.000  0.000  0.000  0.004
   16  0.021  0.000  0.000  0.000  0.000  0.000  0.000  0.000  0.000  0.021
   17  0.006  0.000  0.000  0.000  0.000  0.000  0.000  0.000  0.000  0.006
   18  0.004  0.000  0.000  0.000  0.000  0.000  0.000  0.000  0.000  0.004
   19  0.008  0.000  0.000  0.000  0.000  0.000  0.000  0.000  0.000  0.008
   20  0.004  0.000  0.000  0.000  0.000  0.000  0.000  0.000  0.000  0.004
   21  0.002  0.000  0.000  0.000  0.000  0.000  0.000  0.000  0.000  0.002
   22  0.002  0.000  0.000  0.000  0.000  0.000  0.000  0.000  0.000  0.002
   23  0.003  0.000  0.000  0.000  0.000  0.000  0.000  0.000  0.000  0.003
   24  0.022  0.000  0.000  0.000  0.000  0.000  0.000  0.000  0.000  0.022
   25  0.001  0.000  0.000  0.000  0.000  0.000  0.000  0.000  0.000  0.001
   26  0.013  0.000  0.000  0.000  0.000  0.000  0.000  0.000  0.000  0.013
   27  0.002  0.000  0.000  0.000  0.000  0.000  0.000  0.000  0.000  0.002
   28  0.021  0.000  0.000  0.000  0.000  0.000  0.000  0.000  0.000  0.021
   29  0.000  0.001  0.004  0.000  0.000  0.001  0.005  0.000  0.004  0.016
   30  0.000  0.002  0.000  0.001  0.000  0.001  0.000  0.000  0.001  0.006
   31  0.000  0.001  0.002  0.000  0.000  0.000  0.000  0.000  0.000  0.003
   32  0.000  0.000  0.000  0.000  0.000  0.001  0.001  0.000  0.000  0.003
   33  0.002  0.001  0.000  0.000  0.000  0.002  0.001  0.000  0.000  0.006
   34  0.000  0.001  0.000  0.001  0.000  0.001  0.001  0.000  0.001  0.006
   35  0.000  0.001  0.002  0.000  0.000  0.000  0.000  0.000  0.000  0.003
   36  0.000  0.001  0.000  0.000  0.000  0.001  0.001  0.000  0.000  0.004
   37  0.000  0.002  0.012  0.000  0.000  0.000  0.000  0.000  0.000  0.014
   38  0.001  0.021  0.021  0.000  0.000  0.000  0.000  0.000  0.000  0.043
   39  0.000  0.004  0.005  0.000  0.000  0.000  0.000  0.000  0.000  0.009
   40  0.000  0.005  0.005  0.000  0.000  0.000  0.000  0.000  0.000  0.010
   41  0.000  0.001  0.006  0.000  0.000  0.002  0.003  0.000  0.000  0.013
   42  0.001  0.000  0.000  0.000  0.001  0.000  0.000  0.000  0.002  0.005
   43  0.000  0.000  0.002  0.000  0.000  0.000  0.004  0.000  0.000  0.006
   44  0.000  0.001  0.000  0.000  0.002  0.001  0.001  0.007  0.002  0.014
   45  0.001  0.000  0.000  0.000  0.000  0.000  0.002  0.000  0.004  0.007
   46  0.000  0.001  0.000  0.000  0.000  0.002  0.000  0.000  0.000  0.004
   47  0.000  0.000  0.000  0.000  0.001  0.000  0.001  0.000  0.003  0.006
   48  0.001  0.000  0.000  0.000  0.000  0.002  0.006  0.000  0.000  0.010
   49  0.001  0.000  0.000  0.000  0.002  0.001  0.001  0.007  0.002  0.014
   50  0.002  0.000  0.000  0.000  0.000  0.000  0.001  0.000  0.003  0.007
tot    0.278  0.042  0.061  0.004  0.007  0.016  0.029  0.015  0.023  0.476
```

In LAK, on a 4×3×3 mesh, the highest filled level is at 2.6157 eV. The settings and the last cycles are below, and then, as a sample of VASP's projections, those of the highest filled band at the first k-point. The atoms are 28 H, 8 Mg, 4 S, 10 Ca, in that order.

```
ENCUT = 500
ISMEAR = 0
SIGMA = 0.03
METAGGA = LAK
LORBIT = 1
RWIGS = 0.6 1.41 1.1 1.45

       N       E                     dE             d eps       ncg     rms          rms(c)
DAV:   8    -0.177432761564E+03   -0.27920E-04   -0.78879E-04  6960   0.822E-02    0.580E-01
DAV:   9    -0.177432724451E+03    0.37113E-04   -0.46482E-05  4176   0.528E-02
   1 F= -.17743272E+03 E0= -.17743272E+03  d E =-.209511E-40

band    84 # energy    2.44509374 # occ.  2.00000000
ion      s     py     pz     px    dxy    dyz    dz2    dxz  x2-y2    tot
    1  0.017  0.000  0.000  0.000  0.000  0.000  0.000  0.000  0.000  0.017
    2  0.072  0.000  0.000  0.000  0.000  0.000  0.000  0.000  0.000  0.072
    3  0.002  0.000  0.000  0.000  0.000  0.000  0.000  0.000  0.000  0.002
    4  0.005  0.000  0.000  0.000  0.000  0.000  0.000  0.000  0.000  0.005
    5  0.000  0.000  0.000  0.000  0.000  0.000  0.000  0.000  0.000  0.000
    6  0.000  0.000  0.000  0.000  0.000  0.000  0.000  0.000  0.000  0.000
    7  0.004  0.000  0.000  0.000  0.000  0.000  0.000  0.000  0.000  0.004
    8  0.003  0.000  0.000  0.000  0.000  0.000  0.000  0.000  0.000  0.003
    9  0.003  0.000  0.000  0.000  0.000  0.000  0.000  0.000  0.000  0.003
   10  0.005  0.000  0.000  0.000  0.000  0.000  0.000  0.000  0.000  0.005
   11  0.001  0.000  0.000  0.000  0.000  0.000  0.000  0.000  0.000  0.001
   12  0.008  0.000  0.000  0.000  0.000  0.000  0.000  0.000  0.000  0.008
   13  0.003  0.000  0.000  0.000  0.000  0.000  0.000  0.000  0.000  0.003
   14  0.032  0.000  0.000  0.000  0.000  0.000  0.000  0.000  0.000  0.032
   15  0.004  0.000  0.000  0.000  0.000  0.000  0.000  0.000  0.000  0.004
   16  0.021  0.000  0.000  0.000  0.000  0.000  0.000  0.000  0.000  0.021
   17  0.006  0.000  0.000  0.000  0.000  0.000  0.000  0.000  0.000  0.006
   18  0.004  0.000  0.000  0.000  0.000  0.000  0.000  0.000  0.000  0.004
   19  0.008  0.000  0.000  0.000  0.000  0.000  0.000  0.000  0.000  0.008
   20  0.003  0.000  0.000  0.000  0.000  0.000  0.000  0.000  0.000  0.003
   21  0.001  0.000  0.000  0.000  0.000  0.000  0.000  0.000  0.000  0.001
   22  0.003  0.000  0.000  0.000  0.000  0.000  0.000  0.000  0.000  0.003
   23  0.003  0.000  0.000  0.000  0.000  0.000  0.000  0.000  0.000  0.003
   24  0.022  0.000  0.000  0.000  0.000  0.000  0.000  0.000  0.000  0.022
   25  0.001  0.000  0.000  0.000  0.000  0.000  0.000  0.000  0.000  0.001
   26  0.013  0.000  0.000  0.000  0.000  0.000  0.000  0.000  0.000  0.013
   27  0.002  0.000  0.000  0.000  0.000  0.000  0.000  0.000  0.000  0.002
   28  0.022  0.000  0.000  0.000  0.000  0.000  0.000  0.000  0.000  0.022
   29  0.000  0.000  0.004  0.000  0.000  0.001  0.005  0.000  0.004  0.016
   30  0.000  0.002  0.000  0.001  0.000  0.001  0.000  0.000  0.001  0.005
   31  0.000  0.001  0.002  0.000  0.000  0.000  0.000  0.000  0.000  0.003
   32  0.000  0.000  0.000  0.000  0.000  0.001  0.001  0.000  0.000  0.003
   33  0.002  0.001  0.000  0.000  0.000  0.002  0.001  0.000  0.000  0.006
   34  0.000  0.001  0.000  0.001  0.000  0.001  0.001  0.000  0.001  0.006
   35  0.000  0.001  0.002  0.000  0.000  0.000  0.000  0.000  0.000  0.003
   36  0.000  0.001  0.000  0.000  0.000  0.001  0.001  0.000  0.000  0.004
   37  0.000  0.002  0.013  0.000  0.000  0.000  0.000  0.000  0.000  0.015
   38  0.001  0.021  0.021  0.000  0.000  0.000  0.000  0.000  0.000  0.043
   39  0.000  0.004  0.005  0.000  0.000  0.000  0.000  0.000  0.000  0.010
   40  0.000  0.005  0.005  0.000  0.000  0.000  0.000  0.000  0.000  0.010
   41  0.000  0.001  0.006  0.000  0.000  0.002  0.003  0.000  0.000  0.012
   42  0.001  0.000  0.000  0.000  0.001  0.000  0.000  0.000  0.002  0.004
   43  0.000  0.000  0.002  0.000  0.000  0.000  0.004  0.000  0.000  0.006
   44  0.000  0.000  0.000  0.000  0.002  0.001  0.001  0.007  0.002  0.014
   45  0.001  0.000  0.000  0.000  0.000  0.000  0.002  0.000  0.004  0.007
   46  0.000  0.001  0.000  0.000  0.000  0.002  0.000  0.000  0.000  0.003
   47  0.000  0.000  0.000  0.000  0.001  0.000  0.001  0.000  0.003  0.006
   48  0.001  0.000  0.000  0.000  0.000  0.001  0.006  0.000  0.000  0.009
   49  0.001  0.000  0.000  0.000  0.002  0.001  0.001  0.007  0.003  0.014
   50  0.002  0.000  0.000  0.000  0.000  0.000  0.001  0.000  0.003  0.006
tot    0.279  0.042  0.062  0.004  0.007  0.015  0.028  0.014  0.023  0.475
```

The filled states of r²SCAN, per eV and atom, summed from VASP's projections with a Gaussian of standard deviation 0.15 eV, and the two spectra in barns per eV and atom, are below. Rows with next to no filled states are left out.

| Binding energy (eV) | H s | Mg s | Mg p | Mg d | S s | S p | Ca s | Ca p | Ca d | At 1.5 keV | At 6 keV |
| --- | --- | --- | --- | --- | --- | --- | --- | --- | --- | --- | --- |
| -0.2 | 0.002 | 0.000 | 0.000 | 0.000 | 0.000 | 0.001 | 0.000 | 0.000 | 0.001 | 1.17 | 0.0143 |
| 0.0 | 0.014 | 0.000 | 0.001 | 0.001 | 0.000 | 0.004 | 0.000 | 0.001 | 0.004 | 3.23 | 0.0381 |
| 0.2 | 0.026 | 0.000 | 0.001 | 0.003 | 0.000 | 0.009 | 0.000 | 0.001 | 0.007 | 7.18 | 0.0806 |
| 0.4 | 0.030 | 0.001 | 0.002 | 0.005 | 0.000 | 0.022 | 0.000 | 0.001 | 0.008 | 14.4 | 0.156 |
| 0.6 | 0.048 | 0.001 | 0.004 | 0.009 | 0.000 | 0.052 | 0.000 | 0.002 | 0.013 | 25.3 | 0.269 |
| 0.8 | 0.065 | 0.001 | 0.007 | 0.013 | 0.000 | 0.084 | 0.001 | 0.003 | 0.019 | 36.1 | 0.385 |
| 1.0 | 0.078 | 0.002 | 0.010 | 0.014 | 0.000 | 0.095 | 0.001 | 0.004 | 0.025 | 42.6 | 0.459 |
| 1.2 | 0.085 | 0.002 | 0.011 | 0.014 | 0.000 | 0.086 | 0.001 | 0.005 | 0.028 | 44.7 | 0.49 |
| 1.4 | 0.081 | 0.002 | 0.013 | 0.012 | 0.000 | 0.089 | 0.001 | 0.006 | 0.027 | 45.3 | 0.503 |
| 1.6 | 0.077 | 0.002 | 0.015 | 0.010 | 0.000 | 0.089 | 0.002 | 0.007 | 0.025 | 44 | 0.498 |
| 1.8 | 0.073 | 0.003 | 0.016 | 0.008 | 0.000 | 0.070 | 0.002 | 0.007 | 0.022 | 40.2 | 0.468 |
| 2.0 | 0.073 | 0.003 | 0.019 | 0.007 | 0.000 | 0.056 | 0.002 | 0.007 | 0.020 | 36.4 | 0.44 |
| 2.2 | 0.078 | 0.004 | 0.024 | 0.006 | 0.001 | 0.054 | 0.002 | 0.008 | 0.019 | 34.1 | 0.429 |
| 2.4 | 0.084 | 0.004 | 0.028 | 0.005 | 0.001 | 0.044 | 0.002 | 0.010 | 0.018 | 31.7 | 0.417 |
| 2.6 | 0.080 | 0.004 | 0.027 | 0.004 | 0.001 | 0.032 | 0.002 | 0.010 | 0.014 | 28.8 | 0.401 |
| 2.8 | 0.070 | 0.004 | 0.025 | 0.003 | 0.000 | 0.029 | 0.003 | 0.010 | 0.011 | 26.5 | 0.393 |
| 3.0 | 0.059 | 0.005 | 0.022 | 0.002 | 0.000 | 0.026 | 0.003 | 0.009 | 0.008 | 25 | 0.399 |
| 3.2 | 0.051 | 0.006 | 0.018 | 0.002 | 0.001 | 0.022 | 0.004 | 0.007 | 0.006 | 24.6 | 0.428 |
| 3.4 | 0.051 | 0.009 | 0.017 | 0.002 | 0.001 | 0.024 | 0.005 | 0.007 | 0.006 | 24.4 | 0.46 |
| 3.6 | 0.039 | 0.012 | 0.011 | 0.001 | 0.001 | 0.018 | 0.004 | 0.006 | 0.005 | 23.5 | 0.472 |
| 3.8 | 0.033 | 0.014 | 0.008 | 0.001 | 0.001 | 0.016 | 0.004 | 0.004 | 0.004 | 22.8 | 0.483 |
| 4.0 | 0.033 | 0.015 | 0.008 | 0.001 | 0.001 | 0.016 | 0.005 | 0.004 | 0.004 | 23.3 | 0.514 |
| 4.2 | 0.035 | 0.018 | 0.007 | 0.001 | 0.001 | 0.017 | 0.005 | 0.004 | 0.003 | 23.7 | 0.54 |
| 4.4 | 0.033 | 0.017 | 0.007 | 0.001 | 0.001 | 0.015 | 0.006 | 0.004 | 0.003 | 22.3 | 0.52 |
| 4.6 | 0.024 | 0.013 | 0.005 | 0.001 | 0.001 | 0.010 | 0.004 | 0.003 | 0.002 | 19.9 | 0.472 |
| 4.8 | 0.025 | 0.018 | 0.004 | 0.001 | 0.001 | 0.010 | 0.004 | 0.003 | 0.002 | 18.5 | 0.444 |
| 5.0 | 0.027 | 0.020 | 0.004 | 0.001 | 0.001 | 0.009 | 0.004 | 0.003 | 0.002 | 16.7 | 0.408 |
| 5.2 | 0.016 | 0.011 | 0.002 | 0.000 | 0.000 | 0.003 | 0.003 | 0.002 | 0.001 | 13.6 | 0.346 |
| 5.4 | 0.018 | 0.013 | 0.002 | 0.000 | 0.000 | 0.002 | 0.003 | 0.002 | 0.001 | 11.5 | 0.307 |
| 5.6 | 0.018 | 0.013 | 0.002 | 0.000 | 0.000 | 0.002 | 0.003 | 0.002 | 0.000 | 10 | 0.277 |
| 5.8 | 0.010 | 0.008 | 0.001 | 0.000 | 0.000 | 0.001 | 0.002 | 0.001 | 0.000 | 8.26 | 0.233 |
| 6.0 | 0.012 | 0.010 | 0.001 | 0.000 | 0.000 | 0.001 | 0.002 | 0.001 | 0.000 | 6.76 | 0.194 |
| 6.2 | 0.008 | 0.007 | 0.001 | 0.000 | 0.000 | 0.000 | 0.002 | 0.000 | 0.000 | 4.78 | 0.138 |
| 6.4 | 0.002 | 0.002 | 0.000 | 0.000 | 0.000 | 0.000 | 0.000 | 0.000 | 0.000 | 2.32 | 0.0676 |
| 11.2 | 0.000 | 0.000 | 0.000 | 0.000 | 0.011 | 0.000 | 0.000 | 0.000 | 0.000 | 32.2 | 1.1 |
| 11.4 | 0.000 | 0.000 | 0.001 | 0.001 | 0.058 | 0.000 | 0.000 | 0.001 | 0.000 | 76.6 | 2.61 |
| 11.6 | 0.000 | 0.001 | 0.002 | 0.001 | 0.114 | 0.000 | 0.000 | 0.001 | 0.001 | 122 | 4.15 |
| 11.8 | 0.000 | 0.001 | 0.003 | 0.001 | 0.131 | 0.000 | 0.001 | 0.002 | 0.001 | 138 | 4.68 |
| 12.0 | 0.000 | 0.002 | 0.002 | 0.000 | 0.095 | 0.000 | 0.001 | 0.001 | 0.000 | 117 | 3.98 |
| 12.2 | 0.000 | 0.003 | 0.001 | 0.000 | 0.063 | 0.000 | 0.000 | 0.001 | 0.000 | 77.7 | 2.64 |
| 12.4 | 0.000 | 0.001 | 0.000 | 0.000 | 0.021 | 0.000 | 0.000 | 0.000 | 0.000 | 38.7 | 1.31 |
| 12.6 | 0.000 | 0.000 | 0.000 | 0.000 | 0.002 | 0.000 | 0.000 | 0.000 | 0.000 | 12.9 | 0.439 |
| 20.0 | 0.000 | 0.000 | 0.000 | 0.000 | 0.000 | 0.000 | 0.000 | 0.001 | 0.000 | 26.8 | 0.334 |
| 20.2 | 0.000 | 0.000 | 0.000 | 0.000 | 0.000 | 0.000 | 0.000 | 0.035 | 0.000 | 101 | 1.25 |
| 20.4 | 0.000 | 0.000 | 0.000 | 0.000 | 0.000 | 0.000 | 0.000 | 0.220 | 0.000 | 242 | 3.01 |
| 20.6 | 0.000 | 0.000 | 0.000 | 0.000 | 0.000 | 0.000 | 0.000 | 0.307 | 0.000 | 489 | 6.09 |
| 20.8 | 0.000 | 0.000 | 0.000 | 0.000 | 0.000 | 0.000 | 0.000 | 0.605 | 0.000 | 963 | 12 |
| 21.0 | 0.001 | 0.000 | 0.000 | 0.000 | 0.000 | 0.000 | 0.000 | 1.716 | 0.000 | 1500 | 18.7 |
| 21.2 | 0.001 | 0.000 | 0.000 | 0.000 | 0.000 | 0.000 | 0.000 | 1.866 | 0.000 | 1560 | 19.4 |
| 21.4 | 0.000 | 0.000 | 0.000 | 0.000 | 0.000 | 0.000 | 0.000 | 0.805 | 0.000 | 1020 | 12.7 |
| 21.6 | 0.000 | 0.000 | 0.000 | 0.000 | 0.000 | 0.000 | 0.000 | 0.145 | 0.000 | 421 | 5.24 |
| 21.8 | 0.000 | 0.000 | 0.000 | 0.000 | 0.000 | 0.000 | 0.000 | 0.008 | 0.000 | 109 | 1.35 |

The peaks at 1.5 keV are below. A peak's place in LAK is the energy that has the same share of the electrons above it.

| Phase | Binding energy (eV) | In LAK (eV) | Height (b/eV per atom) | Made of |
| --- | --- | --- | --- | --- |
| F1-1 | 1.4 ± <0.1 | 1.4 | 45.3 | S p 79% |
| F1-1 | 11.8 ± 0.1 | 11.9 | 138 | S s 98% |
| F1-1 | 21.1 ± 0.2 | 21.3 | 1620 | Ca p 100% |

### Ca19Mg8H54, a competing phase

In r²SCAN, on a 3×3×3 mesh, the highest filled level is at 1.8551 eV. The settings and the last cycles are below, and then, as a sample of VASP's projections, those of the highest filled band at the first k-point. The atoms are 54 H, 8 Mg, 19 Ca, in that order.

```
ENCUT = 500
ISMEAR = 0
SIGMA = 0.03
METAGGA = R2SCAN
LORBIT = 1
RWIGS = 0.6 1.41 1.45

       N       E                     dE             d eps       ncg     rms          rms(c)
DAV:   5    -0.491826196042E+03    0.25333E-03   -0.68209E-03  2704   0.204E-01    0.846E-02
DAV:   6    -0.491826235893E+03   -0.39851E-04   -0.28088E-04  1992   0.889E-02
   1 F= -.49182624E+03 E0= -.49182624E+03  d E =-.113326E-34

band   130 # energy    1.48899052 # occ.  2.00000000
ion      s     py     pz     px    dxy    dyz    dz2    dxz  x2-y2    tot
    1  0.000  0.000  0.000  0.000  0.000  0.000  0.000  0.000  0.000  0.000
    2  0.001  0.000  0.000  0.000  0.000  0.000  0.000  0.000  0.000  0.001
    3  0.000  0.000  0.000  0.000  0.000  0.000  0.000  0.000  0.000  0.000
    4  0.002  0.000  0.000  0.000  0.000  0.000  0.000  0.000  0.000  0.002
    5  0.003  0.000  0.000  0.000  0.000  0.000  0.000  0.000  0.000  0.003
    6  0.003  0.000  0.000  0.000  0.000  0.000  0.000  0.000  0.000  0.003
    7  0.008  0.000  0.000  0.000  0.000  0.000  0.000  0.000  0.000  0.008
    8  0.008  0.000  0.000  0.000  0.000  0.000  0.000  0.000  0.000  0.008
    9  0.003  0.000  0.000  0.000  0.000  0.000  0.000  0.000  0.000  0.003
   10  0.010  0.000  0.000  0.000  0.000  0.000  0.000  0.000  0.000  0.010
   11  0.010  0.000  0.000  0.000  0.000  0.000  0.000  0.000  0.000  0.010
   12  0.002  0.000  0.000  0.000  0.000  0.000  0.000  0.000  0.000  0.002
   13  0.000  0.000  0.000  0.000  0.000  0.000  0.000  0.000  0.000  0.000
   14  0.001  0.000  0.000  0.000  0.000  0.000  0.000  0.000  0.000  0.001
   15  0.000  0.000  0.000  0.000  0.000  0.000  0.000  0.000  0.000  0.000
   16  0.002  0.000  0.000  0.000  0.000  0.000  0.000  0.000  0.000  0.002
   17  0.003  0.000  0.000  0.000  0.000  0.000  0.000  0.000  0.000  0.003
   18  0.003  0.000  0.000  0.000  0.000  0.000  0.000  0.000  0.000  0.003
   19  0.008  0.000  0.000  0.000  0.000  0.000  0.000  0.000  0.000  0.008
   20  0.008  0.000  0.000  0.000  0.000  0.000  0.000  0.000  0.000  0.008
   21  0.003  0.000  0.000  0.000  0.000  0.000  0.000  0.000  0.000  0.003
   22  0.010  0.000  0.000  0.000  0.000  0.000  0.000  0.000  0.000  0.010
   23  0.010  0.000  0.000  0.000  0.000  0.000  0.000  0.000  0.000  0.010
   24  0.002  0.000  0.000  0.000  0.000  0.000  0.000  0.000  0.000  0.002
   25  0.003  0.000  0.000  0.000  0.000  0.000  0.000  0.000  0.000  0.003
   26  0.003  0.000  0.000  0.000  0.000  0.000  0.000  0.000  0.000  0.003
   27  0.003  0.000  0.000  0.000  0.000  0.000  0.000  0.000  0.000  0.003
   28  0.003  0.000  0.000  0.000  0.000  0.000  0.000  0.000  0.000  0.003
   29  0.012  0.000  0.000  0.000  0.000  0.000  0.000  0.000  0.000  0.012
   30  0.012  0.000  0.000  0.000  0.000  0.000  0.000  0.000  0.000  0.012
   31  0.000  0.000  0.000  0.000  0.000  0.000  0.000  0.000  0.000  0.000
   32  0.000  0.000  0.000  0.000  0.000  0.000  0.000  0.000  0.000  0.000
   33  0.003  0.000  0.000  0.000  0.000  0.000  0.000  0.000  0.000  0.003
   34  0.003  0.000  0.000  0.000  0.000  0.000  0.000  0.000  0.000  0.003
   35  0.004  0.000  0.000  0.000  0.000  0.000  0.000  0.000  0.000  0.004
   36  0.004  0.000  0.000  0.000  0.000  0.000  0.000  0.000  0.000  0.004
   37  0.015  0.000  0.000  0.000  0.000  0.000  0.000  0.000  0.000  0.015
   38  0.015  0.000  0.000  0.000  0.000  0.000  0.000  0.000  0.000  0.015
   39  0.017  0.000  0.000  0.000  0.000  0.000  0.000  0.000  0.000  0.017
   40  0.017  0.000  0.000  0.000  0.000  0.000  0.000  0.000  0.000  0.017
   41  0.004  0.000  0.000  0.000  0.000  0.000  0.000  0.000  0.000  0.004
   42  0.004  0.000  0.000  0.000  0.000  0.000  0.000  0.000  0.000  0.004
   43  0.038  0.000  0.000  0.000  0.000  0.000  0.000  0.000  0.000  0.038
   44  0.038  0.000  0.000  0.000  0.000  0.000  0.000  0.000  0.000  0.038
   45  0.005  0.000  0.000  0.000  0.000  0.000  0.000  0.000  0.000  0.005
   46  0.005  0.000  0.000  0.000  0.000  0.000  0.000  0.000  0.000  0.005
   47  0.004  0.000  0.000  0.000  0.000  0.000  0.000  0.000  0.000  0.004
   48  0.004  0.000  0.000  0.000  0.000  0.000  0.000  0.000  0.000  0.004
   49  0.000  0.000  0.000  0.000  0.000  0.000  0.000  0.000  0.000  0.000
   50  0.000  0.000  0.000  0.000  0.000  0.000  0.000  0.000  0.000  0.000
   51  0.000  0.000  0.000  0.000  0.000  0.000  0.000  0.000  0.000  0.000
   52  0.000  0.000  0.000  0.000  0.000  0.000  0.000  0.000  0.000  0.000
   53  0.000  0.000  0.000  0.000  0.000  0.000  0.000  0.000  0.000  0.000
   54  0.000  0.000  0.000  0.000  0.000  0.000  0.000  0.000  0.000  0.000
   55  0.000  0.000  0.001  0.002  0.001  0.000  0.000  0.000  0.002  0.006
   56  0.000  0.000  0.001  0.000  0.000  0.001  0.006  0.001  0.000  0.010
   57  0.000  0.000  0.001  0.002  0.001  0.000  0.000  0.000  0.002  0.006
   58  0.000  0.000  0.001  0.000  0.000  0.000  0.006  0.001  0.000  0.010
   59  0.000  0.000  0.001  0.002  0.001  0.000  0.000  0.000  0.002  0.006
   60  0.000  0.000  0.001  0.000  0.000  0.001  0.006  0.001  0.000  0.010
   61  0.000  0.000  0.001  0.002  0.001  0.000  0.000  0.000  0.002  0.006
   62  0.000  0.000  0.001  0.000  0.000  0.000  0.006  0.001  0.000  0.010
   63  0.000  0.000  0.000  0.001  0.001  0.000  0.000  0.003  0.001  0.005
   64  0.000  0.000  0.000  0.001  0.001  0.000  0.000  0.003  0.001  0.005
   65  0.000  0.000  0.000  0.001  0.001  0.000  0.000  0.003  0.001  0.005
   66  0.000  0.000  0.000  0.001  0.001  0.000  0.000  0.003  0.001  0.005
   67  0.000  0.001  0.000  0.002  0.001  0.000  0.000  0.000  0.000  0.003
   68  0.000  0.001  0.000  0.002  0.001  0.000  0.000  0.000  0.000  0.003
   69  0.000  0.000  0.000  0.000  0.000  0.000  0.002  0.000  0.002  0.005
   70  0.000  0.000  0.000  0.000  0.000  0.000  0.002  0.000  0.002  0.005
   71  0.000  0.001  0.001  0.000  0.003  0.001  0.001  0.000  0.000  0.007
   72  0.000  0.001  0.001  0.000  0.003  0.001  0.001  0.000  0.000  0.007
   73  0.000  0.001  0.001  0.000  0.003  0.001  0.001  0.000  0.000  0.007
   74  0.000  0.001  0.001  0.000  0.003  0.001  0.001  0.000  0.000  0.007
   75  0.000  0.000  0.000  0.000  0.000  0.000  0.000  0.000  0.000  0.001
   76  0.000  0.000  0.000  0.000  0.000  0.000  0.000  0.000  0.000  0.001
   77  0.000  0.001  0.000  0.000  0.000  0.001  0.000  0.000  0.000  0.002
   78  0.000  0.001  0.000  0.000  0.000  0.001  0.000  0.000  0.000  0.002
   79  0.000  0.000  0.000  0.001  0.001  0.000  0.000  0.000  0.000  0.003
   80  0.000  0.000  0.000  0.001  0.001  0.000  0.000  0.000  0.000  0.003
   81  0.000  0.000  0.000  0.000  0.000  0.000  0.000  0.000  0.000  0.000
tot    0.324  0.008  0.013  0.019  0.020  0.007  0.036  0.017  0.016  0.460
```

In LAK, on a 3×3×3 mesh, the highest filled level is at 1.8437 eV. The settings and the last cycles are below, and then, as a sample of VASP's projections, those of the highest filled band at the first k-point. The atoms are 54 H, 8 Mg, 19 Ca, in that order.

```
ENCUT = 500
ISMEAR = 0
SIGMA = 0.03
METAGGA = LAK
LORBIT = 1
RWIGS = 0.6 1.41 1.45

       N       E                     dE             d eps       ncg     rms          rms(c)
DAV:  19    -0.293351164955E+03   -0.76791E-03   -0.28444E-03  2648   0.216E-01    0.488E-01
DAV:  20    -0.293351190635E+03   -0.25679E-04   -0.52313E-04  2152   0.710E-02
   1 F= -.29335119E+03 E0= -.29335119E+03  d E =-.101135E-23

band   130 # energy    1.49797133 # occ.  2.00000000
ion      s     py     pz     px    dxy    dyz    dz2    dxz  x2-y2    tot
    1  0.000  0.000  0.000  0.000  0.000  0.000  0.000  0.000  0.000  0.000
    2  0.002  0.000  0.000  0.000  0.000  0.000  0.000  0.000  0.000  0.002
    3  0.000  0.000  0.000  0.000  0.000  0.000  0.000  0.000  0.000  0.000
    4  0.002  0.000  0.000  0.000  0.000  0.000  0.000  0.000  0.000  0.002
    5  0.003  0.000  0.000  0.000  0.000  0.000  0.000  0.000  0.000  0.003
    6  0.003  0.000  0.000  0.000  0.000  0.000  0.000  0.000  0.000  0.003
    7  0.008  0.000  0.000  0.000  0.000  0.000  0.000  0.000  0.000  0.008
    8  0.008  0.000  0.000  0.000  0.000  0.000  0.000  0.000  0.000  0.008
    9  0.002  0.000  0.000  0.000  0.000  0.000  0.000  0.000  0.000  0.002
   10  0.010  0.000  0.000  0.000  0.000  0.000  0.000  0.000  0.000  0.010
   11  0.010  0.000  0.000  0.000  0.000  0.000  0.000  0.000  0.000  0.010
   12  0.002  0.000  0.000  0.000  0.000  0.000  0.000  0.000  0.000  0.002
   13  0.000  0.000  0.000  0.000  0.000  0.000  0.000  0.000  0.000  0.000
   14  0.002  0.000  0.000  0.000  0.000  0.000  0.000  0.000  0.000  0.002
   15  0.000  0.000  0.000  0.000  0.000  0.000  0.000  0.000  0.000  0.000
   16  0.002  0.000  0.000  0.000  0.000  0.000  0.000  0.000  0.000  0.002
   17  0.003  0.000  0.000  0.000  0.000  0.000  0.000  0.000  0.000  0.003
   18  0.003  0.000  0.000  0.000  0.000  0.000  0.000  0.000  0.000  0.003
   19  0.008  0.000  0.000  0.000  0.000  0.000  0.000  0.000  0.000  0.008
   20  0.008  0.000  0.000  0.000  0.000  0.000  0.000  0.000  0.000  0.008
   21  0.002  0.000  0.000  0.000  0.000  0.000  0.000  0.000  0.000  0.002
   22  0.010  0.000  0.000  0.000  0.000  0.000  0.000  0.000  0.000  0.010
   23  0.010  0.000  0.000  0.000  0.000  0.000  0.000  0.000  0.000  0.010
   24  0.002  0.000  0.000  0.000  0.000  0.000  0.000  0.000  0.000  0.002
   25  0.003  0.000  0.000  0.000  0.000  0.000  0.000  0.000  0.000  0.003
   26  0.003  0.000  0.000  0.000  0.000  0.000  0.000  0.000  0.000  0.003
   27  0.003  0.000  0.000  0.000  0.000  0.000  0.000  0.000  0.000  0.003
   28  0.003  0.000  0.000  0.000  0.000  0.000  0.000  0.000  0.000  0.003
   29  0.012  0.000  0.000  0.000  0.000  0.000  0.000  0.000  0.000  0.012
   30  0.012  0.000  0.000  0.000  0.000  0.000  0.000  0.000  0.000  0.012
   31  0.000  0.000  0.000  0.000  0.000  0.000  0.000  0.000  0.000  0.000
   32  0.000  0.000  0.000  0.000  0.000  0.000  0.000  0.000  0.000  0.000
   33  0.003  0.000  0.000  0.000  0.000  0.000  0.000  0.000  0.000  0.003
   34  0.003  0.000  0.000  0.000  0.000  0.000  0.000  0.000  0.000  0.003
   35  0.003  0.000  0.000  0.000  0.000  0.000  0.000  0.000  0.000  0.003
   36  0.003  0.000  0.000  0.000  0.000  0.000  0.000  0.000  0.000  0.003
   37  0.017  0.000  0.000  0.000  0.000  0.000  0.000  0.000  0.000  0.017
   38  0.017  0.000  0.000  0.000  0.000  0.000  0.000  0.000  0.000  0.017
   39  0.016  0.000  0.000  0.000  0.000  0.000  0.000  0.000  0.000  0.016
   40  0.016  0.000  0.000  0.000  0.000  0.000  0.000  0.000  0.000  0.016
   41  0.004  0.000  0.000  0.000  0.000  0.000  0.000  0.000  0.000  0.004
   42  0.004  0.000  0.000  0.000  0.000  0.000  0.000  0.000  0.000  0.004
   43  0.038  0.000  0.000  0.000  0.000  0.000  0.000  0.000  0.000  0.038
   44  0.038  0.000  0.000  0.000  0.000  0.000  0.000  0.000  0.000  0.038
   45  0.004  0.000  0.000  0.000  0.000  0.000  0.000  0.000  0.000  0.004
   46  0.004  0.000  0.000  0.000  0.000  0.000  0.000  0.000  0.000  0.004
   47  0.005  0.000  0.000  0.000  0.000  0.000  0.000  0.000  0.000  0.005
   48  0.005  0.000  0.000  0.000  0.000  0.000  0.000  0.000  0.000  0.005
   49  0.000  0.000  0.000  0.000  0.000  0.000  0.000  0.000  0.000  0.000
   50  0.000  0.000  0.000  0.000  0.000  0.000  0.000  0.000  0.000  0.000
   51  0.000  0.000  0.000  0.000  0.000  0.000  0.000  0.000  0.000  0.000
   52  0.000  0.000  0.000  0.000  0.000  0.000  0.000  0.000  0.000  0.000
   53  0.000  0.000  0.000  0.000  0.000  0.000  0.000  0.000  0.000  0.000
   54  0.000  0.000  0.000  0.000  0.000  0.000  0.000  0.000  0.000  0.000
   55  0.000  0.000  0.001  0.002  0.001  0.000  0.000  0.000  0.002  0.006
   56  0.000  0.000  0.001  0.000  0.000  0.000  0.007  0.001  0.000  0.010
   57  0.000  0.000  0.001  0.002  0.001  0.000  0.000  0.000  0.002  0.006
   58  0.000  0.000  0.001  0.000  0.000  0.001  0.007  0.001  0.000  0.010
   59  0.000  0.000  0.001  0.002  0.001  0.000  0.000  0.000  0.002  0.006
   60  0.000  0.000  0.001  0.000  0.000  0.000  0.007  0.001  0.000  0.010
   61  0.000  0.000  0.001  0.002  0.001  0.000  0.000  0.000  0.002  0.006
   62  0.000  0.000  0.001  0.000  0.000  0.001  0.007  0.001  0.000  0.010
   63  0.000  0.000  0.000  0.001  0.001  0.000  0.000  0.002  0.001  0.005
   64  0.000  0.000  0.000  0.001  0.001  0.000  0.000  0.002  0.001  0.005
   65  0.000  0.000  0.000  0.001  0.001  0.000  0.000  0.002  0.001  0.005
   66  0.000  0.000  0.000  0.001  0.001  0.000  0.000  0.002  0.001  0.005
   67  0.000  0.001  0.000  0.002  0.001  0.000  0.000  0.000  0.000  0.003
   68  0.000  0.001  0.000  0.002  0.001  0.000  0.000  0.000  0.000  0.003
   69  0.000  0.000  0.000  0.000  0.000  0.000  0.002  0.000  0.001  0.004
   70  0.000  0.000  0.000  0.000  0.000  0.000  0.002  0.000  0.001  0.004
   71  0.000  0.001  0.001  0.000  0.002  0.001  0.001  0.000  0.000  0.007
   72  0.000  0.001  0.001  0.000  0.002  0.001  0.001  0.000  0.000  0.007
   73  0.000  0.001  0.001  0.000  0.002  0.001  0.001  0.000  0.000  0.007
   74  0.000  0.001  0.001  0.000  0.002  0.001  0.001  0.000  0.000  0.007
   75  0.000  0.000  0.000  0.000  0.000  0.000  0.000  0.000  0.000  0.001
   76  0.000  0.000  0.000  0.000  0.000  0.000  0.000  0.000  0.000  0.001
   77  0.000  0.001  0.000  0.000  0.000  0.001  0.000  0.000  0.000  0.002
   78  0.000  0.001  0.000  0.000  0.000  0.001  0.000  0.000  0.000  0.002
   79  0.000  0.000  0.000  0.001  0.001  0.000  0.000  0.000  0.000  0.003
   80  0.000  0.000  0.000  0.001  0.001  0.000  0.000  0.000  0.000  0.003
   81  0.000  0.000  0.000  0.000  0.000  0.000  0.000  0.000  0.000  0.000
tot    0.325  0.008  0.012  0.019  0.019  0.007  0.035  0.016  0.016  0.458
```

The filled states of r²SCAN, per eV and atom, summed from VASP's projections with a Gaussian of standard deviation 0.15 eV, and the two spectra in barns per eV and atom, are below. Rows with next to no filled states are left out.

| Binding energy (eV) | H s | Mg s | Mg p | Mg d | Ca s | Ca p | Ca d | At 1.5 keV | At 6 keV |
| --- | --- | --- | --- | --- | --- | --- | --- | --- | --- |
| -0.4 | 0.000 | 0.000 | 0.000 | 0.000 | 0.000 | 0.000 | 0.000 | 0.275 | 0.00394 |
| -0.2 | 0.009 | 0.000 | 0.000 | 0.001 | 0.000 | 0.000 | 0.002 | 1.04 | 0.0151 |
| 0.0 | 0.042 | 0.000 | 0.001 | 0.006 | 0.000 | 0.002 | 0.008 | 2.53 | 0.0375 |
| 0.2 | 0.073 | 0.000 | 0.004 | 0.008 | 0.001 | 0.004 | 0.016 | 4.42 | 0.068 |
| 0.4 | 0.085 | 0.001 | 0.006 | 0.007 | 0.001 | 0.004 | 0.024 | 6.39 | 0.104 |
| 0.6 | 0.095 | 0.001 | 0.007 | 0.005 | 0.002 | 0.006 | 0.030 | 8.24 | 0.14 |
| 0.8 | 0.101 | 0.001 | 0.007 | 0.005 | 0.002 | 0.008 | 0.032 | 9.5 | 0.164 |
| 1.0 | 0.098 | 0.002 | 0.007 | 0.006 | 0.002 | 0.007 | 0.029 | 10.1 | 0.173 |
| 1.2 | 0.104 | 0.001 | 0.010 | 0.007 | 0.002 | 0.008 | 0.030 | 11.1 | 0.183 |
| 1.4 | 0.126 | 0.002 | 0.016 | 0.007 | 0.002 | 0.009 | 0.038 | 12.9 | 0.209 |
| 1.6 | 0.138 | 0.003 | 0.019 | 0.006 | 0.003 | 0.012 | 0.040 | 14.9 | 0.244 |
| 1.8 | 0.120 | 0.004 | 0.017 | 0.004 | 0.003 | 0.014 | 0.031 | 16 | 0.271 |
| 2.0 | 0.099 | 0.004 | 0.017 | 0.003 | 0.003 | 0.013 | 0.021 | 16 | 0.283 |
| 2.2 | 0.086 | 0.003 | 0.016 | 0.002 | 0.004 | 0.014 | 0.014 | 15.4 | 0.288 |
| 2.4 | 0.066 | 0.002 | 0.012 | 0.002 | 0.004 | 0.011 | 0.009 | 14.7 | 0.296 |
| 2.6 | 0.061 | 0.003 | 0.013 | 0.002 | 0.005 | 0.010 | 0.007 | 14.5 | 0.322 |
| 2.8 | 0.056 | 0.006 | 0.010 | 0.001 | 0.006 | 0.009 | 0.006 | 15.1 | 0.36 |
| 3.0 | 0.056 | 0.008 | 0.009 | 0.001 | 0.007 | 0.009 | 0.006 | 14.8 | 0.372 |
| 3.2 | 0.040 | 0.005 | 0.007 | 0.001 | 0.006 | 0.006 | 0.004 | 12.7 | 0.333 |
| 3.4 | 0.022 | 0.003 | 0.004 | 0.000 | 0.004 | 0.003 | 0.002 | 11.4 | 0.307 |
| 3.6 | 0.034 | 0.010 | 0.005 | 0.000 | 0.006 | 0.005 | 0.002 | 12.8 | 0.351 |
| 3.8 | 0.044 | 0.015 | 0.006 | 0.001 | 0.007 | 0.006 | 0.003 | 13.8 | 0.38 |
| 4.0 | 0.025 | 0.008 | 0.003 | 0.000 | 0.005 | 0.003 | 0.001 | 11.8 | 0.33 |
| 4.2 | 0.016 | 0.006 | 0.002 | 0.000 | 0.004 | 0.002 | 0.001 | 9.71 | 0.28 |
| 4.4 | 0.022 | 0.009 | 0.002 | 0.000 | 0.005 | 0.003 | 0.001 | 9.34 | 0.272 |
| 4.6 | 0.018 | 0.009 | 0.002 | 0.000 | 0.003 | 0.002 | 0.000 | 9.22 | 0.264 |
| 4.8 | 0.017 | 0.011 | 0.002 | 0.000 | 0.002 | 0.002 | 0.000 | 8.98 | 0.254 |
| 5.0 | 0.016 | 0.010 | 0.001 | 0.000 | 0.003 | 0.002 | 0.000 | 8.86 | 0.256 |
| 5.2 | 0.019 | 0.011 | 0.001 | 0.000 | 0.005 | 0.002 | 0.000 | 7.81 | 0.232 |
| 5.4 | 0.008 | 0.004 | 0.001 | 0.000 | 0.002 | 0.001 | 0.000 | 5.41 | 0.164 |
| 5.6 | 0.003 | 0.002 | 0.000 | 0.000 | 0.001 | 0.000 | 0.000 | 3.9 | 0.119 |
| 5.8 | 0.009 | 0.007 | 0.001 | 0.000 | 0.002 | 0.000 | 0.000 | 4.13 | 0.127 |
| 6.0 | 0.009 | 0.007 | 0.001 | 0.000 | 0.002 | 0.000 | 0.000 | 3.86 | 0.119 |
| 6.2 | 0.003 | 0.002 | 0.000 | 0.000 | 0.001 | 0.000 | 0.000 | 2.25 | 0.0701 |
| 20.0 | 0.000 | 0.000 | 0.000 | 0.000 | 0.000 | 0.031 | 0.000 | 309 | 3.85 |
| 20.2 | 0.000 | 0.000 | 0.000 | 0.000 | 0.000 | 0.531 | 0.000 | 966 | 12 |
| 20.4 | 0.000 | 0.000 | 0.000 | 0.000 | 0.000 | 2.023 | 0.000 | 1800 | 22.3 |
| 20.6 | 0.001 | 0.000 | 0.000 | 0.000 | 0.000 | 2.442 | 0.000 | 2060 | 25.6 |
| 20.8 | 0.001 | 0.000 | 0.000 | 0.000 | 0.000 | 1.391 | 0.000 | 1490 | 18.5 |
| 21.0 | 0.000 | 0.000 | 0.000 | 0.000 | 0.000 | 0.269 | 0.000 | 677 | 8.41 |
| 21.2 | 0.000 | 0.000 | 0.000 | 0.000 | 0.000 | 0.012 | 0.000 | 187 | 2.33 |

The peaks at 1.5 keV are below. A peak's place in LAK is the energy that has the same share of the electrons above it.

| Phase | Binding energy (eV) | In LAK (eV) | Height (b/eV per atom) | Made of |
| --- | --- | --- | --- | --- |
| Ca19Mg8H54 | 1.9 ± <0.1 | 1.9 | 16.1 | Ca p 53%, Ca s 16% |
| Ca19Mg8H54 | 3.8 ± 0.1 | 3.7 | 13.8 | Ca s 36%, Mg s 36%, Ca p 23% |
| Ca19Mg8H54 | 20.6 ± 0.2 | 20.8 | 2060 | Ca p 100% |

### MgH2, a competing phase

In r²SCAN, on a 9×6×6 mesh, the highest filled level is at -0.7779 eV. The settings and the last cycles are below, and then, as a sample of VASP's projections, those of the highest filled band at the first k-point. The atoms are 4 H, 2 Mg, in that order.

```
ENCUT = 500
ISMEAR = 0
SIGMA = 0.03
METAGGA = R2SCAN
LORBIT = 1
RWIGS = 0.6 1.41

       N       E                     dE             d eps       ncg     rms          rms(c)
DAV:   5    -0.237050291683E+02    0.31677E-04   -0.25889E-05  1936   0.214E-02    0.492E-03
DAV:   6    -0.237050302087E+02   -0.10404E-05   -0.31446E-06   952   0.868E-03
   1 F= -.23705030E+02 E0= -.23705030E+02  d E =-.196329E-12

band     4 # energy   -1.17131580 # occ.  2.00000000
ion      s     py     pz     px    dxy    dyz    dz2    dxz  x2-y2    tot
    1  0.078  0.000  0.000  0.000  0.000  0.000  0.000  0.000  0.000  0.079
    2  0.078  0.000  0.000  0.000  0.000  0.000  0.000  0.000  0.000  0.079
    3  0.078  0.000  0.000  0.000  0.000  0.000  0.000  0.000  0.000  0.079
    4  0.078  0.000  0.000  0.000  0.000  0.000  0.000  0.000  0.000  0.079
    5  0.074  0.000  0.000  0.000  0.026  0.000  0.039  0.000  0.000  0.138
    6  0.074  0.000  0.000  0.000  0.026  0.000  0.039  0.000  0.000  0.138
tot    0.461  0.002  0.000  0.002  0.053  0.000  0.077  0.000  0.000  0.594
```

In LAK, on a 9×6×6 mesh, the highest filled level is at -0.8324 eV. The settings and the last cycles are below, and then, as a sample of VASP's projections, those of the highest filled band at the first k-point. The atoms are 4 H, 2 Mg, in that order.

```
ENCUT = 500
ISMEAR = 0
SIGMA = 0.03
METAGGA = LAK
LORBIT = 1
RWIGS = 0.6 1.41

       N       E                     dE             d eps       ncg     rms          rms(c)
DAV:   7    -0.173112746729E+02    0.79660E-05   -0.35669E-06   984   0.824E-03    0.397E-03
DAV:   8    -0.173112783076E+02   -0.36347E-05   -0.46752E-07   864   0.398E-03
   1 F= -.17311278E+02 E0= -.17311278E+02  d E =-.228863E-14

band     4 # energy   -1.22686296 # occ.  2.00000000
ion      s     py     pz     px    dxy    dyz    dz2    dxz  x2-y2    tot
    1  0.079  0.000  0.000  0.000  0.000  0.000  0.000  0.000  0.000  0.079
    2  0.079  0.000  0.000  0.000  0.000  0.000  0.000  0.000  0.000  0.079
    3  0.079  0.000  0.000  0.000  0.000  0.000  0.000  0.000  0.000  0.079
    4  0.079  0.000  0.000  0.000  0.000  0.000  0.000  0.000  0.000  0.079
    5  0.071  0.000  0.000  0.000  0.027  0.000  0.038  0.000  0.000  0.137
    6  0.071  0.000  0.000  0.000  0.027  0.000  0.038  0.000  0.000  0.137
tot    0.457  0.001  0.000  0.001  0.055  0.000  0.077  0.000  0.000  0.592
```

The filled states of r²SCAN, per eV and atom, summed from VASP's projections with a Gaussian of standard deviation 0.15 eV, and the two spectra in barns per eV and atom, are below. Rows with next to no filled states are left out.

| Binding energy (eV) | H s | Mg s | Mg p | Mg d | At 1.5 keV | At 6 keV |
| --- | --- | --- | --- | --- | --- | --- |
| -0.4 | 0.000 | 0.000 | 0.000 | 0.000 | 0.318 | 0.00517 |
| -0.2 | 0.010 | 0.001 | 0.002 | 0.003 | 1.18 | 0.0186 |
| 0.0 | 0.052 | 0.002 | 0.012 | 0.015 | 2.91 | 0.045 |
| 0.2 | 0.104 | 0.004 | 0.026 | 0.029 | 5.3 | 0.0827 |
| 0.4 | 0.152 | 0.008 | 0.039 | 0.040 | 7.71 | 0.125 |
| 0.6 | 0.150 | 0.010 | 0.041 | 0.039 | 9.58 | 0.163 |
| 0.8 | 0.151 | 0.014 | 0.044 | 0.038 | 10.7 | 0.189 |
| 1.0 | 0.147 | 0.016 | 0.046 | 0.035 | 10.1 | 0.176 |
| 1.2 | 0.086 | 0.006 | 0.036 | 0.016 | 7.68 | 0.124 |
| 1.4 | 0.059 | 0.002 | 0.032 | 0.008 | 5.72 | 0.0816 |
| 1.6 | 0.058 | 0.004 | 0.033 | 0.007 | 5.39 | 0.0765 |
| 1.8 | 0.050 | 0.005 | 0.030 | 0.005 | 6.39 | 0.0995 |
| 2.0 | 0.064 | 0.008 | 0.041 | 0.005 | 8.54 | 0.143 |
| 2.2 | 0.086 | 0.014 | 0.056 | 0.006 | 10.8 | 0.191 |
| 2.4 | 0.083 | 0.017 | 0.053 | 0.006 | 11.1 | 0.206 |
| 2.6 | 0.047 | 0.011 | 0.030 | 0.003 | 9.79 | 0.193 |
| 2.8 | 0.033 | 0.013 | 0.018 | 0.002 | 9.61 | 0.206 |
| 3.0 | 0.044 | 0.021 | 0.023 | 0.003 | 11.3 | 0.257 |
| 3.2 | 0.042 | 0.023 | 0.020 | 0.003 | 13.5 | 0.318 |
| 3.4 | 0.049 | 0.032 | 0.021 | 0.004 | 15.3 | 0.368 |
| 3.6 | 0.050 | 0.035 | 0.021 | 0.004 | 14.9 | 0.363 |
| 3.8 | 0.025 | 0.019 | 0.010 | 0.002 | 12.8 | 0.313 |
| 4.0 | 0.026 | 0.021 | 0.010 | 0.002 | 12.2 | 0.301 |
| 4.2 | 0.037 | 0.031 | 0.014 | 0.002 | 12.7 | 0.315 |
| 4.4 | 0.024 | 0.021 | 0.009 | 0.001 | 12.2 | 0.305 |
| 4.6 | 0.024 | 0.023 | 0.008 | 0.001 | 12 | 0.303 |
| 4.8 | 0.028 | 0.028 | 0.009 | 0.001 | 12.3 | 0.31 |
| 5.0 | 0.025 | 0.026 | 0.008 | 0.001 | 11.1 | 0.281 |
| 5.2 | 0.013 | 0.014 | 0.004 | 0.000 | 9.02 | 0.231 |
| 5.4 | 0.013 | 0.015 | 0.003 | 0.000 | 8.71 | 0.225 |
| 5.6 | 0.021 | 0.026 | 0.004 | 0.000 | 9.46 | 0.245 |
| 5.8 | 0.015 | 0.019 | 0.003 | 0.000 | 8.64 | 0.225 |
| 6.0 | 0.009 | 0.012 | 0.001 | 0.000 | 6.84 | 0.179 |
| 6.2 | 0.009 | 0.013 | 0.001 | 0.000 | 5.57 | 0.146 |
| 6.4 | 0.007 | 0.011 | 0.001 | 0.000 | 4.23 | 0.112 |
| 6.6 | 0.003 | 0.004 | 0.000 | 0.000 | 2.44 | 0.0644 |
| 6.8 | 0.001 | 0.001 | 0.000 | 0.000 | 0.962 | 0.0255 |

The peaks at 1.5 keV are below. A peak's place in LAK is the energy that has the same share of the electrons above it.

| Phase | Binding energy (eV) | In LAK (eV) | Height (b/eV per atom) | Made of |
| --- | --- | --- | --- | --- |
| MgH2 | 0.8 ± <0.1 | 0.8 | 10.7 | Mg s 53%, Mg p 37%, H s 10% |
| MgH2 | 2.3 ± 0.1 | 2.2 | 11.3 | Mg s 55%, Mg p 40% |
| MgH2 | 3.5 ± 0.1 | 3.4 | 15.5 | Mg s 86%, Mg p 12% |

### CaS, a competing phase

In r²SCAN, on a 8×8×8 mesh, the highest filled level is at 4.2181 eV. The settings and the last cycles are below, and then, as a sample of VASP's projections, those of the highest filled band at the first k-point. The atoms are 1 S, 1 Ca, in that order.

```
ENCUT = 500
ISMEAR = 0
SIGMA = 0.03
METAGGA = R2SCAN
LORBIT = 1
RWIGS = 1.1 1.45

       N       E                     dE             d eps       ncg     rms          rms(c)
DAV:   5    -0.248968157206E+02   -0.32164E-05   -0.85562E-06  1120   0.319E-02    0.560E-03
DAV:   6    -0.248968162598E+02   -0.53919E-06   -0.67267E-07   992   0.147E-02
   1 F= -.24896816E+02 E0= -.24896816E+02  d E =-.371350E-23

band     8 # energy    4.21809929 # occ.  2.00000000
ion      s     py     pz     px    dxy    dyz    dz2    dxz  x2-y2    tot
    1  0.000  0.184  0.341  0.026  0.000  0.000  0.000  0.000  0.000  0.551
    2  0.000  0.005  0.010  0.001  0.000  0.000  0.000  0.000  0.000  0.016
tot    0.000  0.189  0.351  0.027  0.000  0.000  0.000  0.000  0.000  0.567
```

In LAK, on a 8×8×8 mesh, the highest filled level is at 4.2296 eV. The settings and the last cycles are below, and then, as a sample of VASP's projections, those of the highest filled band at the first k-point. The atoms are 1 S, 1 Ca, in that order.

```
ENCUT = 500
ISMEAR = 0
SIGMA = 0.03
METAGGA = LAK
LORBIT = 1
RWIGS = 1.1 1.45

       N       E                     dE             d eps       ncg     rms          rms(c)
DAV:   7    -0.980994276449E+01   -0.37202E-05   -0.51844E-06  1152   0.316E-02    0.888E-03
DAV:   8    -0.980994300461E+01   -0.24012E-06   -0.54224E-07   848   0.900E-03
   1 F= -.98099430E+01 E0= -.98099430E+01  d E =-.994711E-42

band     8 # energy    4.22956408 # occ.  2.00000000
ion      s     py     pz     px    dxy    dyz    dz2    dxz  x2-y2    tot
    1  0.000  0.272  0.000  0.275  0.000  0.000  0.000  0.000  0.000  0.547
    2  0.000  0.008  0.000  0.008  0.000  0.000  0.000  0.000  0.000  0.016
tot    0.000  0.280  0.000  0.282  0.000  0.000  0.000  0.000  0.000  0.563
```

The filled states of r²SCAN, per eV and atom, summed from VASP's projections with a Gaussian of standard deviation 0.15 eV, and the two spectra in barns per eV and atom, are below. Rows with next to no filled states are left out.

| Binding energy (eV) | S s | S p | Ca s | Ca p | Ca d | At 1.5 keV | At 6 keV |
| --- | --- | --- | --- | --- | --- | --- | --- |
| -0.2 | 0.000 | 0.005 | 0.000 | 0.000 | 0.000 | 7.76 | 0.0758 |
| 0.0 | 0.000 | 0.036 | 0.000 | 0.001 | 0.001 | 23.1 | 0.226 |
| 0.2 | 0.000 | 0.101 | 0.000 | 0.003 | 0.005 | 52.1 | 0.515 |
| 0.4 | 0.000 | 0.192 | 0.000 | 0.007 | 0.014 | 102 | 1.01 |
| 0.6 | 0.001 | 0.359 | 0.001 | 0.014 | 0.031 | 181 | 1.81 |
| 0.8 | 0.001 | 0.625 | 0.002 | 0.026 | 0.067 | 289 | 2.9 |
| 1.0 | 0.001 | 0.990 | 0.004 | 0.037 | 0.137 | 383 | 3.87 |
| 1.2 | 0.001 | 1.078 | 0.007 | 0.043 | 0.158 | 392 | 4.02 |
| 1.4 | 0.002 | 0.609 | 0.007 | 0.032 | 0.082 | 309 | 3.28 |
| 1.6 | 0.003 | 0.390 | 0.009 | 0.029 | 0.040 | 216 | 2.42 |
| 1.8 | 0.003 | 0.284 | 0.009 | 0.024 | 0.023 | 161 | 1.96 |
| 2.0 | 0.003 | 0.196 | 0.011 | 0.016 | 0.014 | 156 | 2.09 |
| 2.2 | 0.006 | 0.392 | 0.027 | 0.033 | 0.027 | 190 | 2.72 |
| 2.4 | 0.006 | 0.463 | 0.041 | 0.032 | 0.034 | 205 | 3.07 |
| 2.6 | 0.004 | 0.312 | 0.037 | 0.014 | 0.025 | 167 | 2.62 |
| 2.8 | 0.001 | 0.155 | 0.023 | 0.004 | 0.013 | 105 | 1.73 |
| 3.0 | 0.001 | 0.080 | 0.013 | 0.001 | 0.007 | 53.9 | 0.928 |
| 3.2 | 0.000 | 0.019 | 0.003 | 0.000 | 0.002 | 22.1 | 0.39 |
| 3.4 | 0.000 | 0.002 | 0.000 | 0.000 | 0.000 | 6.44 | 0.116 |
| 10.6 | 0.011 | 0.000 | 0.000 | 0.000 | 0.000 | 167 | 5.67 |
| 10.8 | 0.241 | 0.000 | 0.000 | 0.008 | 0.003 | 537 | 18.2 |
| 11.0 | 1.070 | 0.000 | 0.003 | 0.031 | 0.015 | 983 | 33.4 |
| 11.2 | 1.132 | 0.000 | 0.007 | 0.030 | 0.015 | 1060 | 36 |
| 11.4 | 0.465 | 0.000 | 0.007 | 0.012 | 0.004 | 717 | 24.4 |
| 11.6 | 0.175 | 0.000 | 0.005 | 0.004 | 0.000 | 341 | 11.6 |
| 11.8 | 0.058 | 0.000 | 0.002 | 0.001 | 0.000 | 129 | 4.41 |
| 12.0 | 0.009 | 0.000 | 0.000 | 0.000 | 0.000 | 39.4 | 1.35 |
| 20.2 | 0.000 | 0.000 | 0.000 | 0.001 | 0.000 | 197 | 2.45 |
| 20.4 | 0.000 | 0.000 | 0.000 | 0.099 | 0.000 | 1050 | 13 |
| 20.6 | 0.001 | 0.001 | 0.000 | 1.894 | 0.000 | 3040 | 37.9 |
| 20.8 | 0.007 | 0.004 | 0.000 | 6.804 | 0.000 | 4860 | 60.6 |
| 21.0 | 0.008 | 0.003 | 0.000 | 4.768 | 0.000 | 4270 | 53.3 |
| 21.2 | 0.002 | 0.000 | 0.000 | 0.672 | 0.000 | 2070 | 25.8 |
| 21.4 | 0.000 | 0.000 | 0.000 | 0.019 | 0.000 | 554 | 6.91 |

The peaks at 1.5 keV are below. A peak's place in LAK is the energy that has the same share of the electrons above it.

| Phase | Binding energy (eV) | In LAK (eV) | Height (b/eV per atom) | Made of |
| --- | --- | --- | --- | --- |
| CaS | 1.1 ± <0.1 | 1.1 | 401 | S p 92% |
| CaS | 2.4 ± 0.1 | 2.3 | 205 | S p 75%, Ca s 14% |
| CaS | 11.1 ± 0.1 | 11.2 | 1090 | S s 98% |
| CaS | 20.9 ± 0.2 | 21.1 | 4910 | Ca p 100% |

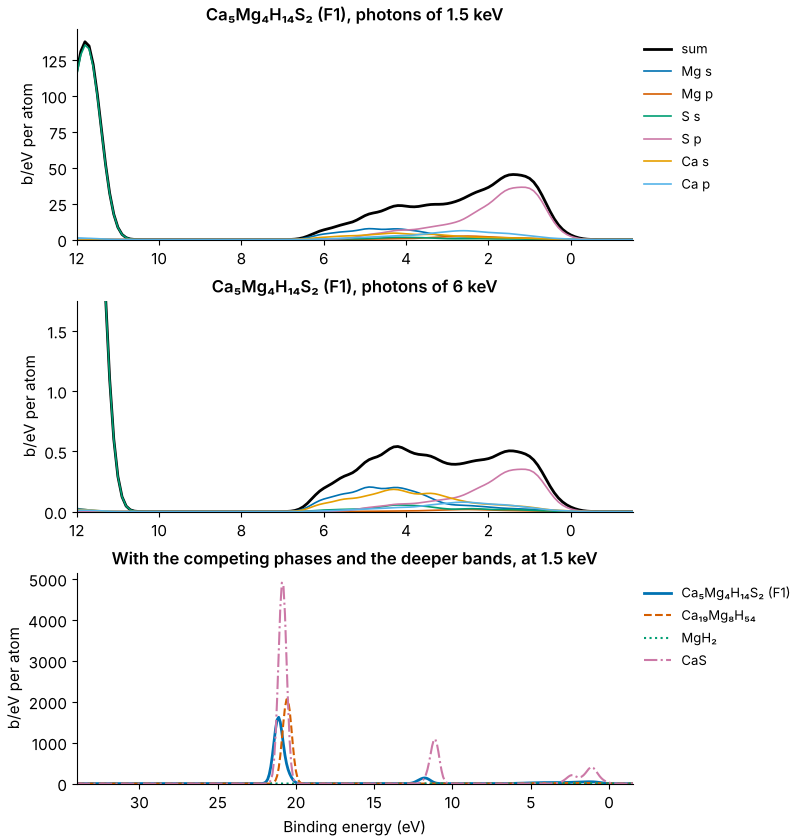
The valence photoemission of Ca5Mg4H14S2 (F1) in r²SCAN without spin–orbit coupling, by orbital at two photon energies, and beside its competing phases. Each crystal's energies are counted from its own valence top, or Fermi level if it has no gap, and lines are drawn 0.6 eV wide. The first two panels are scaled to the upper band, so a deeper peak may run off them.

### Wall times

Each is the whole time from the start to the converged result. Like runs can differ several times over from one machine to another.

```
VASP, r²SCAN, valence states, Ca5Mg4H14S2 (F1-1), 50 atoms, 500 eV, 4×3×3 k-points: 6.2 min on 16 virtual CPU cores (AMD EPYC)
VASP, LAK, valence states, Ca5Mg4H14S2 (F1-1), 50 atoms, 500 eV, 4×3×3 k-points: 5.5 min on 16 virtual CPU cores (Intel(R) Xeon(R) Processor)
VASP, r²SCAN, valence states, Ca19Mg8H54, 81 atoms, 500 eV, 3×3×3 k-points: 4.4 min on 16 virtual CPU cores (AMD EPYC)
VASP, LAK, valence states, Ca19Mg8H54, 81 atoms, 500 eV, 3×3×3 k-points: 16.1 min on 16 virtual CPU cores (Intel(R) Xeon(R) Processor)
VASP, r²SCAN, valence states, MgH2, 6 atoms, 500 eV, 9×6×6 k-points: 0.17 min on 16 virtual CPU cores (AMD EPYC)
VASP, LAK, valence states, MgH2, 6 atoms, 500 eV, 9×6×6 k-points: 0.30 min on 16 virtual CPU cores (AMD EPYC)
VASP, r²SCAN, valence states, CaS, 2 atoms, 500 eV, 8×8×8 k-points: 0.18 min on 16 virtual CPU cores (AMD EPYC)
VASP, LAK, valence states, CaS, 2 atoms, 500 eV, 8×8×8 k-points: 0.25 min on 16 virtual CPU cores (AMD EPYC)
```

## X-ray absorption at the K edges of Ca5Mg4H14S2, polymorph F1

At a K edge an X-ray lifts a 1s electron into the empty states that have p character at the same atom. The edge's place follows the atom's charge, and its shape the neighbours' arrangement, so it is a fingerprint of the site that needs no long-range order. An electron-loss spectrum at small angles has the same shape.

The hole pulls those states down, so it is put in. For each absorbing site a supercell is converged in r²SCAN at a cutoff of 450 eV, with the atoms held and one electron taken from that atom's 1s shell. With that density held, many more bands are found on a mesh at least as fine, and VASP sums the dipole transitions into the imaginary permittivity ε₂. It prints that multiplied by the factor CH_AMPLIFICATION, and the cross-section is σ = ωε₂V/c, with V the supercell's volume.

A transition's energy is the cost of making the hole, plus the empty level's own energy, which in a metal is counted from the Fermi level. That holds a constant of the absorber's PAW file, so only differences between crystals have meaning. The absorbing atom can have a fuller PAW file than the others, with its hole or without, so one supercell's energy and count of electrons can differ from one absorbing element to the next. The holes are made on sites that are picked to differ in the ground state's core levels and in neighbours, and each stands for the sites that are most like it in both. Quadrupole transitions, spin–orbit coupling, vibrations, multiplets and the hole's lifetime are left out.

Ordering of polymorph F1: F1-1, P1, 50 atoms, standing for orderings with 100% of the polymorph's weight at 300 K.

For reference, Ca19Mg8H54, MgH2 and CaS are relaxed in the same way and put through the same calculation. They made up the lowest mixture of competing phases at 0 K in the learned potential of the structure search. DFT may favour another mixture, so a sample that split could hold other phases, with other spectra.

### Ca5Mg4H14S2, polymorph F1, ordering F1-1

Within 0.02 Å its space group is P1, and its cell of 50 atoms has these vectors in Å, which fix x, y and z: a₁ = (7.2956, 0.0011, -0.0009); a₂ = (1.8314, 8.8764, -0.0073); a₃ = (1.8332, 2.1974, 9.4113). Each atom's number in VASP's tables for this cell (a supercell has its own), its site and its fractional coordinates are:

(This output is printed above, under “Field gradients at the nuclei of Ca5Mg4H14S2, polymorph F1”.)

(This table is printed above, under “NMR shieldings of Ca5Mg4H14S2, polymorph F1”.)

Its holes are made in a supercell of 100 atoms, in which a hole's images lie at least 10.4 Å away. The electron leaves the cell, whose charge a uniform background cancels.

With this electronic permittivity, from r²SCAN for independent particles, the images' energy is 0.435 eV.

```
  frequency dependent      REAL DIELECTRIC FUNCTION (independent particle, no local field effects) density-density
     E(ev)        X           Y           Z
  ------------------------------------------------
    0.000000    4.396211    4.469498    4.381740
```

Only the diagonal is shown and used.

A hole in Mg1's 1s shell, on a 2×2×2 mesh. The settings with the hole are below, and then the last cycles without it and with it.

```
ENCUT = 450
LREAL = Auto
NBANDS = 167
ISMEAR = 0
SIGMA = 0.03
NELECT = 304.0
METAGGA = R2SCAN
ICORELEVEL = 2
CLNT = 2
CLN = 1
CLL = 0
CLZ = 1

       N       E                     dE             d eps       ncg     rms          rms(c)
DAV:   6    -0.551812516995E+03    0.14183E-03   -0.19225E-03  3600   0.152E-01    0.260E-01
DAV:   7    -0.551812456984E+03    0.60011E-04   -0.40477E-04  2264   0.129E-01
   1 F= -.55181246E+03 E0= -.55181246E+03  d E =-.112565E-26
the core state eigenenergies are
  57-  1s  -1273.8949

       N       E                     dE             d eps       ncg     rms          rms(c)
DAV:  29    -0.884798915125E+03    0.14421E-03   -0.32499E-04  2096   0.610E-02    0.328E-01
DAV:  30    -0.884798911926E+03    0.31987E-05   -0.71545E-05  1504   0.411E-02
   1 F= -.88479891E+03 E0= -.88479891E+03  d E =-.859554E-64
```

The transitions use 848 bands on a 3×3×2 mesh, and are amplified 60000 times. These are VASP's rows round the strongest, with the energy in eV on its own scale and ε₂ along xx, yy and zz, cut of the off-diagonal columns, which aren't used:

```
   1277.255871948500      0.005150434779      0.000644256365      0.000095423619
   1277.287819943950      0.061758784533      0.008389862882      0.000190929808
   1277.319767939401      0.339395432283      0.055613647671      0.001269610724
   1277.351715934851      0.872949593736      0.193914035005      0.004388126272
   1277.383663930302      1.114478880134      0.423909224210      0.009629613763
   1277.415611925753      0.867433725114      0.720982620020      0.017806426000
   1277.447559921203      0.663963131705      0.947935714261      0.027872215719
   1277.479507916654      0.593179958742      0.883847949614      0.034498209903
   1277.511455912105      0.533139207984      0.686099364662      0.037265343153
   1277.543403907555      0.411571813785      0.463651823516      0.033858430221
   1277.575351903006      0.192580084885      0.204568971838      0.020388577442
   1277.607299898456      0.044567918080      0.049649997847      0.006763363140
   1277.639247893907      0.005700061799      0.016115693980      0.002169139693
```

In the strongest row the mean of xx, yy and zz is 0.547, so before any further broadening σ = 1277.4 eV × (0.547/60000) × 1219 Å³/(ħc = 1973.3 eV Å) = 0.719 Mb, as 1 Å² is 100 Mb. The table's scale differs from the bands' by a constant, and on theirs that row is at 4.81 eV.

With the PAW file's arbitrary constant, the hole changes the energy by (-884.799) − (-551.812) = -332.986 eV, and the lowest empty level is at 4.433 eV. So on the scale with that constant, which isn't the photon's energy, the transitions begin at -328.554 eV. This site stands for Mg1.

A hole in Mg3's 1s shell, on a 2×2×2 mesh. The settings with the hole are below, and then the last cycles without it and with it.

```
ENCUT = 450
LREAL = Auto
NBANDS = 167
ISMEAR = 0
SIGMA = 0.03
NELECT = 304.0
METAGGA = R2SCAN
ICORELEVEL = 2
CLNT = 2
CLN = 1
CLL = 0
CLZ = 1

       N       E                     dE             d eps       ncg     rms          rms(c)
DAV:   8    -0.551807708236E+03    0.13078E-04   -0.29916E-03  3112   0.209E-01    0.138E-01
DAV:   9    -0.551807647244E+03    0.60992E-04   -0.52805E-04  2560   0.131E-01
   1 F= -.55180765E+03 E0= -.55180765E+03  d E =-.119723E-25
the core state eigenenergies are
  57-  1s  -1274.0631

       N       E                     dE             d eps       ncg     rms          rms(c)
DAV:  20    -0.884704070494E+03    0.21112E-03   -0.30409E-04  2216   0.762E-02    0.603E-02
DAV:  21    -0.884704029628E+03    0.40867E-04   -0.11829E-04  1504   0.424E-02
   1 F= -.88470403E+03 E0= -.88470403E+03  d E =-.263751E-67
```

The transitions use 848 bands on a 3×3×2 mesh, and are amplified 60000 times. These are VASP's rows round the strongest, with the energy in eV on its own scale and ε₂ along xx, yy and zz, cut of the off-diagonal columns, which aren't used:

```
   1279.059579261650      0.288288876820      0.158404414728      0.156269001935
   1279.091523116496      0.252451062656      0.174565933266      0.169366658483
   1279.123466971343      0.250889704953      0.183145381252      0.172065951307
   1279.155410826190      0.330649163499      0.196074455499      0.174091747001
   1279.187354681036      0.448521404745      0.229185850682      0.167721477449
   1279.219298535883      0.545577076111      0.281089464219      0.155424924011
   1279.251242390730      0.579218975451      0.327309160657      0.169204445855
   1279.283186245576      0.485532764164      0.327942419404      0.170844486777
   1279.315130100423      0.366577972926      0.328516429289      0.125517776500
   1279.347073955270      0.334349460677      0.355662838789      0.085777262779
   1279.379017810116      0.340339675822      0.410595962700      0.090552257247
   1279.410961664963      0.355365445969      0.466090918623      0.110002412667
   1279.442905519810      0.339302431535      0.422831625981      0.108069798175
```

In the strongest row the mean of xx, yy and zz is 0.359, so before any further broadening σ = 1279.3 eV × (0.359/60000) × 1219 Å³/(ħc = 1973.3 eV Å) = 0.472 Mb, as 1 Å² is 100 Mb. The table's scale differs from the bands' by a constant, and on theirs that row is at 6.61 eV.

With the PAW file's arbitrary constant, the hole changes the energy by (-884.704) − (-551.808) = -332.896 eV, and the lowest empty level is at 4.510 eV. So on the scale with that constant, which isn't the photon's energy, the transitions begin at -328.387 eV. This site stands for Mg3.

A hole in Mg4's 1s shell, on a 2×2×2 mesh. The settings with the hole are below, and then the last cycles without it and with it.

```
ENCUT = 450
LREAL = Auto
NBANDS = 167
ISMEAR = 0
SIGMA = 0.03
NELECT = 304.0
METAGGA = R2SCAN
ICORELEVEL = 2
CLNT = 2
CLN = 1
CLL = 0
CLZ = 1

       N       E                     dE             d eps       ncg     rms          rms(c)
DAV:   6    -0.551815791148E+03    0.18478E-03   -0.52137E-03  4008   0.249E-01    0.376E-01
DAV:   7    -0.551815710545E+03    0.80602E-04   -0.98588E-04  3464   0.127E-01
   1 F= -.55181571E+03 E0= -.55181571E+03  d E =-.363161E-23
the core state eigenenergies are
  57-  1s  -1274.3044

       N       E                     dE             d eps       ncg     rms          rms(c)
DAV:  20    -0.884400188031E+03    0.31241E-03   -0.82979E-04  3080   0.112E-01    0.231E-01
DAV:  21    -0.884400221055E+03   -0.33024E-04   -0.75778E-04  2440   0.573E-02
   1 F= -.88440022E+03 E0= -.88440022E+03  d E =-.284725E-50
```

The transitions use 848 bands on a 3×3×2 mesh, and are amplified 60000 times. These are VASP's rows round the strongest, with the energy in eV on its own scale and ε₂ along xx, yy and zz, cut of the off-diagonal columns, which aren't used:

```
   1278.062624473108      0.203148293276      0.297114594325      0.158495013541
   1278.094612920009      0.273780155511      0.200603480496      0.125039336161
   1278.126601366910      0.391412754717      0.117307635288      0.105916223914
   1278.158589813811      0.571059468890      0.146341600884      0.132210618328
   1278.190578260711      0.773239565564      0.282075322796      0.217498492834
   1278.222566707612      0.749808234188      0.458074976344      0.280999313356
   1278.254555154513      0.523848932037      0.699853923414      0.321051489900
   1278.286543601414      0.342733105485      0.849837655452      0.321954661424
   1278.318532048315      0.277694562327      0.783362540334      0.272456100670
   1278.350520495216      0.308481263068      0.667237971774      0.266449071930
   1278.382508942116      0.348373502479      0.544457425887      0.266875391761
   1278.414497389017      0.386798688866      0.445003300300      0.250413352749
   1278.446485835918      0.427278929395      0.437278910435      0.257111660940
```

In the strongest row the mean of xx, yy and zz is 0.515, so before any further broadening σ = 1278.3 eV × (0.515/60000) × 1219 Å³/(ħc = 1973.3 eV Å) = 0.678 Mb, as 1 Å² is 100 Mb. The table's scale differs from the bands' by a constant, and on theirs that row is at 5.62 eV.

With the PAW file's arbitrary constant, the hole changes the energy by (-884.400) − (-551.816) = -332.585 eV, and the lowest empty level is at 4.085 eV. So on the scale with that constant, which isn't the photon's energy, the transitions begin at -328.500 eV. This site stands for Mg4.

A hole in Mg5's 1s shell, on a 2×2×2 mesh. The settings with the hole are below, and then the last cycles without it and with it.

```
ENCUT = 450
LREAL = Auto
NBANDS = 167
ISMEAR = 0
SIGMA = 0.03
NELECT = 304.0
METAGGA = R2SCAN
ICORELEVEL = 2
CLNT = 2
CLN = 1
CLL = 0
CLZ = 1

       N       E                     dE             d eps       ncg     rms          rms(c)
DAV:   9    -0.551813348620E+03    0.13273E-03   -0.14569E-04  1768   0.764E-02    0.541E-02
DAV:  10    -0.551813397916E+03   -0.49297E-04   -0.19750E-04  2096   0.891E-02
   1 F= -.55181340E+03 E0= -.55181340E+03  d E =-.127075E-26
the core state eigenenergies are
  57-  1s  -1274.0589

       N       E                     dE             d eps       ncg     rms          rms(c)
DAV:  14    -0.884648507482E+03    0.38555E-03   -0.22719E-04  1904   0.988E-02    0.776E-02
DAV:  15    -0.884648471632E+03    0.35850E-04   -0.27709E-04  1832   0.627E-02
   1 F= -.88464847E+03 E0= -.88464847E+03  d E =-.246264E-65
```

The transitions use 848 bands on a 3×3×2 mesh, and are amplified 60000 times. These are VASP's rows round the strongest, with the energy in eV on its own scale and ε₂ along xx, yy and zz, cut of the off-diagonal columns, which aren't used:

```
   1277.187694379833      0.000260868742      0.005052687405      0.000524711076
   1277.219664582998      0.004321445373      0.067450228106      0.007131626199
   1277.251634786164      0.035233365294      0.429092569007      0.046026880500
   1277.283604989329      0.148188714997      1.341796387796      0.145064609002
   1277.315575192495      0.384835605851      2.196723180871      0.237425236854
   1277.347545395660      0.875327185149      2.128108167605      0.231099043974
   1277.379515598826      1.707213838549      1.481715505928      0.171165969140
   1277.411485801991      2.001609271018      0.870794636130      0.114075793043
   1277.443456005157      1.227463751960      0.390053978891      0.057469175440
   1277.475426208322      0.429065234757      0.114924815189      0.023201367899
   1277.507396411488      0.116172487514      0.047036812090      0.027567472333
   1277.539366614654      0.059046010875      0.064248079296      0.061573417502
   1277.571336817819      0.066499593388      0.070002409824      0.092719111318
```

In the strongest row the mean of xx, yy and zz is 1.12, so before any further broadening σ = 1277.4 eV × (1.12/60000) × 1219 Å³/(ħc = 1973.3 eV Å) = 1.47 Mb, as 1 Å² is 100 Mb. The table's scale differs from the bands' by a constant, and on theirs that row is at 4.74 eV.

With the PAW file's arbitrary constant, the hole changes the energy by (-884.648) − (-551.813) = -332.835 eV, and the lowest empty level is at 4.312 eV. So on the scale with that constant, which isn't the photon's energy, the transitions begin at -328.523 eV. This site stands for Mg5.

A hole in Mg6's 1s shell, on a 2×2×2 mesh. The settings with the hole are below, and then the last cycles without it and with it.

```
ENCUT = 450
LREAL = Auto
NBANDS = 167
ISMEAR = 0
SIGMA = 0.03
NELECT = 304.0
METAGGA = R2SCAN
ICORELEVEL = 2
CLNT = 2
CLN = 1
CLL = 0
CLZ = 1

       N       E                     dE             d eps       ncg     rms          rms(c)
DAV:   6    -0.551806380220E+03   -0.13404E-03   -0.17075E-03  3912   0.142E-01    0.298E-01
DAV:   7    -0.551806328336E+03    0.51884E-04   -0.27004E-04  2088   0.130E-01
   1 F= -.55180633E+03 E0= -.55180633E+03  d E =-.452990E-23
the core state eigenenergies are
  57-  1s  -1273.6184

       N       E                     dE             d eps       ncg     rms          rms(c)
DAV:  12    -0.885088169353E+03   -0.36064E-03   -0.42638E-03  3480   0.229E-01    0.153E-01
DAV:  13    -0.885088147391E+03    0.21961E-04   -0.10329E-04  1808   0.414E-02
   1 F= -.88508815E+03 E0= -.88508815E+03  d E =-.660058E-57
```

The transitions use 848 bands on a 3×3×2 mesh, and are amplified 60000 times. These are VASP's rows round the strongest, with the energy in eV on its own scale and ε₂ along xx, yy and zz, cut of the off-diagonal columns, which aren't used:

```
   1282.114712892236      0.414047462967      0.195356473588      0.147791712526
   1282.146631698530      0.475503057039      0.185963033778      0.148814643277
   1282.178550504824      0.510211307606      0.166461674058      0.170258945644
   1282.210469311118      0.510153667794      0.134550967405      0.174208872327
   1282.242388117412      0.496987609302      0.117079102380      0.165982901685
   1282.274306923706      0.535016196600      0.133658556907      0.157235301924
   1282.306225730001      0.554264848729      0.174415965918      0.163026825279
   1282.338144536295      0.450712148808      0.203600348435      0.171028677817
   1282.370063342589      0.354744711599      0.202832479096      0.167034228210
   1282.401982148883      0.341786171977      0.176433516563      0.161784691694
   1282.433900955177      0.325437543605      0.148454513881      0.162805084226
   1282.465819761471      0.272995407846      0.143313925265      0.166130193714
   1282.497738567765      0.238996111756      0.152816171675      0.165315537547
```

In the strongest row the mean of xx, yy and zz is 0.297, so before any further broadening σ = 1282.3 eV × (0.297/60000) × 1219 Å³/(ħc = 1973.3 eV Å) = 0.392 Mb, as 1 Å² is 100 Mb. The table's scale differs from the bands' by a constant, and on theirs that row is at 9.67 eV.

With the PAW file's arbitrary constant, the hole changes the energy by (-885.088) − (-551.806) = -333.282 eV, and the lowest empty level is at 4.546 eV. So on the scale with that constant, which isn't the photon's energy, the transitions begin at -328.735 eV. This site stands for Mg2, Mg6.

A hole in Mg7's 1s shell, on a 2×2×2 mesh. The settings with the hole are below, and then the last cycles without it and with it.

```
ENCUT = 450
LREAL = Auto
NBANDS = 167
ISMEAR = 0
SIGMA = 0.03
NELECT = 304.0
METAGGA = R2SCAN
ICORELEVEL = 2
CLNT = 2
CLN = 1
CLL = 0
CLZ = 1

       N       E                     dE             d eps       ncg     rms          rms(c)
DAV:   8    -0.551804118758E+03    0.81582E-04   -0.33924E-03  3224   0.220E-01    0.126E-01
DAV:   9    -0.551804031962E+03    0.86796E-04   -0.62629E-04  2752   0.137E-01
   1 F= -.55180403E+03 E0= -.55180403E+03  d E =-.765546E-20
the core state eigenenergies are
  57-  1s  -1274.0412

       N       E                     dE             d eps       ncg     rms          rms(c)
DAV:  20    -0.884724777243E+03    0.11376E-03   -0.58933E-05  1512   0.477E-02    0.600E-02
DAV:  21    -0.884724727354E+03    0.49890E-04   -0.31060E-04  2232   0.479E-02
   1 F= -.88472473E+03 E0= -.88472473E+03  d E =-.420519E-72
```

The transitions use 848 bands on a 3×3×2 mesh, and are amplified 60000 times. These are VASP's rows round the strongest, with the energy in eV on its own scale and ε₂ along xx, yy and zz, cut of the off-diagonal columns, which aren't used:

```
   1282.136616935874      0.165469596532      0.277256688194      0.214071088982
   1282.168555765908      0.160144221167      0.310796306040      0.234897875776
   1282.200494595943      0.189585647529      0.354388455266      0.258815242494
   1282.232433425977      0.238512463787      0.410750234559      0.250765322336
   1282.264372256011      0.288427171924      0.422645778609      0.233789942044
   1282.296311086046      0.320248475354      0.400950227538      0.242131884617
   1282.328249916080      0.330777320630      0.393773984697      0.273779035765
   1282.360188746115      0.325893163168      0.359946256317      0.281529250115
   1282.392127576150      0.291441040913      0.297648374270      0.244022478361
   1282.424066406184      0.268807914035      0.291074009978      0.217059333333
   1282.456005236218      0.276451665602      0.318786316354      0.230656116484
   1282.487944066253      0.281169855301      0.315286426700      0.264718025769
   1282.519882896287      0.286460732775      0.320631227566      0.300942662515
```

In the strongest row the mean of xx, yy and zz is 0.333, so before any further broadening σ = 1282.3 eV × (0.333/60000) × 1219 Å³/(ħc = 1973.3 eV Å) = 0.439 Mb, as 1 Å² is 100 Mb. The table's scale differs from the bands' by a constant, and on theirs that row is at 9.69 eV.

With the PAW file's arbitrary constant, the hole changes the energy by (-884.725) − (-551.804) = -332.921 eV, and the lowest empty level is at 4.562 eV. So on the scale with that constant, which isn't the photon's energy, the transitions begin at -328.359 eV. This site stands for Mg7.

A hole in Mg8's 1s shell, on a 2×2×2 mesh. The settings with the hole are below, and then the last cycles without it and with it.

```
ENCUT = 450
LREAL = Auto
NBANDS = 167
ISMEAR = 0
SIGMA = 0.03
NELECT = 304.0
METAGGA = R2SCAN
ICORELEVEL = 2
CLNT = 2
CLN = 1
CLL = 0
CLZ = 1

       N       E                     dE             d eps       ncg     rms          rms(c)
DAV:   8    -0.551807974323E+03   -0.19139E-04   -0.14133E-03  3096   0.165E-01    0.115E-01
DAV:   9    -0.551807884811E+03    0.89512E-04   -0.15882E-04  1768   0.663E-02
   1 F= -.55180788E+03 E0= -.55180788E+03  d E =-.183349E-20
the core state eigenenergies are
  57-  1s  -1274.1264

       N       E                     dE             d eps       ncg     rms          rms(c)
DAV:  13    -0.884611797235E+03    0.96848E-04   -0.11269E-03  3096   0.119E-01    0.443E-01
DAV:  14    -0.884611767672E+03    0.29563E-04   -0.70328E-05  1696   0.450E-02
   1 F= -.88461177E+03 E0= -.88461177E+03  d E =-.505530E-53
```

The transitions use 848 bands on a 3×3×2 mesh, and are amplified 60000 times. These are VASP's rows round the strongest, with the energy in eV on its own scale and ε₂ along xx, yy and zz, cut of the off-diagonal columns, which aren't used:

```
   1278.176090174336      0.251910368190      0.122543538435      0.131284289392
   1278.208052037982      0.396563344470      0.194173799344      0.206059832884
   1278.240013901627      0.477102799052      0.296727704728      0.309597834970
   1278.271975765272      0.410958109308      0.395826476584      0.372162448310
   1278.303937628917      0.325113879734      0.525753133298      0.406118509349
   1278.335899492562      0.360211486697      0.674717468890      0.475247238097
   1278.367861356208      0.442256630784      0.675460671060      0.465350861249
   1278.399823219853      0.477500186733      0.532925935586      0.346106766249
   1278.431785083498      0.417050684942      0.343803363824      0.213662082888
   1278.463746947144      0.277204396698      0.207258404836      0.130920309268
   1278.495708810789      0.189783686120      0.212590078558      0.110828752354
   1278.527670674434      0.185183395123      0.269587695448      0.118149428168
   1278.559632538079      0.204496667817      0.265986923702      0.116415810347
```

In the strongest row the mean of xx, yy and zz is 0.528, so before any further broadening σ = 1278.4 eV × (0.528/60000) × 1219 Å³/(ħc = 1973.3 eV Å) = 0.695 Mb, as 1 Å² is 100 Mb. The table's scale differs from the bands' by a constant, and on theirs that row is at 5.73 eV.

With the PAW file's arbitrary constant, the hole changes the energy by (-884.612) − (-551.808) = -332.804 eV, and the lowest empty level is at 4.204 eV. So on the scale with that constant, which isn't the photon's energy, the transitions begin at -328.600 eV. This site stands for Mg8.

A hole in S2's 1s shell, on a 2×2×2 mesh. The settings with the hole are below, and then the last cycles without it and with it.

```
ENCUT = 450
LREAL = Auto
NBANDS = 163
ISMEAR = 0
SIGMA = 0.03
METAGGA = R2SCAN
ICORELEVEL = 2
CLNT = 3
CLN = 1
CLL = 0
CLZ = 1
NELECT = 296.0

       N       E                     dE             d eps       ncg     rms          rms(c)
DAV:   7    -0.537666549054E+03   -0.32042E-03   -0.86317E-05  1576   0.560E-02    0.191E-01
DAV:   8    -0.537666544212E+03    0.48425E-05   -0.61346E-04  2496   0.110E-01
   1 F= -.53766654E+03 E0= -.53766654E+03  d E =-.207748E-13
the core state eigenenergies are
  73-  1s  -2427.1437  2s   -211.3607  2p   -155.9627

       N       E                     dE             d eps       ncg     rms          rms(c)
DAV:  30    -0.490901887663E+03   -0.91204E-03   -0.17853E-02  3128   0.260E-01    0.190E+00
DAV:  31    -0.490901985310E+03   -0.97647E-04   -0.70538E-04  2552   0.613E-02
   1 F= -.49090199E+03 E0= -.49090199E+03  d E =-.854313E-12
```

The transitions use 832 bands on a 3×3×2 mesh, and are amplified 200000 times. These are VASP's rows round the strongest, with the energy in eV on its own scale and ε₂ along xx, yy and zz, cut of the off-diagonal columns, which aren't used:

```
   2413.440299248693      0.280718395075      0.133562717079      0.253522537358
   2413.462694542925      0.261973098855      0.122793629003      0.234639709483
   2413.485089837158      0.281647430494      0.117165530001      0.263273224993
   2413.507485131390      0.320647327372      0.120343944944      0.330959814581
   2413.529880425623      0.350714294261      0.122693153727      0.404108756299
   2413.552275719856      0.373104893911      0.116393757425      0.442213442416
   2413.574671014088      0.397195077240      0.106858250335      0.433508755723
   2413.597066308321      0.402065689132      0.103067363625      0.391608282264
   2413.619461602553      0.370489012257      0.108789030662      0.332713957064
   2413.641856896786      0.329187705236      0.124872093521      0.284173900336
   2413.664252191018      0.308204854725      0.148493203780      0.276303000433
   2413.686647485251      0.297874599810      0.169415372971      0.300774068663
   2413.709042779483      0.276717128603      0.176318965086      0.317690188270
```

In the strongest row the mean of xx, yy and zz is 0.313, so before any further broadening σ = 2413.6 eV × (0.313/200000) × 1219 Å³/(ħc = 1973.3 eV Å) = 0.233 Mb, as 1 Å² is 100 Mb. The table's scale differs from the bands' by a constant, and on theirs that row is at 7.71 eV.

With the PAW file's arbitrary constant, the hole changes the energy by (-490.902) − (-537.667) = 46.765 eV, and the lowest empty level is at 4.838 eV. So on the scale with that constant, which isn't the photon's energy, the transitions begin at 51.603 eV. This site stands for S2.

A hole in S3's 1s shell, on a 2×2×2 mesh. The settings with the hole are below, and then the last cycles without it and with it.

```
ENCUT = 450
LREAL = Auto
NBANDS = 163
ISMEAR = 0
SIGMA = 0.03
METAGGA = R2SCAN
ICORELEVEL = 2
CLNT = 3
CLN = 1
CLL = 0
CLZ = 1
NELECT = 296.0

       N       E                     dE             d eps       ncg     rms          rms(c)
DAV:   5    -0.537665833142E+03   -0.22851E-02   -0.16741E-02  3952   0.417E-01    0.269E-01
DAV:   6    -0.537665932117E+03   -0.98974E-04   -0.95639E-04  3000   0.896E-02
   1 F= -.53766593E+03 E0= -.53766593E+03  d E =-.192811E-14
the core state eigenenergies are
  73-  1s  -2427.2334  2s   -211.4535  2p   -156.0553

       N       E                     dE             d eps       ncg     rms          rms(c)
DAV:  17    -0.490751755599E+03    0.15369E-03   -0.35121E-03  3528   0.190E-01    0.863E-02
DAV:  18    -0.490751821051E+03   -0.65452E-04   -0.94346E-04  2720   0.105E-01
   1 F= -.49075182E+03 E0= -.49075182E+03  d E =-.903305E-11
```

The transitions use 832 bands on a 3×3×2 mesh, and are amplified 200000 times. These are VASP's rows round the strongest, with the energy in eV on its own scale and ε₂ along xx, yy and zz, cut of the off-diagonal columns, which aren't used:

```
   2412.624117536989      0.167489129051      0.202237278409      0.338777126724
   2412.646487625953      0.169429480146      0.208173729385      0.285112844358
   2412.668857714918      0.173687921650      0.208946610454      0.261338122724
   2412.691227803882      0.201280800634      0.221086333707      0.270090726101
   2412.713597892847      0.271170432267      0.246404499697      0.307524497602
   2412.735967981811      0.360264184825      0.264284723045      0.363806085362
   2412.758338070776      0.408738604253      0.258126269030      0.407991910074
   2412.780708159740      0.385680655942      0.232997121414      0.408410066815
   2412.803078248704      0.328245851042      0.205820586889      0.377662881597
   2412.825448337669      0.292264499534      0.184752338031      0.359375220287
   2412.847818426633      0.283575741231      0.162501671538      0.370164576986
   2412.870188515598      0.267149583338      0.133358655892      0.388957755537
   2412.892558604562      0.231538498271      0.105848354976      0.391083514831
```

In the strongest row the mean of xx, yy and zz is 0.358, so before any further broadening σ = 2412.8 eV × (0.358/200000) × 1219 Å³/(ħc = 1973.3 eV Å) = 0.267 Mb, as 1 Å² is 100 Mb. The table's scale differs from the bands' by a constant, and on theirs that row is at 6.89 eV.

With the PAW file's arbitrary constant, the hole changes the energy by (-490.752) − (-537.666) = 46.914 eV, and the lowest empty level is at 4.742 eV. So on the scale with that constant, which isn't the photon's energy, the transitions begin at 51.656 eV. This site stands for S1, S3.

A hole in S4's 1s shell, on a 2×2×2 mesh. The settings with the hole are below, and then the last cycles without it and with it.

```
ENCUT = 450
LREAL = Auto
NBANDS = 163
ISMEAR = 0
SIGMA = 0.03
METAGGA = R2SCAN
ICORELEVEL = 2
CLNT = 3
CLN = 1
CLL = 0
CLZ = 1
NELECT = 296.0

       N       E                     dE             d eps       ncg     rms          rms(c)
DAV:   7    -0.537667027798E+03   -0.32638E-03   -0.91141E-05  1576   0.542E-02    0.215E-01
DAV:   8    -0.537667048050E+03   -0.20252E-04   -0.61984E-04  2528   0.134E-01
   1 F= -.53766705E+03 E0= -.53766705E+03  d E =-.172539E-13
the core state eigenenergies are
  73-  1s  -2427.2654  2s   -211.4833  2p   -156.0852

       N       E                     dE             d eps       ncg     rms          rms(c)
DAV:  18    -0.490694746608E+03    0.34338E-03   -0.10816E-03  2976   0.987E-02    0.761E-02
DAV:  19    -0.490694800576E+03   -0.53968E-04   -0.56716E-04  2088   0.584E-02
   1 F= -.49069480E+03 E0= -.49069480E+03  d E =-.846261E-14
```

The transitions use 832 bands on a 3×3×2 mesh, and are amplified 200000 times. These are VASP's rows round the strongest, with the energy in eV on its own scale and ε₂ along xx, yy and zz, cut of the off-diagonal columns, which aren't used:

```
   2413.417477030788      0.358840203462      0.160943716800      0.401182145967
   2413.439862184886      0.375048100662      0.151734921160      0.401545186790
   2413.462247338984      0.382897475346      0.133541705429      0.378050385806
   2413.484632493081      0.389188820016      0.114516805830      0.369617441777
   2413.507017647180      0.411662302191      0.102232253353      0.382280520406
   2413.529402801277      0.451676820713      0.099279541938      0.383234777285
   2413.551787955375      0.485175591188      0.103160222950      0.368650909081
   2413.574173109473      0.485040140839      0.107239644269      0.363811966912
   2413.596558263570      0.454426597657      0.104952163645      0.369128600392
   2413.618943417668      0.424267328590      0.098207128668      0.370957736243
   2413.641328571766      0.403372603932      0.097079955738      0.378499251914
   2413.663713725864      0.367630242581      0.107275470237      0.401921539143
   2413.686098879961      0.312066945488      0.124448469633      0.423504468397
```

In the strongest row the mean of xx, yy and zz is 0.319, so before any further broadening σ = 2413.6 eV × (0.319/200000) × 1219 Å³/(ħc = 1973.3 eV Å) = 0.238 Mb, as 1 Å² is 100 Mb. The table's scale differs from the bands' by a constant, and on theirs that row is at 7.69 eV.

With the PAW file's arbitrary constant, the hole changes the energy by (-490.695) − (-537.667) = 46.972 eV, and the lowest empty level is at 4.844 eV. So on the scale with that constant, which isn't the photon's energy, the transitions begin at 51.817 eV. This site stands for S4.

A hole in Ca1's 1s shell, on a 2×2×2 mesh. The settings with the hole are below, and then the last cycles without it and with it.

```
ENCUT = 450
LREAL = Auto
NBANDS = 164
ISMEAR = 0
SIGMA = 0.03
NELECT = 298.0
METAGGA = R2SCAN
ICORELEVEL = 2
CLNT = 4
CLN = 1
CLL = 0
CLZ = 1

       N       E                     dE             d eps       ncg     rms          rms(c)
DAV:   7    -0.542631273662E+03   -0.31159E-03   -0.40539E-04  2448   0.630E-02    0.106E-01
DAV:   8    -0.542631211626E+03    0.62036E-04   -0.18813E-04  1744   0.870E-02
   1 F= -.54263121E+03 E0= -.54263121E+03  d E =-.368532E-14
the core state eigenenergies are
  81-  1s  -3979.8316  2s   -416.5437  2p   -337.2881

       N       E                     dE             d eps       ncg     rms          rms(c)
DAV:  11    -0.587300794160E+03    0.17019E-03   -0.71688E-04  3144   0.133E-01    0.282E-01
DAV:  12    -0.587300773504E+03    0.20656E-04   -0.75086E-05  1808   0.454E-02
   1 F= -.58730077E+03 E0= -.58730077E+03  d E =-.358904E-23
```

The transitions use 832 bands on a 3×3×2 mesh, and are amplified 600000 times. These are VASP's rows round the strongest, with the energy in eV on its own scale and ε₂ along xx, yy and zz, cut of the off-diagonal columns, which aren't used:

```
   3958.594947143211      0.185272798541      0.232109059629      0.096002182539
   3958.619862063648      0.192717921995      0.245243082465      0.090318334348
   3958.644776984085      0.185339538548      0.238726302162      0.087112564356
   3958.669691904522      0.186269749803      0.220400013516      0.093593376003
   3958.694606824959      0.242054459017      0.210340154385      0.113286136346
   3958.719521745396      0.346863456616      0.197645392223      0.135961299059
   3958.744436665833      0.434899922437      0.172640758366      0.141688867365
   3958.769351586270      0.449482551812      0.149645239126      0.128507038872
   3958.794266506708      0.394071224947      0.141465733782      0.112981543478
   3958.819181427144      0.316999586978      0.147576925592      0.105831708019
   3958.844096347581      0.266088736190      0.168716948995      0.113615749485
   3958.869011268019      0.256845705494      0.211942802866      0.140172130658
   3958.893926188456      0.265974372694      0.266789605116      0.174159275596
```

In the strongest row the mean of xx, yy and zz is 0.25, so before any further broadening σ = 3958.7 eV × (0.25/600000) × 1219 Å³/(ħc = 1973.3 eV Å) = 0.102 Mb, as 1 Å² is 100 Mb. The table's scale differs from the bands' by a constant, and on theirs that row is at 11.60 eV.

With the PAW file's arbitrary constant, the hole changes the energy by (-587.301) − (-542.631) = -44.670 eV, and the lowest empty level is at 3.752 eV. So on the scale with that constant, which isn't the photon's energy, the transitions begin at -40.917 eV. This site stands for Ca1.

A hole in Ca2's 1s shell, on a 2×2×2 mesh. The settings with the hole are below, and then the last cycles without it and with it.

```
ENCUT = 450
LREAL = Auto
NBANDS = 164
ISMEAR = 0
SIGMA = 0.03
NELECT = 298.0
METAGGA = R2SCAN
ICORELEVEL = 2
CLNT = 4
CLN = 1
CLL = 0
CLZ = 1

       N       E                     dE             d eps       ncg     rms          rms(c)
DAV:   7    -0.542620038161E+03   -0.29250E-03   -0.65067E-04  2936   0.751E-02    0.938E-02
DAV:   8    -0.542619955366E+03    0.82794E-04   -0.16228E-04  1672   0.781E-02
   1 F= -.54261996E+03 E0= -.54261996E+03  d E =-.115538E-27
the core state eigenenergies are
  81-  1s  -3980.9653  2s   -417.6611  2p   -338.4082

       N       E                     dE             d eps       ncg     rms          rms(c)
DAV:  11    -0.586069157780E+03   -0.46257E-03   -0.42857E-03  3352   0.172E-01    0.501E-01
DAV:  12    -0.586069074684E+03    0.83096E-04   -0.13949E-04  1912   0.569E-02
   1 F= -.58606907E+03 E0= -.58606907E+03  d E =-.457683E-47
```

The transitions use 832 bands on a 3×3×2 mesh, and are amplified 600000 times. These are VASP's rows round the strongest, with the energy in eV on its own scale and ε₂ along xx, yy and zz, cut of the off-diagonal columns, which aren't used:

```
   3959.622157359888      0.181066652404      0.265814034055      0.197150485921
   3959.647126101805      0.197745488404      0.256037428658      0.213626682990
   3959.672094843722      0.223369205247      0.222889422461      0.198955715791
   3959.697063585639      0.253188151841      0.215068517412      0.173833109903
   3959.722032327556      0.270138743310      0.240714339997      0.168035096757
   3959.747001069473      0.280968759674      0.271955416426      0.188711804044
   3959.771969811390      0.295943938604      0.285531689203      0.208178397889
   3959.796938553307      0.291493729955      0.271611450689      0.198502438162
   3959.821907295224      0.263163626793      0.239535086841      0.168648778386
   3959.846876037141      0.232088466555      0.214485315891      0.150557107306
   3959.871844779057      0.200827450941      0.207747070878      0.152251407912
   3959.896813520974      0.173860029906      0.210196838993      0.153839345592
   3959.921782262892      0.161770926118      0.210382464372      0.144639478447
```

In the strongest row the mean of xx, yy and zz is 0.263, so before any further broadening σ = 3959.8 eV × (0.263/600000) × 1219 Å³/(ħc = 1973.3 eV Å) = 0.107 Mb, as 1 Å² is 100 Mb. The table's scale differs from the bands' by a constant, and on theirs that row is at 12.63 eV.

With the PAW file's arbitrary constant, the hole changes the energy by (-586.069) − (-542.620) = -43.449 eV, and the lowest empty level is at 3.512 eV. So on the scale with that constant, which isn't the photon's energy, the transitions begin at -39.937 eV. This site stands for Ca2, Ca7.

A hole in Ca3's 1s shell, on a 2×2×2 mesh. The settings with the hole are below, and then the last cycles without it and with it.

```
ENCUT = 450
LREAL = Auto
NBANDS = 164
ISMEAR = 0
SIGMA = 0.03
NELECT = 298.0
METAGGA = R2SCAN
ICORELEVEL = 2
CLNT = 4
CLN = 1
CLL = 0
CLZ = 1

       N       E                     dE             d eps       ncg     rms          rms(c)
DAV:   7    -0.542622700225E+03   -0.23701E-03   -0.32187E-04  2144   0.607E-02    0.113E-01
DAV:   8    -0.542622693874E+03    0.63510E-05   -0.33455E-04  2280   0.976E-02
   1 F= -.54262269E+03 E0= -.54262269E+03  d E =-.181028E-11
the core state eigenenergies are
  81-  1s  -3980.4409  2s   -417.1416  2p   -337.8879

       N       E                     dE             d eps       ncg     rms          rms(c)
DAV:  23    -0.586583809479E+03    0.19397E-03   -0.49903E-05  1792   0.339E-02    0.460E-01
DAV:  24    -0.586583728886E+03    0.80593E-04   -0.37831E-05  1792   0.233E-02
   1 F= -.58658373E+03 E0= -.58658373E+03  d E =-.176025E-11
```

The transitions use 832 bands on a 3×3×2 mesh, and are amplified 600000 times. These are VASP's rows round the strongest, with the energy in eV on its own scale and ε₂ along xx, yy and zz, cut of the off-diagonal columns, which aren't used:

```
   3958.075084200429      0.186580205532      0.215851825200      0.226603596452
   3958.100034573784      0.249991924316      0.205112204172      0.235508355671
   3958.124984947141      0.292233002021      0.173041656976      0.226331288820
   3958.149935320497      0.302454744707      0.160993590740      0.210284630133
   3958.174885693853      0.299436430414      0.180582347333      0.204581533514
   3958.199836067209      0.301218790106      0.207610703586      0.216408825547
   3958.224786440564      0.299764706090      0.208431449003      0.220651750863
   3958.249736813921      0.284044908681      0.187096636728      0.197768852702
   3958.274687187276      0.260689633612      0.176577271417      0.167360821403
   3958.299637560633      0.235605527172      0.174340350192      0.149563368118
   3958.324587933988      0.209266881864      0.152184082395      0.146514604191
   3958.349538307345      0.190517350963      0.117097093027      0.164336601933
   3958.374488680701      0.187977533870      0.104319140483      0.205094767209
```

In the strongest row the mean of xx, yy and zz is 0.243, so before any further broadening σ = 3958.2 eV × (0.243/600000) × 1219 Å³/(ħc = 1973.3 eV Å) = 0.099 Mb, as 1 Å² is 100 Mb. The table's scale differs from the bands' by a constant, and on theirs that row is at 11.08 eV.

With the PAW file's arbitrary constant, the hole changes the energy by (-586.584) − (-542.623) = -43.961 eV, and the lowest empty level is at 3.705 eV. So on the scale with that constant, which isn't the photon's energy, the transitions begin at -40.256 eV. This site stands for Ca3.

A hole in Ca5's 1s shell, on a 2×2×2 mesh. The settings with the hole are below, and then the last cycles without it and with it.

```
ENCUT = 450
LREAL = Auto
NBANDS = 164
ISMEAR = 0
SIGMA = 0.03
NELECT = 298.0
METAGGA = R2SCAN
ICORELEVEL = 2
CLNT = 4
CLN = 1
CLL = 0
CLZ = 1

       N       E                     dE             d eps       ncg     rms          rms(c)
DAV:   7    -0.542619330147E+03   -0.22990E-03   -0.41583E-04  2480   0.657E-02    0.128E-01
DAV:   8    -0.542619264568E+03    0.65579E-04   -0.28099E-04  2008   0.109E-01
   1 F= -.54261926E+03 E0= -.54261926E+03  d E =-.259857E-28
the core state eigenenergies are
  81-  1s  -3980.7196  2s   -417.4143  2p   -338.1613

       N       E                     dE             d eps       ncg     rms          rms(c)
DAV:  18    -0.586338207627E+03    0.19546E-03   -0.44356E-04  2848   0.607E-02    0.442E-01
DAV:  19    -0.586338154527E+03    0.53100E-04   -0.25954E-05  1728   0.225E-02
   1 F= -.58633815E+03 E0= -.58633815E+03  d E =-.656583E-31
```

The transitions use 832 bands on a 3×3×2 mesh, and are amplified 600000 times. These are VASP's rows round the strongest, with the energy in eV on its own scale and ε₂ along xx, yy and zz, cut of the off-diagonal columns, which aren't used:

```
   3959.047463433613      0.175558968970      0.146702401721      0.208283078284
   3959.072418358694      0.180020968851      0.154546319666      0.203186242197
   3959.097373283773      0.201842219844      0.167709046852      0.179909405880
   3959.122328208854      0.227046117706      0.183490471888      0.163158612752
   3959.147283133934      0.251837835070      0.202449401430      0.173240379262
   3959.172238059014      0.273949422080      0.227811095891      0.205393304346
   3959.197192984094      0.270107622297      0.255446591073      0.226333937984
   3959.222147909174      0.235908395265      0.268430645804      0.221148272722
   3959.247102834254      0.200870327808      0.263707186468      0.205689338481
   3959.272057759334      0.186513278018      0.269187243235      0.189562103968
   3959.297012684414      0.186578640815      0.298552372159      0.177589560444
   3959.321967609495      0.181903628007      0.317747199669      0.176573693269
   3959.346922534574      0.165198158743      0.296279049016      0.178339936963
```

In the strongest row the mean of xx, yy and zz is 0.251, so before any further broadening σ = 3959.2 eV × (0.251/600000) × 1219 Å³/(ħc = 1973.3 eV Å) = 0.102 Mb, as 1 Å² is 100 Mb. The table's scale differs from the bands' by a constant, and on theirs that row is at 12.05 eV.

With the PAW file's arbitrary constant, the hole changes the energy by (-586.338) − (-542.619) = -43.719 eV, and the lowest empty level is at 3.687 eV. So on the scale with that constant, which isn't the photon's energy, the transitions begin at -40.032 eV. This site stands for Ca5.

A hole in Ca6's 1s shell, on a 2×2×2 mesh. The settings with the hole are below, and then the last cycles without it and with it.

```
ENCUT = 450
LREAL = Auto
NBANDS = 164
ISMEAR = 0
SIGMA = 0.03
NELECT = 298.0
METAGGA = R2SCAN
ICORELEVEL = 2
CLNT = 4
CLN = 1
CLL = 0
CLZ = 1

       N       E                     dE             d eps       ncg     rms          rms(c)
DAV:   7    -0.542625686353E+03   -0.24600E-03   -0.39376E-04  2384   0.708E-02    0.790E-02
DAV:   8    -0.542625619649E+03    0.66704E-04   -0.15494E-04  1776   0.840E-02
   1 F= -.54262562E+03 E0= -.54262562E+03  d E =-.412414E-31
the core state eigenenergies are
  81-  1s  -3980.4271  2s   -417.1425  2p   -337.8871

       N       E                     dE             d eps       ncg     rms          rms(c)
DAV:  22    -0.586639225578E+03    0.99474E-04   -0.44382E-03  3312   0.314E-01    0.529E-01
DAV:  23    -0.586639257490E+03   -0.31912E-04   -0.63966E-04  2648   0.848E-02
   1 F= -.58663926E+03 E0= -.58663926E+03  d E =-.131719E-37
```

The transitions use 832 bands on a 3×3×2 mesh, and are amplified 600000 times. These are VASP's rows round the strongest, with the energy in eV on its own scale and ε₂ along xx, yy and zz, cut of the off-diagonal columns, which aren't used:

```
   3959.001850923583      0.267409618296      0.182345683499      0.144425538594
   3959.026798456058      0.250707495793      0.230204347000      0.128376636485
   3959.051745988533      0.215419091551      0.240178173835      0.107588710416
   3959.076693521008      0.211757294592      0.206927868538      0.106254765057
   3959.101641053483      0.275054987885      0.192102409584      0.125962519101
   3959.126588585958      0.364895505617      0.233916316035      0.145004206214
   3959.151536118433      0.398092617766      0.291490372965      0.148932725855
   3959.176483650908      0.357346469803      0.299080159523      0.144582662708
   3959.201431183383      0.305602776223      0.249004678699      0.143255366668
   3959.226378715858      0.293551828863      0.191726143530      0.148129631983
   3959.251326248333      0.298642054581      0.167945435695      0.154987962393
   3959.276273780808      0.272237810214      0.182613758575      0.160121702605
   3959.301221313283      0.222770759416      0.217932894669      0.164901884210
```

In the strongest row the mean of xx, yy and zz is 0.28, so before any further broadening σ = 3959.2 eV × (0.28/600000) × 1219 Å³/(ħc = 1973.3 eV Å) = 0.114 Mb, as 1 Å² is 100 Mb. The table's scale differs from the bands' by a constant, and on theirs that row is at 12.00 eV.

With the PAW file's arbitrary constant, the hole changes the energy by (-586.639) − (-542.626) = -44.014 eV, and the lowest empty level is at 3.481 eV. So on the scale with that constant, which isn't the photon's energy, the transitions begin at -40.533 eV. This site stands for Ca6.

A hole in Ca8's 1s shell, on a 2×2×2 mesh. The settings with the hole are below, and then the last cycles without it and with it.

```
ENCUT = 450
LREAL = Auto
NBANDS = 164
ISMEAR = 0
SIGMA = 0.03
NELECT = 298.0
METAGGA = R2SCAN
ICORELEVEL = 2
CLNT = 4
CLN = 1
CLL = 0
CLZ = 1

       N       E                     dE             d eps       ncg     rms          rms(c)
DAV:   7    -0.542620701950E+03   -0.23587E-03   -0.34621E-04  2256   0.680E-02    0.116E-01
DAV:   8    -0.542620691663E+03    0.10287E-04   -0.34737E-04  2272   0.102E-01
   1 F= -.54262069E+03 E0= -.54262069E+03  d E =-.908035E-31
the core state eigenenergies are
  81-  1s  -3980.6087  2s   -417.3056  2p   -338.0525

       N       E                     dE             d eps       ncg     rms          rms(c)
DAV:  23    -0.586400899139E+03   -0.11989E-03   -0.67722E-05  1776   0.417E-02    0.697E-01
DAV:  24    -0.586400889992E+03    0.91467E-05   -0.20256E-05  1592   0.246E-02
   1 F= -.58640089E+03 E0= -.58640089E+03  d E =-.339593E-29
```

The transitions use 832 bands on a 3×3×2 mesh, and are amplified 600000 times. These are VASP's rows round the strongest, with the energy in eV on its own scale and ε₂ along xx, yy and zz, cut of the off-diagonal columns, which aren't used:

```
   3958.399660679497      0.247692454456      0.311775512122      0.197958571250
   3958.424618735965      0.244345690877      0.305880731479      0.214982150549
   3958.449576792432      0.237051680951      0.291518150256      0.231534164811
   3958.474534848900      0.229120722652      0.292613389631      0.233966769347
   3958.499492905367      0.226071604938      0.314265130403      0.233361411245
   3958.524450961835      0.221384406580      0.339617406345      0.249818260449
   3958.549409018302      0.203792061282      0.348839263877      0.275680407954
   3958.574367074770      0.180102368571      0.334777108629      0.282037857163
   3958.599325131237      0.162967011214      0.309633785975      0.262081982541
   3958.624283187705      0.159016991527      0.292044396266      0.242488883460
   3958.649241244173      0.168327188469      0.280790950788      0.240683746688
   3958.674199300640      0.184810694372      0.269457288043      0.246485526911
   3958.699157357108      0.193779900041      0.265919094529      0.246476248084
```

In the strongest row the mean of xx, yy and zz is 0.276, so before any further broadening σ = 3958.5 eV × (0.276/600000) × 1219 Å³/(ħc = 1973.3 eV Å) = 0.113 Mb, as 1 Å² is 100 Mb. The table's scale differs from the bands' by a constant, and on theirs that row is at 11.40 eV.

With the PAW file's arbitrary constant, the hole changes the energy by (-586.401) − (-542.621) = -43.780 eV, and the lowest empty level is at 3.652 eV. So on the scale with that constant, which isn't the photon's energy, the transitions begin at -40.128 eV. This site stands for Ca8.

A hole in Ca9's 1s shell, on a 2×2×2 mesh. The settings with the hole are below, and then the last cycles without it and with it.

```
ENCUT = 450
LREAL = Auto
NBANDS = 164
ISMEAR = 0
SIGMA = 0.03
NELECT = 298.0
METAGGA = R2SCAN
ICORELEVEL = 2
CLNT = 4
CLN = 1
CLL = 0
CLZ = 1

       N       E                     dE             d eps       ncg     rms          rms(c)
DAV:   8    -0.542622320850E+03    0.14122E-03   -0.24921E-04  2096   0.104E-01    0.376E-02
DAV:   9    -0.542622328996E+03   -0.81458E-05   -0.17116E-04  1736   0.559E-02
   1 F= -.54262233E+03 E0= -.54262233E+03  d E =-.172410E-29
the core state eigenenergies are
  81-  1s  -3980.6058  2s   -417.3242  2p   -338.0687

       N       E                     dE             d eps       ncg     rms          rms(c)
DAV:  31    -0.586421834083E+03    0.35438E-03   -0.44453E-04  2424   0.113E-01    0.244E-01
DAV:  32    -0.586421822602E+03    0.11482E-04   -0.28125E-04  2312   0.517E-02
   1 F= -.58642182E+03 E0= -.58642182E+03  d E =-.473472E-41
```

The transitions use 832 bands on a 3×3×2 mesh, and are amplified 600000 times. These are VASP's rows round the strongest, with the energy in eV on its own scale and ε₂ along xx, yy and zz, cut of the off-diagonal columns, which aren't used:

```
   3959.667086409005      0.121656235384      0.177186789358      0.209184235665
   3959.692047191857      0.147324469242      0.210646623747      0.188909949824
   3959.717007974708      0.192997699027      0.245225620000      0.158260370527
   3959.741968757561      0.251025298848      0.277638627418      0.140254708168
   3959.766929540413      0.312781410750      0.293998164618      0.153054614778
   3959.791890323264      0.356110676991      0.292894290971      0.195942393956
   3959.816851106117      0.351187109173      0.278951524668      0.237624822690
   3959.841811888969      0.304253904553      0.247440345259      0.239347625482
   3959.866772671820      0.254466202808      0.208270066086      0.199047128111
   3959.891733454673      0.214362454236      0.189421752857      0.152158831522
   3959.916694237525      0.170564770386      0.211328451857      0.131867683720
   3959.941655020376      0.131258741062      0.267606630516      0.146698423906
   3959.966615803229      0.112139509379      0.312124719872      0.171491772332
```

In the strongest row the mean of xx, yy and zz is 0.289, so before any further broadening σ = 3959.8 eV × (0.289/600000) × 1219 Å³/(ħc = 1973.3 eV Å) = 0.118 Mb, as 1 Å² is 100 Mb. The table's scale differs from the bands' by a constant, and on theirs that row is at 12.67 eV.

With the PAW file's arbitrary constant, the hole changes the energy by (-586.422) − (-542.622) = -43.799 eV, and the lowest empty level is at 3.194 eV. So on the scale with that constant, which isn't the photon's energy, the transitions begin at -40.606 eV. This site stands for Ca4, Ca9.

A hole in Ca10's 1s shell, on a 2×2×2 mesh. The settings with the hole are below, and then the last cycles without it and with it.

```
ENCUT = 450
LREAL = Auto
NBANDS = 164
ISMEAR = 0
SIGMA = 0.03
NELECT = 298.0
METAGGA = R2SCAN
ICORELEVEL = 2
CLNT = 4
CLN = 1
CLL = 0
CLZ = 1

       N       E                     dE             d eps       ncg     rms          rms(c)
DAV:   7    -0.542618643229E+03   -0.25786E-03   -0.39791E-04  2488   0.695E-02    0.116E-01
DAV:   8    -0.542618580123E+03    0.63106E-04   -0.22233E-04  1912   0.956E-02
   1 F= -.54261858E+03 E0= -.54261858E+03  d E =-.623370E-31
the core state eigenenergies are
  81-  1s  -3980.7876  2s   -417.4824  2p   -338.2295

       N       E                     dE             d eps       ncg     rms          rms(c)
DAV:  11    -0.586258494742E+03   -0.25058E-03   -0.33539E-03  3552   0.177E-01    0.257E-01
DAV:  12    -0.586258492763E+03    0.19782E-05   -0.23634E-04  2168   0.523E-02
   1 F= -.58625849E+03 E0= -.58625849E+03  d E =-.392448E-46
```

The transitions use 832 bands on a 3×3×2 mesh, and are amplified 600000 times. These are VASP's rows round the strongest, with the energy in eV on its own scale and ε₂ along xx, yy and zz, cut of the off-diagonal columns, which aren't used:

```
   3959.034231893580      0.206337629993      0.232642024600      0.214204229352
   3959.059189069968      0.206034829996      0.228649167141      0.186045085000
   3959.084146246357      0.236440355839      0.237962650621      0.177183589935
   3959.109103422745      0.260037456835      0.261119199527      0.180449900445
   3959.134060599133      0.255436152236      0.291458445386      0.176163910235
   3959.159017775521      0.243569694238      0.328651995985      0.162082173123
   3959.183974951909      0.247121975983      0.350297015415      0.150518479743
   3959.208932128297      0.253194186928      0.325936199061      0.154498020736
   3959.233889304685      0.242084189441      0.272610854598      0.175157286592
   3959.258846481073      0.217446391447      0.235276655142      0.191656145624
   3959.283803657462      0.194937264269      0.219420832268      0.178546554381
   3959.308760833850      0.191953106422      0.200823054635      0.145351455470
   3959.333718010238      0.221808807276      0.183761242396      0.132577034384
```

In the strongest row the mean of xx, yy and zz is 0.249, so before any further broadening σ = 3959.2 eV × (0.249/600000) × 1219 Å³/(ħc = 1973.3 eV Å) = 0.102 Mb, as 1 Å² is 100 Mb. The table's scale differs from the bands' by a constant, and on theirs that row is at 12.04 eV.

With the PAW file's arbitrary constant, the hole changes the energy by (-586.258) − (-542.619) = -43.640 eV, and the lowest empty level is at 3.713 eV. So on the scale with that constant, which isn't the photon's energy, the transitions begin at -39.927 eV. This site stands for Ca10.

### Ca19Mg8H54, a competing phase

Within 0.02 Å its space group is Im-3, and its cell of 81 atoms has these vectors in Å, which fix x, y and z: a₁ = (-6.0515, 6.0515, 6.0515); a₂ = (6.0515, -6.0515, 6.0515); a₃ = (6.0515, 6.0515, -6.0515). Each atom's number in VASP's tables for this cell (a supercell has its own), its site and its fractional coordinates are:

(This output is printed above, under “Field gradients at the nuclei of Ca5Mg4H14S2, polymorph F1”.)

(This table is printed above, under “NMR shieldings of Ca5Mg4H14S2, polymorph F1”.)

Its holes are made in a supercell of 81 atoms, in which a hole's images lie at least 10.5 Å away. The electron leaves the cell, whose charge a uniform background cancels.

With this electronic permittivity, from r²SCAN for independent particles, the images' energy is 0.526 eV.

(This output is printed above, under “Core-level photoemission of Ca5Mg4H14S2, polymorph F1”.)

A hole in Mg1's 1s shell, on a 2×2×2 mesh. The settings with the hole are below, and then the last cycles without it and with it.

```
ENCUT = 450
LREAL = Auto
NBANDS = 128
ISMEAR = 0
SIGMA = 0.03
NELECT = 230.0
METAGGA = R2SCAN
ICORELEVEL = 2
CLNT = 2
CLN = 1
CLL = 0
CLZ = 1

       N       E                     dE             d eps       ncg     rms          rms(c)
DAV:   7    -0.411854239410E+03   -0.16562E-03   -0.16108E-04   688   0.128E-01    0.330E-02
DAV:   8    -0.411854241880E+03   -0.24703E-05   -0.28650E-04   856   0.680E-02
   1 F= -.41185424E+03 E0= -.41185424E+03  d E =-.788667E-56
the core state eigenenergies are
  55-  1s  -1274.3644

       N       E                     dE             d eps       ncg     rms          rms(c)
DAV:  13    -0.744489559605E+03   -0.39378E-04   -0.41211E-03  1200   0.203E-01    0.976E-01
DAV:  14    -0.744489493906E+03    0.65699E-04   -0.27226E-04   872   0.787E-02
   1 F= -.74448949E+03 E0= -.74448949E+03  d E =-.255267E-47
```

The transitions use 624 bands on a 3×3×3 mesh, and are amplified 60000 times. These are VASP's rows round the strongest, with the energy in eV on its own scale and ε₂ along xx, yy and zz, cut of the off-diagonal columns, which aren't used:

```
   1277.451158606326      0.478045441866      0.478045441866      0.478045441866
   1277.483022686393      0.500984018760      0.500984018760      0.500984018760
   1277.514886766460      0.592206644002      0.592206644002      0.592206644002
   1277.546750846528      0.532824415040      0.532824415040      0.532824415040
   1277.578614926595      0.464698219152      0.464698219152      0.464698219152
   1277.610479006662      0.587111761446      0.587111761446      0.587111761446
   1277.642343086729      0.721616614088      0.721616614088      0.721616614088
   1277.674207166796      0.717495404582      0.717495404582      0.717495404582
   1277.706071246863      0.545364744486      0.545364744486      0.545364744486
   1277.737935326930      0.367640074733      0.367640074733      0.367640074733
   1277.769799406997      0.325151360944      0.325151360944      0.325151360944
   1277.801663487064      0.293234638183      0.293234638183      0.293234638183
   1277.833527567131      0.219315260563      0.219315260563      0.219315260563
```

In the strongest row the mean of xx, yy and zz is 0.722, so before any further broadening σ = 1277.6 eV × (0.722/60000) × 886 Å³/(ħc = 1973.3 eV Å) = 0.69 Mb, as 1 Å² is 100 Mb. The table's scale differs from the bands' by a constant, and on theirs that row is at 5.00 eV.

With the PAW file's arbitrary constant, the hole changes the energy by (-744.489) − (-411.854) = -332.635 eV, and the lowest empty level is at 4.009 eV. So on the scale with that constant, which isn't the photon's energy, the transitions begin at -328.626 eV. This site stands for Mg1.

A hole in Ca1's 1s shell, on a 2×2×2 mesh. The settings with the hole are below, and then the last cycles without it and with it.

```
ENCUT = 450
LREAL = Auto
NBANDS = 125
ISMEAR = 0
SIGMA = 0.03
NELECT = 224.0
METAGGA = R2SCAN
ICORELEVEL = 2
CLNT = 3
CLN = 1
CLL = 0
CLZ = 1

       N       E                     dE             d eps       ncg     rms          rms(c)
DAV:  11    -0.402668198802E+03   -0.47527E-06   -0.12297E-03  1875   0.164E-01    0.160E-01
DAV:  12    -0.402668146723E+03    0.52079E-04   -0.34012E-05   984   0.595E-02
   1 F= -.40266815E+03 E0= -.40266815E+03  d E =-.129944E-24
the core state eigenenergies are
  63-  1s  -3980.8399  2s   -417.5604  2p   -338.3046

       N       E                     dE             d eps       ncg     rms          rms(c)
DAV:  19    -0.446270443862E+03    0.52712E-03   -0.18890E-02  2096   0.398E-01    0.674E-01
DAV:  20    -0.446270456532E+03   -0.12671E-04   -0.64417E-04  1576   0.106E-01
   1 F= -.44627046E+03 E0= -.44627046E+03  d E =-.674761E-11
```

The transitions use 624 bands on a 3×3×3 mesh, and are amplified 600000 times. These are VASP's rows round the strongest, with the energy in eV on its own scale and ε₂ along xx, yy and zz, cut of the off-diagonal columns, which aren't used:

```
   3958.076440522024      0.309262370064      0.184098338666      0.259483556887
   3958.101409408294      0.242375253896      0.185901820650      0.217989746310
   3958.126378294564      0.238333683240      0.186857066408      0.231909730598
   3958.151347180834      0.308749451734      0.202469885134      0.316142380888
   3958.176316067104      0.396209730052      0.260521058817      0.456230862636
   3958.201284953374      0.443162510297      0.328067818639      0.566809893898
   3958.226253839644      0.437530537616      0.348741466758      0.552055339873
   3958.251222725914      0.371441692694      0.313883359157      0.419991859598
   3958.276191612185      0.279052196215      0.259829889533      0.310545597288
   3958.301160498455      0.244783053020      0.230419011363      0.339921267545
   3958.326129384725      0.296191557476      0.233336102127      0.449546419107
   3958.351098270995      0.355197831200      0.229830023348      0.494936023450
   3958.376067157265      0.347600001143      0.194306211504      0.438736511289
```

In the strongest row the mean of xx, yy and zz is 0.446, so before any further broadening σ = 3958.2 eV × (0.446/600000) × 886 Å³/(ħc = 1973.3 eV Å) = 0.132 Mb, as 1 Å² is 100 Mb. The table's scale differs from the bands' by a constant, and on theirs that row is at 11.08 eV.

With the PAW file's arbitrary constant, the hole changes the energy by (-446.270) − (-402.668) = -43.602 eV, and the lowest empty level is at 2.966 eV. So on the scale with that constant, which isn't the photon's energy, the transitions begin at -40.636 eV. This site stands for Ca1.

A hole in Ca2's 1s shell, on a 2×2×2 mesh. The settings with the hole are below, and then the last cycles without it and with it.

```
ENCUT = 450
LREAL = Auto
NBANDS = 125
ISMEAR = 0
SIGMA = 0.03
NELECT = 224.0
METAGGA = R2SCAN
ICORELEVEL = 2
CLNT = 3
CLN = 1
CLL = 0
CLZ = 1

       N       E                     dE             d eps       ncg     rms          rms(c)
DAV:  16    -0.402663715705E+03    0.10025E-03   -0.19362E-04  1088   0.842E-02    0.129E-02
DAV:  17    -0.402663726837E+03   -0.11132E-04   -0.14509E-04   872   0.623E-02
   1 F= -.40266373E+03 E0= -.40266373E+03  d E =-.101969E-30
the core state eigenenergies are
  63-  1s  -3981.1938  2s   -417.8930  2p   -338.6396

       N       E                     dE             d eps       ncg     rms          rms(c)
DAV:  11    -0.445905968596E+03   -0.30766E-03   -0.17364E-03  1664   0.155E-01    0.223E-01
DAV:  12    -0.445906024949E+03   -0.56353E-04   -0.90348E-05   936   0.652E-02
   1 F= -.44590602E+03 E0= -.44590602E+03  d E =-.444521E-34
```

The transitions use 624 bands on a 3×3×3 mesh, and are amplified 600000 times. These are VASP's rows round the strongest, with the energy in eV on its own scale and ε₂ along xx, yy and zz, cut of the off-diagonal columns, which aren't used:

```
   3958.060716953339      0.239402162642      0.236893583096      0.458382469900
   3958.085689483215      0.227404532567      0.257294010082      0.515002655241
   3958.110662013091      0.240311055123      0.318439864271      0.590423430927
   3958.135634542967      0.277260419267      0.415239775628      0.603969072354
   3958.160607072843      0.323166802565      0.534343651778      0.576943485503
   3958.185579602719      0.338728889898      0.605039092857      0.594496223101
   3958.210552132595      0.327582981558      0.582008532476      0.685302300290
   3958.235524662471      0.304578531612      0.512248427968      0.716970072851
   3958.260497192347      0.257813994304      0.460402471254      0.592742988834
   3958.285469722223      0.200219149329      0.441660260891      0.427089630479
   3958.310442252099      0.168297408827      0.425797084254      0.328537742164
   3958.335414781975      0.185101367728      0.399518792535      0.284711296864
   3958.360387311850      0.243455912424      0.379444001545      0.259951542316
```

In the strongest row the mean of xx, yy and zz is 0.532, so before any further broadening σ = 3958.2 eV × (0.532/600000) × 886 Å³/(ħc = 1973.3 eV Å) = 0.158 Mb, as 1 Å² is 100 Mb. The table's scale differs from the bands' by a constant, and on theirs that row is at 11.06 eV.

With the PAW file's arbitrary constant, the hole changes the energy by (-445.906) − (-402.664) = -43.242 eV, and the lowest empty level is at 3.174 eV. So on the scale with that constant, which isn't the photon's energy, the transitions begin at -40.068 eV. This site stands for Ca2.

A hole in Ca3's 1s shell, on a 2×2×2 mesh. The settings with the hole are below, and then the last cycles without it and with it.

```
ENCUT = 450
LREAL = Auto
NBANDS = 125
ISMEAR = 0
SIGMA = 0.03
NELECT = 224.0
METAGGA = R2SCAN
ICORELEVEL = 2
CLNT = 3
CLN = 1
CLL = 0
CLZ = 1

       N       E                     dE             d eps       ncg     rms          rms(c)
DAV:   8    -0.402663114096E+03    0.11690E-03   -0.40173E-04   768   0.810E-02    0.230E-02
DAV:   9    -0.402663116945E+03   -0.28490E-05   -0.27935E-05   504   0.333E-02
   1 F= -.40266312E+03 E0= -.40266312E+03  d E =-.839087E-29
the core state eigenenergies are
  63-  1s  -3981.3750  2s   -418.0470  2p   -338.7963

       N       E                     dE             d eps       ncg     rms          rms(c)
DAV:  11    -0.445763443821E+03   -0.67184E-03   -0.45377E-03   904   0.182E-01    0.147E+00
DAV:  12    -0.445763363993E+03    0.79828E-04   -0.43935E-04   784   0.843E-02
   1 F= -.44576336E+03 E0= -.44576336E+03  d E =-.417058E-35
```

The transitions use 624 bands on a 3×3×3 mesh, and are amplified 600000 times. These are VASP's rows round the strongest, with the energy in eV on its own scale and ε₂ along xx, yy and zz, cut of the off-diagonal columns, which aren't used:

```
   3968.070961661674      0.097422779153      0.097422779153      0.097422779153
   3968.095944473929      0.061841986488      0.061841986488      0.061841986488
   3968.120927286183      0.124426537096      0.124426537096      0.124426537096
   3968.145910098438      0.368972624781      0.368972624781      0.368972624781
   3968.170892910693      0.828603529648      0.828603529648      0.828603529648
   3968.195875722948      1.310658402222      1.310658402222      1.310658402222
   3968.220858535203      1.500562048148      1.500562048148      1.500562048148
   3968.245841347457      1.350572870458      1.350572870458      1.350572870458
   3968.270824159712      1.046932187427      1.046932187427      1.046932187427
   3968.295806971967      0.692774665258      0.692774665258      0.692774665258
   3968.320789784222      0.352369033940      0.352369033940      0.352369033940
   3968.345772596477      0.130357084961      0.130357084961      0.130357084961
   3968.370755408731      0.049933760867      0.049933760867      0.049933760867
```

In the strongest row the mean of xx, yy and zz is 1.5, so before any further broadening σ = 3968.2 eV × (1.5/600000) × 886 Å³/(ħc = 1973.3 eV Å) = 0.446 Mb, as 1 Å² is 100 Mb. The table's scale differs from the bands' by a constant, and on theirs that row is at 21.07 eV.

With the PAW file's arbitrary constant, the hole changes the energy by (-445.763) − (-402.663) = -43.100 eV, and the lowest empty level is at 3.453 eV. So on the scale with that constant, which isn't the photon's energy, the transitions begin at -39.647 eV. This site stands for Ca3.

### MgH2, a competing phase

Within 0.02 Å its space group is P42/mnm, and its cell of 6 atoms has these vectors in Å, which fix x, y and z: a₁ = (0.0000, 0.0000, 2.9901); a₂ = (4.4659, 0.0000, 0.0000); a₃ = (0.0000, 4.4659, 0.0000). Each atom's number in VASP's tables for this cell (a supercell has its own), its site and its fractional coordinates are:

```
  1 H1    0.00000 0.19540 0.19540
  2 H1    0.50000 0.30460 0.69540
  3 H1    0.00000 0.80460 0.80460
  4 H1    0.50000 0.69540 0.30460
  5 Mg1   0.50000 0.00000 0.00000
  6 Mg1   0.00000 0.50000 0.50000
```

| Site | Atoms in the cell | Neighbours (within 1.2 times either atom's nearest, as they are or scaled by covalent radii, with no atom but hydrogen between; a cation among anions lists only those) |
| --- | --- | --- |
| H1 | 4 | 3 Mg at 1.92–1.94 Å |
| Mg1 | 2 | 6 H at 1.92–1.94 Å |

Its holes are made in a supercell of 48 atoms, in which a hole's images lie at least 8.7 Å away. The electron leaves the cell, whose charge a uniform background cancels.

With this electronic permittivity, from r²SCAN for independent particles, the images' energy is 0.749 eV.

(This output is printed above, under “Core-level photoemission of Ca5Mg4H14S2, polymorph F1”.)

A hole in Mg1's 1s shell, on a 3×3×3 mesh. The settings with the hole are below, and then the last cycles without it and with it.

```
ENCUT = 450
LREAL = Auto
NBANDS = 44
ISMEAR = 0
SIGMA = 0.03
NELECT = 72.0
METAGGA = R2SCAN
ICORELEVEL = 2
CLNT = 2
CLN = 1
CLL = 0
CLZ = 1

       N       E                     dE             d eps       ncg     rms          rms(c)
DAV:   4    -0.203897200450E+03   -0.74363E-03   -0.37268E-03   908   0.298E-01    0.210E-01
DAV:   5    -0.203897184515E+03    0.15935E-04   -0.21482E-04   824   0.119E-01
   1 F= -.20389718E+03 E0= -.20389718E+03  d E =-.830626E-14
the core state eigenenergies are
  33-  1s  -1275.3944

       N       E                     dE             d eps       ncg     rms          rms(c)
DAV:  17    -0.535505977503E+03   -0.26595E-04   -0.74115E-04   872   0.132E-01    0.269E-01
DAV:  18    -0.535506010710E+03   -0.33207E-04   -0.34324E-05   604   0.469E-02
   1 F= -.53550601E+03 E0= -.53550601E+03  d E =-.227294E-31
```

The transitions use 320 bands on a 4×4×4 mesh, and are amplified 60000 times. These are VASP's rows round the strongest, with the energy in eV on its own scale and ε₂ along xx, yy and zz, cut of the off-diagonal columns, which aren't used:

```
   1277.376067611820      1.419920258719      1.419920258719      0.354236109842
   1277.408596325690      1.368084436635      1.368084436635      0.162910955062
   1277.441125039559      1.198431627387      1.198431627387      0.098872828254
   1277.473653753429      1.038971886466      1.038971886466      0.083044292555
   1277.506182467299      1.174049065381      1.174049065381      0.190062275514
   1277.538711181169      1.474451851696      1.474451851696      0.557084541518
   1277.571239895038      1.551679189281      1.551679189281      1.020105257833
   1277.603768608908      1.445419756650      1.445419756650      1.165366111674
   1277.636297322778      1.325482421598      1.325482421598      0.911718742875
   1277.668826036647      1.092907461765      1.092907461765      0.524480879869
   1277.701354750517      0.971558131896      0.971558131896      0.323500454944
   1277.733883464387      1.060344430508      1.060344430508      0.471943235393
   1277.766412178257      1.112946607219      1.112946607219      0.752429050373
```

In the strongest row the mean of xx, yy and zz is 1.37, so before any further broadening σ = 1277.6 eV × (1.37/60000) × 477 Å³/(ħc = 1973.3 eV Å) = 0.708 Mb, as 1 Å² is 100 Mb. The table's scale differs from the bands' by a constant, and on theirs that row is at 4.93 eV.

With the PAW file's arbitrary constant, the hole changes the energy by (-535.506) − (-203.897) = -331.609 eV, and the lowest empty level is at 2.916 eV. So on the scale with that constant, which isn't the photon's energy, the transitions begin at -328.693 eV. This site stands for Mg1.

### CaS, a competing phase

Within 0.02 Å its space group is Fm-3m, and its cell of 2 atoms has these vectors in Å, which fix x, y and z: a₁ = (0.0000, 2.8355, 2.8355); a₂ = (2.8355, 0.0000, 2.8355); a₃ = (2.8355, 2.8355, 0.0000). Each atom's number in VASP's tables for this cell (a supercell has its own), its site and its fractional coordinates are:

```
  1 S1    0.00000 0.00000 0.00000
  2 Ca1   0.50000 0.50000 0.50000
```

| Site | Atoms in the cell | Neighbours (within 1.2 times either atom's nearest, as they are or scaled by covalent radii, with no atom but hydrogen between; a cation among anions lists only those) |
| --- | --- | --- |
| S1 | 1 | 6 Ca at 2.84 Å |
| Ca1 | 1 | 6 S at 2.84 Å |

Its holes are made in a supercell of 26 atoms, in which a hole's images lie at least 9.0 Å away. The electron leaves the cell, whose charge a uniform background cancels.

With this electronic permittivity, from r²SCAN for independent particles, the images' energy is 0.502 eV.

(This output is printed above, under “Core-level photoemission of Ca5Mg4H14S2, polymorph F1”.)

A hole in S1's 1s shell, on a 2×2×2 mesh. The settings with the hole are below, and then the last cycles without it and with it.

```
ENCUT = 450
LREAL = Auto
NBANDS = 99
ISMEAR = 0
SIGMA = 0.03
METAGGA = R2SCAN
ICORELEVEL = 2
CLNT = 1
CLN = 1
CLL = 0
CLZ = 1
NELECT = 182.0

       N       E                     dE             d eps       ncg     rms          rms(c)
DAV:   8    -0.259107100434E+03   -0.59523E-04   -0.11179E-05   480   0.259E-02    0.162E-03
DAV:   9    -0.259107106925E+03   -0.64905E-05   -0.75043E-06   472   0.182E-02
   1 F= -.25910711E+03 E0= -.25910711E+03  d E =-.116881E-11
the core state eigenenergies are
   1-  1s  -2425.5864  2s   -209.8129  2p   -154.4143

       N       E                     dE             d eps       ncg     rms          rms(c)
DAV:  49    -0.213853472655E+03    0.62449E-04   -0.17110E-04   776   0.536E-02    0.144E-01
DAV:  50    -0.213853450949E+03    0.21706E-04   -0.62460E-05   552   0.283E-02
   1 F= -.21385345E+03 E0= -.21385345E+03  d E =-.185520E-17
```

The transitions use 432 bands on a 4×4×4 mesh, and are amplified 200000 times. These are VASP's rows round the strongest, with the energy in eV on its own scale and ε₂ along xx, yy and zz, cut of the off-diagonal columns, which aren't used:

```
   2418.643363340392      0.467603429857      0.467603429857      0.467603429857
   2418.665676446466      0.499639843267      0.499639843267      0.499639843267
   2418.687989552542      0.573848785536      0.573848785536      0.573848785536
   2418.710302658617      0.691093749523      0.691093749523      0.691093749523
   2418.732615764692      0.820922264823      0.820922264823      0.820922264823
   2418.754928870767      0.918390807181      0.918390807181      0.918390807181
   2418.777241976842      0.959982098968      0.959982098968      0.959982098968
   2418.799555082917      0.937983968460      0.937983968460      0.937983968460
   2418.821868188993      0.858885779351      0.858885779351      0.858885779351
   2418.844181295068      0.766054307945      0.766054307945      0.766054307945
   2418.866494401143      0.707352384620      0.707352384620      0.707352384620
   2418.888807507218      0.689894933306      0.689894933306      0.689894933306
   2418.911120613293      0.679766341288      0.679766341288      0.679766341288
```

In the strongest row the mean of xx, yy and zz is 0.96, so before any further broadening σ = 2418.8 eV × (0.96/200000) × 593 Å³/(ħc = 1973.3 eV Å) = 0.349 Mb, as 1 Å² is 100 Mb. The table's scale differs from the bands' by a constant, and on theirs that row is at 12.91 eV.

With the PAW file's arbitrary constant, the hole changes the energy by (-213.853) − (-259.107) = 45.254 eV, and the lowest empty level is at 5.610 eV. So on the scale with that constant, which isn't the photon's energy, the transitions begin at 50.863 eV. This site stands for S1.

A hole in Ca1's 1s shell, on a 2×2×2 mesh. The settings with the hole are below, and then the last cycles without it and with it.

```
ENCUT = 450
LREAL = Auto
NBANDS = 100
ISMEAR = 0
SIGMA = 0.03
NELECT = 184.0
METAGGA = R2SCAN
ICORELEVEL = 2
CLNT = 2
CLN = 1
CLL = 0
CLZ = 1

       N       E                     dE             d eps       ncg     rms          rms(c)
DAV:   8    -0.264060233969E+03   -0.20402E-03   -0.73755E-05   680   0.404E-02    0.344E-02
DAV:   9    -0.264060236648E+03   -0.26797E-05   -0.10724E-05   512   0.285E-02
   1 F= -.26406024E+03 E0= -.26406024E+03  d E =-.252966E-17
the core state eigenenergies are
  14-  1s  -3979.1925  2s   -415.9144  2p   -336.6587

       N       E                     dE             d eps       ncg     rms          rms(c)
DAV:  17    -0.309324477542E+03    0.84989E-04   -0.14418E-04   864   0.491E-02    0.191E-01
DAV:  18    -0.309324489388E+03   -0.11846E-04   -0.14161E-04   880   0.336E-02
   1 F= -.30932449E+03 E0= -.30932449E+03  d E =-.111840E-14
```

The transitions use 432 bands on a 4×4×4 mesh, and are amplified 600000 times. These are VASP's rows round the strongest, with the energy in eV on its own scale and ε₂ along xx, yy and zz, cut of the off-diagonal columns, which aren't used:

```
   3960.464353477681      0.478345388106      0.478345388106      0.478345388106
   3960.489262362322      0.417352874938      0.417352874938      0.417352874938
   3960.514171246963      0.372913796712      0.372913796712      0.372913796712
   3960.539080131604      0.428746877554      0.428746877554      0.428746877554
   3960.563989016244      0.623127604795      0.623127604795      0.623127604795
   3960.588897900885      0.827852242138      0.827852242138      0.827852242138
   3960.613806785526      0.846898465733      0.846898465733      0.846898465733
   3960.638715670167      0.671479745521      0.671479745521      0.671479745521
   3960.663624554807      0.469357565943      0.469357565943      0.469357565943
   3960.688533439448      0.350157026141      0.350157026141      0.350157026141
   3960.713442324089      0.301016492401      0.301016492401      0.301016492401
   3960.738351208729      0.285373240748      0.285373240748      0.285373240748
   3960.763260093370      0.300108528912      0.300108528912      0.300108528912
```

In the strongest row the mean of xx, yy and zz is 0.847, so before any further broadening σ = 3960.6 eV × (0.847/600000) × 593 Å³/(ħc = 1973.3 eV Å) = 0.168 Mb, as 1 Å² is 100 Mb. The table's scale differs from the bands' by a constant, and on theirs that row is at 13.47 eV.

With the PAW file's arbitrary constant, the hole changes the energy by (-309.324) − (-264.060) = -45.264 eV, and the lowest empty level is at 4.897 eV. So on the scale with that constant, which isn't the photon's energy, the transitions begin at -40.367 eV. This site stands for Ca1.

### The spectra

Each is the mean over directions and sites, broadened by a Gaussian of 0.7 eV and a Lorentzian of 0.4 eV. Energies are counted from where the reference's curve first reaches half its greatest height. Two crystals' maxima need not be the same features. So the reference's whole curve is moved, in steps of 0.01 eV up to 4 either way, and scaled, until it fits the other best by least squares, leaving out the last 4 eV. The misfit is the root mean square of what is left, as a share of the curve's own, and the shift is given only where that is under 15%. Transitions are kept up to 20 eV above the lowest empty level, or until bands run out, so an edge with weak low states ends soon after its main peak. A charged cell's images would raise a tightly bound final state by their energy and lower a free one by as much, so they aren't corrected for. The error bar is the largest of the difference between two crystals' image energies, the fit's own uncertainty, taken as half the range of shifts whose misfit is within a tenth of the best, and the spectra's step of 0.05 eV. In F1-1 these sites' edges stand in for their element's other sites: Mg1, Mg3, Mg4, Mg5, Mg6, Mg7 and Mg8 (of 8 sites); S2, S3 and S4 (of 4 sites); Ca1, Ca2, Ca3, Ca5, Ca6, Ca8, Ca9 and Ca10 (of 10 sites).

#### Mg

The curves' zero, the half height of Ca19Mg8H54's, lies at -328.26 eV on the scale with the file's constant. The cross-sections are in Mb per atom.

| Energy (eV) | Ca5Mg4H14S2 (F1) | Ca19Mg8H54 | MgH2 |
| --- | --- | --- | --- |
| -3.50 | 0.00189 | 0.0021 | 0.00183 |
| -3.25 | 0.00224 | 0.00246 | 0.00217 |
| -3.00 | 0.00265 | 0.00291 | 0.00252 |
| -2.75 | 0.00315 | 0.00345 | 0.00292 |
| -2.50 | 0.00378 | 0.00411 | 0.00339 |
| -2.25 | 0.00458 | 0.00494 | 0.00397 |
| -2.00 | 0.00563 | 0.00604 | 0.00468 |
| -1.75 | 0.00705 | 0.00753 | 0.00557 |
| -1.50 | 0.00916 | 0.00965 | 0.00675 |
| -1.25 | 0.0127 | 0.0129 | 0.00836 |
| -1.00 | 0.0196 | 0.0186 | 0.0108 |
| -0.75 | 0.0334 | 0.0295 | 0.0146 |
| -0.50 | 0.0576 | 0.0509 | 0.0214 |
| -0.25 | 0.0909 | 0.0926 | 0.0333 |
| +0.00 | 0.124 | 0.164 | 0.0534 |
| +0.25 | 0.147 | 0.249 | 0.0847 |
| +0.50 | 0.164 | 0.3 | 0.128 |
| +0.75 | 0.187 | 0.291 | 0.185 |
| +1.00 | 0.213 | 0.246 | 0.254 |
| +1.25 | 0.235 | 0.203 | 0.321 |
| +1.50 | 0.246 | 0.178 | 0.361 |
| +1.75 | 0.247 | 0.168 | 0.365 |
| +2.00 | 0.241 | 0.165 | 0.349 |
| +2.25 | 0.231 | 0.166 | 0.325 |
| +2.50 | 0.225 | 0.173 | 0.286 |
| +2.75 | 0.224 | 0.185 | 0.237 |
| +3.00 | 0.231 | 0.197 | 0.201 |
| +3.25 | 0.244 | 0.208 | 0.188 |
| +3.50 | 0.26 | 0.219 | 0.188 |
| +3.75 | 0.273 | 0.235 | 0.194 |
| +4.00 | 0.281 | 0.257 | 0.203 |
| +4.25 | 0.285 | 0.277 | 0.213 |
| +4.50 | 0.286 | 0.288 | 0.223 |
| +4.75 | 0.282 | 0.286 | 0.233 |
| +5.00 | 0.277 | 0.27 | 0.24 |
| +5.25 | 0.272 | 0.249 | 0.242 |
| +5.50 | 0.27 | 0.235 | 0.241 |
| +5.75 | 0.27 | 0.236 | 0.239 |
| +6.00 | 0.271 | 0.256 | 0.234 |
| +6.25 | 0.27 | 0.282 | 0.225 |
| +6.50 | 0.262 | 0.298 | 0.215 |
| +6.75 | 0.248 | 0.289 | 0.212 |
| +7.00 | 0.233 | 0.257 | 0.218 |
| +7.25 | 0.22 | 0.22 | 0.227 |
| +7.50 | 0.211 | 0.195 | 0.236 |
| +7.75 | 0.202 | 0.184 | 0.243 |
| +8.00 | 0.194 | 0.18 | 0.242 |
| +8.25 | 0.186 | 0.181 | 0.233 |
| +8.50 | 0.178 | 0.191 | 0.226 |
| +8.75 | 0.171 | 0.204 | 0.217 |
| +9.00 | 0.166 | 0.208 | 0.203 |
| +9.25 | 0.163 | 0.2 | 0.193 |
| +9.50 | 0.162 | 0.19 | 0.192 |
| +9.75 | 0.164 | 0.181 | 0.191 |
| +10.00 | 0.168 | 0.175 | 0.189 |
| +10.25 | 0.172 | 0.172 | 0.188 |
| +10.50 | 0.173 | 0.175 | 0.184 |
| +10.75 | 0.174 | 0.179 | 0.172 |
| +11.00 | 0.175 | 0.18 | 0.158 |
| +11.25 | 0.174 | 0.178 | 0.158 |
| +11.50 | 0.172 | 0.177 | 0.171 |
| +11.75 | 0.168 | 0.176 | 0.185 |
| +12.00 | 0.165 | 0.179 | 0.189 |
| +12.25 | 0.163 | 0.184 | 0.189 |
| +12.50 | 0.161 | 0.187 | 0.187 |
| +12.75 | 0.158 | 0.185 | 0.187 |
| +13.00 | 0.155 | 0.178 | 0.187 |
| +13.25 | 0.153 | 0.167 | 0.188 |
| +13.50 | 0.152 | 0.155 | 0.186 |
| +13.75 | 0.151 | 0.145 | 0.179 |
| +14.00 | 0.152 | 0.137 | 0.171 |
| +14.25 | 0.153 | 0.131 | 0.171 |
| +14.50 | 0.153 | 0.13 | 0.18 |
| +14.75 | 0.153 | 0.135 | 0.188 |
| +15.00 | 0.154 | 0.144 | 0.185 |
| +15.25 | 0.155 | 0.152 | 0.174 |
| +15.50 | 0.158 | 0.153 | 0.164 |
| +15.75 | 0.16 | 0.149 | 0.158 |
| +16.00 | 0.162 | 0.146 | 0.159 |
| +16.25 | 0.162 | 0.148 | 0.163 |
| +16.50 | 0.163 | 0.153 | 0.168 |
| +16.75 | 0.165 | 0.158 | 0.169 |
| +17.00 | 0.168 | 0.162 | 0.164 |
| +17.25 | 0.17 | 0.168 | 0.154 |
| +17.50 | 0.173 | 0.176 | 0.145 |
| +17.75 | 0.174 | 0.18 | 0.144 |
| +18.00 | 0.177 | 0.18 | 0.148 |
| +18.25 | 0.179 | 0.178 | 0.148 |
| +18.50 |  | 0.172 |  |

#### S

The curves' zero, the half height of CaS's, lies at 52.78 eV on the scale with the file's constant. The cross-sections are in Mb per atom.

| Energy (eV) | Ca5Mg4H14S2 (F1) | CaS |
| --- | --- | --- |
| -4.90 | 0.000539 | 0.000529 |
| -4.65 | 0.000687 | 0.000662 |
| -4.40 | 0.000858 | 0.000841 |
| -4.15 | 0.00105 | 0.00106 |
| -3.90 | 0.00128 | 0.0013 |
| -3.65 | 0.00153 | 0.00156 |
| -3.40 | 0.00184 | 0.00186 |
| -3.15 | 0.0022 | 0.00221 |
| -2.90 | 0.00264 | 0.00264 |
| -2.65 | 0.00321 | 0.00324 |
| -2.40 | 0.00396 | 0.0041 |
| -2.15 | 0.00505 | 0.00551 |
| -1.90 | 0.00687 | 0.00793 |
| -1.65 | 0.0104 | 0.0118 |
| -1.40 | 0.0171 | 0.0176 |
| -1.15 | 0.0277 | 0.0258 |
| -0.90 | 0.0407 | 0.0373 |
| -0.65 | 0.0542 | 0.0518 |
| -0.40 | 0.0684 | 0.0684 |
| -0.15 | 0.0849 | 0.0872 |
| +0.10 | 0.104 | 0.107 |
| +0.35 | 0.124 | 0.124 |
| +0.60 | 0.143 | 0.135 |
| +0.85 | 0.159 | 0.145 |
| +1.10 | 0.169 | 0.159 |
| +1.35 | 0.174 | 0.179 |
| +1.60 | 0.177 | 0.194 |
| +1.85 | 0.177 | 0.195 |
| +2.10 | 0.175 | 0.183 |
| +2.35 | 0.172 | 0.165 |
| +2.60 | 0.168 | 0.149 |
| +2.85 | 0.163 | 0.141 |
| +3.10 | 0.159 | 0.145 |
| +3.35 | 0.153 | 0.155 |
| +3.60 | 0.146 | 0.161 |
| +3.85 | 0.142 | 0.161 |
| +4.10 | 0.14 | 0.155 |
| +4.35 | 0.14 | 0.149 |
| +4.60 | 0.142 | 0.15 |
| +4.85 | 0.144 | 0.165 |
| +5.10 | 0.146 | 0.184 |
| +5.35 | 0.146 | 0.194 |
| +5.60 | 0.145 | 0.187 |
| +5.85 | 0.142 | 0.167 |
| +6.10 | 0.138 | 0.144 |
| +6.35 | 0.134 | 0.126 |
| +6.60 | 0.13 | 0.115 |
| +6.85 | 0.124 | 0.104 |
| +7.10 | 0.117 | 0.0867 |
| +7.35 | 0.109 | 0.0696 |
| +7.60 | 0.103 | 0.0586 |
| +7.85 | 0.0985 | 0.0517 |
| +8.10 | 0.0954 | 0.046 |
| +8.35 | 0.0933 | 0.0427 |
| +8.60 | 0.0921 | 0.0437 |
| +8.85 | 0.0913 | 0.048 |
| +9.10 | 0.0896 | 0.0533 |
| +9.35 | 0.087 | 0.0569 |
| +9.60 | 0.0851 | 0.0602 |
| +9.85 | 0.0852 | 0.0688 |
| +10.10 | 0.0862 | 0.0841 |
| +10.35 | 0.0867 | 0.0981 |
| +10.60 | 0.0868 | 0.101 |
| +10.85 | 0.0876 | 0.0901 |
| +11.10 | 0.0896 | 0.0727 |
| +11.35 | 0.0921 | 0.0606 |
| +11.60 | 0.094 | 0.0603 |
| +11.85 | 0.0946 | 0.0691 |
| +12.10 | 0.0948 | 0.0792 |
| +12.35 | 0.0953 | 0.0831 |
| +12.60 | 0.0958 | 0.0803 |
| +12.85 | 0.0962 | 0.0781 |
| +13.10 | 0.0968 | 0.0838 |
| +13.35 | 0.0977 | 0.098 |
| +13.60 | 0.0981 | 0.115 |
| +13.85 | 0.0976 | 0.127 |
| +14.10 | 0.0966 | 0.133 |
| +14.35 | 0.0963 | 0.137 |
| +14.60 | 0.0968 | 0.147 |
| +14.85 | 0.0976 | 0.16 |
| +15.10 | 0.0988 | 0.169 |
| +15.35 | 0.0998 | 0.164 |
| +15.60 | 0.1 | 0.143 |
| +15.85 | 0.0999 | 0.114 |
| +16.10 | 0.0995 | 0.089 |
| +16.35 | 0.0999 | 0.0727 |
| +16.60 | 0.101 | 0.0632 |
| +16.85 | 0.102 | 0.0563 |
| +17.10 | 0.101 |  |
| +17.35 | 0.101 |  |
| +17.60 | 0.1 |  |

#### Ca

The curves' zero, the half height of Ca19Mg8H54's, lies at -34.24 eV on the scale with the file's constant. The cross-sections are in Mb per atom.

| Energy (eV) | Ca5Mg4H14S2 (F1) | Ca19Mg8H54 | CaS |
| --- | --- | --- | --- |
| -9.65 | 0 | 0 | 0 |
| -9.40 | 0 | 0.000114 | 0 |
| -9.15 | 0.0000892 | 0.000146 | 0 |
| -8.90 | 0.000115 | 0.000181 | 0 |
| -8.65 | 0.000146 | 0.000222 | 0 |
| -8.40 | 0.000181 | 0.000267 | 0 |
| -8.15 | 0.000223 | 0.000321 | 0 |
| -7.90 | 0.000275 | 0.000389 | 0 |
| -7.65 | 0.00034 | 0.000484 | 0.000105 |
| -7.40 | 0.000426 | 0.00063 | 0.00014 |
| -7.15 | 0.000551 | 0.000902 | 0.000193 |
| -6.90 | 0.000737 | 0.00144 | 0.000258 |
| -6.65 | 0.00101 | 0.00235 | 0.000343 |
| -6.40 | 0.00142 | 0.00337 | 0.00044 |
| -6.15 | 0.00204 | 0.00405 | 0.000558 |
| -5.90 | 0.00288 | 0.00423 | 0.000672 |
| -5.65 | 0.00384 | 0.00415 | 0.000774 |
| -5.40 | 0.0047 | 0.00435 | 0.000915 |
| -5.15 | 0.00558 | 0.00568 | 0.0011 |
| -4.90 | 0.00711 | 0.00885 | 0.00135 |
| -4.65 | 0.0098 | 0.0139 | 0.00167 |
| -4.40 | 0.0134 | 0.0202 | 0.00221 |
| -4.15 | 0.0171 | 0.0268 | 0.00311 |
| -3.90 | 0.0207 | 0.0324 | 0.0046 |
| -3.65 | 0.0239 | 0.0352 | 0.00694 |
| -3.40 | 0.0269 | 0.0353 | 0.0103 |
| -3.15 | 0.0296 | 0.0338 | 0.0147 |
| -2.90 | 0.0319 | 0.0319 | 0.0197 |
| -2.65 | 0.0338 | 0.0299 | 0.0244 |
| -2.40 | 0.0355 | 0.0283 | 0.0284 |
| -2.15 | 0.0373 | 0.0275 | 0.0331 |
| -1.90 | 0.0389 | 0.0279 | 0.0405 |
| -1.65 | 0.0403 | 0.029 | 0.0503 |
| -1.40 | 0.0414 | 0.0303 | 0.0606 |
| -1.15 | 0.0422 | 0.0319 | 0.0683 |
| -0.90 | 0.0426 | 0.0336 | 0.0712 |
| -0.65 | 0.0429 | 0.0355 | 0.0691 |
| -0.40 | 0.0443 | 0.0377 | 0.0645 |
| -0.15 | 0.0473 | 0.0401 | 0.0611 |
| +0.10 | 0.0519 | 0.0432 | 0.0608 |
| +0.35 | 0.0573 | 0.0478 | 0.0631 |
| +0.60 | 0.063 | 0.054 | 0.0665 |
| +0.85 | 0.0682 | 0.0616 | 0.0709 |
| +1.10 | 0.0724 | 0.07 | 0.0771 |
| +1.35 | 0.0752 | 0.0776 | 0.0838 |
| +1.60 | 0.0766 | 0.0825 | 0.0884 |
| +1.85 | 0.0772 | 0.0831 | 0.0901 |
| +2.10 | 0.0771 | 0.0797 | 0.0901 |
| +2.35 | 0.0761 | 0.0747 | 0.088 |
| +2.60 | 0.0746 | 0.0716 | 0.0829 |
| +2.85 | 0.0731 | 0.0714 | 0.076 |
| +3.10 | 0.0717 | 0.0734 | 0.0707 |
| +3.35 | 0.0701 | 0.076 | 0.0681 |
| +3.60 | 0.0682 | 0.0784 | 0.0651 |
| +3.85 | 0.0664 | 0.0803 | 0.0599 |
| +4.10 | 0.0652 | 0.0805 | 0.0538 |
| +4.35 | 0.0644 | 0.078 | 0.0477 |
| +4.60 | 0.0638 | 0.0736 | 0.0421 |
| +4.85 | 0.0634 | 0.0679 | 0.0386 |
| +5.10 | 0.0635 | 0.0628 | 0.0386 |
| +5.35 | 0.0638 | 0.0606 | 0.0422 |
| +5.60 | 0.0632 | 0.0616 | 0.0472 |
| +5.85 | 0.0616 | 0.063 | 0.0501 |
| +6.10 | 0.0599 | 0.0635 | 0.0503 |
| +6.35 | 0.0588 | 0.0634 | 0.052 |
| +6.60 | 0.0584 | 0.0622 | 0.0581 |
| +6.85 | 0.0583 | 0.0591 | 0.0644 |
| +7.10 | 0.0585 | 0.0555 | 0.0644 |
| +7.35 | 0.0588 | 0.054 | 0.0572 |
| +7.60 | 0.0591 | 0.0553 | 0.0478 |
| +7.85 | 0.0593 | 0.0576 | 0.0416 |
| +8.10 | 0.0592 | 0.0588 | 0.0414 |
| +8.35 | 0.0587 | 0.0588 | 0.0459 |
| +8.60 | 0.058 | 0.058 | 0.0506 |
| +8.85 | 0.0571 | 0.0564 | 0.0513 |
| +9.10 | 0.056 | 0.054 | 0.0484 |
| +9.35 | 0.055 | 0.0518 | 0.046 |
| +9.60 | 0.0543 | 0.0507 | 0.0466 |
| +9.85 | 0.0538 | 0.0509 | 0.0506 |
| +10.10 | 0.0534 | 0.052 | 0.0565 |
| +10.35 | 0.0531 | 0.054 | 0.0622 |
| +10.60 | 0.053 | 0.0561 | 0.067 |
| +10.85 | 0.0531 | 0.057 | 0.071 |
| +11.10 | 0.0531 | 0.0564 | 0.0735 |
| +11.35 | 0.0527 | 0.0548 | 0.0745 |
| +11.60 | 0.0521 | 0.0533 | 0.0736 |
| +11.85 | 0.0521 | 0.0522 | 0.0692 |
| +12.10 | 0.0525 | 0.052 | 0.0614 |
| +12.35 |  | 0.0524 | 0.0531 |
| +12.60 |  |  | 0.047 |

| Element | Phase | Fitted shift (eV) | The fit's uncertainty (eV) | Difference of image energies (eV) |
| --- | --- | --- | --- | --- |
| Ca | Ca5Mg4H14S2 (F1) | -0.22 | 0.35 | 0.09 |

| Element | Phase | Reference | Up to five most prominent maxima, in eV (height in Mb) | Misfit to the reference (%) | Shift that aligns them (eV) |
| --- | --- | --- | --- | --- | --- |
| Mg | Ca5Mg4H14S2 (F1) | Ca19Mg8H54 | +1.6 (0.248), +4.4 (0.286), +11.1 (0.175) | 18.1 | shapes differ |
| Mg | Ca19Mg8H54 | Ca19Mg8H54 | +0.6 (0.303), +4.6 (0.289), +6.5 (0.298), +8.9 (0.208), +12.5 (0.187) | the reference |  |
| Mg | MgH2 | Ca19Mg8H54 | +1.6 (0.367), +5.2 (0.242), +7.8 (0.244), +12.0 (0.189), +14.8 (0.188) | 19.4 | shapes differ |
| S | Ca5Mg4H14S2 (F1) | CaS | +1.7 (0.177), +5.3 (0.146) | 19.7 | shapes differ |
| S | CaS | CaS | +1.7 (0.197), +3.7 (0.162), +5.3 (0.194), +10.5 (0.101), +15.1 (0.169) | the reference |  |
| Ca | Ca5Mg4H14S2 (F1) | Ca19Mg8H54 | +1.9 (0.0772) | 12.1 | -0.22 ± 0.35 |
| Ca | Ca19Mg8H54 | Ca19Mg8H54 | -3.5 (0.0355), +1.8 (0.0834), +4.0 (0.0807), +8.2 (0.0589), +10.8 (0.057) | the reference |  |
| Ca | CaS | Ca19Mg8H54 | -0.9 (0.0712), +2.0 (0.0902), +6.9 (0.0654), +8.7 (0.0516), +11.4 (0.0745) | 27.9 | shapes differ |

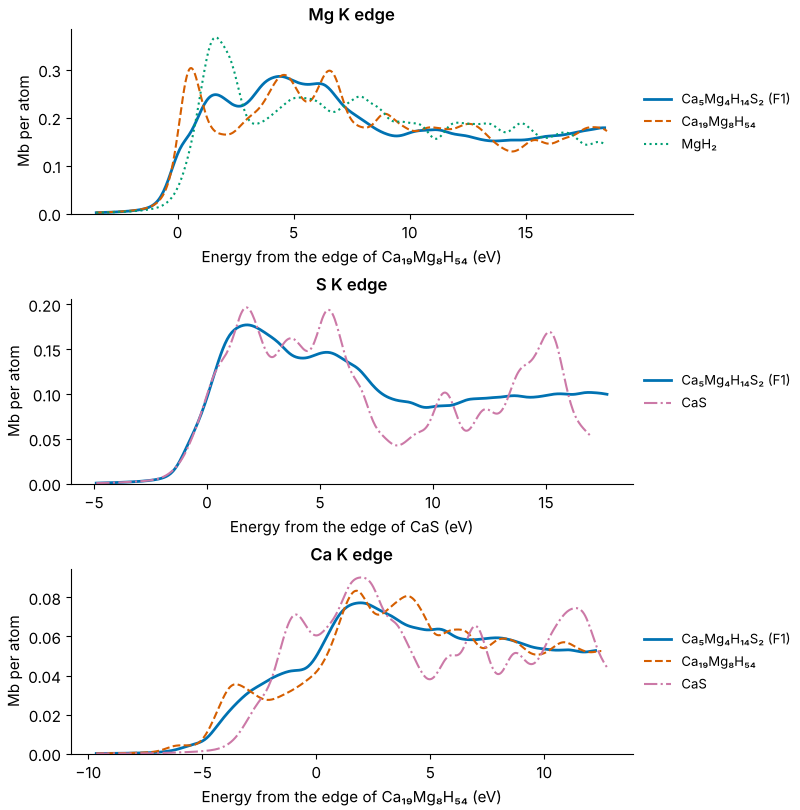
The K edges of a powder of Ca5Mg4H14S2 (F1) and of its competing phases, with a whole core hole, in r²SCAN. Lines are broadened by a Gaussian of 0.7 eV and a Lorentzian of 0.4 eV. The hole's lifetime isn't included, and would blur a heavy element's edge much more.

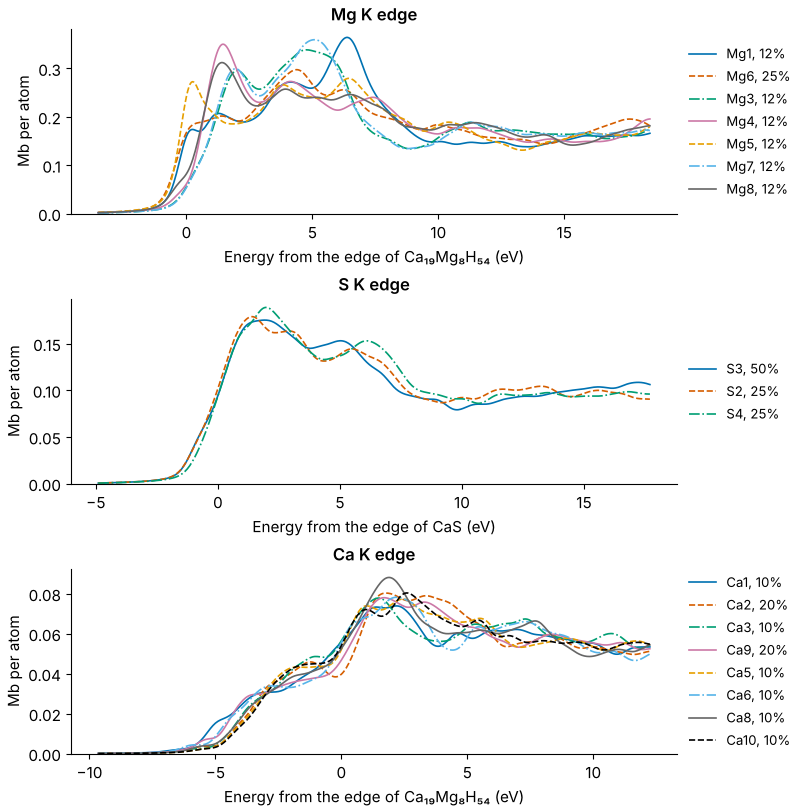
The K edges of single sites of Ca5Mg4H14S2 (F1-1), each with the share of the element's atoms that it stands for.

### Wall times

Each is the whole time from the start to the converged result. Like runs can differ several times over from one machine to another.

```
VASP, r²SCAN, ground state, a hole in Mg1's 1s and its K edge, Ca5Mg4H14S2 (F1-1), 100 atoms, 450 eV, 2×2×2 k-points, then 848 bands on 3×3×2: 36.8 min on 16 virtual CPU cores (AMD EPYC)
VASP, r²SCAN, ground state, a hole in Mg3's 1s and its K edge, Ca5Mg4H14S2 (F1-1), 100 atoms, 450 eV, 2×2×2 k-points, then 848 bands on 3×3×2: 28.5 min on 16 virtual CPU cores (AMD EPYC)
VASP, r²SCAN, ground state, a hole in Mg4's 1s and its K edge, Ca5Mg4H14S2 (F1-1), 100 atoms, 450 eV, 2×2×2 k-points, then 848 bands on 3×3×2: 24.5 min on 16 virtual CPU cores (Intel(R) Xeon(R) Processor)
VASP, r²SCAN, ground state, a hole in Mg5's 1s and its K edge, Ca5Mg4H14S2 (F1-1), 100 atoms, 450 eV, 2×2×2 k-points, then 848 bands on 3×3×2: 17.8 min on 16 virtual CPU cores (AMD EPYC)
VASP, r²SCAN, ground state, a hole in Mg6's 1s and its K edge, Ca5Mg4H14S2 (F1-1), 100 atoms, 450 eV, 2×2×2 k-points, then 848 bands on 3×3×2: 22.4 min on 16 virtual CPU cores (Intel(R) Xeon(R) Processor)
VASP, r²SCAN, ground state, a hole in Mg7's 1s and its K edge, Ca5Mg4H14S2 (F1-1), 100 atoms, 450 eV, 2×2×2 k-points, then 848 bands on 3×3×2: 31.8 min on 16 virtual CPU cores (AMD EPYC)
VASP, r²SCAN, ground state, a hole in Mg8's 1s and its K edge, Ca5Mg4H14S2 (F1-1), 100 atoms, 450 eV, 2×2×2 k-points, then 848 bands on 3×3×2: 22.9 min on 16 virtual CPU cores (Intel(R) Xeon(R) Processor)
VASP, r²SCAN, ground state, a hole in S2's 1s and its K edge, Ca5Mg4H14S2 (F1-1), 100 atoms, 450 eV, 2×2×2 k-points, then 832 bands on 3×3×2: 29.9 min on 16 virtual CPU cores (AMD EPYC)
VASP, r²SCAN, ground state, a hole in S3's 1s and its K edge, Ca5Mg4H14S2 (F1-1), 100 atoms, 450 eV, 2×2×2 k-points, then 832 bands on 3×3×2: 18.3 min on 16 virtual CPU cores (AMD EPYC)
VASP, r²SCAN, ground state, a hole in S4's 1s and its K edge, Ca5Mg4H14S2 (F1-1), 100 atoms, 450 eV, 2×2×2 k-points, then 832 bands on 3×3×2: 30.8 min on 16 virtual CPU cores (AMD EPYC)
VASP, r²SCAN, ground state, a hole in Ca1's 1s and its K edge, Ca5Mg4H14S2 (F1-1), 100 atoms, 450 eV, 2×2×2 k-points, then 832 bands on 3×3×2: 16.9 min on 16 virtual CPU cores (AMD EPYC)
VASP, r²SCAN, ground state, a hole in Ca2's 1s and its K edge, Ca5Mg4H14S2 (F1-1), 100 atoms, 450 eV, 2×2×2 k-points, then 832 bands on 3×3×2: 16.1 min on 16 virtual CPU cores (AMD EPYC)
VASP, r²SCAN, ground state, a hole in Ca3's 1s and its K edge, Ca5Mg4H14S2 (F1-1), 100 atoms, 450 eV, 2×2×2 k-points, then 832 bands on 3×3×2: 20.2 min on 16 virtual CPU cores (AMD EPYC)
VASP, r²SCAN, ground state, a hole in Ca5's 1s and its K edge, Ca5Mg4H14S2 (F1-1), 100 atoms, 450 eV, 2×2×2 k-points, then 832 bands on 3×3×2: 26.3 min on 16 virtual CPU cores (AMD EPYC)
VASP, r²SCAN, ground state, a hole in Ca6's 1s and its K edge, Ca5Mg4H14S2 (F1-1), 100 atoms, 450 eV, 2×2×2 k-points, then 832 bands on 3×3×2: 36.4 min on 16 virtual CPU cores (AMD EPYC)
VASP, r²SCAN, ground state, a hole in Ca8's 1s and its K edge, Ca5Mg4H14S2 (F1-1), 100 atoms, 450 eV, 2×2×2 k-points, then 832 bands on 3×3×2: 18.9 min on 16 virtual CPU cores (AMD EPYC)
VASP, r²SCAN, ground state, a hole in Ca9's 1s and its K edge, Ca5Mg4H14S2 (F1-1), 100 atoms, 450 eV, 2×2×2 k-points, then 832 bands on 3×3×2: 34.9 min on 16 virtual CPU cores (AMD EPYC)
VASP, r²SCAN, ground state, a hole in Ca10's 1s and its K edge, Ca5Mg4H14S2 (F1-1), 100 atoms, 450 eV, 2×2×2 k-points, then 832 bands on 3×3×2: 18.8 min on 16 virtual CPU cores (AMD EPYC)
VASP, r²SCAN, ground state, a hole in Mg1's 1s and its K edge, Ca19Mg8H54, 81 atoms, 450 eV, 2×2×2 k-points, then 624 bands on 3×3×3: 5.1 min on 16 virtual CPU cores (AMD EPYC)
VASP, r²SCAN, ground state, a hole in Ca1's 1s and its K edge, Ca19Mg8H54, 81 atoms, 450 eV, 2×2×2 k-points, then 624 bands on 3×3×3: 14.7 min on 16 virtual CPU cores (AMD EPYC)
VASP, r²SCAN, ground state, a hole in Ca2's 1s and its K edge, Ca19Mg8H54, 81 atoms, 450 eV, 2×2×2 k-points, then 624 bands on 3×3×3: 6.6 min on 16 virtual CPU cores (AMD EPYC)
VASP, r²SCAN, ground state, a hole in Ca3's 1s and its K edge, Ca19Mg8H54, 81 atoms, 450 eV, 2×2×2 k-points, then 624 bands on 3×3×3: 8.1 min on 16 virtual CPU cores (AMD EPYC)
VASP, r²SCAN, ground state, a hole in Mg1's 1s and its K edge, MgH2, 48 atoms, 450 eV, 3×3×3 k-points, then 320 bands on 4×4×4: 4.2 min on 16 virtual CPU cores (AMD EPYC)
VASP, r²SCAN, ground state, a hole in S1's 1s and its K edge, CaS, 26 atoms, 450 eV, 2×2×2 k-points, then 432 bands on 4×4×4: 10.8 min on 16 virtual CPU cores (AMD EPYC)
VASP, r²SCAN, ground state, a hole in Ca1's 1s and its K edge, CaS, 26 atoms, 450 eV, 2×2×2 k-points, then 432 bands on 4×4×4: 6.5 min on 16 virtual CPU cores (AMD EPYC)
```

## Surface energies, cleavage and equilibrium shape of Ca₅Mg₄H₁₄S₂, polymorph F1

### Set-up

The slabs are cut from polymorph F1, in its state F1-1, as DFT relaxed it. Miller indices refer to the conventional P1 cell with a = 7.296, b = 9.063 and c = 9.837 Å, α = 75.2°, β = 79.3° and γ = 78.3°.

A face's energy γ is what it costs to make a unit of its area, found from a slab with two faces: γ = (E_slab − N e_crystal)/2A, where the slab has N atoms and A is the area of one side. It sets which faces a crystal shows, where it cleaves, and how much small particles or thin films pay for their surface.

The many faces and cuts are ranked first in PET-MAD, an open machine-learned potential trained on r²SCAN, with the D3 dispersion correction added. The faces tried are the lattice's densest planes and those whose planes of atoms lie furthest apart. Each is cut between every two planes of atoms, through a plane whose atoms can be shared between the two sides, and along the path that breaks the weakest bonds, which needn't be flat. Every slab has the crystal's own composition. The lowest cuts are relaxed with their middle held, first in their own symmetry and then after a random shake of 0.1 Å.

### The ranking in PET-MAD

| Face | Spacing of lattice planes (Å) | Widest empty space between planes of atoms (Å) | Faces of its kind, with their opposites |
| --- | --- | --- | --- |
| (001) | 9.41 | 0.85 | 2 |
| (010) | 8.64 | 1.28 | 2 |
| (011) | 7.24 | 0.64 | 2 |
| (100) | 7.07 | 0.50 | 2 |
| (101) | 6.08 | 0.44 | 2 |
| (110) | 5.97 | 0.40 | 2 |
| (111) | 5.82 | 0.41 | 2 |
| (0 1 −1) | 5.75 | 0.88 | 2 |
| (1 0 −1) | 5.30 | 0.64 | 2 |
| (1 −1 0) | 5.08 | 0.42 | 2 |
| (411) | 1.82 | 0.90 | 2 |
| (1 2 −1) | 3.34 | 0.64 | 2 |

(411) gave no usable slab, being too large or rejected as below.

For the cuts that were relaxed the program returned the following, with energies in J/m². Each relaxation has at most 90 steps, and a shake is kept only if it gains over 0.02 J/m² and 4%. A result is rejected if an atom moves over 3 Å, atoms come too close, the slab swells by 2.4 Å or its surface energy falls below −0.03 J/m², which may also drop a real reconstruction. Broken bonds are counted for one surface cell, whose area is given. A bond's cutoff is put in the widest gap among that pair's distances in the crystal, between 1.15 and 1.4 times the shortest, which gives 2.93 Å for Ca–H, 2.29 Å for Mg–H, 3.25 Å for Mg–S and 3.45 Å for Ca–S.

| Face | Atoms | Area (Å²) | Like sides | Broken bonds | Largest move (Å) | As cut | Relaxed | Shaken |
| --- | --- | --- | --- | --- | --- | --- | --- | --- |
| (001) | 50 | 64.8 | no | 5 Ca–H, 4 Mg–H | 1.07 | 0.833 | 0.657 | 0.657 |
| (1 −1 0) | 100 | 119.9 | no | 16 Ca–H, 3 Mg–H, 3 Ca–S, 3 Mg–S | 0.82 | 0.906 | 0.703 | 0.703 |
| (1 −1 0) | 200 | 239.8 | no | 31 Ca–H, 7 Mg–H, 6 Ca–S, 6 Mg–S | 1.44 | 0.951 | 0.716 | 0.716 |
| (0 1 −1) | 100 | 106.0 | no | 13 Ca–H, 2 Mg–H, 8 Ca–S | 1.95 | 1.067 | 0.721 | 0.721 |
| (1 −1 0) | 100 | 119.9 | no | 4 Mg–H, 15 Ca–H, 3 Ca–S, 3 Mg–S | 1.42 | 1.001 | 0.742 | 0.742 |
| (1 −1 0) | 100 | 119.9 | no | 16 Ca–H, 5 Mg–H, 3 Ca–S, 3 Mg–S | 1.51 | 1.079 | 0.758 | 0.758 |
| (111) | 100 | 104.7 | no | 3 Mg–H, 13 Ca–H, 3 Ca–S, 3 Mg–S | 0.54 | 1.045 | 0.777 | 0.777 |
| (111) | 200 | 209.4 | no | 6 Mg–H, 27 Ca–H, 6 Ca–S, 6 Mg–S | 0.94 | 1.066 | 0.777 | 0.777 |
| (001) | 50 | 64.8 | no | 8 Ca–H, 3 Mg–H | 2.12 | 1.043 | 0.781 | 0.781 |
| (111) | 100 | 104.7 | no | 16 Ca–H, 3 Mg–H, 3 Ca–S, 3 Mg–S | 2.16 | 1.146 | 0.783 | 0.783 |
| (111) | 100 | 104.7 | no | 14 Ca–H, 3 Mg–H, 3 Ca–S, 3 Mg–S | 1.05 | 1.089 | 0.789 | 0.789 |
| (111) | 200 | 209.4 | no | 25 Ca–H, 7 Mg–H, 6 Ca–S, 6 Mg–S | 2.83 | 1.071 | 0.790 | 0.790 |
| (011) | 100 | 84.2 | no | 12 Ca–H, 1 Ca–S, 4 Mg–H, 4 Mg–S | 1.11 | 1.384 | 0.793 | 0.793 |
| (010) | 100 | 70.5 | no | 5 Ca–S, 2 Mg–S, 7 Ca–H, 2 Mg–H | 2.13 | 1.119 | 0.820 | 0.812 |
| (100) | 100 | 86.2 | no | 11 Ca–H, 3 Mg–H, 3 Ca–S, 3 Mg–S | 1.03 | 1.142 | 0.824 | 0.824 |
| (010) | 200 | 141.0 | no | 10 Ca–S, 4 Mg–S, 14 Ca–H, 4 Mg–H | 1.18 | 1.119 | 0.831 | 0.831 |
| (010) | 100 | 70.5 | no | 5 Ca–S, 2 Mg–S, 7 Ca–H, 2 Mg–H | 0.95 | 1.119 | 0.837 | 0.837 |
| (010) | 200 | 141.0 | no | 10 Ca–S, 4 Mg–S, 14 Ca–H, 4 Mg–H | 0.95 | 1.119 | 0.837 | 0.837 |
| (001) | 50 | 64.8 | no | 7 Mg–H, 5 Ca–H | 0.60 | 1.103 | 0.838 | 0.838 |
| (110) | 100 | 102.1 | no | 3 Mg–H, 16 Ca–H, 3 Mg–S, 3 Ca–S | 0.80 | 1.172 | 0.857 | 0.857 |
| (110) | 200 | 204.2 | no | 11 Mg–H, 6 Mg–S, 27 Ca–H, 6 Ca–S | 2.45 | 1.358 | 0.858 | 0.853 |
| (100) | 100 | 86.2 | no | 11 Ca–H, 4 Mg–H, 3 Mg–S, 3 Ca–S | 1.52 | 1.216 | 0.859 | 0.859 |
| (100) | 200 | 172.4 | no | 22 Ca–H, 8 Mg–H, 6 Mg–S, 6 Ca–S | 1.52 | 1.216 | 0.859 | 0.859 |
| (011) | 100 | 84.2 | no | 11 Ca–H, 5 Ca–S, 4 Mg–H | 2.28 | 1.393 | 0.859 | 0.859 |
| (001) | 50 | 64.8 | no | 2 Ca–H, 4 Mg–H, 6 Ca–S | 0.59 | 1.076 | 0.860 | 0.860 |
| (011) | 100 | 84.2 | no | 11 Ca–H, 5 Ca–S, 4 Mg–H | 2.28 | 1.386 | 0.861 | 0.861 |
| (100) | 100 | 86.2 | no | 11 Ca–H, 4 Mg–H, 3 Mg–S, 3 Ca–S | 0.74 | 1.199 | 0.863 | 0.863 |
| (110) | 100 | 102.1 | no | 16 Ca–H, 3 Mg–H, 3 Mg–S, 3 Ca–S | 1.69 | 1.172 | 0.870 | 0.870 |
| (100) | 100 | 86.2 | no | 12 Ca–H, 3 Mg–H, 3 Mg–S, 3 Ca–S | 0.64 | 1.140 | 0.876 | 0.876 |
| (0 1 −1) | 100 | 106.0 | no | 17 Ca–H, 3 Mg–H, 6 Ca–S | 1.28 | 1.262 | 0.878 | 0.878 |
| (110) | 100 | 102.1 | no | 6 Mg–H, 15 Ca–H, 3 Mg–S, 3 Ca–S | 1.32 | 1.260 | 0.898 | 0.898 |
| (100) | 100 | 86.2 | no | 13 Ca–H, 3 Mg–H, 3 Mg–S, 3 Ca–S | 0.83 | 1.266 | 0.910 | 0.910 |
| (1 0 −1) | 100 | 114.9 | no | 16 Ca–H, 6 Mg–H, 3 Ca–S, 3 Mg–S | 1.80 | 1.276 | 0.922 | 0.922 |
| (0 1 −1) | 100 | 106.0 | no | 8 Mg–H, 4 Mg–S, 7 Ca–H, 4 Ca–S | 1.28 | 1.242 | 0.927 | 0.927 |
| (0 1 −1) | 100 | 106.0 | no | 4 Mg–S, 8 Mg–H, 7 Ca–H, 4 Ca–S | 1.27 | 1.247 | 0.932 | 0.932 |
| (110) | 100 | 102.1 | no | 5 Mg–H, 3 Mg–S, 14 Ca–H, 3 Ca–S | 1.96 | 1.330 | 0.936 | 0.936 |
| (1 0 −1) | 100 | 114.9 | no | 7 Mg–H, 14 Ca–H, 5 Ca–S, 3 Mg–S | 1.98 | 1.480 | 0.936 | 0.936 |
| (1 0 −1) | 100 | 114.9 | no | 14 Ca–H, 7 Mg–H, 3 Mg–S, 5 Ca–S | 1.71 | 1.463 | 0.950 | 0.950 |
| (1 2 −1) | 150 | 182.4 | no | 24 Ca–H, 11 Mg–H, 3 Mg–S, 9 Ca–S | 1.70 | 1.362 | 0.960 | 0.937 |
| (1 0 −1) | 100 | 114.9 | no | 3 Mg–S, 6 Mg–H, 15 Ca–H, 5 Ca–S | 1.47 | 1.318 | 0.991 | 0.991 |
| (001) | 50 | 64.8 | no | 12 Ca–H, 1 Mg–H, 6 Ca–S | 2.22 | 1.514 | 1.016 (cut to 40 steps, as more were rejected) | rejected |
| (1 2 −1) | 150 | 182.4 | no | 29 Ca–H, 5 Mg–H, 10 Ca–S, 3 Mg–S | 2.27 | 1.362 | 1.016 | 1.016 |
| (011) | 100 | 84.2 | no | 14 Ca–H, 6 Ca–S | 2.01 | 1.769 | 1.029 | 1.029 |
| (1 2 −1) | 150 | 182.4 | no | 24 Ca–H, 10 Mg–H, 6 Ca–S, 5 Mg–S | 1.22 | 1.376 | 1.052 | 1.052 |
| (101) | 100 | 100.2 | no | 15 Ca–H, 4 Mg–H, 3 Mg–S, 5 Ca–S | 1.54 | 1.506 | 1.052 | 1.052 |
| (101) | 200 | 200.4 | no | 30 Ca–H, 12 Mg–H, 9 Ca–S, 6 Mg–S | 2.57 | 1.754 | 1.053 | 1.050 |
| (010) | 100 | 70.5 | no | 8 Ca–H, 1 Mg–H, 8 Ca–S | 2.47 | 1.526 | 1.056 | 1.056 |
| (101) | 100 | 100.2 | no | 3 Ca–S, 3 Mg–S, 14 Ca–H, 7 Mg–H | 2.75 | 1.500 | 1.071 | 1.071 |
| (101) | 200 | 200.4 | no | 30 Ca–H, 12 Mg–H, 9 Ca–S, 6 Mg–S | 2.81 | 1.762 | 1.080 | 1.080 |
| (011) | 100 | 84.2 | no | 7 Ca–H, 5 Mg–H, 6 Ca–S | 1.37 | 1.511 | 1.087 | 1.087 |
| (110) | 100 | 102.1 | no | 3 Mg–H, 16 Ca–H, 4 Ca–S, 3 Mg–S | 1.22 | 1.491 | 1.097 | 1.097 |
| (1 0 −1) | 100 | 114.9 | no | 23 Ca–H, 3 Mg–H, 3 Mg–S, 4 Ca–S | 1.66 | 1.593 | 1.133 | 1.133 |
| (1 0 −1) | 100 | 114.9 | no | 3 Mg–S, 5 Mg–H, 17 Ca–H, 5 Ca–S | 1.41 | 1.538 | 1.186 | 1.186 |
| (101) | 100 | 100.2 | no | 3 Mg–H, 18 Ca–H, 4 Ca–S, 3 Mg–S | 2.02 | 1.655 | 1.263 | 1.263 |
| (010) | 100 | 70.5 | no | 11 Ca–H, 8 Ca–S | 0.73 | 1.877 | 1.279 (cut to 15 steps, as more were rejected) | rejected |
| (0 1 −1) | 100 | 106.0 | no | 12 Ca–S, 20 Ca–H | 2.25 | 1.848 | 1.360 | 1.360 |
| (1 2 −1) | 150 | 182.4 | no | 14 Ca–S, 36 Ca–H, 3 Mg–H, 3 Mg–S | 1.51 | 1.767 | 1.399 (cut to 15 steps, as more were rejected) | rejected |
| (001) | 50 | 64.8 | no | 15 Ca–H, 6 Ca–S | 1.12 | 1.902 | 1.407 (cut to 40 steps, as more were rejected) | rejected |

A face's best cut is its lowest, though a tie within 5% goes to one with like sides, and then to the one with fewest atoms. The whole ranking took 25 minutes on a machine with 16 CPU cores.

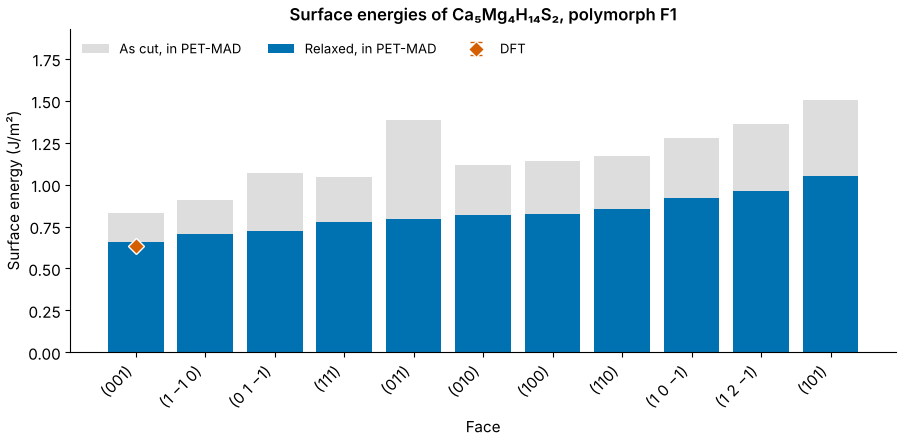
The energy of each face's best cut, before and after relaxing in PET-MAD, and in DFT for the faces that were run there, with their numerical errors where those are larger than the markers.

### The equilibrium shape

By Wulff's construction, the shape of least surface energy for its volume has each face at a distance from the centre in proportion to its γ. A face whose plane lies outside the others' doesn't appear. Where a slab's sides differ, both get their mean energy.

| Face | γ (J/m²) | Share of the area |
| --- | --- | --- |
| (001) | 0.657 | 23% |
| (1 −1 0) | 0.703 | 20% |
| (0 1 −1) | 0.721 | 12% |
| (111) | 0.777 | 15% |
| (011) | 0.793 | 9% |
| (010) | 0.820 | 6% |
| (100) | 0.824 | 6% |
| (110) | 0.857 | 7% |
| (1 0 −1) | 0.922 | 2% |
| (1 2 −1) | 0.960 | none |
| (101) | 1.052 | none |

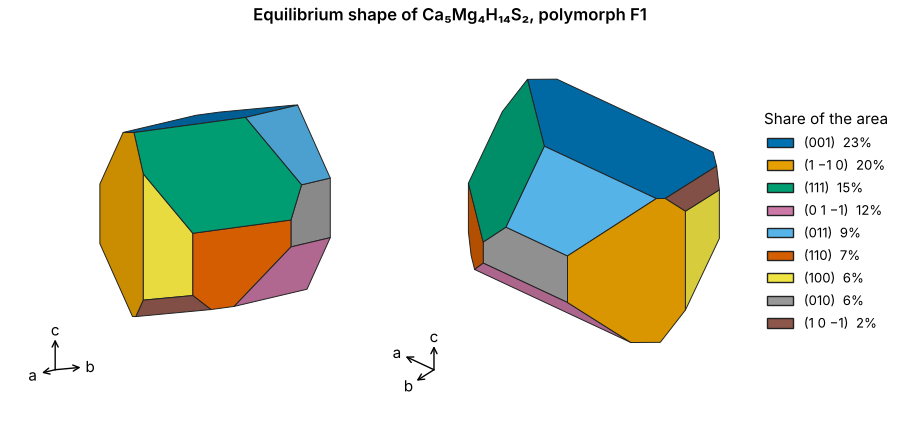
The equilibrium shape by Wulff's construction from PET-MAD's surface energies, seen from two directions. Faces that symmetry makes equal share a colour with their opposites, and the arrows are the cell's edges. It lacks (411), which gave no usable slab.

The mean over the area is Σ share × γ = 0.744 J/m², and the faces' spread about it is 9% of that. With the distances in units of γ, the shape has an area of 9.312 and a volume of 2.31, so its shape factor A/V^(2/3) is 5.33, against (36π)^(1/3) = 4.84 for a sphere. The crystal has 12.19 Å³ an atom, so a particle whose volume is that of a cube of side L has a surface energy per atom of 46.45 meV/Å² × 5.33 × 12.19 Å³/L, which is 60 meV for 5 nm, 15 meV for 20 nm and 3 meV for 100 nm.

### Slabs in DFT

The face (001) is calculated in r²SCAN+rVV10, in VASP with a 600 eV cutoff. Each run starts from PET-MAD's slab. After each DFT point, the next geometry is the least of PET-MAD's energy with its slope corrected to DFT's forces, within 0.2 Å.

#### The (001) face

The slab has 50 atoms in 1 repeat of the crystal, and as cut is 8.9 Å thick between its outermost atoms, with 15.0 Å of vacuum. Its surface cell is 7.296 by 9.063 Å at 78.3°, with an area of 64.76 Å², and its k-mesh is 3×2×1. The cut breaks 5 Ca–H bonds and 4 Mg–H bonds in each surface cell. For speed the projectors are applied in real space, here and in the crystal's run. Its two sides differ, so a dipole correction is applied, and the energy is the mean of the two. The 14 atoms nearest the middle are held.

The crystal itself is calculated first, in a cell with the same surface vectors and a 3×2×2 mesh, so that errors of the mesh cancel. VASP printed:

```
  FREE ENERGIE OF THE ION-ELECTRON SYSTEM (eV)
  ---------------------------------------------------
  free  energy   TOTEN  =      -313.78244992 eV

  energy  without entropy=     -313.78244992  energy(sigma->0) =     -313.78244992

 POSITION                                       TOTAL-FORCE (eV/Angst)
 -----------------------------------------------------------------------------------
      6.91259      6.71043      3.54243        -0.001166     -0.001326     -0.000187
      8.98894      7.64010      2.61301        -0.000336     -0.000269      0.002700
      7.16314      2.23109      1.15402        -0.000769      0.001029     -0.003214
      7.20823      8.18636      5.89346        -0.000263     -0.000546     -0.000670
      5.33987      9.30464      4.45294        -0.001286     -0.000692      0.000673
      7.10984      4.56049      1.95279        -0.000869      0.001178     -0.002634
      5.34615      4.82945      4.19276         0.002089      0.000676     -0.000179
      3.48104      2.91877      4.69456        -0.002501      0.010426     -0.013802
      7.26344      5.71371      5.50481        -0.001006     -0.007855     -0.000926
      1.69605      1.90015      3.04638         0.004653     -0.003423      0.003481
      7.21273      3.13073      5.02176         0.000342     -0.002168      0.003597
      1.70121      5.95987      0.42542         0.000716     -0.003071     -0.003560
      3.55615      4.04923      8.75783        -0.000324     -0.003544      0.000340
      3.05272      9.08055      1.14201        -0.001420     -0.002591     -0.002230
      3.42751      5.65985      5.50146         0.000325     -0.001507      0.000829
      3.77080      6.68818      3.55069         0.000183     -0.001265     -0.000009
      3.52007      2.15599      1.14163         0.000011      0.001545     -0.001609
      3.48912      8.17944      5.90229         0.000198     -0.001181      0.001238
      9.00116      9.46445      4.41522        -0.000047      0.002232      0.000887
      3.57157      4.51583      1.94742         0.000439     -0.001247      0.001436
      1.69734      5.07024      3.71306        -0.000969     -0.000666     -0.000118
      5.33456      1.88754      3.06424        -0.005097     -0.001847      0.005047
      1.76109      3.63288      6.75147         0.001004      0.000513     -0.000817
      5.34172      8.36108      1.63543        -0.000457      0.002070     -0.002737
      5.29004      3.60359      6.78897        -0.001044     -0.000080     -0.001572
      5.33660      5.91854      0.44697        -0.000589      0.003434     -0.001652
      7.13712      4.03018      8.67024        -0.000013     -0.006614     -0.006290
      7.62536      9.09827      1.13645         0.000702     -0.001494     -0.002470
      7.15574      0.82117      2.48607         0.000604      0.001252     -0.002578
      7.14626      4.68481      3.85217        -0.001743      0.005375      0.005416
      7.19876      8.13749      7.83596         0.000916      0.002994      0.000639
      7.15862      4.57107      6.90302        -0.000012     -0.007067     -0.003518
      3.51834      1.15321      2.73002         0.001405     -0.000726     -0.001289
      3.54351      4.65347      3.85960         0.002119      0.004275      0.000478
      3.50513      8.14743      7.84509        -0.000786      0.000826      0.004301
      3.52094      4.73201      7.04727         0.000719     -0.002738     -0.000037
      5.35824      9.92769      7.72580        -0.002583     -0.003436      0.007352
      9.00380      6.34947      8.06212         0.000793      0.005591      0.000551
      8.99354      9.95061      7.74617         0.000587      0.004071     -0.006541
      5.34913      6.36212      7.98925        -0.000724     -0.001593      0.008793
      9.00167      2.87436      8.87567         0.001963      0.006780      0.005825
      1.67431      3.55482      0.89730         0.000780     -0.003618      0.004043
      5.34771      7.04234      5.12078        -0.000421      0.001163     -0.003517
      7.18373      6.92616      1.36485         0.000836     -0.001025      0.005059
      1.68495      1.66005      5.42842        -0.002176     -0.003135     -0.005625
      5.33664      2.77479      8.98789        -0.001244      0.009663      0.008324
      5.35593      3.53437      0.81743         0.001194     -0.004619      0.002836
      8.99461      7.14259      4.83709         0.001256      0.000806     -0.002582
      3.50196      6.92139      1.37413         0.000991      0.001487      0.004054
      5.35222      1.69302      5.42753         0.003017      0.001955     -0.007536
 -----------------------------------------------------------------------------------
    total drift:                                0.005421      0.001285     -0.006562
```

Its 50 atoms have −313.7824 eV, or −6.27565 eV each, and its largest force is 0.017 eV/Å. Those leftover forces are taken off the slab's, and the work that they do is added back to its energy, so that only the face moves the atoms.

The slab's point 1:

```
       N       E                     dE             d eps       ncg     rms          rms(c)
DAV:   1    -0.308655606785E+03   -0.30866E+03   -0.60162E+00  1392   0.841E+00    0.226E+00
DAV:   2    -0.308683676656E+03   -0.28070E-01   -0.39753E-01  1880   0.299E+00    0.243E+00
DAV:   3    -0.308679443666E+03    0.42330E-02   -0.12732E-02  1904   0.554E-01    0.242E+00
DAV:   4    -0.308654001139E+03    0.25443E-01   -0.27139E-02  1864   0.601E-01    0.131E+00
DAV:   5    -0.308644632119E+03    0.93690E-02   -0.56299E-02  1968   0.760E-01    0.338E-01
DAV:   6    -0.308644760303E+03   -0.12818E-03   -0.34830E-03  1808   0.260E-01    0.262E-01
DAV:   7    -0.308644629500E+03    0.13080E-03   -0.70131E-04  1584   0.940E-02    0.148E-01
DAV:   8    -0.308644681379E+03   -0.51879E-04   -0.28011E-04  1608   0.525E-02    0.499E-02
DAV:   9    -0.308644762045E+03   -0.80665E-04   -0.80395E-05  1296   0.363E-02    0.290E-02
DAV:  10    -0.308644874659E+03   -0.11261E-03   -0.11951E-04  1328   0.341E-02    0.267E-02
DAV:  11    -0.308644948664E+03   -0.74006E-04   -0.35862E-05  1400   0.261E-02    0.137E-02
DAV:  12    -0.308645056090E+03   -0.10743E-03   -0.15256E-04  1184   0.381E-02    0.210E-02
DAV:  13    -0.308645122557E+03   -0.66467E-04   -0.15510E-04  1368   0.374E-02    0.129E-02
DAV:  14    -0.308645169051E+03   -0.46494E-04   -0.32340E-05  1360   0.211E-02    0.662E-03
DAV:  15    -0.308645201292E+03   -0.32241E-04   -0.53297E-05  1072   0.234E-02    0.677E-03
DAV:  16    -0.308645214408E+03   -0.13116E-04   -0.29613E-05  1376   0.204E-02
   1 F= -.30864521E+03 E0= -.30864521E+03  d E =-.122941E-32

  FREE ENERGIE OF THE ION-ELECTRON SYSTEM (eV)
  ---------------------------------------------------
  free  energy   TOTEN  =      -308.64521441 eV

  energy  without entropy=     -308.64521441  energy(sigma->0) =     -308.64521441

 dipolmoment           0.000000      0.000000      0.028573 electrons x Angstroem

 POSITION                                       TOTAL-FORCE (eV/Angst)
 -----------------------------------------------------------------------------------
      7.16132      6.73182      7.46441         0.022176     -0.025244      0.012371
      3.53748      6.67764      7.46720        -0.015892     -0.016512      0.016010
      1.68331      4.61579      7.43767         0.020955      0.054476      0.009196
      5.36848      4.62486      7.50135        -0.013319      0.057787     -0.013192
      7.17070      0.65754      8.45742        -0.001421     -0.105651     -0.045799
      3.51085      0.56909      8.51114         0.010994     -0.078454     -0.074422
      3.52358      3.05943      8.75139        -0.007326      0.064308     -0.004149
      7.17079      3.22092      9.03761         0.003664      0.039320     -0.031795
      3.48939      5.68244      9.47722         0.002869      0.005440     -0.002900
      7.20356      5.74222      9.48439         0.010109      0.020217     -0.002757
      7.19444      8.19481      9.89797         0.008188     -0.016908     -0.050719
      3.50715      8.19415      9.90237        -0.005939     -0.017276     -0.040948
      1.76109      3.63288     10.71904        -0.003494      0.064567      0.050548
      5.29004      3.60359     10.75654        -0.017720      0.025510      0.100496
      7.13712      4.03018     12.63781        -0.002645      0.024605      0.127391
      3.55615      4.04923     12.72540         0.004790      0.017939      0.113556
      3.52846      8.17216     13.72018         0.000689     -0.027414      0.045600
      7.17800      8.11177     13.77008         0.003042      0.010715      0.001245
      7.65679      2.29217     14.46258        -0.027787      0.009743      0.035194
      5.35850      4.23888     14.73252        -0.003728     -0.001089      0.004014
      3.04416      2.27065     14.45392         0.023279      0.013144      0.038631
      1.70486      4.33924     14.76066         0.001046      0.016274     -0.026920
      5.34106      1.45206     15.06583         0.007022      0.015690      0.075789
      5.35789      6.79760     15.26416         0.002756      0.089390     -0.036819
      1.69918      6.85570     15.26477        -0.004979      0.089909     -0.029324
      1.70807      0.75749     16.09550        -0.000877      0.011031     -0.087614
      3.58636      3.11517     16.85199        -0.029743     -0.024824     -0.060628
      7.10592      3.09686     16.86751         0.052206     -0.025322     -0.060671
      7.17853      4.81272      7.84087         0.005962     -0.064304      0.008735
      3.52434      4.74778      7.84663        -0.029212     -0.055021     -0.008715
      7.15862      4.57107     10.87059        -0.103816     -0.061446     -0.099764
      3.52094      4.73201     11.01484         0.118989     -0.070633     -0.153567
      7.19876      8.13749     11.80353        -0.115659      0.011546     -0.130170
      3.50513      8.14743     11.81266         0.119783      0.037181     -0.242926
      1.71353      2.69822     15.88598        -0.018629      0.081517      0.104190
      5.35341      3.01875     16.17952        -0.007090      0.038904      0.065464
      3.52550      1.05158     11.69337         0.043965      0.025720      0.160842
      7.16079      1.07450     11.71374        -0.041350     -0.026587      0.059501
      5.34913      6.36212     11.95682         0.011457      0.008871      0.050806
      1.70823      6.34947     12.02969        -0.013080     -0.051479     -0.147004
      1.70531      7.26474      8.88050        -0.004988      0.103392     -0.061196
      5.34880      7.24332      8.92561         0.000115      0.068869     -0.011529
      5.32562      1.68081      9.40439         0.002625     -0.060440      0.001976
      1.71366      1.68244      9.39201         0.000036     -0.058258     -0.002869
      1.70610      2.87436     12.84324         0.001689      0.028756      0.091483
      5.33664      2.77479     12.95546        -0.005666      0.002771      0.045416
      7.19713      5.80452     14.21208        -0.023349     -0.023413      0.053212
      3.50581      5.81315     14.24759         0.018112     -0.003508      0.084838
      7.20217      0.15461     14.65177         0.052672     -0.107573      0.043088
      3.49009      0.13363     14.64410        -0.051482     -0.116236      0.026806
 -----------------------------------------------------------------------------------
    total drift:                               -0.001089      0.001603      0.008481
```

The slab's point 2, which is its lowest:

```
       N       E                     dE             d eps       ncg     rms          rms(c)
DAV:   1    -0.308380438974E+03   -0.30838E+03   -0.64980E+01  1264   0.499E+01    0.211E+00
DAV:   2    -0.308687744684E+03   -0.30731E+00   -0.23242E+00  1424   0.494E+00    0.105E+00
DAV:   3    -0.308687147932E+03    0.59675E-03   -0.52045E-02  1872   0.110E+00    0.859E-01
DAV:   4    -0.308679574173E+03    0.75738E-02   -0.56147E-03  1704   0.328E-01    0.482E-01
DAV:   5    -0.308676449473E+03    0.31247E-02   -0.94292E-03  1616   0.356E-01    0.115E-01
DAV:   6    -0.308676987766E+03   -0.53829E-03   -0.31879E-03  1816   0.199E-01    0.865E-02
DAV:   7    -0.308677088486E+03   -0.10072E-03   -0.13539E-04  1648   0.445E-02    0.560E-02
DAV:   8    -0.308677191824E+03   -0.10334E-03   -0.74950E-05  1416   0.299E-02    0.335E-02
DAV:   9    -0.308677338247E+03   -0.14642E-03   -0.70784E-05  1296   0.357E-02    0.948E-03
DAV:  10    -0.308677407912E+03   -0.69664E-04   -0.41599E-05  1400   0.234E-02    0.895E-03
DAV:  11    -0.308677444745E+03   -0.36833E-04   -0.72757E-06  1184   0.155E-02    0.775E-03
DAV:  12    -0.308677492715E+03   -0.47971E-04   -0.10907E-05  1144   0.192E-02    0.466E-03
DAV:  13    -0.308677523597E+03   -0.30881E-04   -0.12978E-05  1248   0.161E-02    0.374E-03
DAV:  14    -0.308677559346E+03   -0.35750E-04   -0.57332E-06  1104   0.142E-02    0.309E-03
DAV:  15    -0.308677645497E+03   -0.86151E-04   -0.25171E-05  1168   0.171E-02    0.229E-03
DAV:  16    -0.308677672070E+03   -0.26573E-04   -0.51427E-06  1256   0.110E-02    0.236E-03
DAV:  17    -0.308677691869E+03   -0.19799E-04   -0.14184E-06  1248   0.855E-03    0.205E-03
DAV:  18    -0.308677785834E+03   -0.93966E-04   -0.56145E-06  1120   0.967E-03    0.149E-03
DAV:  19    -0.308677842894E+03   -0.57060E-04   -0.30983E-06  1240   0.100E-02    0.126E-03
DAV:  20    -0.308677874905E+03   -0.32011E-04   -0.23276E-06  1216   0.906E-03    0.117E-03
DAV:  21    -0.308677922420E+03   -0.47515E-04   -0.47181E-06  1168   0.916E-03    0.116E-03
DAV:  22    -0.308677934903E+03   -0.12483E-04   -0.26015E-06  1232   0.946E-03
   1 F= -.30867793E+03 E0= -.30867793E+03  d E =-.516122E-16

  FREE ENERGIE OF THE ION-ELECTRON SYSTEM (eV)
  ---------------------------------------------------
  free  energy   TOTEN  =      -308.67793490 eV

  energy  without entropy=     -308.67793490  energy(sigma->0) =     -308.67793490

 dipolmoment           0.000000      0.000000     -0.000979 electrons x Angstroem

 POSITION                                       TOTAL-FORCE (eV/Angst)
 -----------------------------------------------------------------------------------
      7.17243      6.71847      7.45777         0.002105     -0.003207     -0.001523
      3.52886      6.67798      7.46707        -0.002196     -0.001723     -0.004590
      1.69061      4.66978      7.43901        -0.003119      0.014889     -0.000589
      5.36062      4.70360      7.50623         0.002408      0.019172      0.000346
      7.17137      0.61465      8.42500         0.000096     -0.007652     -0.006209
      3.51760      0.53724      8.45698        -0.000758     -0.006903     -0.004005
      3.52515      3.05286      8.73466        -0.002963      0.010477     -0.013182
      7.17132      3.19483      8.96988        -0.001021     -0.001312      0.014012
      3.49225      5.67895      9.47395        -0.000414     -0.002412     -0.005083
      7.20836      5.73314      9.47798         0.001490     -0.009293     -0.007348
      7.19543      8.18519      9.88134        -0.000276      0.002960      0.002972
      3.50855      8.18668      9.88721        -0.000077      0.003354      0.003998
      1.76109      3.63288     10.71904        -0.034270      0.030269      0.010708
      5.29004      3.60359     10.75654         0.015374     -0.008988      0.066298
      7.13712      4.03018     12.63781        -0.008968      0.026462      0.124754
      3.55615      4.04923     12.72540         0.010033      0.019967      0.115862
      3.52736      8.15987     13.73507         0.000863     -0.004824     -0.005985
      7.17731      8.12646     13.77310        -0.001252      0.007688     -0.006975
      7.62749      2.31367     14.46900         0.000493      0.001983     -0.000650
      5.35791      4.24499     14.74380        -0.000058      0.003758      0.002658
      3.06273      2.29321     14.46684        -0.001223      0.000475      0.001207
      1.70067      4.35856     14.75009        -0.000885      0.003625     -0.001472
      5.34215      1.43447     15.16993         0.000639     -0.003481     -0.007469
      5.35716      6.82626     15.25879        -0.000260      0.003844      0.004633
      1.69467      6.87940     15.26797        -0.001493      0.006592      0.000816
      1.70281      0.78729     16.06005        -0.000184      0.003193      0.003266
      3.56781      3.15186     16.83749         0.005172      0.009969      0.005090
      7.14101      3.13211     16.84721        -0.013747      0.010798      0.009145
      7.18125      4.79782      7.83651        -0.001973      0.002511      0.001954
      3.51860      4.74223      7.84600         0.002539      0.002036      0.005990
      7.15862      4.57107     10.87059        -0.098260     -0.013186     -0.058609
      3.52094      4.73201     11.01484         0.113888     -0.027436     -0.143785
      7.19876      8.13749     11.80353        -0.107716     -0.029207     -0.166585
      3.50513      8.14743     11.81266         0.111767     -0.016076     -0.252864
      1.70093      2.74031     15.90197         0.006781     -0.005538     -0.024239
      5.35626      3.03969     16.20261         0.001920     -0.009033     -0.002704
      3.52550      1.05158     11.69337         0.032357      0.018861      0.126478
      7.16079      1.07450     11.71374        -0.028460     -0.030975      0.021632
      5.34913      6.36212     11.95682         0.016685      0.010950      0.071619
      1.70823      6.34947     12.02969        -0.017043     -0.048706     -0.104263
      1.70559      7.26142      8.83682         0.002940     -0.005445      0.001073
      5.34952      7.22516      8.89524        -0.000725     -0.003682     -0.002063
      5.32684      1.64540      9.39424         0.002579     -0.000536     -0.003893
      1.71662      1.64815      9.37785        -0.001072     -0.005820     -0.000959
      1.70610      2.87436     12.84324        -0.007102      0.033516      0.128838
      5.33664      2.77479     12.95546         0.002002      0.009339      0.101901
      7.19182      5.80857     14.21772         0.003767     -0.003966     -0.007678
      3.50531      5.81486     14.26367        -0.001994     -0.004025     -0.004062
      7.20633      0.15307     14.66638         0.000440     -0.002241      0.005323
      3.48265      0.13392     14.65758         0.001172     -0.001021      0.006208
 -----------------------------------------------------------------------------------
    total drift:                                0.002005     -0.007494     -0.000607
```

The whole job in r²SCAN+rVV10, with the crystal's run, took 40 minutes on a machine with 16 CPU cores. For each point the relaxation's driver returned the following. Its force is the largest on a free atom, after the crystal's are taken off.

| Point | Energy (eV) | Work added back (eV) | Largest force (eV/Å) | Surface energy (J/m²) | Expected further fall (J/m²) | Electronic cycles |
| --- | --- | --- | --- | --- | --- | --- |
| 1 | −308.6452 | 0.0002 | 0.135 | 0.6356 | 0.0039 | 16 |
| 2 | −308.6779 | 0.0002 | 0.024 | 0.6315 | 0.0001 | 22 |

At the lowest point, γ = (E_slab + W − N e_crystal)/2A = (−308.6779 + (0.0002) − 50 × (−6.27565))/(2 × 64.76) = 0.03941 eV/Å², or 0.631 J/m². PET-MAD gave 0.657. The largest force on a held atom is 0.28 eV/Å. The relaxation ends here, since the forces on free atoms are under 0.04 eV/Å.

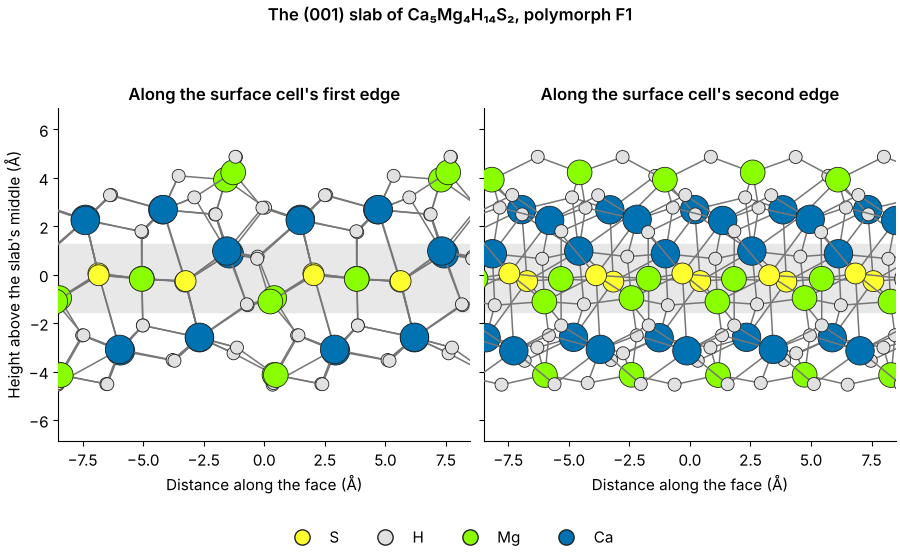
The (001) slab at its lowest point in DFT, seen edge on from two directions, with vacuum above and below. The grey band spans the atoms that were held where the crystal has them.

To test the thickness, the same cut is relaxed in PET-MAD with more repeats and a deeper skin of free atoms, in the cut's own symmetry. It returned:

| Atoms | Thickness (Å) | Energy (eV) | Crystal's energy per atom (eV) | γ (J/m²) |
| --- | --- | --- | --- | --- |
| 50 | 8.94 | −188.3879 | −3.873975 | 0.6570 |
| 100 | 18.35 | −382.1164 | −3.873975 | 0.6533 |
| 150 | 27.76 | −575.8500 | −3.873975 | 0.6490 |

The last repeat changes γ about as much as the one before, or more, so this test hasn't settled. The freed atoms may be relaxing as they would in the crystal, and not because of the face.

To test the mesh, the first point is run again on 4×3×1, with the crystal on 4×3×3. The crystal's energy and then the slab's:

```
  FREE ENERGIE OF THE ION-ELECTRON SYSTEM (eV)
  ---------------------------------------------------
  free  energy   TOTEN  =      -313.78647835 eV

  energy  without entropy=     -313.78647835  energy(sigma->0) =     -313.78647835

  FREE ENERGIE OF THE ION-ELECTRON SYSTEM (eV)
  ---------------------------------------------------
  free  energy   TOTEN  =      -308.64935599 eV

  energy  without entropy=     -308.64935599  energy(sigma->0) =     -308.64935599
```

With 0.0005 eV of work added back, they give 0.6356 J/m² against 0.6356, a change of 0.0000.

Once relaxed it has H outermost on top and H and Mg below. The atom that moved most is H 28, by 1.03 Å. The atoms are numbered in the order of VASP's output. In the table x and y lie in the face and z is the height above the slab's middle, all in Å. The move is from the atom's place in the crystal, and a positive outward move is away from the middle. Neighbours are counted out to the bonds' cutoffs.

| Atom | x | y | z | Move | Outward | Neighbours in the crystal, as cut and relaxed |
| --- | --- | --- | --- | --- | --- | --- |
| H 1 | 7.172 | 6.718 | −4.520 | 0.265 | +0.052 | 4, 3, 3 |
| H 2 | 3.529 | 6.678 | −4.510 | 0.248 | +0.051 | 4, 3, 3 |
| H 3 | 1.691 | 4.670 | −4.539 | 0.468 | +0.242 | 3, 3, 2 |
| H 4 | 5.361 | 4.704 | −4.471 | 0.666 | +0.654 | 3, 3, 3 |
| H 5 | 7.171 | 0.615 | −3.553 | 0.050 | −0.042 | 4, 3, 3 |
| H 6 | 3.518 | 0.537 | −3.521 | 0.115 | −0.036 | 4, 3, 3 |
| H 7 | 3.525 | 3.053 | −3.243 | 0.159 | −0.073 | 3, 3, 3 |
| H 8 | 7.171 | 3.195 | −3.008 | 0.079 | +0.019 | 3, 3, 3 |
| H 9 | 3.492 | 5.679 | −2.504 | 0.068 | −0.005 | 4, 4, 4 |
| H 10 | 7.208 | 5.733 | −2.500 | 0.059 | −0.006 | 4, 4, 4 |
| H 11 | 7.195 | 8.185 | −2.096 | 0.024 | −0.020 | 4, 4, 4 |
| H 12 | 3.509 | 8.187 | −2.090 | 0.027 | −0.017 | 4, 4, 4 |
| H 13 | 1.761 | 3.633 | −1.259 | held |  | 4, 4, 4 |
| H 14 | 5.290 | 3.604 | −1.221 | held |  | 4, 4, 4 |
| H 15 | 7.137 | 4.030 | 0.660 | held |  | 4, 4, 4 |
| H 16 | 3.556 | 4.049 | 0.748 | held |  | 4, 4, 4 |
| H 17 | 3.527 | 8.160 | 1.758 | 0.072 | −0.071 | 4, 4, 4 |
| H 18 | 7.177 | 8.126 | 1.796 | 0.058 | −0.055 | 4, 4, 4 |
| H 19 | 7.627 | 2.314 | 2.491 | 0.109 | −0.048 | 4, 4, 4 |
| H 20 | 5.358 | 4.245 | 2.766 | 0.243 | +0.221 | 4, 4, 4 |
| H 21 | 3.063 | 2.293 | 2.489 | 0.116 | −0.056 | 4, 4, 4 |
| H 22 | 1.701 | 4.359 | 2.773 | 0.224 | +0.215 | 4, 4, 4 |
| H 23 | 5.342 | 1.434 | 3.192 | 0.285 | +0.154 | 4, 4, 4 |
| H 24 | 5.357 | 6.826 | 3.281 | 0.147 | −0.070 | 4, 3, 3 |
| H 25 | 1.695 | 6.879 | 3.290 | 0.153 | −0.066 | 4, 3, 3 |
| H 26 | 1.703 | 0.787 | 4.082 | 0.179 | +0.066 | 4, 3, 3 |
| H 27 | 3.568 | 3.152 | 4.860 | 1.024 | +0.410 | 4, 3, 2 |
| H 28 | 7.141 | 3.132 | 4.870 | 1.027 | +0.402 | 4, 3, 2 |
| Mg 29 | 7.181 | 4.798 | −4.141 | 0.119 | −0.017 | 6, 5, 5 |
| Mg 30 | 3.519 | 4.742 | −4.132 | 0.094 | −0.019 | 6, 5, 5 |
| Mg 31 | 7.159 | 4.571 | −1.107 | held |  | 6, 6, 6 |
| Mg 32 | 3.521 | 4.732 | −0.963 | held |  | 6, 6, 6 |
| Mg 33 | 7.199 | 8.137 | −0.174 | held |  | 6, 6, 6 |
| Mg 34 | 3.505 | 8.147 | −0.165 | held |  | 6, 6, 6 |
| Mg 35 | 1.701 | 2.740 | 3.924 | 0.273 | +0.035 | 7, 6, 6 |
| Mg 36 | 5.356 | 3.040 | 4.225 | 0.317 | +0.092 | 5, 4, 4 |
| S 37 | 3.526 | 1.052 | −0.284 | held |  | 7, 7, 7 |
| S 38 | 7.161 | 1.075 | −0.264 | held |  | 7, 7, 7 |
| S 39 | 5.349 | 6.362 | −0.021 | held |  | 7, 7, 7 |
| S 40 | 1.708 | 6.349 | 0.052 | held |  | 7, 7, 7 |
| Ca 41 | 1.706 | 7.261 | −3.141 | 0.123 | −0.032 | 10, 9, 8 |
| Ca 42 | 5.350 | 7.225 | −3.082 | 0.266 | +0.193 | 9, 9, 9 |
| Ca 43 | 5.327 | 1.645 | −2.583 | 0.054 | +0.001 | 9, 8, 8 |
| Ca 44 | 1.717 | 1.648 | −2.600 | 0.038 | +0.018 | 9, 8, 8 |
| Ca 45 | 1.706 | 2.874 | 0.866 | held |  | 8, 8, 8 |
| Ca 46 | 5.337 | 2.775 | 0.978 | held |  | 9, 9, 9 |
| Ca 47 | 7.192 | 5.809 | 2.240 | 0.087 | +0.019 | 9, 9, 8 |
| Ca 48 | 3.505 | 5.815 | 2.286 | 0.072 | −0.015 | 9, 9, 8 |
| Ca 49 | 7.206 | 0.153 | 2.689 | 0.120 | −0.079 | 8, 7, 7 |
| Ca 50 | 3.483 | 0.134 | 2.680 | 0.142 | −0.097 | 8, 7, 7 |

These are the cut slab's bonds that have an atom within 2 Å of the outermost ones, with the same pairs of atoms after relaxing.

| Bond | Count | Mean and range as cut (Å) | Relaxed (Å) |
| --- | --- | --- | --- |
| Ca–H | 41 | 2.381 (2.25 to 2.79) | 2.452 (2.23 to 3.75) |
| Mg–H | 20 | 1.981 (1.84 to 2.20) | 1.944 (1.85 to 2.13) |
| Ca–S | 6 | 3.048 (2.95 to 3.32) | 3.088 (2.98 to 3.32) |

The surface stress f is the face's pull on the crystal along it. VASP printed these stresses for the slab's lowest point and then for the crystal, where a negative one is tension. x and y are those of the coordinates above, in which the surface cell's edges are (7.296, 0.000) and (1.833, 8.876) Å.

```
  Direction    XX          YY          ZZ          XY          YZ          ZX
  in kB     -12.84008    -1.35343    -0.37369    -0.03530     0.11898     0.01098

  Direction    XX          YY          ZZ          XY          YZ          ZX
  in kB      -3.34009    -1.68633    -2.02862     0.03222    -0.00744     0.01263
```

With the slab's cell of 1551.2 Å³, and the 609.6 Å³ that its atoms fill in the crystal, f = −0.01 (σ_slab V_slab − σ_crystal V_crystal)/2A in N/m. So f_xx = −0.01 × (−12.840 × 1551.2 − (−3.340) × 609.6)/(2 × 64.76) = 1.38 N/m, and likewise f_yy = 0.08 and f_xy = 0.01. Its principal values are 0.08 and 1.38 N/m. A positive value means that the face would shrink, and each is the mean of the slab's two sides.

At point 1, one step from the lowest, the slab's stress was:

```
  Direction    XX          YY          ZZ          XY          YZ          ZX
  in kB     -12.27255    -1.46306     0.68919    -0.03991     0.68062    -0.01350
```

That step changes a principal value by at most 0.07 N/m.

At the starting geometry the slab's stress and the crystal's on the finer mesh were:

```
  Direction    XX          YY          ZZ          XY          YZ          ZX
  in kB     -12.30296    -1.49658     0.70514    -0.04434     0.67853    -0.01080

  Direction    XX          YY          ZZ          XY          YZ          ZX
  in kB      -3.53109    -1.88554    -2.14189     0.01843    -0.00529     0.01687
```

There f_xx, f_yy and f_xy are 1.31, 0.10 and 0.01 N/m on the usual mesh, and 1.31, 0.09 and 0.01 on the finer. The largest change of a principal value is 0.01 N/m.

The error bar of this face's principal stresses, in N/m, is 0.068 for the last step and 0.005 for the mesh, which combine as √(0.068² + 0.005²) = 0.068. It leaves out the thickness and the held atoms.

By Tersoff and Hamann's rule, an STM's current follows the density of the states between the Fermi level and the bias, at the tip. The tip is set to follow the density that those states have on average 2.5 Å above the outermost atom, or 8 times their largest near 5 Å if that is more. From VASP's partial densities the program returned:

| States | Window on the slab's zero (eV) | Levels in it | Density followed (e/Å³) | Lowest and highest tip (Å) | Corrugation (Å) |
| --- | --- | --- | --- | --- | --- |
| filled | −2.75 to −2.24 | 9 | 1.26e−05 | −0.64 and 2.43 | 3.07 |
| empty | 0.80 to 1.31 | 4 | 4.95e−05 | −0.18 and 3.36 | at least 3.54 |

The tip is kept between −2.0 and 5 Å. An image that rests on few levels depends on the k-mesh. A crystal with a gap would have to be doped, or be a thin film on a conductor, to be imaged.

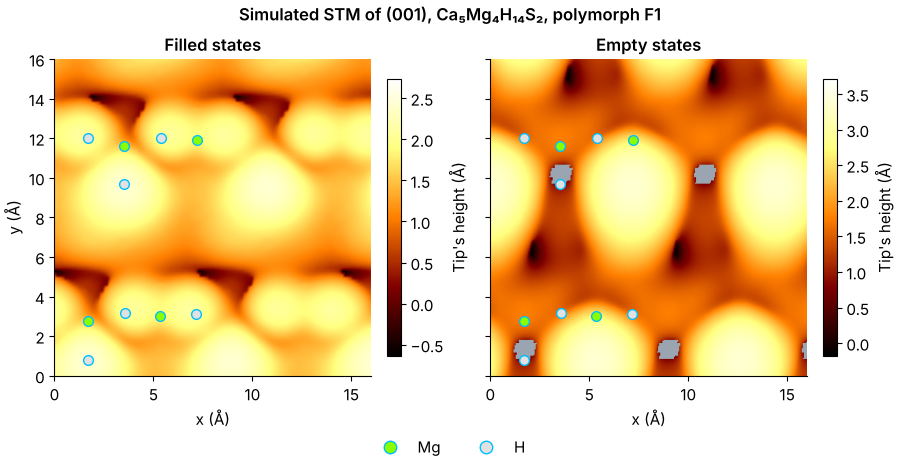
The (001) slab's upper side in a simulated constant-current STM, from its filled and empty states within 0.5 eV of the gap. Heights are from the outermost atom, and the atoms within 1.2 Å of that are marked in the left half. In the grey areas the tip came within 1.5 Å of an atom, or within 0.15 Å of its lowest allowed height, before it reached that current, and gaps of under about 1 Å between such areas are grey too.

### What the slabs give

| Face | DFT (J/m²) | PET-MAD (J/m²) | Ratio | 2γ in DFT (meV/Å²) |
| --- | --- | --- | --- | --- |
| (001) | 0.631 | 0.657 | 0.96 | 78.8 |

The errors of (001) in J/m² are 0.000 for further relaxation, 0.008 for the thickness and 0.000 for the mesh, which combine as √(0.000² + 0.008² + 0.000²) = 0.008. The error bars cover further relaxation, the thickness and the mesh. They don't cover the functional's own error.

The least work that parts the crystal along (001) is that of making two faces, 2γ = 1.263 J/m². A real crack takes more.

### Result

The one face calculated in r²SCAN+rVV10, (001), has 0.63 ± 0.01 J/m², with H outermost on top and H and Mg below. Its cut breaks 5 Ca–H bonds and 4 Mg–H bonds in each surface cell. Making two such faces takes 2γ = 1.26 J/m², or 79 meV/Å². PET-MAD gives 0.66 for it. The error bars cover further relaxation, the thickness and the mesh. They don't cover the functional's own error. In PET-MAD the 11 faces run from 0.66 to 1.05 J/m².

By PET-MAD's energies the equilibrium crystal has the most area on (001) (23% of its area), (1 −1 0) (20%) and (111) (15%), with a mean of 0.74 J/m².

### Limits

The faces are clean, in vacuum and at 0 K, and have the crystal's own composition. A rearrangement that one shake missed, a reconstruction in a larger cell, another termination or adsorbed molecules could lower them. The two sides of (001) differ, so its energy is their mean. The shape lacks (411), which gave no usable slab and might take a share of it. In PET-MAD an atom moves over 2 Å on (010), which may be a reaction. DFT didn't check that, and the ranking depends on it. PET-MAD's test of the thickness didn't settle on (001), so that part of its error bar is unsure.

## Adsorption of small molecules on Ca₅Mg₄H₁₄S₂, polymorph F1

### Set-up

The slabs are cut from polymorph F1, in its state F1-1, as DFT relaxed it. Its indices are those of the surface energies.

The adsorption energy is E = E_both − E_slab − E_molecule, which is negative where the molecule binds. It bears on how the crystal takes to air, and on its use as a sensor or a catalyst.

The face is (001), on its best cut. It is the upper side of the (001) slab, whose other side differs and isn't searched. It is in a slab of 50 atoms whose surface cell is 7.30 by 9.06 Å at 78.3°, with one molecule in it. The sites are searched in PET-MAD, an open machine-learned potential trained on r²SCAN, with the D3 dispersion correction added. In each try the molecule is turned at random, lowered at a random place until it touches, and relaxed together with 19 of the slab's atoms. Those over 4 Å under the top are held. Water is also started split, as OH and H. A molecule counts as split if its own bonds have changed. After each try the molecule is taken away and the face relaxed again. If that lies over 0.05 eV under the clean face, the molecule has also set off a change of the face, and E_slab is the changed face's energy. A try doesn't count if it gains over 6 eV, if it only swaps an H with the slab, or if the molecule or a piece of it ends over 4.5 Å from the slab.

### The search

PET-MAD returned −188.3904 eV for the clean slab, and the following for the molecules alone.

| Molecule | Energy (eV) | Bonds (Å) |
| --- | --- | --- |
| H₂O | −15.3019 | O–H 0.96, O–H 0.96 |
| CO₂ | −24.7570 | C–O 1.16, C–O 1.16 |
| CO | −16.0395 | O–C 1.13 |
| NH₃ | −20.7768 | N–H 1.01, N–H 1.01, N–H 1.01 |

#### H₂O

The contacts are the shortest distance from each of the molecule's elements to the slab, and name the molecule's atom first. The height is its mean above the face's outermost atom.

| Started | Ended | Energy (eV) | E_slab (eV) | Adsorption energy (eV) | Its bonds (Å) | Closest contacts (Å) | Height (Å) | Face's largest move (Å) | Counts |
| --- | --- | --- | --- | --- | --- | --- | --- | --- | --- |
| whole | split | −205.6129 | −188.3904 | −1.921 | O–H 0.96 | H–H 0.75, O–Mg 2.00 | −0.99 | 2.95 | yes, though still falling |
| split | split | −205.6095 | −188.3904 | −1.917 | O–H 0.96 | H–H 0.75, O–Mg 2.04 | −1.41 | 3.10 | yes |
| whole | split | −205.6022 | −188.3904 | −1.910 | O–H 0.96 | H–H 0.75, O–Mg 2.01 | −1.14 | 2.94 | yes, though still falling |
| split | split | −205.5881 | −188.3904 | −1.896 | O–H 0.96 | H–H 0.74, O–Mg 2.00 | −1.49 | 3.06 | yes |
| whole | split | −205.5846 | −188.3904 | −1.892 | O–H 0.96 | H–H 0.74, O–Mg 2.01 | −1.48 | 3.14 | yes |
| split | split | −205.5825 | −188.3904 | −1.890 | O–H 0.96 | H–H 0.75, O–Mg 2.05 | −0.90 | 1.92 | yes |
| split | split | −205.5813 | −188.3904 | −1.889 | O–H 0.96 | H–H 0.75, O–Mg 2.05 | −0.88 | 1.87 | yes |
| split | split | −205.2483 | −188.3904 | −1.556 | O–H 0.96 | H–H 0.75, O–Mg 1.99 | −0.41 | 1.03 | yes |
| split | split | −204.7998 | −188.3904 | −1.108 | O–H 0.97 | H–H 0.76, O–Mg 1.99 | −0.95 | 2.42 | yes, though still falling |
| split | split | −204.7372 | −188.3904 | −1.045 | O–H 0.96 | H–H 0.75, O–Mg 2.09 | −0.18 | 2.28 | yes |
| whole | whole | −204.5701 | −188.3904 | −0.878 | O–H 0.96, O–H 1.05 | H–H 1.24, O–Mg 2.01 | 0.66 | 1.33 | yes |
| split | split | −204.5629 | −188.3904 | −0.871 | O–H 0.96 | O–H 1.04, H–H 1.25 | 0.28 | 0.62 | no: it only swapped an H with the slab |
| whole | whole | −204.5211 | −188.3904 | −0.829 | O–H 0.96, O–H 1.04 | H–H 1.25, O–Mg 2.02 | 0.20 | 1.34 | yes |
| split | split | −204.5169 | −188.3904 | −0.825 | O–H 0.96 | O–H 1.00, H–H 1.51 | −0.09 | 1.26 | no: it only swapped an H with the slab |
| whole | whole | −204.4854 | −188.3904 | −0.793 | O–H 0.96, O–H 1.00 | H–H 1.62, O–H 2.52 | −0.01 | 0.35 | yes |
| whole | whole | −204.4833 | −188.3904 | −0.791 | O–H 0.96, O–H 0.99 | H–H 1.68, O–H 2.56 | 0.03 | 0.34 | yes |
| whole | whole | −204.4495 | −188.3904 | −0.757 | O–H 0.97, O–H 0.97 | H–H 2.15, O–Ca 2.48 | 0.37 | 0.25 | yes |
| split | whole | −204.4481 | −188.3904 | −0.756 | O–H 0.96, O–H 0.97 | H–H 2.51, O–H 2.57 | 0.18 | 0.34 | yes |
| whole | whole | −204.4481 | −188.3904 | −0.756 | O–H 0.97, O–H 0.97 | H–H 2.23, O–Ca 2.48 | 0.40 | 0.24 | yes |
| whole | whole | −204.4478 | −188.3904 | −0.756 | O–H 0.96, O–H 0.98 | H–H 1.86, O–Ca 2.49 | 0.18 | 0.31 | yes |
| whole | whole | −204.4343 | −188.3904 | −0.742 | O–H 0.96, O–H 0.97 | H–H 2.10, O–Ca 2.49 | 0.50 | 0.24 | yes |
| whole | whole | −204.4069 | −188.3904 | −0.715 | O–H 0.96, O–H 0.96 | O–Mg 2.17, H–H 2.56 | 1.68 | 0.31 | yes |
| whole | whole | −204.4057 | −188.3904 | −0.713 | O–H 0.96, O–H 0.96 | O–Mg 2.16, H–H 2.60 | 1.73 | 0.38 | yes |
| whole | whole | −204.3992 | −188.3904 | −0.707 | O–H 0.96, O–H 0.96 | O–Mg 2.15, H–H 2.42 | 1.79 | 0.39 | yes |
| split | split | −204.3899 | −188.3904 | −0.698 | O–H 1.02 | O–H 0.96, H–H 1.42 | −1.17 | 1.50 | no: it only swapped an H with the slab |
| split | whole | −204.3792 | −188.3904 | −0.687 | O–H 0.96, O–H 0.96 | O–Mg 2.15, H–H 2.40 | 1.47 | 0.37 | yes |
| split | whole | −204.3168 | −188.3904 | −0.625 | O–H 0.96, O–H 1.06 | H–H 1.26, O–Mg 2.01 | 0.95 | 1.58 | yes |
| split | split | −202.9469 | −188.3904 | 0.745 | O–H 0.97 | H–H 0.75, O–H 0.98 | −0.93 | 3.40 | no: it only swapped an H with the slab |

#### CO₂

| Started | Ended | Energy (eV) | E_slab (eV) | Adsorption energy (eV) | Its bonds (Å) | Closest contacts (Å) | Height (Å) | Face's largest move (Å) | Counts |
| --- | --- | --- | --- | --- | --- | --- | --- | --- | --- |
| whole | whole | −213.6830 | −188.3904 | −0.536 | C–O 1.15, C–O 1.17 | O–H 2.66, C–H 3.34 | 1.12 | 0.27 | yes |
| whole | whole | −213.6827 | −188.3904 | −0.535 | C–O 1.15, C–O 1.17 | O–Ca 2.63, C–H 3.10 | 1.44 | 0.16 | yes |
| whole | whole | −213.6813 | −188.3904 | −0.534 | C–O 1.15, C–O 1.17 | O–Ca 2.61, C–H 3.03 | 1.38 | 0.18 | yes |
| whole | whole | −213.6790 | −188.3904 | −0.532 | C–O 1.15, C–O 1.17 | O–Ca 2.71, C–H 3.07 | 1.08 | 0.23 | yes |
| whole | whole | −213.6755 | −188.3904 | −0.528 | C–O 1.15, C–O 1.17 | O–H 2.63, C–H 3.62 | 1.20 | 0.30 | yes |
| whole | whole | −213.6733 | −188.3904 | −0.526 | C–O 1.15, C–O 1.17 | O–H 2.79, C–H 2.88 | 0.69 | 0.22 | yes |
| whole | whole | −213.6566 | −188.3904 | −0.509 | C–O 1.15, C–O 1.17 | O–Ca 2.65, C–H 3.09 | 1.19 | 0.16 | yes |
| whole | whole | −213.6544 | −188.3904 | −0.507 | C–O 1.15, C–O 1.17 | O–Ca 2.65, C–H 2.83 | 1.22 | 0.13 | yes |
| whole | whole | −213.6143 | −188.3904 | −0.467 | C–O 1.15, C–O 1.17 | O–Mg 2.55, C–H 3.11 | 1.73 | 0.17 | yes |
| whole | whole | −213.5733 | −188.3904 | −0.426 | C–O 1.15, C–O 1.17 | O–Mg 2.41, C–H 3.24 | 2.37 | 0.38 | yes |
| whole | whole | −213.4707 | −188.3904 | −0.323 | C–O 1.16, C–O 1.16 | C–H 2.81, O–H 2.99 | 1.47 | 0.08 | yes |
| whole | whole | −213.4311 | −188.3904 | −0.284 | C–O 1.16, C–O 1.16 | O–H 3.07, C–H 3.13 | 2.00 | 0.06 | yes |
| whole | whole | −213.4253 | −188.3904 | −0.278 | C–O 1.16, C–O 1.16 | C–H 2.91, O–H 3.03 | 1.53 | 0.06 | yes |
| whole | whole | −213.4211 | −188.3904 | −0.274 | C–O 1.16, C–O 1.16 | C–H 2.85, O–H 2.94 | 2.59 | 0.17 | yes |

#### CO

| Started | Ended | Energy (eV) | E_slab (eV) | Adsorption energy (eV) | Its bonds (Å) | Closest contacts (Å) | Height (Å) | Face's largest move (Å) | Counts |
| --- | --- | --- | --- | --- | --- | --- | --- | --- | --- |
| whole | whole | −204.7961 | −188.3904 | −0.366 | O–C 1.13 | C–Ca 2.72, O–H 3.71 | 0.88 | 0.24 | yes |
| whole | whole | −204.7915 | −188.3904 | −0.362 | O–C 1.13 | C–Ca 2.70, O–H 3.55 | 1.13 | 0.16 | yes |
| whole | whole | −204.7552 | −188.3904 | −0.325 | O–C 1.13 | C–Mg 2.36, O–Mg 3.48 | 1.47 | 0.22 | yes |
| whole | whole | −204.7500 | −188.3904 | −0.320 | O–C 1.13 | C–Mg 2.35, O–Mg 3.46 | 2.17 | 0.31 | yes |
| whole | whole | −204.6910 | −188.3904 | −0.261 | O–C 1.13 | C–Ca 2.74, O–H 3.27 | 0.70 | 0.16 | yes |
| whole | whole | −204.6017 | −188.3904 | −0.172 | O–C 1.13 | O–Mg 2.97, C–H 3.57 | 1.28 | 0.12 | yes |
| whole | whole | −204.5971 | −188.3904 | −0.167 | O–C 1.13 | O–H 3.07, C–H 3.45 | 1.24 | 0.11 | yes |
| whole | whole | −204.5259 | −188.3904 | −0.096 | O–C 1.13 | C–H 3.04, O–H 3.38 | 1.47 | 0.11 | yes |
| whole | whole | −204.5185 | −188.3904 | −0.089 | O–C 1.13 | C–H 3.26, O–H 3.48 | 3.00 | 0.14 | yes |
| whole | whole | −204.4989 | −188.3904 | −0.069 | O–C 1.13 | C–H 3.58, O–H 3.99 | 3.44 | 0.10 | yes |
| whole | whole | −204.4977 | −188.3904 | −0.068 | O–C 1.13 | C–H 3.56, O–H 3.62 | 2.81 | 0.12 | yes |
| whole | whole | −204.4969 | −188.3904 | −0.067 | O–C 1.13 | O–H 3.22, C–H 3.50 | 1.59 | 0.06 | yes |
| whole | whole | −204.4926 | −188.3904 | −0.063 | O–C 1.13 | O–H 3.58, C–H 3.74 | 2.91 | 0.08 | yes |
| whole | whole | −204.4870 | −188.3904 | −0.057 | O–C 1.13 | C–H 3.35, O–H 3.71 | 2.13 | 0.06 | yes |

#### NH₃

| Started | Ended | Energy (eV) | E_slab (eV) | Adsorption energy (eV) | Its bonds (Å) | Closest contacts (Å) | Height (Å) | Face's largest move (Å) | Counts |
| --- | --- | --- | --- | --- | --- | --- | --- | --- | --- |
| whole | whole | −210.0486 | −188.3904 | −0.881 | N–H 1.01, N–H 1.01, N–H 1.02 | H–H 2.04, N–Mg 2.23 | 0.97 | 0.22 | yes |
| whole | whole | −210.0363 | −188.3904 | −0.869 | N–H 1.01, N–H 1.02, N–H 1.02 | N–Mg 2.21, H–Mg 2.74 | 1.79 | 0.53 | yes |
| whole | whole | −210.0305 | −188.3904 | −0.863 | N–H 1.01, N–H 1.01, N–H 1.02 | N–Mg 2.20, H–Mg 2.72 | 1.82 | 0.57 | yes |
| whole | whole | −210.0190 | −188.3904 | −0.852 | N–H 1.01, N–H 1.02, N–H 1.02 | N–Mg 2.21, H–Mg 2.71 | 1.92 | 0.65 | yes |
| whole | whole | −209.9476 | −188.3904 | −0.780 | N–H 1.01, N–H 1.01, N–H 1.01 | N–Ca 2.56, H–H 2.66 | 0.73 | 0.22 | yes |
| whole | whole | −209.9431 | −188.3904 | −0.776 | N–H 1.01, N–H 1.01, N–H 1.02 | H–H 2.49, N–Ca 2.56 | 0.65 | 0.22 | yes |
| whole | whole | −209.9412 | −188.3904 | −0.774 | N–H 1.01, N–H 1.01, N–H 1.02 | N–Ca 2.55, H–H 2.72 | 0.75 | 0.24 | yes |
| whole | whole | −209.9354 | −188.3904 | −0.768 | N–H 1.01, N–H 1.02, N–H 1.02 | N–Ca 2.57, H–H 2.85 | 0.78 | 0.27 | yes |
| whole | whole | −209.8941 | −188.3904 | −0.727 | N–H 1.01, N–H 1.01, N–H 1.01 | N–Mg 2.18, H–H 2.22 | 1.40 | 1.20 | yes |
| whole | whole | −209.8832 | −188.3904 | −0.716 | N–H 1.01, N–H 1.01, N–H 1.02 | H–H 1.83, N–Mg 2.18 | 1.37 | 1.35 | yes |
| whole | whole | −209.8740 | −188.3904 | −0.707 | N–H 1.01, N–H 1.01, N–H 1.01 | N–Mg 2.18, H–H 2.22 | 1.44 | 1.25 | yes |
| whole | whole | −209.8543 | −188.3904 | −0.687 | N–H 1.01, N–H 1.01, N–H 1.02 | N–Mg 2.20, H–H 2.36 | 0.72 | 0.77 | yes |
| whole | whole | −209.3793 | −188.3904 | −0.212 | N–H 1.01, N–H 1.01, N–H 1.01 | H–H 2.24, N–H 3.22 | 0.58 | 0.18 | yes |
| whole | whole | −209.2397 | −188.3904 | −0.072 | N–H 1.01, N–H 1.01, N–H 1.02 | H–H 2.10, N–H 3.11 | 1.51 | 0.09 | yes |

For the most strongly bound try, H₂O, split, E = −205.6129 − (−188.3904) − (−15.3019) = −1.921 eV. The whole search took 7 minutes on a machine with 60 CPU cores.

### The check in DFT

These lowest tries are run as they are in r²SCAN+rVV10, with a dipole correction, a 600 eV cutoff and a 2×2×1 mesh. Forces remain, since DFT relaxes nothing here and the held atoms never moved. For the clean slab VASP printed:

```
       N       E                     dE             d eps       ncg     rms          rms(c)
DAV:   1    -0.308632116720E+03   -0.30863E+03   -0.61093E+00  1344   0.898E+00    0.223E+00
DAV:   2    -0.308638631735E+03   -0.65150E-02   -0.42528E-01  1760   0.337E+00    0.209E+00
DAV:   3    -0.308629834962E+03    0.87968E-02   -0.24548E-02  1768   0.701E-01    0.192E+00
DAV:   4    -0.308618385704E+03    0.11449E-01   -0.17085E-02  1736   0.469E-01    0.428E-01
DAV:   5    -0.308617047370E+03    0.13383E-02   -0.16433E-02  1696   0.365E-01    0.271E-01
DAV:   6    -0.308617253939E+03   -0.20657E-03   -0.15811E-03  1480   0.143E-01    0.264E-01
DAV:   7    -0.308617207589E+03    0.46350E-04   -0.12213E-04  1280   0.382E-02
   1 F= -.30861721E+03 E0= -.30861721E+03  d E =-.506044E-32

  FREE ENERGIE OF THE ION-ELECTRON SYSTEM (eV)
  ---------------------------------------------------
  free  energy   TOTEN  =      -308.61720759 eV

  energy  without entropy=     -308.61720759  energy(sigma->0) =     -308.61720759

 dipolmoment           0.000000      0.000000      0.000380 electrons x Angstroem
```

With H₂O, split:

```
       N       E                     dE             d eps       ncg     rms          rms(c)
DAV:   1    -0.325565769876E+03   -0.32557E+03   -0.63196E+00  1352   0.926E+00    0.227E+00
DAV:   2    -0.325574747429E+03   -0.89776E-02   -0.38271E-01  1848   0.327E+00    0.212E+00
DAV:   3    -0.325564749245E+03    0.99982E-02   -0.24924E-02  1912   0.786E-01    0.192E+00
DAV:   4    -0.325558276137E+03    0.64731E-02   -0.13201E-02  1856   0.423E-01    0.639E-01
DAV:   5    -0.325555301595E+03    0.29745E-02   -0.12327E-02  1800   0.441E-01    0.279E-01
DAV:   6    -0.325555646349E+03   -0.34475E-03   -0.48774E-03  1688   0.226E-01    0.154E-01
DAV:   7    -0.325555618098E+03    0.28251E-04   -0.26290E-04  1376   0.659E-02
   1 F= -.32555562E+03 E0= -.32555562E+03  d E =-.757166E-29

  FREE ENERGIE OF THE ION-ELECTRON SYSTEM (eV)
  ---------------------------------------------------
  free  energy   TOTEN  =      -325.55561810 eV

  energy  without entropy=     -325.55561810  energy(sigma->0) =     -325.55561810

 dipolmoment           0.000000      0.000000     -0.283824 electrons x Angstroem

 POSITION                                       TOTAL-FORCE (eV/Angst)
 -----------------------------------------------------------------------------------
      7.16132      6.73182      7.53292         0.022088     -0.022103      0.009649
      3.53748      6.67764      7.53571        -0.015965     -0.013810      0.013473
      1.68331      4.61579      7.50618         0.020889      0.054201      0.005572
      5.36848      4.62486      7.56986        -0.013281      0.057180     -0.016841
      7.17070      0.65754      8.52593        -0.001962     -0.104602     -0.041936
      3.51085      0.56909      8.57965         0.011114     -0.077030     -0.073575
      3.52358      3.05943      8.81990        -0.007938      0.060234     -0.006173
      7.17079      3.22092      9.10612         0.004467      0.034300     -0.032056
      3.48939      5.68244      9.54573         0.001570      0.006364     -0.008961
      7.20356      5.74222      9.55290         0.011040      0.021212     -0.009104
      7.19444      8.19481      9.96648         0.009274     -0.006251     -0.054546
      3.50715      8.19415      9.97088        -0.007297     -0.006427     -0.043419
      1.76109      3.63288     10.78755        -0.005380      0.054727      0.056512
      5.29004      3.60359     10.82505        -0.015694      0.008912      0.114713
      7.13712      4.03018     12.70632        -0.016108      0.022358      0.129346
      3.55615      4.04923     12.79391         0.019606      0.006756      0.092135
      3.53657      8.17561     13.80761         0.001738      0.023422      0.069327
      7.16931      8.16505     13.82838         0.007348     -0.000199      0.121727
      7.58784      2.37764     14.54618        -0.016988     -0.068256     -0.041010
      5.33472      4.25791     14.74658        -0.014339      0.045687      0.012292
      3.05784      2.32394     14.54815         0.014353     -0.008254      0.051190
      1.74201      4.39392     14.71307         0.004481     -0.018792      0.027379
      5.33766      1.46418     15.31205         0.016869      0.003756      0.041961
      5.36399      6.83051     15.37092         0.002869      0.045932      0.009890
      1.69742      6.89771     15.37736         0.003205      0.032251     -0.010080
      1.68279      0.88680     16.15164         0.018488     -0.043073      0.032809
      3.58619      3.38570     16.89720        -0.022152     -0.047077     -0.012794
      5.17580      1.77592     18.69630         0.021630     -0.028445     -0.023731
      5.87488      1.59471     18.50469        -0.023035      0.011762      0.025477
      7.31945      3.86125     17.74621         0.035738     -0.009032     -0.045587
      7.23143      3.48326     16.86583        -0.088144     -0.046740      0.067713
      7.17853      4.81272      7.90938         0.007063     -0.062728      0.016644
      3.52434      4.74778      7.91514        -0.030664     -0.055115     -0.002582
      7.15862      4.57107     10.93910        -0.118055     -0.045362     -0.060981
      3.52094      4.73201     11.08335         0.131646     -0.059847     -0.119994
      7.19876      8.13749     11.87204        -0.140508     -0.038790     -0.100303
      3.50513      8.14743     11.88117         0.144212     -0.006270     -0.195956
      1.67387      2.85212     15.93879        -0.089748      0.090522      0.073800
      5.35648      3.13109     16.24913         0.121603      0.071829     -0.027611
      3.52550      1.05158     11.76188         0.014975      0.070699      0.220812
      7.16079      1.07450     11.78225        -0.013223      0.008217      0.142297
      5.34913      6.36212     12.02533         0.023830      0.026682      0.101002
      1.70823      6.34947     12.09820        -0.027685      0.009028     -0.062530
      1.70531      7.26474      8.94901        -0.003228      0.093743     -0.050765
      5.34880      7.24332      8.99412         0.001070      0.064011     -0.002141
      5.32562      1.68081      9.47290        -0.006179     -0.046064      0.005935
      1.71366      1.68244      9.46052         0.009630     -0.048160     -0.006518
      1.70610      2.87436     12.91175         0.002060      0.083185     -0.018633
      5.33436      2.77112     13.03739         0.022131      0.054896     -0.073739
      7.19996      5.77863     14.33327         0.011867      0.055543     -0.105561
      3.52124      5.80787     14.33089        -0.028945      0.063510     -0.063802
      7.20749      0.18780     14.72147        -0.000185     -0.133228     -0.045310
      3.47977      0.17610     14.76427        -0.010152     -0.185264     -0.085417
 -----------------------------------------------------------------------------------
    total drift:                                0.003295     -0.000183     -0.011151
```

For H₂O alone:

```
  FREE ENERGIE OF THE ION-ELECTRON SYSTEM (eV)
  ---------------------------------------------------
  free  energy   TOTEN  =       -15.06444121 eV

  energy  without entropy=      -15.06444121  energy(sigma->0) =      -15.06444121
```

So E = −325.5556 − (−308.6172) − (−15.0644) = −1.874 eV, against PET-MAD's −1.921. The largest force on the molecule's atoms is 0.12 eV/Å.

With NH₃:

```
       N       E                     dE             d eps       ncg     rms          rms(c)
DAV:   1    -0.329706953573E+03   -0.32971E+03   -0.63471E+00  1504   0.915E+00    0.235E+00
DAV:   2    -0.329712344915E+03   -0.53913E-02   -0.40946E-01  1888   0.320E+00    0.214E+00
DAV:   3    -0.329703437994E+03    0.89069E-02   -0.24527E-02  1872   0.723E-01    0.198E+00
DAV:   4    -0.329692968283E+03    0.10470E-01   -0.18198E-02  1840   0.462E-01    0.404E-01
DAV:   5    -0.329691865324E+03    0.11030E-02   -0.14343E-02  1832   0.328E-01    0.286E-01
DAV:   6    -0.329691951496E+03   -0.86172E-04   -0.11413E-03  1528   0.135E-01    0.235E-01
DAV:   7    -0.329691953249E+03   -0.17525E-05   -0.25787E-04  1392   0.465E-02
   1 F= -.32969195E+03 E0= -.32969195E+03  d E =-.166923E-19

  FREE ENERGIE OF THE ION-ELECTRON SYSTEM (eV)
  ---------------------------------------------------
  free  energy   TOTEN  =      -329.69195325 eV

  energy  without entropy=     -329.69195325  energy(sigma->0) =     -329.69195325

 dipolmoment           0.000000      0.000000     -0.415105 electrons x Angstroem

 POSITION                                       TOTAL-FORCE (eV/Angst)
 -----------------------------------------------------------------------------------
      7.16132      6.73182      7.53292         0.022192     -0.023318      0.011145
      3.53748      6.67764      7.53571        -0.016101     -0.014617      0.015052
      1.68331      4.61579      7.50618         0.021606      0.057888      0.002713
      5.36848      4.62486      7.56986        -0.013842      0.060057     -0.019883
      7.17070      0.65754      8.52593         0.000006     -0.112830     -0.051966
      3.51085      0.56909      8.57965         0.009337     -0.084467     -0.078211
      3.52358      3.05943      8.81990        -0.012443      0.064212     -0.012864
      7.17079      3.22092      9.10612         0.009788      0.040247     -0.041347
      3.48939      5.68244      9.54573        -0.001846      0.016010      0.001772
      7.20356      5.74222      9.55290         0.013955      0.028225      0.000400
      7.19444      8.19481      9.96648         0.007121     -0.027741     -0.052712
      3.50715      8.19415      9.97088        -0.005062     -0.023772     -0.037992
      1.76109      3.63288     10.78755        -0.003391      0.073308      0.049414
      5.29004      3.60359     10.82505        -0.018602      0.022775      0.142966
      7.13712      4.03018     12.70632        -0.045059      0.025340      0.186993
      3.55615      4.04923     12.79391         0.047476      0.025119      0.156066
      3.52843      8.14186     13.80216        -0.002530      0.031855      0.091297
      7.17980      8.14517     13.83278        -0.000728     -0.010607      0.094414
      7.66255      2.29961     14.50894        -0.022977      0.006301      0.067645
      5.35653      4.26588     14.83958         0.007961      0.004534      0.025850
      3.06079      2.30395     14.49382         0.025991     -0.012421      0.088806
      1.70247      4.35684     14.79633        -0.000793      0.018910      0.032289
      5.35140      1.49802     15.31431        -0.009745      0.042425      0.014282
      5.36242      6.85052     15.39174        -0.004064     -0.024076      0.077575
      1.67829      6.87094     15.38885         0.010519      0.037770      0.010695
      1.72308      0.73973     16.08987        -0.002377     -0.014727      0.056198
      3.45441      3.02116     16.90973         0.008424     -0.037451      0.030448
      7.26500      3.00262     16.91543        -0.017950     -0.041686      0.034424
      4.55922      5.00329     18.37247        -0.029159      0.010254      0.021641
      6.19487      5.08403     18.28571         0.041608      0.010589      0.025268
      5.27856      5.83102     17.15111         0.025171      0.054203     -0.087845
      5.34809      4.99431     17.73580        -0.012847     -0.142239     -0.035736
      7.17853      4.81272      7.90938         0.005807     -0.073855      0.020742
      3.52434      4.74778      7.91514        -0.028951     -0.064898     -0.000369
      7.15862      4.57107     10.93910        -0.167121     -0.137099     -0.089884
      3.52094      4.73201     11.08335         0.181246     -0.155064     -0.148102
      7.19876      8.13749     11.87204        -0.107308      0.076798     -0.141263
      3.50513      8.14743     11.88117         0.111923      0.086467     -0.177280
      1.71714      2.69903     15.96175        -0.012514      0.083729     -0.030787
      5.36231      3.18641     16.43866        -0.003847      0.114626     -0.046370
      3.52550      1.05158     11.76188         0.056402      0.040010      0.220454
      7.16079      1.07450     11.78225        -0.059019     -0.009401      0.106818
      5.34913      6.36212     12.02533         0.026471      0.026023      0.123877
      1.70823      6.34947     12.09820        -0.034808     -0.062757     -0.099450
      1.70531      7.26474      8.94901        -0.005417      0.111002     -0.072492
      5.34880      7.24332      8.99412         0.003412      0.073891     -0.020477
      5.32562      1.68081      9.47290         0.007075     -0.025892      0.058272
      1.71366      1.68244      9.46052        -0.003649     -0.046968      0.006579
      1.70610      2.87436     12.91175         0.000175      0.026013     -0.040869
      5.33673      2.75136     13.10551         0.001145      0.096616     -0.116721
      7.20041      5.80126     14.26726        -0.013260      0.041951     -0.093402
      3.49336      5.81171     14.30520         0.015013      0.054582     -0.073356
      7.20560      0.18717     14.77491         0.002290     -0.154953     -0.103430
      3.49193      0.18491     14.73238        -0.006706     -0.160893     -0.101289
 -----------------------------------------------------------------------------------
    total drift:                                0.003379      0.007326     -0.025439
```

For NH₃ alone:

```
  FREE ENERGIE OF THE ION-ELECTRON SYSTEM (eV)
  ---------------------------------------------------
  free  energy   TOTEN  =       -20.19720939 eV

  energy  without entropy=      -20.19720939  energy(sigma->0) =      -20.19720939
```

So E = −329.6920 − (−308.6172) − (−20.1972) = −0.878 eV, against PET-MAD's −0.881. The largest force on the molecule's atoms is 0.15 eV/Å.

With H₂O:

```
       N       E                     dE             d eps       ncg     rms          rms(c)
DAV:   1    -0.324585580545E+03   -0.32459E+03   -0.62921E+00  1464   0.942E+00    0.235E+00
DAV:   2    -0.324591272749E+03   -0.56922E-02   -0.42632E-01  1768   0.332E+00    0.211E+00
DAV:   3    -0.324581235718E+03    0.10037E-01   -0.26829E-02  1816   0.788E-01    0.196E+00
DAV:   4    -0.324570623572E+03    0.10612E-01   -0.15994E-02  1848   0.464E-01    0.487E-01
DAV:   5    -0.324569031143E+03    0.15924E-02   -0.17396E-02  1776   0.417E-01    0.306E-01
DAV:   6    -0.324569302760E+03   -0.27162E-03   -0.19669E-03  1568   0.165E-01    0.291E-01
DAV:   7    -0.324569252437E+03    0.50323E-04   -0.14243E-04  1352   0.516E-02
   1 F= -.32456925E+03 E0= -.32456925E+03  d E =-.157352E-40

  FREE ENERGIE OF THE ION-ELECTRON SYSTEM (eV)
  ---------------------------------------------------
  free  energy   TOTEN  =      -324.56925244 eV

  energy  without entropy=     -324.56925244  energy(sigma->0) =     -324.56925244

 dipolmoment           0.000000      0.000000     -0.106451 electrons x Angstroem

 POSITION                                       TOTAL-FORCE (eV/Angst)
 -----------------------------------------------------------------------------------
      7.16132      6.73182      7.53292         0.022079     -0.020783      0.002009
      3.53748      6.67764      7.53571        -0.016247     -0.013420      0.006314
      1.68331      4.61579      7.50618         0.020603      0.051900      0.000859
      5.36848      4.62486      7.56986        -0.013104      0.054768     -0.020826
      7.17070      0.65754      8.52593        -0.002485     -0.102476     -0.046123
      3.51085      0.56909      8.57965         0.011154     -0.072907     -0.072242
      3.52358      3.05943      8.81990        -0.008463      0.058382     -0.008446
      7.17079      3.22092      9.10612         0.006162      0.029794     -0.032448
      3.48939      5.68244      9.54573        -0.003744      0.002198     -0.017257
      7.20356      5.74222      9.55290         0.015511      0.018342     -0.021454
      7.19444      8.19481      9.96648         0.010602      0.002892     -0.055663
      3.50715      8.19415      9.97088        -0.009692      0.000087     -0.048620
      1.76109      3.63288     10.78755         0.008500      0.045119      0.071711
      5.29004      3.60359     10.82505        -0.016199     -0.004377      0.102020
      7.13712      4.03018     12.70632         0.050342      0.003719      0.010172
      3.55615      4.04923     12.79391         0.024237     -0.042046      0.182656
      3.53003      8.13261     13.77642         0.002941      0.044060      0.089877
      7.13388      8.15356     13.80054        -0.002453      0.006238      0.106076
      7.45989      2.34837     14.50818         0.023838      0.001493      0.051142
      5.48048      4.25342     14.67294         0.007415      0.031174      0.039397
      3.01810      2.35221     14.67714         0.007193     -0.051168     -0.026058
      1.64305      4.33549     14.78248         0.002690     -0.007485      0.050828
      5.32877      1.42987     15.39249         0.008567      0.041711     -0.051198
      5.36580      6.82664     15.32574         0.006268      0.034924     -0.014236
      1.67580      6.85901     15.32787         0.017558      0.044951     -0.016174
      1.56921      0.70037     15.97147        -0.054466     -0.029316      0.016944
      4.52502      4.04231     17.18870        -0.006367     -0.020174     -0.031412
      7.31893      3.15031     16.98971         0.004200     -0.006433      0.001615
      3.53869      3.35017     17.47993         0.030907     -0.001001      0.016382
      2.31561      2.91847     18.46533        -0.043677      0.020083     -0.008527
      2.68819      2.74785     17.59669        -0.020257      0.037468     -0.098716
      7.17853      4.81272      7.90938         0.007251     -0.056359      0.026211
      3.52434      4.74778      7.91514        -0.031074     -0.050177      0.005749
      7.15862      4.57107     10.93910        -0.124224     -0.008659     -0.073881
      3.52094      4.73201     11.08335         0.154151     -0.016353     -0.105148
      7.19876      8.13749     11.87204        -0.206423     -0.047153     -0.216759
      3.50513      8.14743     11.88117         0.181062     -0.091240     -0.204215
      1.51703      2.65036     15.95998         0.098626      0.097814      0.141789
      5.72420      3.15386     16.17326        -0.078480     -0.031420      0.097741
      3.52550      1.05158     11.76188        -0.021759      0.145314      0.289121
      7.16079      1.07450     11.78225         0.021058     -0.029136      0.042044
      5.34913      6.36212     12.02533        -0.003097     -0.019336     -0.040666
      1.70823      6.34947     12.09820        -0.004882     -0.015541     -0.134741
      1.70531      7.26474      8.94901        -0.003424      0.087452     -0.050698
      5.34880      7.24332      8.99412         0.000427      0.049202      0.011092
      5.32562      1.68081      9.47290        -0.006024     -0.043837     -0.012458
      1.71366      1.68244      9.46052         0.010598     -0.051171     -0.016160
      1.70610      2.87436     12.91175        -0.031519      0.077980      0.258164
      5.35746      2.76664     13.01977        -0.034408      0.061129     -0.049953
      7.19561      5.81668     14.25520        -0.008363      0.093062     -0.068552
      3.52166      5.77441     14.38122        -0.002890      0.071491     -0.025575
      7.16641      0.12438     14.65992        -0.027846     -0.226749     -0.040348
      3.44810      0.15625     14.76768         0.027628     -0.154036     -0.011361
 -----------------------------------------------------------------------------------
    total drift:                                0.012470      0.005991     -0.018038
```

So E = −324.5693 − (−308.6172) − (−15.0644) = −0.888 eV, against PET-MAD's −0.878. The largest force on the molecule's atoms is 0.11 eV/Å.

With CO₂:

```
       N       E                     dE             d eps       ncg     rms          rms(c)
DAV:   1    -0.334168113299E+03   -0.33417E+03   -0.65560E+00  1376   0.101E+01    0.233E+00
DAV:   2    -0.334168333318E+03   -0.22002E-03   -0.45201E-01  1896   0.356E+00    0.215E+00
DAV:   3    -0.334160183499E+03    0.81498E-02   -0.27851E-02  1864   0.768E-01    0.198E+00
DAV:   4    -0.334150836945E+03    0.93466E-02   -0.17761E-02  1824   0.483E-01    0.455E-01
DAV:   5    -0.334149143511E+03    0.16934E-02   -0.15253E-02  1792   0.383E-01    0.299E-01
DAV:   6    -0.334149263437E+03   -0.11993E-03   -0.15668E-03  1672   0.169E-01    0.191E-01
DAV:   7    -0.334149300827E+03   -0.37390E-04   -0.27390E-04  1400   0.517E-02
   1 F= -.33414930E+03 E0= -.33414930E+03  d E =-.118680E-13

  FREE ENERGIE OF THE ION-ELECTRON SYSTEM (eV)
  ---------------------------------------------------
  free  energy   TOTEN  =      -334.14930083 eV

  energy  without entropy=     -334.14930083  energy(sigma->0) =     -334.14930083

 dipolmoment           0.000000      0.000000     -0.143698 electrons x Angstroem

 POSITION                                       TOTAL-FORCE (eV/Angst)
 -----------------------------------------------------------------------------------
      7.16132      6.73182      7.53292         0.022308     -0.024123      0.009437
      3.53748      6.67764      7.53571        -0.016193     -0.015732      0.012827
      1.68331      4.61579      7.50618         0.020578      0.055061      0.003092
      5.36848      4.62486      7.56986        -0.013037      0.057931     -0.018907
      7.17070      0.65754      8.52593        -0.001356     -0.108318     -0.048342
      3.51085      0.56909      8.57965         0.010576     -0.081038     -0.080944
      3.52358      3.05943      8.81990        -0.008946      0.065086     -0.009891
      7.17079      3.22092      9.10612         0.005287      0.039015     -0.034312
      3.48939      5.68244      9.54573        -0.000649      0.007784     -0.005225
      7.20356      5.74222      9.55290         0.013781      0.022323     -0.004839
      7.19444      8.19481      9.96648         0.012052     -0.019071     -0.053453
      3.50715      8.19415      9.97088        -0.009817     -0.020895     -0.042871
      1.76109      3.63288     10.78755        -0.008243      0.067786      0.054044
      5.29004      3.60359     10.82505        -0.016214      0.023495      0.090423
      7.13712      4.03018     12.70632        -0.007206      0.016176      0.160996
      3.55615      4.04923     12.79391        -0.004321      0.020987      0.141030
      3.54367      8.16711     13.81579        -0.010530      0.036897      0.090995
      7.17200      8.12578     13.83229         0.018052     -0.000339      0.141902
      7.68307      2.30254     14.54609        -0.045253     -0.005387      0.056596
      5.34981      4.25498     14.78022        -0.003639      0.034439      0.049860
      3.03430      2.28387     14.53501         0.029910     -0.026337      0.073486
      1.70262      4.35360     14.81614         0.005670      0.019626      0.042520
      5.35778      1.54723     15.05938         0.014641      0.011380     -0.015446
      5.34162      6.78157     15.33863         0.004699      0.055998      0.053679
      1.68677      6.87018     15.36470        -0.003224      0.046000      0.031802
      1.69941      0.78620     16.18466        -0.012806     -0.010284      0.045790
      3.58600      3.13034     16.92691        -0.029261     -0.010293     -0.029857
      7.08641      3.16570     16.93970         0.062505     -0.046954     -0.032256
      6.76560      8.10503     18.05972         0.002014     -0.032520      0.043768
      6.78601      8.71607     17.06371         0.000957     -0.003846      0.020575
      6.75687      7.51882     19.05333        -0.014732      0.000650     -0.079288
      7.17853      4.81272      7.90938         0.007258     -0.066504      0.019295
      3.52434      4.74778      7.91514        -0.030605     -0.059147     -0.000182
      7.15862      4.57107     10.93910        -0.124249     -0.065706     -0.107412
      3.52094      4.73201     11.08335         0.137677     -0.074224     -0.149981
      7.19876      8.13749     11.87204        -0.148689      0.033788     -0.110297
      3.50513      8.14743     11.88117         0.161712      0.065046     -0.126347
      1.71301      2.72831     15.94380        -0.012638      0.063215      0.053804
      5.34557      3.05363     16.23134        -0.008155      0.005003     -0.040700
      3.52550      1.05158     11.76188         0.018975      0.045738      0.162309
      7.16079      1.07450     11.78225        -0.010744     -0.015771      0.111414
      5.34913      6.36212     12.02533         0.009119     -0.016902      0.071187
      1.70823      6.34947     12.09820        -0.014514     -0.055273     -0.062381
      1.70531      7.26474      8.94901        -0.003066      0.104682     -0.067681
      5.34880      7.24332      8.99412         0.000824      0.072918     -0.009640
      5.32562      1.68081      9.47290        -0.009618     -0.052704      0.009165
      1.71366      1.68244      9.46052         0.012204     -0.054927      0.003648
      1.70610      2.87436     12.91175         0.031445     -0.024044      0.014798
      5.33163      2.76340     13.02512        -0.011627      0.047623     -0.050691
      7.18767      5.79400     14.28538        -0.012553      0.055861     -0.113402
      3.50375      5.80864     14.33175         0.006920      0.066035     -0.096647
      7.19700      0.17439     14.75698        -0.020311     -0.132019     -0.095748
      3.51472      0.14819     14.80598         0.003033     -0.118186     -0.081701
 -----------------------------------------------------------------------------------
    total drift:                                0.003776      0.008061     -0.025884
```

For CO₂ alone:

```
  FREE ENERGIE OF THE ION-ELECTRON SYSTEM (eV)
  ---------------------------------------------------
  free  energy   TOTEN  =       -25.19075556 eV

  energy  without entropy=      -25.19075556  energy(sigma->0) =      -25.19075556
```

So E = −334.1493 − (−308.6172) − (−25.1908) = −0.341 eV, against PET-MAD's −0.536. The largest force on the molecule's atoms is 0.08 eV/Å.

### Result

| Molecule | PET-MAD (eV) | DFT at that geometry, where checked (eV) | Closest contacts (Å) |
| --- | --- | --- | --- |
| H₂O, split | −1.92 or lower | −1.87 | H–H 0.75, O–Mg 2.00 |
| NH₃ | −0.88 | −0.88 | H–H 2.04, N–Mg 2.23 |
| H₂O | −0.88 | −0.89 | H–H 1.24, O–Mg 2.01 |
| CO₂ | −0.54 | −0.34 | O–H 2.66, C–H 3.34 |
| CO | −0.37 |  | C–Ca 2.72, O–H 3.71 |

DFT differs from PET-MAD by +0.05, 0.00, −0.01 and +0.19 eV. The largest in size, 0.19 eV, is taken as PET-MAD's error bar for the molecules that were checked.

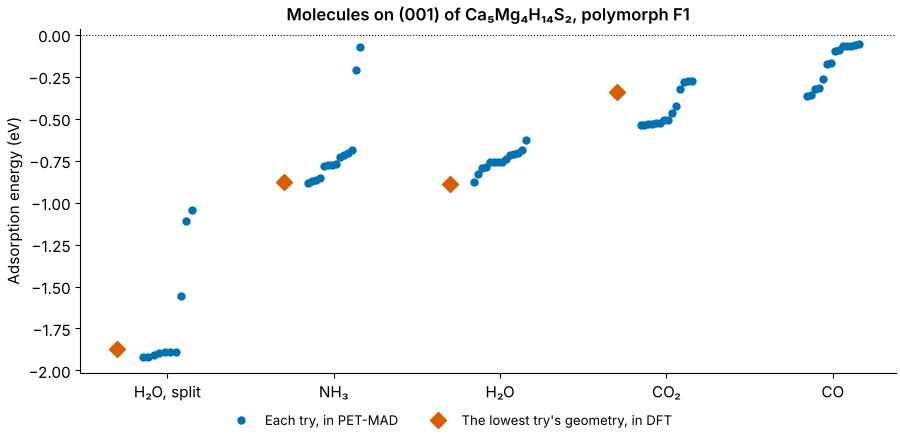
The adsorption energy at the end of each try that counts. Below zero the molecule is bound.

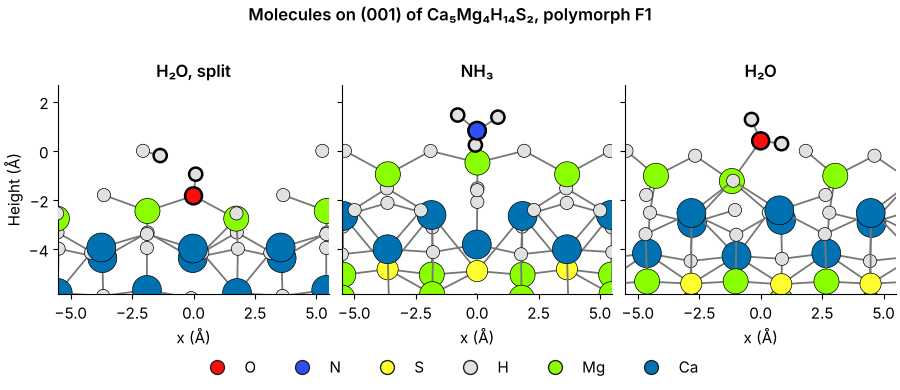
The geometries of the most strongly bound molecules in PET-MAD, seen along y, with a slice of the slab 7.2 Å deep. The molecule's atoms have heavy outlines and are drawn in front, and heights are from the face's outermost atom, which can lie outside the slice.

### Limits

These are static energies at 0 K for one molecule in each cell, with no zero-point energy or entropy. No barrier to splitting was calculated, and a search from random starts can miss the lowest site. Molecules with a spin, such as O₂, were left out, as PET-MAD has none. CO₂ was only started straight, and its lowest try stayed nearly so. Bent and bonded to the face, it might bind far more strongly. The lowest try of H₂O, split hadn't finished relaxing, so its energy is an upper bound in PET-MAD. Under H₂O, split, an atom of the face moves 3.0 Å. Under H₂O an atom of the face moves 1.3 Å.

## Native point defects in polymorph F1 of Ca₅Mg₄H₁₄S₂

### The set-up

The host is state F1-1, which belongs to polymorph F1. Its space group is P1, with 50 atoms in its smallest cell.

Each defect is put in a supercell of 100 atoms, whose edges are 10.42, 11.10 and 12.73 Å and whose angles are 102.4°, 102.6° and 115.2°. A defect lies 10.42 Å from its nearest image. The supercell's vectors are the rows (−1, 1, 0), (1, 0, −1) and (−1, −1, 0) in the small cell's. The cell is held at the perfect crystal's size and shape, as suits a dilute defect, and all the atoms move, with no symmetry imposed.

The energies are from VASP in r²SCAN+rVV10, with plane waves to 330 eV and lighter PAW datasets than the crystal's own relaxation had, as is usual for supercells. The supercell has one k-point, (0.230, −0.272, −0.375), chosen so that the waves of the shortest lattice vectors are small there, which is meant to average a defect level's dispersion. A second point, (0.230, 0.187, −0.292), is used to measure the error of that choice. VASP's output for the small cell, with these settings, ended as follows.

```
       N       E                     dE             d eps       ncg     rms          rms(c)
DAV:   1    -0.264125662355E+03   -0.26413E+03   -0.60760E+00  5466   0.650E+00    0.314E+00
DAV:   2    -0.264110147251E+03    0.15515E-01   -0.17812E-01  6258   0.110E+00    0.200E+00
DAV:   3    -0.264088314933E+03    0.21832E-01   -0.15033E-01  6132   0.110E+00    0.376E-01
DAV:   4    -0.264087492378E+03    0.82255E-03   -0.19166E-02  6195   0.364E-01    0.194E-01
DAV:   5    -0.264087132593E+03    0.35978E-03   -0.15890E-03  7752   0.917E-02    0.963E-02
DAV:   6    -0.264087029716E+03    0.10288E-03   -0.56403E-04  5943   0.643E-02    0.431E-02
DAV:   7    -0.264087005861E+03    0.23854E-04   -0.92227E-05  5673   0.269E-02
   1 F= -.26408701E+03 E0= -.26408701E+03  d E =-.283988E-61

  free  energy   TOTEN  =      -264.08700586 eV
  energy  without entropy=     -264.08700586  energy(sigma->0) =     -264.08700586
```

The perfect supercell's runs took 3 min of wall time on 16 CPU cores. VASP's last iterations for it, and its energy in eV, were these.

```
       N       E                     dE             d eps       ncg     rms          rms(c)
...
DAV:   2    -0.528206786738E+03    0.22755E-01   -0.43403E-01   416   0.171E+00    0.292E+00
DAV:   3    -0.528160078752E+03    0.46708E-01   -0.36721E-01   376   0.163E+00    0.571E-01
DAV:   4    -0.528160957544E+03   -0.87879E-03   -0.65932E-02   400   0.597E-01    0.363E-01
DAV:   5    -0.528160497322E+03    0.46022E-03   -0.52378E-03   384   0.122E-01    0.191E-01
DAV:   6    -0.528160253644E+03    0.24368E-03   -0.13665E-03   304   0.743E-02    0.790E-02
DAV:   7    -0.528160149025E+03    0.10462E-03   -0.34294E-04   216   0.543E-02
   1 F= -.52816015E+03 E0= -.52816015E+03  d E =-.347350E-23

  free  energy   TOTEN  =      -528.16014903 eV
  energy  without entropy=     -528.16014903  energy(sigma->0) =     -528.16014903
```

With the second sampling of k, which measures the error of the first, it gave this.

```
   1 F= -.52814586E+03 E0= -.52814586E+03  d E =-.138266E-11
```

Its levels round the gap, in eV, were these.

```
 k-point     1 :       0.2300   -0.2720   -0.3750
  band No.  band energies     occupation
    163       0.8179      2.00000
    164       0.8561      2.00000
    165       0.9205      2.00000
    166       0.9709      2.00000
    167       1.1311      2.00000
    168       1.4060      2.00000
    169       4.6505      0.00000
    170       4.8177      0.00000
    171       4.8414      0.00000
    172       4.9064      0.00000
    173       4.9710      0.00000
    174       5.0453      0.00000
```

It printed this electrostatic potential at each atom, as an electron's energy in eV. Its atoms are H 1 to 56, Mg 57 to 72, S 73 to 80 and Ca 81 to 100.

```
       1 -34.1730       2 -34.0697       3 -34.4052       4 -34.2885       5 -34.5910
       6 -34.6166       7 -34.5537       8 -34.3828       9 -34.9510      10 -34.3198
      11 -34.4149      12 -34.6746      13 -34.8132      14 -34.1150      15 -34.9781
      16 -34.1867      17 -34.8118      18 -34.3418      19 -34.4849      20 -34.6320
      21 -34.6658      22 -34.3246      23 -34.4875      24 -34.5595      25 -34.4384
      26 -34.5234      27 -34.8130      28 -34.1105      29 -34.1730      30 -34.0697
      31 -34.4051      32 -34.2885      33 -34.5910      34 -34.6165      35 -34.5537
      36 -34.3828      37 -34.9510      38 -34.3199      39 -34.4149      40 -34.6746
      41 -34.8132      42 -34.1150      43 -34.9781      44 -34.1867      45 -34.8117
      46 -34.3418      47 -34.4849      48 -34.6319      49 -34.6658      50 -34.3246
      51 -34.4875      52 -34.5596      53 -34.4384      54 -34.5234      55 -34.8130
      56 -34.1105      57 -41.7248      58 -41.5420      59 -41.8864      60 -42.1356
      61 -41.9180      62 -41.5033      63 -41.8699      64 -41.9663      65 -41.7248
      66 -41.5420      67 -41.8864      68 -42.1356      69 -41.9180      70 -41.5033
      71 -41.8699      72 -41.9663      73 -91.1456      74 -91.0925      75 -91.1814
      76 -91.2143      77 -91.1459      78 -91.0923      79 -91.1812      80 -91.2144
      81 -49.6923      82 -50.6815      83 -50.2055      84 -50.3936      85 -50.4445
      86 -50.2468      87 -50.5205      88 -50.3332      89 -50.4025      90 -50.5008
      91 -49.6924      92 -50.6815      93 -50.2055      94 -50.3936      95 -50.4445
      96 -50.2468      97 -50.5205      98 -50.3332      99 -50.4025     100 -50.5008
```

With these settings the largest force in the small cell was 0.035 eV/Å, so its atoms were relaxed again, which left 0.012 eV/Å on a 4×3×3 mesh. All the work on the small cell took 5 min of wall time on 60 CPU cores. The perfect supercell's energy is −528.1602 eV, or −5.2816 eV per atom, against −264.0870/50 = −5.2817 from the small cell on that mesh. Defects are compared with the perfect supercell, and the second sampling shows how much of that difference cancels.

A defect's formation energy is

E_f = E_defect − E_perfect + E_corr − Σ n_i μ_i + q (E_v + E_F),

where n_i atoms of element i are added from a reservoir at the chemical potential μ_i, q is the defect's charge, E_v is the top of the valence band, E_F is the Fermi level above it, and E_corr removes what the charge owes to the cell's finite size. The sections that follow find each term.

### The band edges and the screening

These are the small cell's levels, in eV, at the k-points that hold the valence band's top and the conduction band's bottom.

```
 k-point     4 :       0.0000    0.3333    0.0000
  band No.  band energies     occupation
     81       0.7159      2.00000
     82       0.8507      2.00000
     83       1.0514      2.00000
     84       1.5144      2.00000
     85       4.6621      0.00000
     86       4.8249      0.00000
     87       5.0242      0.00000

 k-point     9 :       0.2500    0.0000    0.3333
  band No.  band energies     occupation
     82       0.7285      2.00000
     83       0.8111      2.00000
     84       1.2919      2.00000
     85       4.6288      0.00000
     86       5.0449      0.00000
     87       5.1047      0.00000
     88       5.3430      0.00000
```

In the small cell the valence band's top is at 1.514 eV and the conduction band's bottom at 4.629 eV, from the cell's mean electrostatic potential. That is a gap of 3.11 eV, against 3.14 eV with the fuller PAW datasets and cutoff of the crystal's own relaxation.

A semilocal gap is too narrow, and it's mostly the edges that are wrong, while a localised level stays nearly put against the mean potential. So the edges were also calculated in HSE06, at the same geometry, and both functionals were given the same 2×2×1 mesh. Together the two took 2 min of wall time on 60 CPU cores.

r²SCAN+rVV10 gave these levels at the two edges.

```
 k-point     3 :       0.0000    0.5000    0.0000
  band No.  band energies     occupation
     81       0.7253      2.00000
     82       0.9993      2.00000
     83       1.0570      2.00000
     84       1.5569      2.00000
     85       4.7042      0.00000
     86       4.7823      0.00000
     87       5.1333      0.00000

 k-point     1 :       0.0000    0.0000    0.0000
  band No.  band energies     occupation
     82       0.8186      2.00000
     83       0.9481      2.00000
     84       1.3311      2.00000
     85       4.6419      0.00000
     86       4.7948      0.00000
     87       4.9118      0.00000
     88       5.1773      0.00000
```

HSE06 gave these levels at the two edges.

```
 k-point     3 :       0.0000    0.5000    0.0000
  band No.  band energies     occupation
     81       0.3280      2.00000
     82       0.6172      2.00000
     83       0.6504      2.00000
     84       1.1923      2.00000
     85       4.9566      0.00000
     86       5.0015      0.00000
     87       5.3626      0.00000

 k-point     1 :       0.0000    0.0000    0.0000
  band No.  band energies     occupation
     82       0.4130      2.00000
     83       0.5556      2.00000
     84       0.9401      2.00000
     85       4.8917      0.00000
     86       4.9378      0.00000
     87       5.1748      0.00000
     88       5.3536      0.00000
```

| Edge on that mesh | r²SCAN+rVV10 (eV) | HSE06 (eV) | Shift (eV) |
|---|---|---|---|
| Valence top | 1.557 | 1.192 | −0.365 |
| Conduction bottom | 4.642 | 4.892 | +0.250 |

With those shifts E_v = 1.514 + (−0.365) = 1.150 eV, and the gap is 4.629 + (0.250) − (1.150) = 3.73 eV. All Fermi levels and transition levels below are measured from this E_v. The defects' own energies stay those of r²SCAN+rVV10. Spin–orbit coupling is left out.

A charged defect is screened by both the electrons and the relaxed ions, so its correction needs the static permittivity.

The tensor is the one that DFT gave for this polymorph's dielectric response, and its principal values are 12.3, 12.5 and 17.2.

| Static permittivity | x | y | z |
|---|---|---|---|
| x | 12.47 | 0.16 | 0.12 |
| y | 0.16 | 15.35 | 2.33 |
| z | 0.12 | 2.33 | 14.11 |

### The chemical potentials

The potentials must add up to the crystal's energy, and mustn't be so high that another phase would grow instead. From the competing phases that the structure search had relaxed in its learned potential, those that bound this region were picked, with the pure elements, and calculated with the supercells' settings. Each takes the form that that potential puts lowest at 0 K, or a nearly equal one, so molecular elements are solids or lone molecules with no thermal energy. A phase whose cell had already been relaxed in DFT, for the crystal's stability, keeps that cell, and only its atoms move.

VASP's last line for each phase is this, with the cell that it's for.

```
H8Ca4           1 F= -.62520038E+02 E0= -.62520038E+02  d E =-.840011E-13
S1Ca1           1 F= -.19552838E+02 E0= -.19552838E+02  d E =-.990915E-62
Mg2H4           1 F= -.23337854E+02 E0= -.23337854E+02  d E =-.268785E-23
S32             1 F= -.25202777E+03 E0= -.25202777E+03  d E =-.457657E-12
H54Mg8Ca19      1 F= -.39050222E+03 E0= -.39050222E+03  d E =-.186305E-54
H2              1 F= -.67942095E+01 E0= -.67942095E+01  d E =-.125739E-33
Ca1             1 F= -.67532864E+01 E0= -.67508473E+01  d E =-.487821E-02
Mg2             1 F= -.80571146E+01 E0= -.80553713E+01  d E =-.348669E-02
```

A phase's energy is its E0 over its atoms, and its formation energy is that less the pure elements' in the same proportions. For the crystal that is −5.2817 − (0.2000 × (−6.7508) + 0.1600 × (−4.0277) + 0.5600 × (−3.3971) + 0.0800 × (−7.8759)) = −0.755 eV per atom.

| Phase | Space group | Energy (eV/atom) | Formation energy (eV/atom) | In the learned potential | Source |
|---|---|---|---|---|---|
| CaH₂ | Pnma | −5.2100 | −0.695 | −0.627 | DFT |
| CaS | Fm-3m | −9.7764 | −2.463 | −2.472 | DFT |
| MgH₂ | P4_2/mnm | −3.8896 | −0.282 | −0.253 | DFT |
| S | Fddd | −7.8759 | 0.000 | 0.000 | DFT |
| Ca₁₉Mg₈H₅₄ | Im-3 | −4.8210 | −0.575 | −0.516 | DFT |
| H | I4/mmm | −3.3971 | 0.000 | 0.001 | DFT |
| Ca | Fm-3m | −6.7508 | 0.000 | 0.000 | DFT |
| Mg | P6_3/mmc | −4.0277 | 0.000 | 0.000 | DFT |
| Ca₅Mg₄H₁₄S₂ | P1 | −5.2817 | −0.755 |  | DFT |

With these settings the crystal lies 26 meV per atom above a mixture of CaS, MgH₂ and Ca₁₉Mg₈H₅₄, so no chemical potentials make it stable. A choice has to be made, and the one made here is to raise every other phase by those 26 meV per atom. The crystal then just touches that mixture, and the potentials can move only as far as the mixture's own can. This describes a metastable crystal that is kept from splitting, and a potential can exceed its pure element's by that much.

Writing Δμ for a potential less the pure element's, the crystal requires 0.2000 Δμ(Ca) + 0.1600 Δμ(Mg) + 0.5600 Δμ(H) + 0.0800 Δμ(S) = −0.755 eV. The region's corners are these, in eV.

| Δμ(Ca) | Δμ(Mg) | Δμ(S) | Phases that it touches |
|---|---|---|---|
| −2.07 | −0.82 | −2.81 | CaS, MgH₂, Ca₁₉Mg₈H₅₄, H |
| −1.22 | 0.03 | −3.65 | CaS, MgH₂, Ca₁₉Mg₈H₅₄, Mg |

Two conditions are followed in full, each the mean of the corners at one extreme. S-rich, where the crystal touches CaS, MgH₂, Ca₁₉Mg₈H₅₄ and H, has Δμ = −2.07 eV for Ca, −0.82 eV for Mg, 0.03 eV for H and −2.81 eV for S. S-poor, where the crystal touches CaS, MgH₂, Ca₁₉Mg₈H₅₄ and Mg, has Δμ = −1.22 eV for Ca, 0.03 eV for Mg, −0.40 eV for H and −3.65 eV for S.

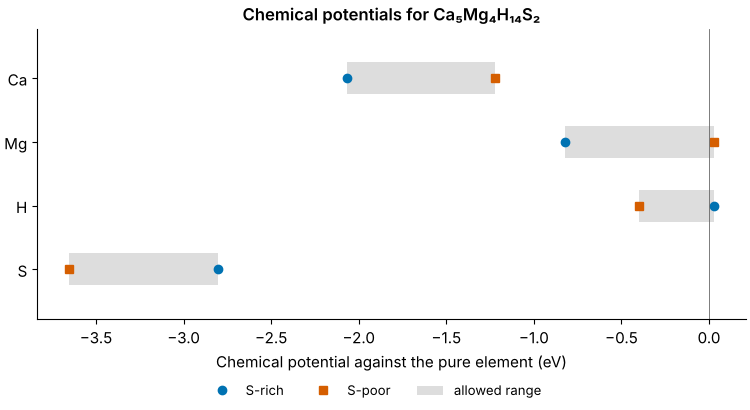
The range over which each element's chemical potential can vary, and its values under the two conditions that are used. The ranges aren't independent, since the potentials must add up to the crystal's own energy.

### Choosing each defect's site

The small cell has 50 distinct sites, and the widest corners of the atoms' Voronoi cells give 8 distinct voids. Its vectors are (7.296, 0.001, −0.001), (1.831, 8.876, −0.007) and (1.833, 2.197, 9.411) Å.

| Site | Fractional coordinates | In the small cell | Nearest atom (Å) |
|---|---|---|---|
| Ca1 | 0.951 0.061 0.064 | 1 |  |
| Ca2 | 0.088 0.347 0.217 | 1 |  |
| Ca3 | 0.408 0.629 0.665 | 1 |  |
| Ca4 | 0.738 0.715 0.266 | 1 |  |
| Ca5 | 0.052 0.015 0.698 | 1 |  |
| Ca6 | 0.449 0.047 0.076 | 1 |  |
| Ca7 | 0.595 0.347 0.208 | 1 |  |
| Ca8 | 0.911 0.648 0.635 | 1 |  |
| Ca9 | 0.234 0.714 0.267 | 1 |  |
| Ca10 | 0.554 0.019 0.698 | 1 |  |
| Mg1 | 0.885 0.997 0.385 | 1 |  |
| Mg2 | 0.747 0.397 0.531 | 1 |  |
| Mg3 | 0.576 0.682 0.954 | 1 |  |
| Mg4 | 0.690 0.304 0.855 | 1 |  |
| Mg5 | 0.372 0.028 0.411 | 1 |  |
| Mg6 | 0.253 0.393 0.531 | 1 |  |
| Mg7 | 0.069 0.682 0.955 | 1 |  |
| Mg8 | 0.184 0.319 0.870 | 1 |  |
| H1 | 0.663 0.633 0.498 | 1 |  |
| H2 | 0.940 0.762 0.399 | 1 |  |
| H3 | 0.873 0.191 0.244 | 1 |  |
| H4 | 0.615 0.738 0.747 | 1 |  |
| H5 | 0.356 0.902 0.594 | 1 |  |
| H6 | 0.783 0.433 0.329 | 1 |  |
| H7 | 0.489 0.404 0.567 | 1 |  |
| H8 | 0.277 0.176 0.620 | 1 |  |
| H9 | 0.700 0.470 0.706 | 1 |  |
| H10 | 0.095 0.104 0.445 | 1 |  |
| H11 | 0.776 0.191 0.655 | 1 |  |
| H12 | 0.033 0.630 0.167 | 1 |  |
| H13 | 0.174 0.197 0.052 | 1 |  |
| H14 | 0.116 0.963 0.243 | 1 |  |
| H15 | 0.176 0.464 0.706 | 1 |  |
| H16 | 0.233 0.631 0.499 | 1 |  |
| H17 | 0.376 0.183 0.243 | 1 |  |
| H18 | 0.105 0.737 0.748 | 1 |  |
| H19 | 0.854 0.921 0.590 | 1 |  |
| H20 | 0.300 0.428 0.328 | 1 |  |
| H21 | 0.992 0.444 0.516 | 1 |  |
| H22 | 0.593 0.102 0.447 | 1 |  |
| H23 | 0.980 0.202 0.839 | 1 |  |
| H24 | 0.440 0.869 0.295 | 1 |  |
| H25 | 0.464 0.198 0.843 | 1 |  |
| H26 | 0.532 0.625 0.169 | 1 |  |
| H27 | 0.667 0.197 0.042 | 1 |  |
| H28 | 0.742 0.965 0.242 | 1 |  |
| S1 | 0.275 0.886 0.942 | 1 |  |
| S2 | 0.869 0.474 0.978 | 1 |  |
| S3 | 0.772 0.888 0.944 | 1 |  |
| S4 | 0.370 0.477 0.970 | 1 |  |
| void 1 | 0.137 0.863 0.505 | 1 | 2.09 |
| void 2 | 0.641 0.862 0.510 | 1 | 2.08 |
| void 3 | 0.798 0.665 0.067 | 1 | 2.07 |
| void 4 | 0.300 0.663 0.065 | 1 | 2.06 |
| void 5 | 0.845 0.692 0.851 | 1 | 2.04 |
| void 6 | 0.350 0.699 0.852 | 1 | 2.04 |
| void 7 | 0.491 0.575 0.385 | 1 | 2.04 |
| void 8 | 0.805 0.212 0.445 | 1 | 2.0 |

Every vacancy, interstitial and antisite was first relaxed, shaken and neutral, in the potential PET-MAD, with the far atoms held, and the lowest site of each kind went on to DFT. Cations and anions were put on one another's sites only where their electronegativities are close. Such a potential knows no charge states, so a charged defect may prefer another site. The table gives the energy that it returned for each, in eV, with a star where the relaxation hadn't ended. The perfect supercell's was −378.807.

| Defect | Sites | Chosen |
|---|---|---|
| Ca vacancy | Ca1 −372.619; Ca2 −372.460; Ca3 −372.097; Ca4 −372.388; Ca5 −372.334; Ca6 −372.605; Ca7 −372.345; Ca8 −372.020; Ca9 −372.367; Ca10 −372.333 | Ca1 |
| Ca interstitial | void 1 −380.350; void 2 −380.366*; void 3 −379.999*; void 4 −379.632; void 5 −378.247; void 6 −378.001; void 7 −378.887; void 8 −379.506 | void 2 |
| Ca-on-Mg antisite | Mg1 −380.076; Mg2 −379.694; Mg3 −379.857; Mg4 −380.158; Mg5 −379.946; Mg6 −379.874; Mg7 −379.842; Mg8 −380.093 | Mg4 |
| Mg vacancy | Mg1 −374.008; Mg2 −374.049; Mg3 −373.954; Mg4 −374.313; Mg5 −374.387; Mg6 −373.969; Mg7 −373.918; Mg8 −374.253 | Mg5 |
| Mg interstitial | void 1 −379.475; void 2 −379.463*; void 3 −378.043*; void 4 −377.538; void 5 −377.873; void 6 −377.618; void 7 −378.934; void 8 −378.858 | void 1 |
| Mg-on-Ca antisite | Ca1 −377.003; Ca2 −376.335; Ca3 −376.534; Ca4 −376.940; Ca5 −376.281; Ca6 −376.821; Ca7 −376.445; Ca8 −376.281; Ca9 −376.967; Ca10 −376.293 | Ca1 |
| H vacancy | H1 −375.062*; H2 −375.199; H3 −374.515; H4 −374.408; H5 −374.296; H6 −374.356; H7 −374.444; H8 −374.679*; H9 −374.404; H10 −374.785; H11 −374.484; H12 −374.134; H13 −374.250; H14 −375.208; H15 −374.441; H16 −374.894; H17 −374.151; H18 −374.358; H19 −374.592; H20 −374.214*; H21 −374.282; H22 −374.763; H23 −374.510; H24 −374.877*; H25 −374.528; H26 −374.202; H27 −374.202; H28 −375.174 | H14 |
| H interstitial | void 1 −381.566; void 2 −381.540; void 3 −380.693; void 4 −380.620; void 5 −380.858; void 6 −380.658; void 7 −381.370; void 8 −381.654* | void 8 |
| H-on-S antisite | S1 −374.601; S2 −374.950; S3 −374.609; S4 −374.800 | S2 |
| S vacancy | S1 −370.721; S2 −370.502; S3 −370.517*; S4 −370.218 | S1 |
| S interstitial | void 1 −383.233; void 2 −383.182*; void 3 −380.752*; void 4 −381.319*; void 5 −380.766*; void 6 −381.374; void 7 −382.765*; void 8 −383.482* | void 8 |
| S-on-H antisite | H1 −380.360*; H2 −380.352*; H3 −380.207; H4 −379.901; H5 −380.597*; H6 −380.062; H7 −380.270*; H8 −380.679; H9 −379.466*; H10 −381.336; H11 −380.458; H12 −380.094; H13 −378.737; H14 −380.486; H15 −380.241*; H16 −380.215; H17 −380.188; H18 −379.694*; H19 −380.034; H20 −380.185; H21 −380.752; H22 −381.283; H23 −380.670; H24 −380.784; H25 −380.722; H26 −380.088; H27 −378.840; H28 −380.624 | H10 |

Together these 132 relaxations took 8 min of wall time on 60 CPU cores.

### How a charged supercell is read

A charged supercell has a neutralising background, and its charge meets its own images. The correction is that of Kumagai and Oba: the energy of a point charge's lattice in the permittivity above is taken away, and so is q times the constant by which the potential at the far atoms differs from that point charge's. The scatter about that constant, to which strain, shifted layers and any carrier held far from the defect also add, goes into the error bar. One thing is added to their method. A host atom whose potential misses the far atoms' median by over 1.5 V, and five times their median miss, has usually changed its charge or its bonds. So it and its nearest neighbours aren't counted among the far atoms.

Each defect's orbitals are measured from the perfect supercell's highest filled level, 1.406 eV, after aligning the two cells' mean potentials. Those well inside its gap, which ends at 3.24 eV on this scale, are listed, with the last filled and first empty ones. That highest level isn't E_v, since the supercell's one k-point misses the true band edges. In the same functional those lie at 0.11 and 3.22 eV on this scale. Atoms are numbered as in each supercell.

An orbital spans 1/Σw² atoms, where w are its shares in the atoms' spheres. The perfect supercell's highest filled and lowest empty orbitals span 36.3 and 16.4. A carrier counts as gone to a band if its orbital spans over 40% as many atoms as that band's, and lies no more than 0.35 eV into the gap from it. If the orbital closely resembles the band's own, twice that depth is allowed. An orbital that spans at most 12 atoms, and is centred within 3.2 Å of the defect, always counts as the defect's own. So does one that is mostly on a single ion, or whose band's edge is itself a level of single ions.

### The defects, one by one

Each energy's error bar adds these in quadrature, in this order: its change with the second sampling of k, the charge times the scatter of the far atoms' potentials, and the energy that the optimiser still expected to gain, or that of the last three steps where a large force was left. The sum goes up to the next 0.01 eV, unless it's within 0.003 eV of the one below, and is never under 0.01 eV. In VASP's lines F is the free energy and E0 the energy without smearing, which is the one used, and the count of steps starts again whenever the program did. Each defect's first charges were guessed from its ions' nominal charges or valence electrons, and go up to three steps towards neutral or just past it. The cheaper defects at least got a further charge where the last had a half-filled level or lost a carrier to a band, and some a second start where two charges had relaxed to different structures. A transition level's error bar is found in the same way, from the difference of its two states' changes with k and from their other parts, over the change of charge.

The nominal charges, +2 for Ca, +2 for Mg, −1 for H and −2 for S, balance the formula and choose the charges and dopants that are tried. They needn't be the ions' real ones.

#### The Ca vacancy, on site Ca1

##### Charge 0

VASP printed this energy after each step of the relaxation, in eV, and then these last iterations.

```
   1 F= -.51403095E+03 E0= -.51403095E+03  d E =-.580364E-12  mag=    -0.0010
   1 F= -.51445584E+03 E0= -.51445584E+03  d E =-.514456E+03  mag=     0.0000
   2 F= -.51466226E+03 E0= -.51466226E+03  d E =-.514662E+03  mag=    -0.0000
   3 F= -.51475283E+03 E0= -.51475283E+03  d E =-.514753E+03  mag=    -0.0000
   4 F= -.51481403E+03 E0= -.51481403E+03  d E =-.514814E+03  mag=    -0.0000
   5 F= -.51487199E+03 E0= -.51487199E+03  d E =-.514872E+03  mag=    -0.0000
   6 F= -.51502984E+03 E0= -.51502984E+03  d E =-.515030E+03  mag=    -0.0000
   7 F= -.51519878E+03 E0= -.51519878E+03  d E =-.515199E+03  mag=     0.0000
   8 F= -.51532677E+03 E0= -.51532677E+03  d E =-.515327E+03  mag=    -0.0000
   9 F= -.51547642E+03 E0= -.51547642E+03  d E =-.515476E+03  mag=    -0.0000
  10 F= -.51479264E+03 E0= -.51479264E+03  d E =-.514793E+03  mag=     0.0000
  11 F= -.51573291E+03 E0= -.51573291E+03  d E =-.515733E+03  mag=    -0.0000
  12 F= -.51623037E+03 E0= -.51623037E+03  d E =-.516230E+03  mag=    -0.0000
  13 F= -.51661148E+03 E0= -.51661148E+03  d E =-.516611E+03  mag=    -0.0000
  14 F= -.51688029E+03 E0= -.51688029E+03  d E =-.516880E+03  mag=    -0.0000
  15 F= -.51688008E+03 E0= -.51688008E+03  d E =-.516880E+03  mag=     0.0000
  16 F= -.51708057E+03 E0= -.51708057E+03  d E =-.517081E+03  mag=    -0.0000
  17 F= -.51707447E+03 E0= -.51707447E+03  d E =-.517074E+03  mag=     0.0000
  18 F= -.51721844E+03 E0= -.51721844E+03  d E =-.517218E+03  mag=     0.0000
  19 F= -.51724971E+03 E0= -.51724971E+03  d E =-.517250E+03  mag=     0.0000
  20 F= -.51732225E+03 E0= -.51732225E+03  d E =-.517322E+03  mag=    -0.0000
  21 F= -.51734675E+03 E0= -.51734675E+03  d E =-.517347E+03  mag=     0.0000
  22 F= -.51737923E+03 E0= -.51737923E+03  d E =-.517379E+03  mag=    -0.0000
  23 F= -.51738994E+03 E0= -.51738994E+03  d E =-.517390E+03  mag=     0.0000
  24 F= -.51741114E+03 E0= -.51741114E+03  d E =-.517411E+03  mag=    -0.0000
  25 F= -.51741816E+03 E0= -.51741816E+03  d E =-.517418E+03  mag=    -0.0000
  26 F= -.51742837E+03 E0= -.51742837E+03  d E =-.517428E+03  mag=    -0.0000
  27 F= -.51743287E+03 E0= -.51743287E+03  d E =-.517433E+03  mag=     0.0000
  28 F= -.51743744E+03 E0= -.51743744E+03  d E =-.517437E+03  mag=     0.0000
  29 F= -.51743948E+03 E0= -.51743948E+03  d E =-.517439E+03  mag=     0.0000
   1 F= -.51744151E+03 E0= -.51744151E+03  d E =-.300761E-32  mag=    -0.0000

       N       E                     dE             d eps       ncg     rms          rms(c)
DAV:   1    -0.517548100467E+03   -0.51755E+03   -0.30512E+00   800   0.564E+00    0.174E+00
DAV:   2    -0.517463264442E+03    0.84836E-01   -0.26644E-01   720   0.188E+00    0.796E-01
DAV:   3    -0.517440057619E+03    0.23207E-01   -0.11964E-01   752   0.128E+00    0.228E-01
DAV:   4    -0.517441502160E+03   -0.14445E-02   -0.21566E-02   768   0.376E-01    0.183E-01
DAV:   5    -0.517441505946E+03   -0.37862E-05   -0.11356E-03   768   0.846E-02
   1 F= -.51744151E+03 E0= -.51744151E+03  d E =-.300761E-32  mag=    -0.0000

  free  energy   TOTEN  =      -517.44150595 eV
  energy  without entropy=     -517.44150595  energy(sigma->0) =     -517.44150595
```

It has 2 holes more than the nominal charges would give. It started from PET-MAD's structure, with the bonds round one or two ions bent to hold the extra charge, slightly shaken. In 31 steps F fell by 3.41 eV, E0 ended at −517.4415 eV, and the largest force ended at 0.038 eV/Å. The cell's moment is 0.00 μB. The relaxation and the second sampling of k took 19 min of wall time on 16 CPU cores.

Its atoms are H 1 to 56, Mg 57 to 72, S 73 to 80 and Ca 81 to 99. These are the relaxed atoms nearest to the defect, and any others that moved far or hold much spin, with the moments that VASP found in their spheres.

| Atom | From the defect (Å) | Offset x, y, z (Å) | Moved (Å) | Moment (μB) |
|---|---|---|---|---|
| H13 | 2.15 | 1.79 1.17 −0.17 | 0.07 | 0.00 |
| H55 | 2.23 | −1.91 1.14 −0.06 | 0.17 | 0.00 |
| H31 | 2.35 | 0.01 1.52 1.80 | 0.12 | 0.00 |
| H23 | 2.43 | −0.25 0.80 −2.28 | 0.33 | 0.00 |
| S73 | 2.78 | 1.81 −1.82 −1.06 | 0.11 | 0.00 |
| S79 | 2.84 | −1.88 −1.82 −1.09 | 0.07 | 0.00 |
| Mg72 | 2.88 | 1.48 1.54 −1.93 | 0.47 | 0.00 |
| Mg60 | 3.06 | −1.78 1.79 −1.74 | 0.27 | 0.00 |
| Mg57 | 3.06 | 0.00 0.21 3.06 | 0.08 | 0.00 |
| H28 | 3.10 | −1.81 −0.22 2.51 | 0.98 | 0.00 |
| H2 | 3.19 | 0.15 −1.63 2.73 | 0.52 | 0.00 |
| Ca94 | 3.51 | −0.04 −1.21 −3.30 | 0.17 | 0.00 |
| Ca86 | 3.55 | 3.54 −0.02 0.08 | 0.12 | 0.00 |
| Ca82 | 3.56 | 1.78 2.80 1.31 | 0.14 | 0.00 |
| H42 | 3.58 | 2.76 −0.77 2.14 | 1.51 | 0.00 |
| H36 | 3.98 | 1.73 0.24 −3.58 | 0.66 | 0.00 |
| H11 | 4.69 | −1.89 −0.01 −4.30 | 0.52 | 0.00 |
| H50 | 4.84 | −2.34 1.90 3.79 | 0.88 | 0.00 |
| H52 | 5.03 | 4.51 −0.91 2.04 | 0.93 | 0.00 |
| H56 | 5.66 | 5.26 −0.71 1.97 | 0.76 | 0.00 |
| H14 | 5.92 | −5.64 −0.25 1.79 | 0.40 | 0.00 |
| Ca93 | 6.15 | 0.08 5.90 1.72 | 0.38 | 0.00 |
| H7 | 6.56 | −3.68 2.13 −5.00 | 0.35 | 0.00 |
| Mg65 | 6.64 | −1.60 −1.78 −6.19 | 0.42 | 0.00 |

These pairs are much closer than any of their kind in the perfect crystal: H–H at 0.78 Å.

VASP's levels round the last filled one were these, in eV. The second spin's were the same.

```
 spin component 1
 k-point     1 :       0.2300   -0.2720   -0.3750
  band No.  band energies     occupation
    158       0.6743      1.00000
    159       0.7345      1.00000
    160       0.8462      1.00000
    161       0.9187      1.00000
    162       0.9770      1.00000
    163       1.2215      1.00000
    164       4.3452      0.00000
    165       4.6156      0.00000
    166       4.7476      0.00000
    167       4.8304      0.00000
    168       4.8943      0.00000
    169       5.0123      0.00000
```

The mean potential at the atoms differs from the perfect cell's so that +0.229 eV is added to each, and the perfect cell's highest filled level, 1.406 eV, is taken away. The shares are from VASP's projections on the atoms.

| Band | Level (eV) | Filling | Atoms spanned | Largest shares |
|---|---|---|---|---|
| 163 | 0.05 | 1.00 | 21.7 | H14 12%, H24 10%, H28 9% |
| 164 | 3.17 | 0.00 | 10.4 | Ca93 21%, Ca89 17%, Ca98 9% |

E_defect − E_perfect = −517.4415 − (−528.1602) = 10.719 eV.

With the second sampling of k the same atoms gave this.

```
   1 F= -.51746653E+03 E0= -.51746653E+03  d E =-.265889E-25  mag=     0.0000
```

There the difference is −517.4665 − (−528.1459) = 10.679 eV. The error bar is √(0.039² + 0.002²), which is rounded to 0.04 eV.

Against the pure elements, with E_F = 0, E_f = 10.719 + (−6.751) = 3.97 ± 0.04 eV. It becomes 3.97 + (−2.07) = 1.90 eV when S-rich and 3.97 + (−1.22) = 2.75 eV when S-poor.

##### Charge −1

VASP printed this energy after each step of the relaxation, in eV, and then these last iterations.

```
   1 F= -.51200937E+03 E0= -.51200935E+03  d E =-.313202E-04  mag=     1.0013
   1 F= -.51266968E+03 E0= -.51266968E+03  d E =-.512670E+03  mag=     1.0004
   2 F= -.51307075E+03 E0= -.51307075E+03  d E =-.513071E+03  mag=     1.0006
   3 F= -.51316496E+03 E0= -.51316496E+03  d E =-.513165E+03  mag=     0.9994
   4 F= -.51327404E+03 E0= -.51327404E+03  d E =-.513274E+03  mag=     1.0000
   5 F= -.51328991E+03 E0= -.51328991E+03  d E =-.513290E+03  mag=     1.0002
   6 F= -.51332521E+03 E0= -.51332521E+03  d E =-.513325E+03  mag=     1.0000
   7 F= -.51333773E+03 E0= -.51333773E+03  d E =-.513338E+03  mag=     1.0000
   8 F= -.51335925E+03 E0= -.51335925E+03  d E =-.513359E+03  mag=     1.0001
   9 F= -.51336835E+03 E0= -.51336835E+03  d E =-.513368E+03  mag=     1.0000
  10 F= -.51338204E+03 E0= -.51338204E+03  d E =-.513382E+03  mag=     1.0000
  11 F= -.51339507E+03 E0= -.51339507E+03  d E =-.513395E+03  mag=     1.0000
  12 F= -.51341542E+03 E0= -.51341542E+03  d E =-.513415E+03  mag=     1.0000
  13 F= -.51343537E+03 E0= -.51343537E+03  d E =-.513435E+03  mag=     1.0000
  14 F= -.51345949E+03 E0= -.51345949E+03  d E =-.513459E+03  mag=     1.0000
  15 F= -.51349658E+03 E0= -.51349658E+03  d E =-.513497E+03  mag=     1.0000
  16 F= -.51348777E+03 E0= -.51348777E+03  d E =-.513488E+03  mag=     1.0000
  17 F= -.51353098E+03 E0= -.51353098E+03  d E =-.513531E+03  mag=     1.0000
  18 F= -.51350974E+03 E0= -.51350974E+03  d E =-.513510E+03  mag=     1.0000
  19 F= -.51355966E+03 E0= -.51355966E+03  d E =-.513560E+03  mag=     1.0000
  20 F= -.51359475E+03 E0= -.51359475E+03  d E =-.513595E+03  mag=     1.0000
  21 F= -.51359413E+03 E0= -.51359413E+03  d E =-.513594E+03  mag=     1.0000
  22 F= -.51361328E+03 E0= -.51361328E+03  d E =-.513613E+03  mag=     1.0000
  23 F= -.51361470E+03 E0= -.51361470E+03  d E =-.513615E+03  mag=     1.0000
  24 F= -.51362001E+03 E0= -.51362001E+03  d E =-.513620E+03  mag=     1.0000
  25 F= -.51362107E+03 E0= -.51362107E+03  d E =-.513621E+03  mag=     1.0000
  26 F= -.51362347E+03 E0= -.51362347E+03  d E =-.513623E+03  mag=     1.0000
   1 F= -.51362413E+03 E0= -.51362413E+03  d E =-.528011E-14  mag=     1.0000

       N       E                     dE             d eps       ncg     rms          rms(c)
DAV:   1    -0.513714840626E+03   -0.51371E+03   -0.25632E+00   768   0.524E+00    0.165E+00
DAV:   2    -0.513642290148E+03    0.72550E-01   -0.21722E-01   704   0.173E+00    0.733E-01
DAV:   3    -0.513622890693E+03    0.19399E-01   -0.10207E-01   736   0.120E+00    0.201E-01
DAV:   4    -0.513624171387E+03   -0.12807E-02   -0.17375E-02   768   0.337E-01    0.168E-01
DAV:   5    -0.513624134054E+03    0.37333E-04   -0.67423E-04   584   0.754E-02
   1 F= -.51362413E+03 E0= -.51362413E+03  d E =-.528011E-14  mag=     1.0000

  free  energy   TOTEN  =      -513.62413405 eV
  energy  without entropy=     -513.62413405  energy(sigma->0) =     -513.62413405
```

It has 1 hole more than the nominal charges would give. It started from the perfect crystal's positions, with the bonds round one or two ions bent to hold the extra charge, slightly shaken. In 28 steps F fell by 1.61 eV, E0 ended at −513.6241 eV, and the largest force ended at 0.029 eV/Å. The cell's moment is 1.00 μB. The relaxation and the second sampling of k took 29 min of wall time on 16 CPU cores.

Its atoms are H 1 to 56, Mg 57 to 72, S 73 to 80 and Ca 81 to 99. These are the relaxed atoms nearest to the defect, and any others that moved far or hold much spin, with the moments that VASP found in their spheres.

| Atom | From the defect (Å) | Offset x, y, z (Å) | Moved (Å) | Moment (μB) |
|---|---|---|---|---|
| H55 | 2.15 | −1.83 1.14 −0.06 | 0.17 | 0.00 |
| H13 | 2.16 | 1.82 1.17 −0.05 | 0.08 | 0.00 |
| H23 | 2.43 | 0.06 0.79 −2.30 | 0.16 | 0.00 |
| H31 | 2.50 | −0.02 1.62 1.90 | 0.24 | 0.00 |
| S79 | 2.81 | −1.84 −1.87 −1.02 | 0.13 | 0.00 |
| S73 | 2.82 | 1.83 −1.84 −1.11 | 0.05 | 0.00 |
| Mg60 | 2.96 | −1.66 1.63 −1.83 | 0.26 | 0.00 |
| Mg57 | 2.96 | −0.11 0.16 2.96 | 0.11 | 0.01 |
| Mg72 | 2.98 | 1.63 1.77 −1.75 | 0.21 | 0.00 |
| H42 | 3.01 | 1.74 −0.25 2.44 | 0.90 | 0.00 |
| H28 | 3.27 | −2.40 −0.67 2.12 | 1.13 | 0.08 |
| H2 | 3.28 | −0.15 −1.75 2.77 | 0.43 | 0.01 |
| Ca94 | 3.54 | −0.06 −1.23 −3.32 | 0.15 | 0.00 |
| Ca98 | 3.57 | 1.80 −2.49 1.81 | 0.18 | 0.01 |
| H24 | 4.05 | −3.26 −1.16 2.11 | 0.41 | 0.06 |
| H10 | 4.83 | 2.34 1.94 3.76 | 0.91 | 0.00 |
| Mg69 | 5.16 | −3.72 0.86 3.47 | 0.46 | 0.00 |
| H8 | 6.54 | −5.44 0.25 −3.62 | 0.63 | 0.00 |

These pairs are much closer than any of their kind in the perfect crystal: H–H at 0.99 Å.

VASP's levels round the last filled one were these, in eV.

```
 spin component 1
 k-point     1 :       0.2300   -0.2720   -0.3750
  band No.  band energies     occupation
    159       0.7470      1.00000
    160       0.8329      1.00000
    161       0.8858      1.00000
    162       0.9542      1.00000
    163       1.1535      1.00000
    164       2.6613      1.00000
    165       4.5359      0.00000
    166       4.6845      0.00000
    167       4.7461      0.00000
    168       4.8097      0.00000
    169       4.9112      0.00000
    170       5.0163      0.00000
 spin component 2
 k-point     1 :       0.2300   -0.2720   -0.3750
  band No.  band energies     occupation
    158       0.7115      1.00000
    159       0.7570      1.00000
    160       0.8430      1.00000
    161       0.8953      1.00000
    162       0.9590      1.00000
    163       1.1802      1.00000
    164       3.8136      0.00000
    165       4.5825      0.00000
    166       4.7035      0.00000
    167       4.7570      0.00000
    168       4.8540      0.00000
    169       4.9367      0.00000
```

The mean potential at the atoms differs from the perfect cell's so that +0.207 eV is added to each, and the perfect cell's highest filled level, 1.406 eV, is taken away. The shares are from VASP's projections on the atoms.

| Spin | Band | Level (eV) | Filling | Atoms spanned | Largest shares |
|---|---|---|---|---|---|
| up | 164 | 1.46 | 1.00 | 10.2 | H28 21%, H24 16%, Ca89 9% |
| up | 165 | 3.34 | 0.00 | 13.7 | Ca84 14%, Ca89 13%, Ca93 12% |
| down | 163 | −0.02 | 1.00 | 24.2 | H30 12%, H56 8%, S78 6% |
| down | 164 | 2.61 | 0.00 | 10.8 | H28 15%, Ca84 15%, H24 13% |

VASP's potentials at the atoms were these, in eV.

```
       1 -34.3091       2 -34.7622       3 -34.6269       4 -34.5698       5 -34.8245
       6 -34.8407       7 -34.6201       8 -34.6868       9 -34.9070      10 -34.3440
      11 -34.4544      12 -34.8514      13 -34.1985      14 -34.3565      15 -34.9479
      16 -34.1254      17 -34.8876      18 -34.5203      19 -34.7937      20 -34.7348
      21 -34.8883      22 -34.2905      23 -34.4233      24 -37.2660      25 -34.5277
      26 -34.7722      27 -34.9961      28 -37.1442      29 -34.2949      30 -34.2193
      31 -34.3948      32 -34.4772      33 -34.7850      34 -34.7328      35 -34.7876
      36 -34.9698      37 -35.1559      38 -34.6606      39 -34.5356      40 -34.8921
      41 -34.9986      42 -34.4188      43 -35.0521      44 -34.5019      45 -35.1590
      46 -34.5504      47 -34.6991      48 -34.7737      49 -34.8365      50 -34.7640
      51 -34.6724      52 -34.7317      53 -34.5097      54 -34.6008      55 -34.1878
      56 -34.2817      57 -41.9893      58 -41.7682      59 -41.9920      60 -42.0590
      61 -41.9202      62 -41.9309      63 -41.9446      64 -42.1887      65 -42.0170
      66 -41.7569      67 -41.9658      68 -42.2709      69 -42.2271      70 -41.7879
      71 -42.0405      72 -41.9722      73 -91.0802      74 -91.2804      75 -91.3404
      76 -91.2280      77 -91.3384      78 -91.2035      79 -91.0696      80 -91.3148
      81 -49.9320      82 -50.6305      83 -50.3975      84 -50.5986      85 -50.7332
      86 -50.2056      87 -50.6535      88 -50.8249      89 -50.5062      90 -50.6685
      91 -50.7833      92 -50.4850      93 -50.4357      94 -50.6923      95 -50.2616
      96 -50.5653      97 -50.4246      98 -50.7925      99 -50.8174
```

The point-charge model gives +0.139 eV for the images. Beyond 5.21 Å the 56 far atoms' potentials differ from the model's by +0.137 V, with a scatter of 0.101 V. So E_corr = 0.139 − (−1)(0.137) = +0.277 eV.

E_defect − E_perfect = −513.6241 − (−528.1602) = 14.536 eV.

With the second sampling of k the same atoms gave this.

```
   1 F= -.51360475E+03 E0= -.51360475E+03  d E =-.124707E-28  mag=     1.0000
```

There the difference is −513.6047 − (−528.1459) = 14.541 eV. The error bar is √(0.005² + 0.101² + 0.001²), which is rounded to 0.10 eV.

Against the pure elements, with E_F = 0, E_f = 14.536 + (0.277) + (−6.751) + (−1)(1.150) = 6.91 ± 0.10 eV. It becomes 6.91 + (−2.07) = 4.84 eV when S-rich and 6.91 + (−1.22) = 5.69 eV when S-poor.

##### Charge −2

VASP printed this energy after each step of the relaxation, in eV, and then these last iterations.

```
   1 F= -.51060706E+03 E0= -.51060706E+03  d E =-.580646E-11
   1 F= -.51120593E+03 E0= -.51120593E+03  d E =-.511206E+03
   2 F= -.51165400E+03 E0= -.51165400E+03  d E =-.511654E+03
   3 F= -.51174786E+03 E0= -.51174786E+03  d E =-.511748E+03
   4 F= -.51184416E+03 E0= -.51184416E+03  d E =-.511844E+03
   5 F= -.51186974E+03 E0= -.51186974E+03  d E =-.511870E+03
   6 F= -.51193608E+03 E0= -.51193608E+03  d E =-.511936E+03
   7 F= -.51196629E+03 E0= -.51196629E+03  d E =-.511966E+03
   8 F= -.51199971E+03 E0= -.51199971E+03  d E =-.512000E+03
   9 F= -.51201217E+03 E0= -.51201217E+03  d E =-.512012E+03
  10 F= -.51202762E+03 E0= -.51202762E+03  d E =-.512028E+03
  11 F= -.51203677E+03 E0= -.51203677E+03  d E =-.512037E+03
  12 F= -.51204716E+03 E0= -.51204716E+03  d E =-.512047E+03
  13 F= -.51205821E+03 E0= -.51205821E+03  d E =-.512058E+03
  14 F= -.51206422E+03 E0= -.51206422E+03  d E =-.512064E+03
  15 F= -.51206930E+03 E0= -.51206930E+03  d E =-.512069E+03
  16 F= -.51207167E+03 E0= -.51207167E+03  d E =-.512072E+03
  17 F= -.51207342E+03 E0= -.51207342E+03  d E =-.512073E+03
  18 F= -.51207449E+03 E0= -.51207449E+03  d E =-.512074E+03
   1 F= -.51207532E+03 E0= -.51207532E+03  d E =-.164452E-11

       N       E                     dE             d eps       ncg     rms          rms(c)
DAV:   1    -0.512167995765E+03   -0.51217E+03   -0.23315E+00   408   0.492E+00    0.161E+00
DAV:   2    -0.512094810459E+03    0.73185E-01   -0.23719E-01   368   0.176E+00    0.698E-01
DAV:   3    -0.512074118921E+03    0.20692E-01   -0.10081E-01   376   0.117E+00    0.213E-01
DAV:   4    -0.512075300375E+03   -0.11815E-02   -0.21714E-02   384   0.366E-01    0.163E-01
DAV:   5    -0.512075318826E+03   -0.18451E-04   -0.13225E-03   424   0.862E-02
   1 F= -.51207532E+03 E0= -.51207532E+03  d E =-.164452E-11

  free  energy   TOTEN  =      -512.07531883 eV
  energy  without entropy=     -512.07531883  energy(sigma->0) =     -512.07531883
```

At this charge every ion could keep its nominal one. It started from the perfect crystal's positions, slightly shaken. In 20 steps F fell by 1.47 eV, E0 ended at −512.0753 eV, and the largest force ended at 0.037 eV/Å. Its electrons are even in number, and this run had no unpaired spins. The relaxation and the second sampling of k took 18 min of wall time on 16 CPU cores.

Its atoms are H 1 to 56, Mg 57 to 72, S 73 to 80 and Ca 81 to 99. These are the relaxed atoms nearest to the defect, and any others that moved far.

| Atom | From the defect (Å) | Offset x, y, z (Å) | Moved (Å) |
|---|---|---|---|
| H13 | 2.17 | 1.82 1.17 −0.12 | 0.03 |
| H55 | 2.18 | −1.85 1.16 −0.04 | 0.18 |
| H23 | 2.37 | −0.11 0.76 −2.25 | 0.19 |
| H31 | 2.67 | 0.01 1.69 2.07 | 0.41 |
| S73 | 2.82 | 1.83 −1.85 −1.09 | 0.07 |
| S79 | 2.84 | −1.85 −1.87 −1.08 | 0.09 |
| Mg57 | 2.85 | −0.05 0.05 2.85 | 0.18 |
| H28 | 2.85 | −1.80 −0.33 2.19 | 0.68 |
| H42 | 2.92 | 1.76 −0.27 2.32 | 0.79 |
| Mg72 | 2.93 | 1.57 1.62 −1.87 | 0.34 |
| Mg60 | 3.00 | −1.70 1.72 −1.77 | 0.27 |
| H2 | 3.49 | −0.02 −1.92 2.91 | 0.23 |
| Ca94 | 3.59 | −0.03 −1.23 −3.37 | 0.09 |
| Ca86 | 3.60 | 3.60 −0.07 0.05 | 0.08 |
| H36 | 4.16 | 1.74 0.19 −3.78 | 0.46 |
| H50 | 4.62 | −2.18 1.71 3.70 | 0.63 |
| H10 | 4.81 | 2.35 1.90 3.74 | 0.89 |
| H8 | 6.55 | −5.44 0.25 −3.64 | 0.61 |

VASP's levels round the last filled one were these, in eV.

```
 k-point     1 :       0.2300   -0.2720   -0.3750
  band No.  band energies     occupation
    159       0.7481      2.00000
    160       0.8337      2.00000
    161       0.8554      2.00000
    162       0.9235      2.00000
    163       0.9549      2.00000
    164       1.2702      2.00000
    165       4.5141      0.00000
    166       4.6711      0.00000
    167       4.7263      0.00000
    168       4.7898      0.00000
    169       4.8912      0.00000
    170       4.9509      0.00000
```

The mean potential at the atoms differs from the perfect cell's so that +0.161 eV is added to each, and the perfect cell's highest filled level, 1.406 eV, is taken away. The shares are from VASP's projections on the atoms.

| Band | Level (eV) | Filling | Atoms spanned | Largest shares |
|---|---|---|---|---|
| 164 | 0.03 | 1.00 | 33.5 | H30 10%, S78 5%, H14 4% |
| 165 | 3.27 | 0.00 | 13.7 | Ca84 13%, Ca93 13%, Ca98 13% |

VASP's potentials at the atoms were these, in eV.

```
       1 -34.4443       2 -34.6227       3 -34.6997       4 -34.4902       5 -34.7765
       6 -34.7621       7 -34.7125       8 -34.7741       9 -34.9769      10 -34.3840
      11 -34.4284      12 -34.8684      13 -34.2505      14 -34.3452      15 -35.0348
      16 -34.1758      17 -34.9492      18 -34.5844      19 -34.8486      20 -34.8204
      21 -34.8569      22 -34.3474      23 -34.4187      24 -34.7529      25 -34.5870
      26 -34.7230      27 -35.0127      28 -34.5978      29 -34.3232      30 -34.2352
      31 -34.4297      32 -34.5193      33 -34.8452      34 -34.7372      35 -34.8354
      36 -34.6196      37 -35.1462      38 -34.3814      39 -34.5983      40 -34.7957
      41 -34.9940      42 -34.5869      43 -34.9088      44 -34.3694      45 -34.9112
      46 -34.6290      47 -34.7855      48 -34.7570      49 -34.9060      50 -34.2595
      51 -34.7340      52 -34.7723      53 -34.5605      54 -34.6227      55 -34.1929
      56 -34.3061      57 -41.8055      58 -41.7769      59 -42.0228      60 -41.9278
      61 -42.0239      62 -42.0406      63 -42.0257      64 -42.2768      65 -42.0356
      66 -41.8185      67 -42.0128      68 -42.2615      69 -42.0338      70 -41.9354
      71 -42.1129      72 -42.1036      73 -91.1128      74 -91.2459      75 -91.3818
      76 -91.2966      77 -91.3590      78 -91.2176      79 -91.1083      80 -91.2765
      81 -49.8993      82 -50.6997      83 -50.4580      84 -50.6867      85 -50.8385
      86 -50.2225      87 -50.7435      88 -50.8017      89 -50.4374      90 -50.7439
      91 -50.8654      92 -50.4317      93 -50.4433      94 -50.6798      95 -50.2498
      96 -50.5366      97 -50.4895      98 -50.7273      99 -50.7705
```

The point-charge model gives +0.557 eV for the images. Beyond 5.21 Å the 56 far atoms' potentials differ from the model's by +0.116 V, with a scatter of 0.105 V. So E_corr = 0.557 − (−2)(0.116) = +0.789 eV.

E_defect − E_perfect = −512.0753 − (−528.1602) = 16.085 eV.

With the second sampling of k the same atoms gave this.

```
   1 F= -.51205149E+03 E0= -.51205149E+03  d E =-.280740E-19
```

There the difference is −512.0515 − (−528.1459) = 16.094 eV. The error bar is √(0.010² + 0.211² + 0.001²), which is rounded to 0.21 eV.

Against the pure elements, with E_F = 0, E_f = 16.085 + (0.789) + (−6.751) + (−2)(1.150) = 7.82 ± 0.21 eV. It becomes 7.82 + (−2.07) = 5.76 eV when S-rich and 7.82 + (−1.22) = 6.60 eV when S-poor.

##### Its transition levels

Its lowest states cross where E_F = (7.82 − (3.97))/2 = 1.93 eV, from 0 to −2.

#### The Ca interstitial, from void 2

##### Charge +2

VASP printed this energy after each step of the relaxation, in eV, and then these last iterations.

```
   1 F= -.54135718E+03 E0= -.54135718E+03  d E =-.190657E-15
   1 F= -.54143229E+03 E0= -.54143229E+03  d E =-.541432E+03
   2 F= -.54150890E+03 E0= -.54150890E+03  d E =-.541509E+03
   3 F= -.54150900E+03 E0= -.54150900E+03  d E =-.541509E+03
   4 F= -.54153550E+03 E0= -.54153550E+03  d E =-.541535E+03
   5 F= -.54154134E+03 E0= -.54154134E+03  d E =-.541541E+03
   6 F= -.54155364E+03 E0= -.54155364E+03  d E =-.541554E+03
   7 F= -.54155561E+03 E0= -.54155561E+03  d E =-.541556E+03
   8 F= -.54156062E+03 E0= -.54156062E+03  d E =-.541561E+03
   9 F= -.54156173E+03 E0= -.54156173E+03  d E =-.541562E+03
  10 F= -.54156433E+03 E0= -.54156433E+03  d E =-.541564E+03
  11 F= -.54156573E+03 E0= -.54156573E+03  d E =-.541566E+03
  12 F= -.54156732E+03 E0= -.54156732E+03  d E =-.541567E+03
   1 F= -.54156846E+03 E0= -.54156846E+03  d E =-.807024E-17

       N       E                     dE             d eps       ncg     rms          rms(c)
...
DAV:   2    -0.541614379864E+03    0.19061E+00   -0.54197E-01   368   0.265E+00    0.118E+00
DAV:   3    -0.541565465352E+03    0.48915E-01   -0.26413E-01   384   0.184E+00    0.275E-01
DAV:   4    -0.541568716726E+03   -0.32514E-02   -0.39956E-02   400   0.499E-01    0.267E-01
DAV:   5    -0.541568730079E+03   -0.13353E-04   -0.25321E-03   536   0.123E-01    0.142E-01
DAV:   6    -0.541568463160E+03    0.26692E-03   -0.11315E-03   384   0.118E-01    0.562E-02
DAV:   7    -0.541568459610E+03    0.35507E-05   -0.25640E-04   216   0.490E-02
   1 F= -.54156846E+03 E0= -.54156846E+03  d E =-.807024E-17

  free  energy   TOTEN  =      -541.56845961 eV
  energy  without entropy=     -541.56845961  energy(sigma->0) =     -541.56845961
```

At this charge every ion could keep its nominal one. It started from PET-MAD's structure, slightly shaken. In 14 steps F fell by 0.21 eV, E0 ended at −541.5685 eV, and the largest force ended at 0.027 eV/Å. Its electrons are even in number, and this run had no unpaired spins. The relaxation and the second sampling of k took 12 min of wall time on 16 CPU cores.

Its atoms are H 1 to 56, Mg 57 to 72, S 73 to 80 and Ca 81 to 101. These are the relaxed atoms nearest to the defect, and any others that moved far.

| Atom | From the defect (Å) | Offset x, y, z (Å) | Moved (Å) |
|---|---|---|---|
| Ca101 (the defect's) | 0.00 | 0.00 0.00 0.00 |  |
| H56 | 2.11 | 1.02 0.52 −1.78 | 0.34 |
| H29 | 2.17 | −0.38 −2.12 0.20 | 0.52 |
| H52 | 2.22 | −1.31 −0.56 −1.70 | 0.44 |
| H33 | 2.23 | −1.75 0.88 1.06 | 0.42 |
| H30 | 2.30 | 1.86 −1.28 −0.45 | 0.38 |
| H22 | 2.32 | 0.17 2.31 0.01 | 0.23 |
| H47 | 2.39 | 1.99 0.78 1.06 | 0.29 |
| H32 | 2.45 | 0.20 −0.36 2.42 | 0.41 |
| Mg65 | 2.94 | 2.55 1.30 −0.68 | 0.51 |
| Ca94 | 2.98 | 0.31 −2.11 −2.08 | 0.52 |
| Mg61 | 3.00 | −1.76 2.42 −0.12 | 1.09 |
| Ca93 | 3.22 | −1.65 −1.82 2.09 | 0.26 |
| Ca90 | 3.23 | 0.31 2.14 2.40 | 0.22 |
| H10 | 4.46 | −3.62 2.60 −0.05 | 0.54 |
| H20 | 4.79 | −1.54 4.44 −0.94 | 0.39 |

These pairs are much closer than any of their kind in the perfect crystal: Ca–Ca at 2.98 Å.

VASP's levels round the last filled one were these, in eV.

```
 k-point     1 :       0.2300   -0.2720   -0.3750
  band No.  band energies     occupation
    167       0.9071      2.00000
    168       0.9545      2.00000
    169       1.0048      2.00000
    170       1.0931      2.00000
    171       1.2214      2.00000
    172       1.4998      2.00000
    173       4.7617      0.00000
    174       4.8582      0.00000
    175       4.9568      0.00000
    176       5.0205      0.00000
    177       5.0548      0.00000
    178       5.2254      0.00000
```

The mean potential at the atoms differs from the perfect cell's so that −0.135 eV is added to each, and the perfect cell's highest filled level, 1.406 eV, is taken away. The shares are from VASP's projections on the atoms.

| Band | Level (eV) | Filling | Atoms spanned | Largest shares |
|---|---|---|---|---|
| 172 | −0.04 | 1.00 | 22.8 | H2 15%, H28 8%, H42 5% |
| 173 | 3.22 | 0.00 | 17 | Ca101 13%, Ca89 13%, Ca94 10% |

VASP's potentials at the atoms were these, in eV.

```
       1 -33.9672       2 -33.7916       3 -34.5649       4 -34.0724       5 -34.3758
       6 -34.3397       7 -34.3952       8 -34.9035       9 -34.7044      10 -34.3994
      11 -34.2048      12 -34.6782      13 -34.6305      14 -34.4566      15 -35.0117
      16 -34.3215      17 -34.7814      18 -34.2449      19 -34.2710      20 -34.9141
      21 -34.3764      22 -34.5267      23 -34.3131      24 -34.3641      25 -34.3425
      26 -34.4108      27 -34.5468      28 -33.9467      29 -34.2470      30 -33.8547
      31 -34.1454      32 -34.4139      33 -34.6569      34 -34.5454      35 -34.2286
      36 -34.1574      37 -34.6757      38 -34.6067      39 -34.3079      40 -34.4595
      41 -34.5748      42 -33.8021      43 -34.7968      44 -34.0223      45 -34.5595
      46 -34.2172      47 -34.8603      48 -34.3904      49 -34.3660      50 -34.2038
      51 -34.2655      52 -34.2011      53 -34.1913      54 -34.3018      55 -34.5702
      56 -34.3491      57 -41.5413      58 -41.2466      59 -41.5622      60 -41.8366
      61 -41.6426      62 -41.2685      63 -41.6405      64 -41.6852      65 -41.6943
      66 -41.5114      67 -42.0133      68 -41.9047      69 -41.7259      70 -41.2235
      71 -41.6579      72 -41.7271      73 -90.9166      74 -90.9396      75 -91.0193
      76 -90.9984      77 -91.0776      78 -90.9826      79 -91.0627      80 -91.0725
      81 -49.6384      82 -50.2535      83 -50.0037      84 -50.1738      85 -50.3641
      86 -49.9282      87 -50.4557      88 -50.0630      89 -50.4972      90 -50.6351
      91 -49.5368      92 -50.4493      93 -50.0127      94 -50.1931      95 -50.3033
      96 -50.0223      97 -50.1113      98 -50.3152      99 -50.1708     100 -50.2167
     101 -50.1745
```

The point-charge model gives +0.557 eV for the images. Beyond 5.21 Å the 53 far atoms' potentials differ from the model's by −0.124 V, with a scatter of 0.077 V. So E_corr = 0.557 − (+2)(−0.124) = +0.806 eV.

E_defect − E_perfect = −541.5685 − (−528.1602) = −13.408 eV.

With the second sampling of k the same atoms gave this.

```
   1 F= -.54156236E+03 E0= -.54156236E+03  d E =-.205681E-16
```

There the difference is −541.5624 − (−528.1459) = −13.417 eV. The error bar is √(0.008² + 0.155² + 0.002²), which is rounded to 0.16 eV.

Against the pure elements, with E_F = 0, E_f = −13.408 + (0.806) − (−6.751) + (+2)(1.150) = −3.55 ± 0.16 eV. It becomes −3.55 − (−2.07) = −1.48 eV when S-rich and −3.55 − (−1.22) = −2.33 eV when S-poor.

##### Charge +1

VASP printed this energy after each step of the relaxation, in eV, and then these last iterations.

```
   1 F= -.53640348E+03 E0= -.53640346E+03  d E =-.503493E-04  mag=     1.0000
   1 F= -.53666159E+03 E0= -.53666159E+03  d E =-.536662E+03  mag=     1.0000
   2 F= -.53679658E+03 E0= -.53679658E+03  d E =-.536797E+03  mag=     1.0000
   3 F= -.53682695E+03 E0= -.53682695E+03  d E =-.536827E+03  mag=     1.0000
   4 F= -.53685223E+03 E0= -.53685223E+03  d E =-.536852E+03  mag=     1.0000
   5 F= -.53685721E+03 E0= -.53685721E+03  d E =-.536857E+03  mag=     1.0000
   6 F= -.53686849E+03 E0= -.53686849E+03  d E =-.536868E+03  mag=     1.0000
   7 F= -.53687287E+03 E0= -.53687287E+03  d E =-.536873E+03  mag=     1.0000
   8 F= -.53687911E+03 E0= -.53687911E+03  d E =-.536879E+03  mag=     1.0000
   9 F= -.53688248E+03 E0= -.53688248E+03  d E =-.536882E+03  mag=     1.0000
  10 F= -.53688645E+03 E0= -.53688645E+03  d E =-.536886E+03  mag=     1.0000
  11 F= -.53688869E+03 E0= -.53688869E+03  d E =-.536889E+03  mag=     1.0000
   1 F= -.53689079E+03 E0= -.53689079E+03  d E =-.111352E-33  mag=     1.0000

       N       E                     dE             d eps       ncg     rms          rms(c)
...
DAV:   2    -0.536951427094E+03    0.25949E+00   -0.74862E-01   752   0.314E+00    0.135E+00
DAV:   3    -0.536886700948E+03    0.64726E-01   -0.35264E-01   792   0.210E+00    0.303E-01
DAV:   4    -0.536891107437E+03   -0.44065E-02   -0.54950E-02   832   0.588E-01    0.348E-01
DAV:   5    -0.536891328139E+03   -0.22070E-03   -0.39309E-03  1200   0.139E-01    0.223E-01
DAV:   6    -0.536890878580E+03    0.44956E-03   -0.97787E-04   720   0.109E-01    0.778E-02
DAV:   7    -0.536890794529E+03    0.84051E-04   -0.85895E-04   720   0.102E-01
   1 F= -.53689079E+03 E0= -.53689079E+03  d E =-.111352E-33  mag=     1.0000

  free  energy   TOTEN  =      -536.89079453 eV
  energy  without entropy=     -536.89079453  energy(sigma->0) =     -536.89079453
```

It has 1 electron more than the nominal charges would give. It started from PET-MAD's structure, with the bonds round one or two ions bent to hold the extra charge, slightly shaken. In 13 steps F fell by 0.49 eV, E0 ended at −536.8908 eV, and the largest force ended at 0.025 eV/Å. The cell's moment is 1.00 μB. The relaxation and the second sampling of k took 17 min of wall time on 16 CPU cores.

Its atoms are H 1 to 56, Mg 57 to 72, S 73 to 80 and Ca 81 to 101. These are the relaxed atoms nearest to the defect, and any others that moved far or hold much spin, with the moments that VASP found in their spheres.

| Atom | From the defect (Å) | Offset x, y, z (Å) | Moved (Å) | Moment (μB) |
|---|---|---|---|---|
| Ca101 (the defect's) | 0.00 | 0.00 0.00 0.00 |  | 0.12 |
| H56 | 2.15 | 0.99 0.57 −1.82 | 0.30 | 0.00 |
| H29 | 2.16 | −0.34 −2.13 0.19 | 0.52 | 0.00 |
| H33 | 2.22 | −1.53 0.93 1.32 | 0.22 | 0.00 |
| H52 | 2.24 | −1.26 −0.62 −1.74 | 0.52 | 0.00 |
| H30 | 2.33 | 1.89 −1.25 −0.52 | 0.39 | 0.00 |
| H22 | 2.34 | 0.19 2.33 −0.04 | 0.21 | 0.00 |
| H47 | 2.42 | 2.02 0.81 1.05 | 0.26 | 0.00 |
| H32 | 2.53 | 0.28 −0.38 2.49 | 0.28 | 0.00 |
| Mg61 | 2.85 | −1.79 2.21 −0.22 | 0.84 | 0.04 |
| Mg65 | 2.93 | 2.51 1.34 −0.71 | 0.45 | 0.00 |
| Ca94 | 3.00 | 0.33 −2.09 −2.12 | 0.54 | 0.01 |
| Ca93 | 3.15 | −1.61 −1.75 2.06 | 0.24 | 0.00 |
| Ca90 | 3.20 | 0.29 2.15 2.35 | 0.18 | 0.01 |
| H10 | 4.48 | −3.63 2.63 −0.08 | 0.54 | 0.00 |

These pairs are much closer than any of their kind in the perfect crystal: Ca–Ca at 3.00 Å.

VASP's levels round the last filled one were these, in eV.

```
 spin component 1
 k-point     1 :       0.2300   -0.2720   -0.3750
  band No.  band energies     occupation
    168       0.9403      1.00000
    169       0.9780      1.00000
    170       1.0708      1.00000
    171       1.2334      1.00000
    172       1.4620      1.00000
    173       4.2623      1.00000
    174       4.7751      0.00000
    175       4.8528      0.00000
    176       4.9970      0.00000
    177       5.0389      0.00000
    178       5.1840      0.00000
    179       5.2509      0.00000
 spin component 2
 k-point     1 :       0.2300   -0.2720   -0.3750
  band No.  band energies     occupation
    167       0.9138      1.00000
    168       0.9468      1.00000
    169       0.9830      1.00000
    170       1.0787      1.00000
    171       1.2467      1.00000
    172       1.4719      1.00000
    173       4.7641      0.00000
    174       4.8533      0.00000
    175       4.9364      0.00000
    176       5.0353      0.00000
    177       5.0955      0.00000
    178       5.2426      0.00000
```

The mean potential at the atoms differs from the perfect cell's so that −0.124 eV is added to each, and the perfect cell's highest filled level, 1.406 eV, is taken away. The shares are from VASP's projections on the atoms.

| Spin | Band | Level (eV) | Filling | Atoms spanned | Largest shares |
|---|---|---|---|---|---|
| up | 173 | 2.73 | 1.00 | 7.4 | Ca101 32%, Mg61 12%, Ca86 7% |
| up | 174 | 3.24 | 0.00 | 18 | Ca89 13%, Ca84 11%, Ca94 10% |
| down | 172 | −0.06 | 1.00 | 28.6 | H2 12%, H28 7%, S74 4% |
| down | 173 | 3.23 | 0.00 | 23.4 | Ca89 11%, Ca84 8%, Ca94 8% |

VASP's potentials at the atoms were these, in eV.

```
       1 -34.0505       2 -33.8701       3 -34.5492       4 -34.1352       5 -34.4435
       6 -34.4224       7 -34.4557       8 -34.7815       9 -34.7917      10 -34.4513
      11 -34.3209      12 -34.7135      13 -34.6055      14 -34.4020      15 -34.9854
      16 -34.2633      17 -34.6788      18 -34.2831      19 -34.2901      20 -34.6461
      21 -34.4727      22 -34.3295      23 -34.3820      24 -34.3958      25 -34.3973
      26 -34.3667      27 -34.5572      28 -33.9643      29 -34.2423      30 -33.7669
      31 -34.1500      32 -34.3787      33 -34.5154      34 -34.5834      35 -34.2775
      36 -34.2342      37 -34.6566      38 -34.6330      39 -34.3443      40 -34.4993
      41 -34.6084      42 -33.8848      43 -34.8269      44 -34.0963      45 -34.6611
      46 -34.2924      47 -34.8226      48 -34.4311      49 -34.3869      50 -34.2288
      51 -34.3054      52 -34.1245      53 -34.2412      54 -34.2858      55 -34.6496
      56 -34.2242      57 -41.6033      58 -41.3797      59 -41.6168      60 -41.9464
      61 -41.5344      62 -41.2937      63 -41.7006      64 -41.7047      65 -41.7194
      66 -41.5231      67 -41.9721      68 -41.9239      69 -41.8245      70 -41.2914
      71 -41.6714      72 -41.7456      73 -90.9304      74 -90.9788      75 -91.0301
      76 -91.0200      77 -91.0640      78 -90.9928      79 -91.1008      80 -91.0882
      81 -49.6680      82 -50.1724      83 -50.0567      84 -50.2423      85 -50.3591
      86 -49.9152      87 -50.3889      88 -50.1450      89 -50.3987      90 -50.5194
      91 -49.5019      92 -50.5134      93 -50.0388      94 -50.0885      95 -50.3860
      96 -50.0801      97 -50.1606      98 -50.2662      99 -50.0614     100 -50.2692
     101 -49.6427
```

The point-charge model gives +0.139 eV for the images. Beyond 5.21 Å the 53 far atoms' potentials differ from the model's by −0.128 V, with a scatter of 0.078 V. So E_corr = 0.139 − (+1)(−0.128) = +0.267 eV.

E_defect − E_perfect = −536.8908 − (−528.1602) = −8.731 eV.

With the second sampling of k the same atoms gave this.

```
   1 F= -.53685763E+03 E0= -.53685763E+03  d E =-.201517E-25  mag=     1.0000
```

There the difference is −536.8576 − (−528.1459) = −8.712 eV. The error bar is √(0.019² + 0.078² + 0.003²), which is rounded to 0.08 eV.

Against the pure elements, with E_F = 0, E_f = −8.731 + (0.267) − (−6.751) + (+1)(1.150) = −0.56 ± 0.08 eV. It becomes −0.56 − (−2.07) = 1.51 eV when S-rich and −0.56 − (−1.22) = 0.66 eV when S-poor.

##### Charge 0

VASP printed this energy after each step of the relaxation, in eV, and then these last iterations.

```
   1 F= -.53144730E+03 E0= -.53144730E+03  d E =-.163087E-05  mag=     2.0000
   1 F= -.53197218E+03 E0= -.53197218E+03  d E =-.531972E+03  mag=     2.0008
   2 F= -.53208035E+03 E0= -.53208035E+03  d E =-.532080E+03  mag=     1.9996
   3 F= -.53212671E+03 E0= -.53212671E+03  d E =-.532127E+03  mag=     2.0002
   4 F= -.53214950E+03 E0= -.53214950E+03  d E =-.532149E+03  mag=     1.9999
   5 F= -.53216001E+03 E0= -.53216001E+03  d E =-.532160E+03  mag=     1.9998
   6 F= -.53216616E+03 E0= -.53216616E+03  d E =-.532166E+03  mag=     2.0000
   7 F= -.53217055E+03 E0= -.53217055E+03  d E =-.532171E+03  mag=     2.0001
   8 F= -.53217401E+03 E0= -.53217401E+03  d E =-.532174E+03  mag=     2.0002
   9 F= -.53218068E+03 E0= -.53218068E+03  d E =-.532181E+03  mag=     2.0002
  10 F= -.53219117E+03 E0= -.53219117E+03  d E =-.532191E+03  mag=     2.0001
  11 F= -.53224162E+03 E0= -.53224162E+03  d E =-.532242E+03  mag=     2.0002
  12 F= -.53231294E+03 E0= -.53231294E+03  d E =-.532313E+03  mag=     1.9999
  13 F= -.53233856E+03 E0= -.53233856E+03  d E =-.532339E+03  mag=     2.0000
  14 F= -.53236220E+03 E0= -.53236220E+03  d E =-.532362E+03  mag=     2.0001
  15 F= -.53236680E+03 E0= -.53236680E+03  d E =-.532367E+03  mag=     1.9999
  16 F= -.53237222E+03 E0= -.53237222E+03  d E =-.532372E+03  mag=     2.0001
  17 F= -.53237410E+03 E0= -.53237410E+03  d E =-.532374E+03  mag=     2.0000
  18 F= -.53237707E+03 E0= -.53237707E+03  d E =-.532377E+03  mag=     2.0000
  19 F= -.53238017E+03 E0= -.53238017E+03  d E =-.532380E+03  mag=     2.0000
  20 F= -.53238300E+03 E0= -.53238300E+03  d E =-.532383E+03  mag=     2.0000
  21 F= -.53238539E+03 E0= -.53238539E+03  d E =-.532385E+03  mag=     2.0000
   1 F= -.53238734E+03 E0= -.53238734E+03  d E =-.240648E-29  mag=     2.0000

       N       E                     dE             d eps       ncg     rms          rms(c)
DAV:   1    -0.532513235567E+03   -0.53251E+03   -0.29907E+00   872   0.537E+00    0.188E+00
DAV:   2    -0.532411723551E+03    0.10151E+00   -0.30459E-01   784   0.197E+00    0.791E-01
DAV:   3    -0.532385620719E+03    0.26103E-01   -0.14418E-01   816   0.133E+00    0.201E-01
DAV:   4    -0.532387331510E+03   -0.17108E-02   -0.23618E-02   824   0.388E-01    0.195E-01
DAV:   5    -0.532387338891E+03   -0.73813E-05   -0.12912E-03   848   0.920E-02
   1 F= -.53238734E+03 E0= -.53238734E+03  d E =-.240648E-29  mag=     2.0000

  free  energy   TOTEN  =      -532.38733889 eV
  energy  without entropy=     -532.38733889  energy(sigma->0) =     -532.38733889
```

It has 2 electrons more than the nominal charges would give. It started from PET-MAD's structure, with the bonds round one or two ions bent to hold the extra charge, slightly shaken. In 23 steps F fell by 0.94 eV, E0 ended at −532.3873 eV, and the largest force ended at 0.051 eV/Å. The cell's moment is 2.00 μB. The relaxation and the second sampling of k took 23 min of wall time on 16 CPU cores.

Its atoms are H 1 to 56, Mg 57 to 72, S 73 to 80 and Ca 81 to 101. These are the relaxed atoms nearest to the defect, and any others that moved far or hold much spin, with the moments that VASP found in their spheres.

| Atom | From the defect (Å) | Offset x, y, z (Å) | Moved (Å) | Moment (μB) |
|---|---|---|---|---|
| Ca101 (the defect's) | 0.00 | 0.00 0.00 0.00 |  | 0.12 |
| H56 | 2.13 | 0.88 0.23 −1.93 | 0.23 | 0.00 |
| H29 | 2.18 | −0.23 −2.15 0.26 | 0.34 | 0.00 |
| H33 | 2.22 | −1.60 0.81 1.31 | 0.23 | 0.00 |
| H52 | 2.27 | −1.35 −0.73 −1.67 | 0.49 | 0.00 |
| H22 | 2.31 | 0.01 2.31 −0.03 | 0.36 | 0.00 |
| H30 | 2.34 | 2.01 −1.11 −0.43 | 0.09 | 0.00 |
| H47 | 2.38 | 1.88 0.92 1.13 | 0.34 | 0.00 |
| H32 | 2.57 | 0.26 −0.48 2.51 | 0.31 | 0.00 |
| Mg61 | 2.85 | −1.90 2.11 −0.20 | 0.88 | 0.04 |
| Mg65 | 2.98 | 2.76 0.96 −0.59 | 0.68 | 0.03 |
| Ca94 | 3.02 | 0.28 −2.16 −2.09 | 0.52 | 0.02 |
| Ca90 | 3.17 | 0.22 2.08 2.38 | 0.24 | 0.03 |
| Ca93 | 3.21 | −1.63 −1.82 2.08 | 0.17 | 0.01 |
| H10 | 4.50 | −3.72 2.52 −0.05 | 0.58 | 0.00 |
| H38 | 4.71 | 4.11 2.30 0.00 | 0.32 | 0.00 |
| H36 | 6.87 | 5.70 3.27 1.99 | 0.43 | 0.00 |

These pairs are much closer than any of their kind in the perfect crystal: Ca–Ca at 3.02 Å.

VASP's levels round the last filled one were these, in eV.

```
 spin component 1
 k-point     1 :       0.2300   -0.2720   -0.3750
  band No.  band energies     occupation
    169       0.9864      1.00000
    170       1.0600      1.00000
    171       1.2075      1.00000
    172       1.4685      1.00000
    173       3.9651      1.00000
    174       4.2876      1.00000
    175       4.7600      0.00000
    176       4.9245      0.00000
    177       4.9741      0.00000
    178       5.1441      0.00000
    179       5.2210      0.00000
    180       5.3333      0.00000
 spin component 2
 k-point     1 :       0.2300   -0.2720   -0.3750
  band No.  band energies     occupation
    167       0.9081      1.00000
    168       0.9496      1.00000
    169       0.9967      1.00000
    170       1.0777      1.00000
    171       1.2296      1.00000
    172       1.4865      1.00000
    173       4.7272      0.00000
    174       4.8162      0.00000
    175       4.8827      0.00000
    176       5.0090      0.00000
    177       5.0634      0.00000
    178       5.2209      0.00000
```

The mean potential at the atoms differs from the perfect cell's so that −0.114 eV is added to each, and the perfect cell's highest filled level, 1.406 eV, is taken away. The shares are from VASP's projections on the atoms.

| Spin | Band | Level (eV) | Filling | Atoms spanned | Largest shares |
|---|---|---|---|---|---|
| up | 173 | 2.45 | 1.00 | 15.2 | Ca89 19%, Mg65 11%, Ca95 7% |
| up | 174 | 2.77 | 1.00 | 7.8 | Ca101 32%, Mg61 10%, Ca86 7% |
| up | 175 | 3.24 | 0.00 | 16.9 | Ca94 13%, Ca89 11%, Ca84 10% |
| down | 172 | −0.03 | 1.00 | 31.4 | H2 11%, S74 6%, H28 6% |
| down | 173 | 3.21 | 0.00 | 23 | Ca89 12%, Ca84 8%, Ca94 7% |

E_defect − E_perfect = −532.3873 − (−528.1602) = −4.227 eV.

With the second sampling of k the same atoms gave this.

```
   1 F= -.53231599E+03 E0= -.53231599E+03  d E =-.115815E-13  mag=     1.9999
```

There the difference is −532.3160 − (−528.1459) = −4.170 eV. The error bar is √(0.057² + 0.002²), which is rounded to 0.06 eV.

Against the pure elements, with E_F = 0, E_f = −4.227 − (−6.751) = 2.52 ± 0.06 eV. It becomes 2.52 − (−2.07) = 4.59 eV when S-rich and 2.52 − (−1.22) = 3.74 eV when S-poor.

##### Its transition levels

Its lowest states cross where E_F = (−0.56 − (−3.55))/1 = 2.99 eV, from +2 to +1 and E_F = (2.52 − (−0.56))/1 = 3.09 eV, from +1 to 0.

#### The Ca-on-Mg antisite, on site Mg4

##### Charge 0

VASP printed this energy after each step of the relaxation, in eV, and then these last iterations.

```
   1 F= -.53180374E+03 E0= -.53180374E+03  d E =-.376328E-46
   1 F= -.53182548E+03 E0= -.53182548E+03  d E =-.531825E+03
   2 F= -.53186303E+03 E0= -.53186303E+03  d E =-.531863E+03
   3 F= -.53185719E+03 E0= -.53185719E+03  d E =-.531857E+03
   4 F= -.53187547E+03 E0= -.53187547E+03  d E =-.531875E+03
   5 F= -.53187318E+03 E0= -.53187318E+03  d E =-.531873E+03
   6 F= -.53188023E+03 E0= -.53188023E+03  d E =-.531880E+03
   7 F= -.53187906E+03 E0= -.53187906E+03  d E =-.531879E+03
   8 F= -.53188215E+03 E0= -.53188215E+03  d E =-.531882E+03
   1 F= -.53188222E+03 E0= -.53188222E+03  d E =-.263417E-48

       N       E                     dE             d eps       ncg     rms          rms(c)
DAV:   1    -0.532020483845E+03   -0.53202E+03   -0.32732E+00   424   0.586E+00    0.190E+00
DAV:   2    -0.531910020191E+03    0.11046E+00   -0.33970E-01   384   0.216E+00    0.869E-01
DAV:   3    -0.531879987883E+03    0.30032E-01   -0.16501E-01   392   0.154E+00    0.225E-01
DAV:   4    -0.531882197037E+03   -0.22092E-02   -0.31699E-02   400   0.458E-01    0.203E-01
DAV:   5    -0.531882222222E+03   -0.25185E-04   -0.17206E-03   464   0.105E-01
   1 F= -.53188222E+03 E0= -.53188222E+03  d E =-.263417E-48

  free  energy   TOTEN  =      -531.88222222 eV
  energy  without entropy=     -531.88222222  energy(sigma->0) =     -531.88222222
```

At this charge every ion could keep its nominal one. It started from PET-MAD's structure, slightly shaken. In 10 steps F fell by 0.08 eV, E0 ended at −531.8822 eV, and the largest force ended at 0.034 eV/Å. Its electrons are even in number, and this run had no unpaired spins. The relaxation and the second sampling of k took 9 min of wall time on 16 CPU cores.

Its atoms are H 1 to 56, Mg 57 to 71, S 72 to 79 and Ca 80 to 100. These are the relaxed atoms nearest to the defect, and any others that moved far.

| Atom | From the defect (Å) | Offset x, y, z (Å) | Moved (Å) |
|---|---|---|---|
| Ca90 (the defect's) | 0.00 | 0.00 0.00 0.00 | 0.13 |
| H37 | 2.06 | 0.21 1.39 −1.51 | 0.23 |
| H27 | 2.13 | −0.02 −0.47 2.07 | 0.26 |
| H53 | 2.28 | −2.07 −0.96 −0.03 | 0.26 |
| H51 | 2.32 | 2.13 −0.92 −0.11 | 0.21 |
| H39 | 2.32 | 0.11 −1.31 −1.91 | 0.10 |
| S79 | 2.84 | −1.80 1.89 1.13 | 0.03 |
| S77 | 2.90 | 1.88 1.85 1.22 | 0.04 |
| H35 | 3.07 | −1.75 0.35 −2.49 | 0.16 |
| Mg66 | 3.09 | 0.01 0.30 −3.08 | 0.12 |
| Ca80 | 3.23 | 1.91 −1.57 2.07 | 0.05 |
| Ca85 | 3.35 | −1.88 −1.68 2.20 | 0.11 |
| S74 | 3.41 | 0.02 −3.29 0.87 | 0.11 |
| Ca93 | 3.61 | −1.77 2.62 −1.74 | 0.05 |

VASP's levels round the last filled one were these, in eV.

```
 k-point     1 :       0.2300   -0.2720   -0.3750
  band No.  band energies     occupation
    167       0.8354      2.00000
    168       0.8963      2.00000
    169       0.9702      2.00000
    170       1.0431      2.00000
    171       1.1754      2.00000
    172       1.4366      2.00000
    173       4.6807      0.00000
    174       4.8374      0.00000
    175       4.9268      0.00000
    176       4.9663      0.00000
    177       5.0120      0.00000
    178       5.0700      0.00000
```

The mean potential at the atoms differs from the perfect cell's so that −0.046 eV is added to each, and the perfect cell's highest filled level, 1.406 eV, is taken away. The shares are from VASP's projections on the atoms.

| Band | Level (eV) | Filling | Atoms spanned | Largest shares |
|---|---|---|---|---|
| 172 | −0.02 | 1.00 | 35.4 | H30 9%, H2 7%, H56 4% |
| 173 | 3.23 | 0.00 | 15.4 | Ca99 13%, Ca94 13%, Ca83 11% |

E_defect − E_perfect = −531.8822 − (−528.1602) = −3.722 eV.

With the second sampling of k the same atoms gave this.

```
   1 F= -.53185620E+03 E0= -.53185620E+03  d E =-.488892E-18
```

There the difference is −531.8562 − (−528.1459) = −3.710 eV. The error bar is √(0.012² + 0.001²), which is rounded to 0.01 eV.

Against the pure elements, with E_F = 0, E_f = −3.722 − (−6.751) + (−4.028) = −1.00 ± 0.01 eV. It becomes −1.00 − (−2.07) + (−0.82) = 0.25 eV when S-rich and −1.00 − (−1.22) + (0.03) = 0.25 eV when S-poor.

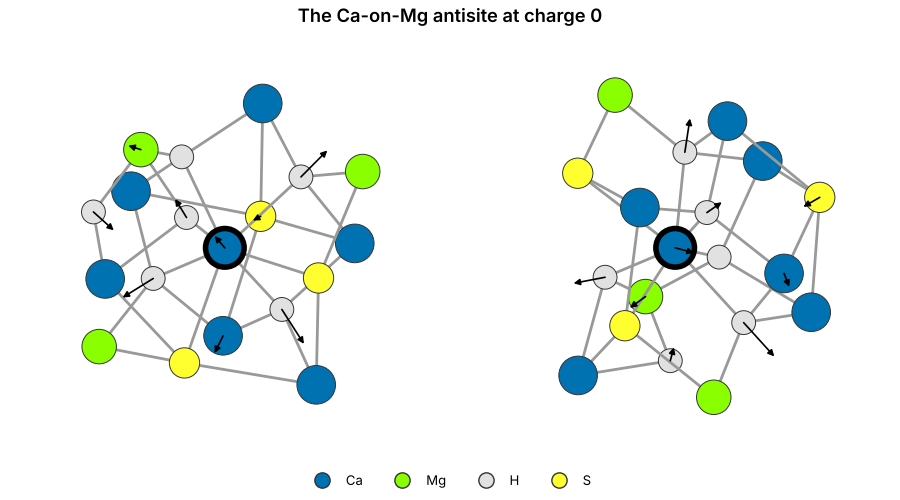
The relaxed atoms within 3.7 Å of the Ca-on-Mg antisite at charge 0, in two views. The defect's own atom has a thick black ring. An arrow starts at an atom's new place and shows the move that brought it there, 4 times enlarged, where that is over 0.1 Å.

##### Its transition levels

Only charge 0 counts as a state of its own, so no level is found.

#### The Mg vacancy, on site Mg5

##### Charge 0

VASP printed this energy after each step of the relaxation, in eV, and then these last iterations.

```
   1 F= -.51806566E+03 E0= -.51806566E+03  d E =-.220181E-07  mag=     0.0190
   1 F= -.51860709E+03 E0= -.51860709E+03  d E =-.518607E+03  mag=    -0.0000
   2 F= -.51881952E+03 E0= -.51881952E+03  d E =-.518820E+03  mag=    -0.0000
   3 F= -.51884512E+03 E0= -.51884512E+03  d E =-.518845E+03  mag=    -0.0000
   4 F= -.51892282E+03 E0= -.51892282E+03  d E =-.518923E+03  mag=    -0.0000
   5 F= -.51897336E+03 E0= -.51897336E+03  d E =-.518973E+03  mag=     0.0000
   6 F= -.51903922E+03 E0= -.51903922E+03  d E =-.519039E+03  mag=    -0.0000
   7 F= -.51913607E+03 E0= -.51913607E+03  d E =-.519136E+03  mag=     0.0000
   8 F= -.51921815E+03 E0= -.51921815E+03  d E =-.519218E+03  mag=     0.0000
   9 F= -.51933675E+03 E0= -.51933675E+03  d E =-.519337E+03  mag=    -0.0000
  10 F= -.51948084E+03 E0= -.51948084E+03  d E =-.519481E+03  mag=     0.0000
  11 F= -.51970574E+03 E0= -.51970574E+03  d E =-.519706E+03  mag=    -0.0000
  12 F= -.51983920E+03 E0= -.51983920E+03  d E =-.519839E+03  mag=    -0.0000
  13 F= -.52025362E+03 E0= -.52025362E+03  d E =-.520254E+03  mag=    -0.0000
  14 F= -.52078575E+03 E0= -.52078575E+03  d E =-.520786E+03  mag=     0.0000
  15 F= -.52097721E+03 E0= -.52097721E+03  d E =-.520977E+03  mag=     0.0000
  16 F= -.52103813E+03 E0= -.52103813E+03  d E =-.521038E+03  mag=     0.0000
  17 F= -.52048264E+03 E0= -.52048264E+03  d E =-.520483E+03  mag=    -0.0000
  18 F= -.52132633E+03 E0= -.52132633E+03  d E =-.521326E+03  mag=    -0.0000
  19 F= -.52133768E+03 E0= -.52133768E+03  d E =-.521338E+03  mag=    -0.0000
  20 F= -.52138633E+03 E0= -.52138633E+03  d E =-.521386E+03  mag=     0.0000
  21 F= -.52139680E+03 E0= -.52139680E+03  d E =-.521397E+03  mag=    -0.0000
  22 F= -.52141305E+03 E0= -.52141305E+03  d E =-.521413E+03  mag=     0.0000
  23 F= -.52141760E+03 E0= -.52141760E+03  d E =-.521418E+03  mag=    -0.0000
  24 F= -.52142513E+03 E0= -.52142513E+03  d E =-.521425E+03  mag=     0.0000
  25 F= -.52143023E+03 E0= -.52143023E+03  d E =-.521430E+03  mag=    -0.0000
  26 F= -.52143855E+03 E0= -.52143855E+03  d E =-.521439E+03  mag=     0.0000
  27 F= -.52145470E+03 E0= -.52145470E+03  d E =-.521455E+03  mag=     0.0000
  28 F= -.52147685E+03 E0= -.52147685E+03  d E =-.521477E+03  mag=    -0.0000
  29 F= -.52151720E+03 E0= -.52151720E+03  d E =-.521517E+03  mag=    -0.0000
  30 F= -.52159777E+03 E0= -.52159777E+03  d E =-.521598E+03  mag=     0.0000
  31 F= -.52163730E+03 E0= -.52163730E+03  d E =-.521637E+03  mag=    -0.0000
  32 F= -.52161095E+03 E0= -.52161095E+03  d E =-.521611E+03  mag=     0.0000
  33 F= -.52164511E+03 E0= -.52164511E+03  d E =-.521645E+03  mag=    -0.0000
  34 F= -.52168982E+03 E0= -.52168982E+03  d E =-.521690E+03  mag=     0.0000
  35 F= -.52169598E+03 E0= -.52169598E+03  d E =-.521696E+03  mag=    -0.0000
  36 F= -.52171226E+03 E0= -.52171226E+03  d E =-.521712E+03  mag=     0.0000
  37 F= -.52173494E+03 E0= -.52173494E+03  d E =-.521735E+03  mag=    -0.0000
  38 F= -.52176835E+03 E0= -.52176835E+03  d E =-.521768E+03  mag=    -0.0000
  39 F= -.52178379E+03 E0= -.52178379E+03  d E =-.521784E+03  mag=    -0.0000
  40 F= -.52180796E+03 E0= -.52180796E+03  d E =-.521808E+03  mag=    -0.0000
  41 F= -.52181974E+03 E0= -.52181974E+03  d E =-.521820E+03  mag=    -0.0000
  42 F= -.52182603E+03 E0= -.52182603E+03  d E =-.521826E+03  mag=    -0.0000
  43 F= -.52182950E+03 E0= -.52182950E+03  d E =-.521829E+03  mag=     0.0000
  44 F= -.52183183E+03 E0= -.52183183E+03  d E =-.521832E+03  mag=     0.0000
   1 F= -.52183296E+03 E0= -.52183296E+03  d E =-.907477E-12  mag=     0.0000

       N       E                     dE             d eps       ncg     rms          rms(c)
...
DAV:   2    -0.521881365057E+03    0.19951E+00   -0.59400E-01   728   0.281E+00    0.116E+00
DAV:   3    -0.521830243201E+03    0.51122E-01   -0.26819E-01   784   0.187E+00    0.329E-01
DAV:   4    -0.521833382604E+03   -0.31394E-02   -0.46050E-02   784   0.541E-01    0.296E-01
DAV:   5    -0.521833446130E+03   -0.63526E-04   -0.31081E-03  1056   0.130E-01    0.188E-01
DAV:   6    -0.521833036340E+03    0.40979E-03   -0.96201E-04   640   0.102E-01    0.834E-02
DAV:   7    -0.521832962255E+03    0.74084E-04   -0.72767E-04   640   0.910E-02
   1 F= -.52183296E+03 E0= -.52183296E+03  d E =-.907477E-12  mag=     0.0000

  free  energy   TOTEN  =      -521.83296226 eV
  energy  without entropy=     -521.83296226  energy(sigma->0) =     -521.83296226
```

It has 2 holes more than the nominal charges would give. It started from PET-MAD's structure, with the bonds round one or two ions bent to hold the extra charge, slightly shaken. In 46 steps F fell by 3.77 eV, E0 ended at −521.8330 eV, and the largest force ended at 0.029 eV/Å. The cell's moment is 0.00 μB. The relaxation and the second sampling of k took 39 min of wall time on 16 CPU cores.

Its atoms are H 1 to 56, Mg 57 to 71, S 72 to 79 and Ca 80 to 99. These are the relaxed atoms nearest to the defect, and any others that moved far or hold much spin, with the moments that VASP found in their spheres.

| Atom | From the defect (Å) | Offset x, y, z (Å) | Moved (Å) | Moment (μB) |
|---|---|---|---|---|
| H45 | 1.87 | 0.02 1.08 −1.53 | 0.11 | 0.00 |
| H5 | 1.96 | 0.00 −0.63 1.86 | 0.18 | 0.00 |
| H24 | 2.37 | 0.05 −1.97 −1.32 | 0.37 | 0.00 |
| H50 | 2.68 | 2.17 1.51 0.48 | 0.87 | 0.00 |
| H38 | 2.76 | −2.38 1.34 0.44 | 0.83 | 0.00 |
| H14 | 2.84 | −2.24 −0.83 −1.54 | 0.14 | 0.00 |
| H36 | 3.01 | 0.02 1.99 2.27 | 0.40 | 0.00 |
| Ca95 | 3.03 | −0.14 −0.54 −2.98 | 0.22 | 0.00 |
| Ca94 | 3.25 | −1.80 0.54 2.66 | 0.07 | 0.00 |
| Ca99 | 3.32 | 1.72 0.50 2.80 | 0.15 | 0.00 |
| Mg57 | 3.39 | 3.39 0.17 −0.01 | 0.61 | 0.00 |
| Ca91 | 3.45 | −1.87 2.29 −1.78 | 0.12 | 0.00 |
| H48 | 3.50 | −0.03 3.41 −0.79 | 0.09 | 0.00 |
| Ca96 | 3.53 | 1.76 2.39 −1.92 | 0.07 | 0.00 |
| H28 | 3.56 | 3.06 −1.42 −1.15 | 1.04 | 0.00 |
| H1 | 3.82 | 1.85 −3.25 0.79 | 0.30 | 0.00 |
| H35 | 4.60 | 1.89 4.09 0.92 | 0.69 | 0.00 |
| Mg66 | 4.84 | 3.60 3.07 1.03 | 0.46 | 0.00 |
| H39 | 4.86 | 3.59 1.99 2.61 | 0.34 | 0.00 |
| H2 | 5.06 | 4.82 −1.07 −1.11 | 2.04 | 0.00 |
| H10 | 5.09 | 4.88 1.37 0.45 | 0.88 | 0.00 |
| H42 | 5.74 | 5.56 −0.86 −1.12 | 0.74 | 0.00 |
| H44 | 5.82 | −0.09 5.78 0.71 | 0.43 | 0.00 |
| H29 | 6.34 | −5.87 −2.30 0.66 | 1.06 | 0.00 |

These pairs are much closer than any of their kind in the perfect crystal: H–H at 0.77 Å.

VASP's levels round the last filled one were these, in eV. The second spin's were the same.

```
 spin component 1
 k-point     1 :       0.2300   -0.2720   -0.3750
  band No.  band energies     occupation
    162       0.6893      1.00000
    163       0.7567      1.00000
    164       0.8306      1.00000
    165       0.9325      1.00000
    166       0.9863      1.00000
    167       1.1951      1.00000
    168       4.4485      0.00000
    169       4.5937      0.00000
    170       4.7514      0.00000
    171       4.8274      0.00000
    172       4.9513      0.00000
    173       4.9800      0.00000
```

The mean potential at the atoms differs from the perfect cell's so that +0.180 eV is added to each, and the perfect cell's highest filled level, 1.406 eV, is taken away. The shares are from VASP's projections on the atoms.

| Band | Level (eV) | Filling | Atoms spanned | Largest shares |
|---|---|---|---|---|
| 167 | −0.03 | 1.00 | 25.2 | H30 13%, S77 6%, H14 6% |
| 168 | 3.22 | 0.00 | 15.2 | Ca98 15%, Ca93 13%, Ca83 9% |

E_defect − E_perfect = −521.8330 − (−528.1602) = 6.327 eV.

With the second sampling of k the same atoms gave this.

```
   1 F= -.52183763E+03 E0= -.52183763E+03  d E =-.410229E-35  mag=     0.0000
```

There the difference is −521.8376 − (−528.1459) = 6.308 eV. The error bar is √(0.019² + 0.001²), which is rounded to 0.02 eV.

Against the pure elements, with E_F = 0, E_f = 6.327 + (−4.028) = 2.30 ± 0.02 eV. It becomes 2.30 + (−0.82) = 1.48 eV when S-rich and 2.30 + (0.03) = 2.33 eV when S-poor.

##### Charge −1

VASP printed this energy after each step of the relaxation, in eV, and then these last iterations.

```
   1 F= -.51608047E+03 E0= -.51608047E+03  d E =-.303943E-12  mag=     1.0000
   1 F= -.51676304E+03 E0= -.51676264E+03  d E =-.516763E+03  mag=     1.0013
   2 F= -.51700066E+03 E0= -.51700066E+03  d E =-.517001E+03  mag=     0.9995
   3 F= -.51723126E+03 E0= -.51723126E+03  d E =-.517231E+03  mag=     1.0002
   4 F= -.51731022E+03 E0= -.51731022E+03  d E =-.517310E+03  mag=     0.9994
   5 F= -.51743322E+03 E0= -.51743322E+03  d E =-.517433E+03  mag=     0.9999
   6 F= -.51746122E+03 E0= -.51746122E+03  d E =-.517461E+03  mag=     1.0001
   7 F= -.51750011E+03 E0= -.51750011E+03  d E =-.517500E+03  mag=     1.0000
   8 F= -.51751473E+03 E0= -.51751473E+03  d E =-.517515E+03  mag=     1.0001
   9 F= -.51752721E+03 E0= -.51752721E+03  d E =-.517527E+03  mag=     0.9998
  10 F= -.51753132E+03 E0= -.51753132E+03  d E =-.517531E+03  mag=     1.0001
  11 F= -.51753712E+03 E0= -.51753712E+03  d E =-.517537E+03  mag=     1.0000
  12 F= -.51753916E+03 E0= -.51753916E+03  d E =-.517539E+03  mag=     1.0000
  13 F= -.51754174E+03 E0= -.51754174E+03  d E =-.517542E+03  mag=     0.9999
   1 F= -.51754302E+03 E0= -.51754302E+03  d E =-.590036E-57  mag=     1.0000

       N       E                     dE             d eps       ncg     rms          rms(c)
DAV:   1    -0.517717514301E+03   -0.51772E+03   -0.43886E+00   816   0.673E+00    0.219E+00
DAV:   2    -0.517577203694E+03    0.14031E+00   -0.41612E-01   744   0.238E+00    0.957E-01
DAV:   3    -0.517540427605E+03    0.36776E-01   -0.20176E-01   768   0.166E+00    0.251E-01
DAV:   4    -0.517543020873E+03   -0.25933E-02   -0.34338E-02   768   0.472E-01    0.214E-01
DAV:   5    -0.517543018774E+03    0.20986E-05   -0.16629E-03   832   0.106E-01
   1 F= -.51754302E+03 E0= -.51754302E+03  d E =-.590036E-57  mag=     1.0000

  free  energy   TOTEN  =      -517.54301877 eV
  energy  without entropy=     -517.54301877  energy(sigma->0) =     -517.54301877
```

It has 1 hole more than the nominal charges would give. It started from the perfect crystal's positions, with the bonds round one or two ions bent to hold the extra charge, slightly shaken. In 15 steps F fell by 1.46 eV, E0 ended at −517.5430 eV, and the largest force ended at 0.045 eV/Å. The cell's moment is 1.00 μB. The relaxation and the second sampling of k took 11 min of wall time on 16 CPU cores.

Its atoms are H 1 to 56, Mg 57 to 71, S 72 to 79 and Ca 80 to 99. These are the relaxed atoms nearest to the defect, and any others that moved far or hold much spin, with the moments that VASP found in their spheres.

| Atom | From the defect (Å) | Offset x, y, z (Å) | Moved (Å) | Moment (μB) |
|---|---|---|---|---|
| H45 | 1.90 | 0.01 1.15 −1.51 | 0.20 | 0.00 |
| H5 | 1.92 | −0.01 −0.65 1.81 | 0.14 | 0.00 |
| H24 | 2.39 | −0.01 −2.01 −1.29 | 0.36 | 0.01 |
| H28 | 2.81 | 2.25 −0.88 −1.43 | 0.19 | 0.05 |
| H50 | 2.83 | 2.43 1.40 0.40 | 0.92 | 0.00 |
| H14 | 2.85 | −2.29 −0.85 −1.48 | 0.17 | 0.00 |
| H38 | 2.90 | −2.49 1.42 0.45 | 0.98 | 0.00 |
| Ca95 | 2.95 | −0.03 −0.53 −2.90 | 0.28 | 0.00 |
| H36 | 2.98 | −0.05 1.97 2.23 | 0.37 | 0.00 |
| Ca99 | 3.21 | 1.78 0.54 2.61 | 0.09 | 0.00 |
| Ca94 | 3.25 | −1.81 0.50 2.65 | 0.04 | 0.00 |
| Ca91 | 3.47 | −1.85 2.35 −1.75 | 0.10 | 0.00 |
| Ca96 | 3.52 | 1.84 2.34 −1.88 | 0.05 | 0.00 |
| H48 | 3.56 | 0.09 3.47 −0.79 | 0.14 | 0.00 |
| H2 | 4.28 | 3.66 −2.20 −0.35 | 0.30 | 0.18 |
| H11 | 4.92 | −3.70 1.96 2.57 | 0.31 | 0.00 |

VASP's levels round the last filled one were these, in eV.

```
 spin component 1
 k-point     1 :       0.2300   -0.2720   -0.3750
  band No.  band energies     occupation
    163       0.7188      1.00000
    164       0.7743      1.00000
    165       0.8725      1.00000
    166       0.9190      1.00000
    167       1.0381      1.00000
    168       1.3221      1.00000
    169       4.4679      0.00000
    170       4.7088      0.00000
    171       4.7629      0.00000
    172       4.8130      0.00000
    173       4.9621      0.00000
    174       5.0274      0.00000
 spin component 2
 k-point     1 :       0.2300   -0.2720   -0.3750
  band No.  band energies     occupation
    162       0.6796      1.00000
    163       0.7753      1.00000
    164       0.8402      1.00000
    165       0.9210      1.00000
    166       0.9418      1.00000
    167       1.1729      1.00000
    168       1.9424      0.00000
    169       4.4783      0.00000
    170       4.7194      0.00000
    171       4.7697      0.00000
    172       4.8353      0.00000
    173       4.9747      0.00000
```

The mean potential at the atoms differs from the perfect cell's so that +0.140 eV is added to each, and the perfect cell's highest filled level, 1.406 eV, is taken away. The shares are from VASP's projections on the atoms.

| Spin | Band | Level (eV) | Filling | Atoms spanned | Largest shares |
|---|---|---|---|---|---|
| up | 168 | 0.06 | 1.00 | 37.9 | H30 7%, H2 7%, S73 4% |
| up | 169 | 3.20 | 0.00 | 11.9 | Ca98 18%, Ca93 16%, Ca83 9% |
| down | 167 | −0.09 | 1.00 | 24 | H30 15%, S77 7%, H29 5% |
| down | 168 | 0.68 | 0.00 | 10.2 | H2 27%, H42 11%, H28 7% |

VASP's potentials at the atoms were these, in eV.

```
       1 -34.2427       2 -35.8526       3 -34.5334       4 -34.4580       5 -33.4054
       6 -34.6755       7 -34.5676       8 -34.5869       9 -34.8716      10 -34.7027
      11 -34.6890      12 -34.8957      13 -34.9191      14 -34.1746      15 -35.0262
      16 -34.3725      17 -35.0918      18 -34.3949      19 -34.7950      20 -34.7680
      21 -34.8559      22 -34.6255      23 -34.5952      24 -33.8955      25 -34.5401
      26 -34.6486      27 -35.0106      28 -34.5111      29 -34.2276      30 -34.1645
      31 -34.8390      32 -34.5241      33 -34.8574      34 -34.7559      35 -34.8244
      36 -34.5221      37 -34.9609      38 -34.1234      39 -34.6942      40 -34.8568
      41 -34.8376      42 -34.9248      43 -35.1046      44 -34.4863      45 -33.5645
      46 -34.5713      47 -34.6331      48 -34.8017      49 -34.6727      50 -34.1454
      51 -34.6429      52 -34.8875      53 -34.6134      54 -34.8121      55 -34.8418
      56 -34.3462      57 -41.9050      58 -41.9389      59 -42.0044      60 -42.2150
      61 -42.3173      62 -41.7145      63 -42.0220      64 -41.9877      65 -41.9041
      66 -41.9466      67 -42.0037      68 -42.2516      69 -41.7463      70 -42.0093
      71 -42.1829      72 -91.3475      73 -91.2114      74 -91.3667      75 -91.2808
      76 -91.3020      77 -91.2107      78 -91.2938      79 -91.3388      80 -49.8582
      81 -50.7811      82 -50.4228      83 -50.3295      84 -50.7273      85 -50.4128
      86 -50.6008      87 -50.4677      88 -50.3591      89 -50.7143      90 -49.9650
      91 -50.5448      92 -50.3468      93 -50.5438      94 -50.6312      95 -50.1208
      96 -50.4526      97 -50.5398      98 -50.6019      99 -50.7129
```

H2, 4.3 Å away, lies 1.7 V from the far atoms' median. So the alignment leaves out H42, H44 and Ca98.

The point-charge model gives +0.139 eV for the images. Beyond 5.21 Å the 46 remaining far atoms' potentials differ from the model's by +0.113 V, with a scatter of 0.094 V. So E_corr = 0.139 − (−1)(0.113) = +0.252 eV.

E_defect − E_perfect = −517.5430 − (−528.1602) = 10.617 eV.

With the second sampling of k the same atoms gave this.

```
   1 F= -.51756988E+03 E0= -.51756988E+03  d E =-.457624E-33  mag=     1.0000
```

There the difference is −517.5699 − (−528.1459) = 10.576 eV. The error bar is √(0.041² + 0.094² + 0.002²), which is rounded to 0.10 eV.

Against the pure elements, with E_F = 0, E_f = 10.617 + (0.252) + (−4.028) + (−1)(1.150) = 5.69 ± 0.10 eV. It becomes 5.69 + (−0.82) = 4.87 eV when S-rich and 5.69 + (0.03) = 5.72 eV when S-poor.

##### Charge −2

VASP printed this energy after each step of the relaxation, in eV, and then these last iterations.

```
   1 F= -.51429105E+03 E0= -.51429105E+03  d E =-.615030E-22
   1 F= -.51551426E+03 E0= -.51551426E+03  d E =-.515514E+03
   2 F= -.51571499E+03 E0= -.51571499E+03  d E =-.515715E+03
   3 F= -.51584730E+03 E0= -.51584730E+03  d E =-.515847E+03
   4 F= -.51593422E+03 E0= -.51593422E+03  d E =-.515934E+03
   5 F= -.51599009E+03 E0= -.51599009E+03  d E =-.515990E+03
   6 F= -.51601942E+03 E0= -.51601942E+03  d E =-.516019E+03
   7 F= -.51604071E+03 E0= -.51604071E+03  d E =-.516041E+03
   8 F= -.51604828E+03 E0= -.51604828E+03  d E =-.516048E+03
   9 F= -.51605469E+03 E0= -.51605469E+03  d E =-.516055E+03
  10 F= -.51605791E+03 E0= -.51605791E+03  d E =-.516058E+03
  11 F= -.51606227E+03 E0= -.51606227E+03  d E =-.516062E+03
  12 F= -.51606406E+03 E0= -.51606406E+03  d E =-.516064E+03
  13 F= -.51606533E+03 E0= -.51606533E+03  d E =-.516065E+03
   1 F= -.51606595E+03 E0= -.51606595E+03  d E =-.231506E-14

       N       E                     dE             d eps       ncg     rms          rms(c)
DAV:   1    -0.516198375737E+03   -0.51620E+03   -0.32885E+00   400   0.587E+00    0.179E+00
DAV:   2    -0.516091329816E+03    0.10705E+00   -0.31384E-01   364   0.206E+00    0.839E-01
DAV:   3    -0.516064035951E+03    0.27294E-01   -0.15740E-01   384   0.149E+00    0.227E-01
DAV:   4    -0.516066020261E+03   -0.19843E-02   -0.26675E-02   384   0.431E-01    0.165E-01
DAV:   5    -0.516065949673E+03    0.70588E-04   -0.10958E-03   352   0.948E-02
   1 F= -.51606595E+03 E0= -.51606595E+03  d E =-.231506E-14

  free  energy   TOTEN  =      -516.06594967 eV
  energy  without entropy=     -516.06594967  energy(sigma->0) =     -516.06594967
```

At this charge every ion could keep its nominal one. It started from the perfect crystal's positions, slightly shaken. In 15 steps F fell by 1.77 eV, E0 ended at −516.0660 eV, and the largest force ended at 0.027 eV/Å. Its electrons are even in number, and this run had no unpaired spins. The relaxation and the second sampling of k took 13 min of wall time on 16 CPU cores.

Its atoms are H 1 to 56, Mg 57 to 71, S 72 to 79 and Ca 80 to 99. These are the relaxed atoms nearest to the defect, and any others that moved far.

| Atom | From the defect (Å) | Offset x, y, z (Å) | Moved (Å) |
|---|---|---|---|
| H5 | 1.89 | −0.02 −0.66 1.77 | 0.10 |
| H45 | 1.91 | 0.01 1.15 −1.52 | 0.19 |
| H24 | 2.42 | −0.01 −2.02 −1.34 | 0.40 |
| H50 | 2.84 | 2.45 1.38 0.39 | 0.93 |
| H38 | 2.85 | −2.46 1.37 0.43 | 0.92 |
| H28 | 2.85 | 2.26 −0.84 −1.52 | 0.14 |
| H14 | 2.87 | −2.29 −0.88 −1.48 | 0.15 |
| H36 | 2.95 | −0.05 1.97 2.19 | 0.34 |
| Ca95 | 2.95 | −0.01 −0.53 −2.90 | 0.27 |
| Ca99 | 3.19 | 1.78 0.56 2.58 | 0.12 |
| Ca94 | 3.23 | −1.81 0.51 2.62 | 0.07 |
| Ca91 | 3.47 | −1.84 2.37 −1.74 | 0.10 |
| Ca96 | 3.52 | 1.85 2.34 −1.87 | 0.06 |
| H48 | 3.56 | 0.09 3.47 −0.79 | 0.13 |

VASP's levels round the last filled one were these, in eV.

```
 k-point     1 :       0.2300   -0.2720   -0.3750
  band No.  band energies     occupation
    163       0.7565      2.00000
    164       0.8341      2.00000
    165       0.8800      2.00000
    166       0.9341      2.00000
    167       1.0796      2.00000
    168       1.3350      2.00000
    169       4.5016      0.00000
    170       4.7043      0.00000
    171       4.7303      0.00000
    172       4.7869      0.00000
    173       4.9423      0.00000
    174       4.9838      0.00000
```

The mean potential at the atoms differs from the perfect cell's so that +0.113 eV is added to each, and the perfect cell's highest filled level, 1.406 eV, is taken away. The shares are from VASP's projections on the atoms.

| Band | Level (eV) | Filling | Atoms spanned | Largest shares |
|---|---|---|---|---|
| 168 | 0.04 | 1.00 | 36 | H2 9%, S73 5%, H30 5% |
| 169 | 3.21 | 0.00 | 13.5 | Ca98 16%, Ca93 16%, Ca88 9% |

VASP's potentials at the atoms were these, in eV.

```
       1 -34.1287       2 -34.1067       3 -34.5547       4 -34.4326       5 -33.4181
       6 -34.6564       7 -34.6249       8 -34.6617       9 -34.8880      10 -34.6756
      11 -34.6588      12 -34.9035      13 -34.9815      14 -34.2183      15 -35.0853
      16 -34.4229      17 -35.1229      18 -34.4287      19 -34.6958      20 -34.8496
      21 -34.8767      22 -34.6606      23 -34.6400      24 -33.8410      25 -34.6009
      26 -34.5557      27 -35.0381      28 -34.1563      29 -34.2623      30 -34.1024
      31 -34.5567      32 -34.5530      33 -34.8785      34 -34.7562      35 -34.8291
      36 -34.5054      37 -34.9721      38 -34.0508      39 -34.7535      40 -34.7638
      41 -34.8743      42 -34.3091      43 -35.1172      44 -34.3641      45 -33.5898
      46 -34.5874      47 -34.6895      48 -34.7307      49 -34.7448      50 -34.0224
      51 -34.6921      52 -34.8340      53 -34.6293      54 -34.6628      55 -34.8706
      56 -34.3449      57 -41.8874      58 -41.9247      59 -42.0575      60 -42.2248
      61 -42.3233      62 -41.7671      63 -42.0335      64 -42.0466      65 -41.9149
      66 -41.9753      67 -42.0577      68 -42.3108      69 -41.7275      70 -42.0759
      71 -42.2047      72 -91.3050      73 -91.1637      74 -91.3906      75 -91.2957
      76 -91.3430      77 -91.2257      78 -91.2943      79 -91.3857      80 -49.8838
      81 -50.8084      82 -50.3758      83 -50.2972      84 -50.7474      85 -50.4608
      86 -50.6244      87 -50.4377      88 -50.3789      89 -50.7711      90 -49.8331
      91 -50.5929      92 -50.3119      93 -50.5422      94 -50.6520      95 -50.1296
      96 -50.4387      97 -50.5589      98 -50.5472      99 -50.7152
```

The point-charge model gives +0.557 eV for the images. Beyond 5.21 Å the 50 far atoms' potentials differ from the model's by +0.087 V, with a scatter of 0.079 V. So E_corr = 0.557 − (−2)(0.087) = +0.731 eV.

E_defect − E_perfect = −516.0660 − (−528.1602) = 12.094 eV.

With the second sampling of k the same atoms gave this.

```
   1 F= -.51603808E+03 E0= -.51603808E+03  d E =-.972187E-25
```

There the difference is −516.0381 − (−528.1459) = 12.108 eV. The error bar is √(0.014² + 0.158² + 0.001²), which is rounded to 0.16 eV.

Against the pure elements, with E_F = 0, E_f = 12.094 + (0.731) + (−4.028) + (−2)(1.150) = 6.50 ± 0.16 eV. It becomes 6.50 + (−0.82) = 5.68 eV when S-rich and 6.50 + (0.03) = 6.52 eV when S-poor.

##### Its transition levels

Its lowest states cross where E_F = (6.50 − (2.30))/2 = 2.10 eV, from 0 to −2.

#### The Mg interstitial, from void 1

##### Charge +2

VASP printed this energy after each step of the relaxation, in eV, and then these last iterations.

```
   1 F= -.53808322E+03 E0= -.53808322E+03  d E =-.917322E-36
   1 F= -.53815254E+03 E0= -.53815254E+03  d E =-.538153E+03
   2 F= -.53826226E+03 E0= -.53826226E+03  d E =-.538262E+03
   3 F= -.53827098E+03 E0= -.53827098E+03  d E =-.538271E+03
   4 F= -.53829926E+03 E0= -.53829926E+03  d E =-.538299E+03
   5 F= -.53830826E+03 E0= -.53830826E+03  d E =-.538308E+03
   6 F= -.53832367E+03 E0= -.53832367E+03  d E =-.538324E+03
   7 F= -.53832547E+03 E0= -.53832547E+03  d E =-.538325E+03
   8 F= -.53833248E+03 E0= -.53833248E+03  d E =-.538332E+03
   9 F= -.53833350E+03 E0= -.53833350E+03  d E =-.538333E+03
  10 F= -.53833498E+03 E0= -.53833498E+03  d E =-.538335E+03
   1 F= -.53833517E+03 E0= -.53833517E+03  d E =-.961010E-39

       N       E                     dE             d eps       ncg     rms          rms(c)
DAV:   1    -0.538387779475E+03   -0.53839E+03   -0.13070E+00   416   0.372E+00    0.122E+00
DAV:   2    -0.538345688949E+03    0.42091E-01   -0.13014E-01   372   0.133E+00    0.528E-01
DAV:   3    -0.538334397432E+03    0.11292E-01   -0.58701E-02   392   0.905E-01    0.156E-01
DAV:   4    -0.538335183735E+03   -0.78630E-03   -0.11075E-02   384   0.264E-01    0.124E-01
DAV:   5    -0.538335169261E+03    0.14474E-04   -0.37307E-04   216   0.602E-02
   1 F= -.53833517E+03 E0= -.53833517E+03  d E =-.961010E-39

  free  energy   TOTEN  =      -538.33516926 eV
  energy  without entropy=     -538.33516926  energy(sigma->0) =     -538.33516926
```

At this charge every ion could keep its nominal one. It started from PET-MAD's structure, slightly shaken. In 12 steps F fell by 0.25 eV, E0 ended at −538.3352 eV, and the largest force ended at 0.019 eV/Å. Its electrons are even in number, and this run had no unpaired spins. The relaxation and the second sampling of k took 11 min of wall time on 16 CPU cores.

Its atoms are H 1 to 56, Mg 57 to 73, S 74 to 81 and Ca 82 to 101. These are the relaxed atoms nearest to the defect, and any others that moved far.

| Atom | From the defect (Å) | Offset x, y, z (Å) | Moved (Å) |
|---|---|---|---|
| Mg73 (the defect's) | 0.00 | 0.00 0.00 0.00 |  |
| H42 | 1.88 | −1.04 0.05 −1.57 | 0.30 |
| H44 | 1.91 | −0.14 −1.84 0.52 | 0.38 |
| H33 | 1.95 | 1.40 0.53 1.24 | 0.34 |
| H52 | 1.97 | 1.25 −0.69 −1.36 | 0.28 |
| H10 | 2.04 | −0.17 2.03 0.03 | 0.28 |
| H19 | 2.05 | −1.64 0.44 1.14 | 0.70 |
| H2 | 2.76 | −2.40 −1.33 −0.31 | 0.21 |
| Mg61 | 2.77 | 1.72 2.18 0.05 | 1.08 |
| Mg57 | 2.80 | −2.68 0.67 −0.48 | 0.49 |
| Ca100 | 2.91 | −0.45 −2.23 −1.82 | 0.42 |
| H46 | 3.07 | −0.36 −0.68 2.97 | 0.08 |
| Ca86 | 3.14 | −0.36 1.73 2.60 | 0.09 |
| H17 | 3.20 | 1.56 2.14 −1.79 | 0.13 |
| H22 | 4.19 | 3.54 2.22 0.25 | 0.44 |
| H50 | 4.41 | −4.12 1.54 0.33 | 0.39 |
| H20 | 4.49 | 1.58 4.14 −0.70 | 0.47 |

VASP's levels round the last filled one were these, in eV.

```
 k-point     1 :       0.2300   -0.2720   -0.3750
  band No.  band energies     occupation
    163       0.8502      2.00000
    164       0.9214      2.00000
    165       0.9927      2.00000
    166       1.0595      2.00000
    167       1.2462      2.00000
    168       1.5181      2.00000
    169       4.7343      0.00000
    170       4.8582      0.00000
    171       4.9574      0.00000
    172       5.0014      0.00000
    173       5.0823      0.00000
    174       5.1905      0.00000
```

The mean potential at the atoms differs from the perfect cell's so that −0.086 eV is added to each, and the perfect cell's highest filled level, 1.406 eV, is taken away. The shares are from VASP's projections on the atoms.

| Band | Level (eV) | Filling | Atoms spanned | Largest shares |
|---|---|---|---|---|
| 168 | 0.03 | 1.00 | 29.5 | H2 11%, H1 6%, H30 6% |
| 169 | 3.24 | 0.00 | 22.3 | Ca100 12%, Ca85 8%, Ca95 6% |

VASP's potentials at the atoms were these, in eV.

```
       1 -33.8642       2 -33.8918       3 -34.2129       4 -34.3181       5 -34.3931
       6 -34.4175       7 -34.3316       8 -34.9321       9 -34.6452      10 -34.6481
      11 -34.3239      12 -34.4612      13 -34.5786      14 -34.0139      15 -34.8918
      16 -34.2032      17 -34.7065      18 -34.1287      19 -34.9432      20 -34.9615
      21 -34.5215      22 -34.6011      23 -34.2809      24 -34.3916      25 -34.2511
      26 -34.4351      27 -34.6822      28 -34.2894      29 -34.0062      30 -33.8926
      31 -34.3089      32 -34.2018      33 -35.0406      34 -34.4168      35 -34.4759
      36 -34.4986      37 -34.9077      38 -34.2398      39 -34.2419      40 -34.5830
      41 -34.5988      42 -34.7651      43 -34.9006      44 -34.7312      45 -34.5972
      46 -34.1903      47 -34.2979      48 -34.6765      49 -34.5135      50 -34.6891
      51 -34.3594      52 -34.4553      53 -34.2716      54 -34.4606      55 -34.6147
      56 -33.8747      57 -41.5434      58 -41.3837      59 -41.7768      60 -41.8719
      61 -41.7180      62 -41.2833      63 -41.5898      64 -41.7582      65 -41.5510
      66 -41.4079      67 -41.7104      68 -41.9039      69 -41.7421      70 -41.6114
      71 -41.7019      72 -41.8070      73 -41.9496      74 -91.0607      75 -90.9478
      76 -91.0640      77 -91.0893      78 -91.0235      79 -90.9570      80 -91.0174
      81 -91.0837      82 -49.5330      83 -50.6207      84 -49.9700      85 -50.0746
      86 -50.5731      87 -50.0562      88 -50.1498      89 -50.2998      90 -50.2800
      91 -50.4482      92 -49.7276      93 -50.4593      94 -50.1951      95 -50.2691
      96 -50.1911      97 -50.0260      98 -50.3788      99 -50.1698     100 -50.3936
     101 -50.5004
```

The point-charge model gives +0.557 eV for the images. Beyond 5.21 Å the 51 far atoms' potentials differ from the model's by −0.071 V, with a scatter of 0.078 V. So E_corr = 0.557 − (+2)(−0.071) = +0.699 eV.

E_defect − E_perfect = −538.3352 − (−528.1602) = −10.175 eV.

With the second sampling of k the same atoms gave this.

```
   1 F= -.53830995E+03 E0= -.53830995E+03  d E =-.593740E-17
```

There the difference is −538.3099 − (−528.1459) = −10.164 eV. The error bar is √(0.011² + 0.156² + 0.001²), which is rounded to 0.16 eV.

Against the pure elements, with E_F = 0, E_f = −10.175 + (0.699) − (−4.028) + (+2)(1.150) = −3.15 ± 0.16 eV. It becomes −3.15 − (−0.82) = −2.33 eV when S-rich and −3.15 − (0.03) = −3.17 eV when S-poor.

##### Charge +1

VASP printed this energy after each step of the relaxation, in eV, and then these last iterations.

```
   1 F= -.53325958E+03 E0= -.53325958E+03  d E =-.160902E-06  mag=     1.0000
   1 F= -.53346668E+03 E0= -.53346668E+03  d E =-.533467E+03  mag=     1.0000
   2 F= -.53366529E+03 E0= -.53366529E+03  d E =-.533665E+03  mag=     1.0000
   3 F= -.53373139E+03 E0= -.53373139E+03  d E =-.533731E+03  mag=     1.0000
   4 F= -.53379378E+03 E0= -.53379378E+03  d E =-.533794E+03  mag=     1.0000
   5 F= -.53381602E+03 E0= -.53381602E+03  d E =-.533816E+03  mag=     1.0000
   6 F= -.53383298E+03 E0= -.53383298E+03  d E =-.533833E+03  mag=     1.0000
   7 F= -.53383819E+03 E0= -.53383819E+03  d E =-.533838E+03  mag=     1.0000
   8 F= -.53384316E+03 E0= -.53384316E+03  d E =-.533843E+03  mag=     1.0000
   9 F= -.53384703E+03 E0= -.53384703E+03  d E =-.533847E+03  mag=     1.0000
  10 F= -.53384995E+03 E0= -.53384995E+03  d E =-.533850E+03  mag=     1.0000
  11 F= -.53385108E+03 E0= -.53385108E+03  d E =-.533851E+03  mag=     1.0000
  12 F= -.53385238E+03 E0= -.53385238E+03  d E =-.533852E+03  mag=     1.0000
   1 F= -.53385337E+03 E0= -.53385337E+03  d E =-.396208E-22  mag=     1.0000

       N       E                     dE             d eps       ncg     rms          rms(c)
DAV:   1    -0.533972966535E+03   -0.53397E+03   -0.30949E+00   848   0.565E+00    0.197E+00
DAV:   2    -0.533877218549E+03    0.95748E-01   -0.28901E-01   768   0.196E+00    0.822E-01
DAV:   3    -0.533851757904E+03    0.25461E-01   -0.13236E-01   800   0.133E+00    0.220E-01
DAV:   4    -0.533853365950E+03   -0.16080E-02   -0.22919E-02   800   0.379E-01    0.205E-01
DAV:   5    -0.533853367577E+03   -0.16279E-05   -0.12850E-03   872   0.894E-02
   1 F= -.53385337E+03 E0= -.53385337E+03  d E =-.396208E-22  mag=     1.0000

  free  energy   TOTEN  =      -533.85336758 eV
  energy  without entropy=     -533.85336758  energy(sigma->0) =     -533.85336758
```

It has 1 electron more than the nominal charges would give. It started from PET-MAD's structure, with the bonds round one or two ions bent to hold the extra charge, slightly shaken. In 14 steps F fell by 0.59 eV, E0 ended at −533.8534 eV, and the largest force ended at 0.029 eV/Å. The cell's moment is 1.00 μB. The relaxation and the second sampling of k took 17 min of wall time on 16 CPU cores.

Its atoms are H 1 to 56, Mg 57 to 73, S 74 to 81 and Ca 82 to 101. These are the relaxed atoms nearest to the defect, and any others that moved far or hold much spin, with the moments that VASP found in their spheres.

| Atom | From the defect (Å) | Offset x, y, z (Å) | Moved (Å) | Moment (μB) |
|---|---|---|---|---|
| Mg73 (the defect's) | 0.00 | 0.00 0.00 0.00 |  | 0.01 |
| H42 | 1.86 | −1.00 0.07 −1.57 | 0.23 | 0.00 |
| H44 | 1.93 | −0.09 −1.85 0.54 | 0.40 | 0.00 |
| H19 | 1.96 | −1.55 0.42 1.13 | 0.81 | 0.00 |
| H33 | 1.96 | 1.41 0.53 1.26 | 0.37 | 0.00 |
| H52 | 1.98 | 1.27 −0.72 −1.34 | 0.28 | 0.00 |
| H10 | 2.06 | −0.15 2.06 0.06 | 0.32 | 0.00 |
| H2 | 2.70 | −2.30 −1.38 −0.36 | 0.20 | 0.00 |
| Mg61 | 2.78 | 1.72 2.18 0.08 | 1.10 | 0.00 |
| Mg57 | 2.88 | −2.77 0.70 −0.34 | 0.56 | 0.04 |
| Ca100 | 2.89 | −0.48 −2.24 −1.77 | 0.41 | 0.01 |
| H46 | 3.12 | −0.38 −0.69 3.02 | 0.07 | 0.00 |
| Ca86 | 3.14 | −0.37 1.69 2.62 | 0.07 | 0.01 |
| H17 | 3.17 | 1.58 2.13 −1.75 | 0.16 | 0.00 |
| H22 | 4.18 | 3.55 2.19 0.29 | 0.44 | 0.00 |
| H20 | 4.49 | 1.59 4.14 −0.67 | 0.44 | 0.00 |
| H36 | 6.27 | −0.45 −5.87 2.16 | 0.33 | 0.00 |

VASP's levels round the last filled one were these, in eV.

```
 spin component 1
 k-point     1 :       0.2300   -0.2720   -0.3750
  band No.  band energies     occupation
    164       0.9216      1.00000
    165       0.9742      1.00000
    166       1.0481      1.00000
    167       1.1996      1.00000
    168       1.4852      1.00000
    169       3.9419      1.00000
    170       4.7786      0.00000
    171       4.8943      0.00000
    172       4.9266      0.00000
    173       5.0646      0.00000
    174       5.1675      0.00000
    175       5.2211      0.00000
 spin component 2
 k-point     1 :       0.2300   -0.2720   -0.3750
  band No.  band energies     occupation
    163       0.8412      1.00000
    164       0.9283      1.00000
    165       0.9822      1.00000
    166       1.0561      1.00000
    167       1.2101      1.00000
    168       1.4983      1.00000
    169       4.6989      0.00000
    170       4.8060      0.00000
    171       4.9128      0.00000
    172       4.9839      0.00000
    173       5.0801      0.00000
    174       5.2114      0.00000
```

The mean potential at the atoms differs from the perfect cell's so that −0.077 eV is added to each, and the perfect cell's highest filled level, 1.406 eV, is taken away. The shares are from VASP's projections on the atoms.

| Spin | Band | Level (eV) | Filling | Atoms spanned | Largest shares |
|---|---|---|---|---|---|
| up | 169 | 2.46 | 1.00 | 17 | Ca101 13%, Mg57 12%, Ca85 10% |
| up | 170 | 3.30 | 0.00 | 14.7 | Ca90 14%, Ca100 12%, Ca95 12% |
| down | 168 | 0.02 | 1.00 | 31.5 | H2 10%, H30 6%, S75 5% |
| down | 169 | 3.22 | 0.00 | 24 | Ca85 10%, Ca101 8%, Ca89 7% |

VASP's potentials at the atoms were these, in eV.

```
       1 -33.9844       2 -33.8752       3 -34.2895       4 -34.2463       5 -34.4708
       6 -34.3871       7 -34.3520       8 -34.9810       9 -34.6133      10 -34.6277
      11 -34.3583      12 -34.5107      13 -34.5970      14 -34.0944      15 -34.9480
      16 -34.2759      17 -34.7667      18 -34.1624      19 -34.9952      20 -35.0433
      21 -34.4730      22 -34.6693      23 -34.3501      24 -34.4781      25 -34.2977
      26 -34.4706      27 -34.7223      28 -34.3679      29 -34.0116      30 -33.9205
      31 -34.2883      32 -34.2800      33 -35.0609      34 -34.4430      35 -34.4709
      36 -34.4292      37 -34.9139      38 -34.2068      39 -34.2653      40 -34.5255
      41 -34.6473      42 -34.5831      43 -34.7374      44 -34.6088      45 -34.5516
      46 -34.1911      47 -34.4066      48 -34.6760      49 -34.5334      50 -34.4444
      51 -34.3783      52 -34.4413      53 -34.2487      54 -34.4311      55 -34.6153
      56 -33.9242      57 -41.5659      58 -41.3554      59 -41.7295      60 -41.8529
      61 -41.7508      62 -41.3594      63 -41.6452      64 -41.8131      65 -41.6570
      66 -41.4593      67 -41.7930      68 -41.9008      69 -41.7559      70 -41.6272
      71 -41.7429      72 -41.9186      73 -41.8157      74 -91.0469      75 -90.8984
      76 -91.0796      77 -91.0969      78 -91.0909      79 -91.0026      80 -91.0603
      81 -91.0995      82 -49.5768      83 -50.6298      84 -50.0687      85 -49.9697
      86 -50.5764      87 -50.0631      88 -50.2035      89 -50.1427      90 -50.3178
      91 -50.5367      92 -49.6972      93 -50.4489      94 -50.1584      95 -50.2891
      96 -50.1759      97 -49.9668      98 -50.3146      99 -50.2412     100 -50.3190
     101 -50.3422
```

The point-charge model gives +0.139 eV for the images. Beyond 5.21 Å the 50 far atoms' potentials differ from the model's by −0.095 V, with a scatter of 0.087 V. So E_corr = 0.139 − (+1)(−0.095) = +0.234 eV.

E_defect − E_perfect = −533.8534 − (−528.1602) = −5.693 eV.

With the second sampling of k the same atoms gave this.

```
   1 F= -.53381682E+03 E0= -.53381682E+03  d E =-.177111E-13  mag=     0.9999
```

There the difference is −533.8168 − (−528.1459) = −5.671 eV. The error bar is √(0.022² + 0.087² + 0.001²), which is rounded to 0.09 eV.

Against the pure elements, with E_F = 0, E_f = −5.693 + (0.234) − (−4.028) + (+1)(1.150) = −0.28 ± 0.09 eV. It becomes −0.28 − (−0.82) = 0.54 eV when S-rich and −0.28 − (0.03) = −0.31 eV when S-poor.

##### Charge +1, another start, from the atoms of charge 0

VASP printed this energy after each step of the relaxation, in eV, and then these last iterations.

```
   1 F= -.53342727E+03 E0= -.53342727E+03  d E =-.797451E-16  mag=     1.0000
   1 F= -.53321932E+03 E0= -.53321932E+03  d E =-.533219E+03  mag=     1.0022
   2 F= -.53369250E+03 E0= -.53369250E+03  d E =-.533693E+03  mag=     0.9994
   3 F= -.53377079E+03 E0= -.53377079E+03  d E =-.533771E+03  mag=     0.9991
   4 F= -.53380079E+03 E0= -.53380079E+03  d E =-.533801E+03  mag=     0.9994
   5 F= -.53380627E+03 E0= -.53380627E+03  d E =-.533806E+03  mag=     1.0004
   6 F= -.53381225E+03 E0= -.53381225E+03  d E =-.533812E+03  mag=     0.9994
   7 F= -.53381316E+03 E0= -.53381316E+03  d E =-.533813E+03  mag=     0.9996
   8 F= -.53381551E+03 E0= -.53381551E+03  d E =-.533816E+03  mag=     1.0001
   1 F= -.53381600E+03 E0= -.53381600E+03  d E =-.138543E-35  mag=     1.0000
   1 F= -.53376396E+03 E0= -.53376396E+03  d E =-.187156E-45  mag=     1.0000
   1 F= -.53381567E+03 E0= -.53381567E+03  d E =-.750095E-35  mag=     1.0000
   1 F= -.53381653E+03 E0= -.53381653E+03  d E =-.430868E-32  mag=     1.0000

       N       E                     dE             d eps       ncg     rms          rms(c)
DAV:   1    -0.533871189408E+03   -0.53387E+03   -0.12457E+00   864   0.354E+00    0.109E+00
DAV:   2    -0.533829013897E+03    0.42176E-01   -0.13391E-01   768   0.131E+00    0.527E-01
DAV:   3    -0.533816045672E+03    0.12968E-01   -0.59406E-02   816   0.917E-01    0.160E-01
DAV:   4    -0.533816614921E+03   -0.56925E-03   -0.13854E-02   800   0.287E-01    0.102E-01
DAV:   5    -0.533816525589E+03    0.89331E-04   -0.76688E-04   608   0.789E-02
   1 F= -.53381653E+03 E0= -.53381653E+03  d E =-.430868E-32  mag=     1.0000

  free  energy   TOTEN  =      -533.81652559 eV
  energy  without entropy=     -533.81652559  energy(sigma->0) =     -533.81652559
```

It has 1 electron more than the nominal charges would give. It started from an earlier relaxed structure of charge 0, whose atoms had ended in other places. In 13 steps F fell by 0.39 eV, E0 ended at −533.8165 eV, and the largest force ended at 0.049 eV/Å. The cell's moment is 1.00 μB. The relaxation and the second sampling of k took 19 min of wall time on 16 CPU cores.

Its atoms are H 1 to 56, Mg 57 to 73, S 74 to 81 and Ca 82 to 101. These are the relaxed atoms nearest to the defect, and any others that moved far or hold much spin, with the moments that VASP found in their spheres.

| Atom | From the defect (Å) | Offset x, y, z (Å) | Moved (Å) | Moment (μB) |
|---|---|---|---|---|
| Mg73 (the defect's) | 0.00 | 0.00 0.00 0.00 |  | 0.01 |
| H42 | 1.88 | −1.09 0.07 −1.53 | 0.26 | 0.00 |
| H44 | 1.89 | −0.12 −1.81 0.53 | 0.44 | 0.00 |
| H33 | 1.95 | 1.38 0.55 1.26 | 0.38 | 0.00 |
| H52 | 1.96 | 1.21 −0.71 −1.37 | 0.29 | 0.00 |
| H19 | 1.96 | −1.55 0.36 1.14 | 0.89 | 0.01 |
| H10 | 2.05 | −0.22 2.04 0.06 | 0.33 | 0.00 |
| Mg61 | 2.76 | 1.65 2.21 0.09 | 1.11 | 0.00 |
| H2 | 2.79 | −2.37 −1.43 −0.35 | 0.24 | 0.00 |
| Mg57 | 2.84 | −2.75 0.63 −0.35 | 0.48 | 0.05 |
| Ca100 | 2.90 | −0.54 −2.24 −1.75 | 0.41 | 0.00 |
| H46 | 3.13 | −0.43 −0.70 3.02 | 0.10 | 0.00 |
| H17 | 3.14 | 1.50 2.12 −1.75 | 0.17 | 0.00 |
| Ca86 | 3.15 | −0.44 1.68 2.62 | 0.06 | 0.01 |
| H22 | 4.13 | 3.48 2.21 0.27 | 0.45 | 0.00 |
| H39 | 4.15 | −2.26 2.92 1.91 | 0.35 | 0.00 |
| H20 | 4.46 | 1.51 4.14 −0.68 | 0.45 | 0.00 |
| Mg70 | 4.72 | −0.39 −4.60 0.98 | 0.39 | 0.00 |
| H50 | 5.31 | −4.67 2.50 0.33 | 0.82 | 0.01 |
| H36 | 6.30 | −0.53 −5.78 2.46 | 0.63 | 0.00 |

VASP's levels round the last filled one were these, in eV.

```
 spin component 1
 k-point     1 :       0.2300   -0.2720   -0.3750
  band No.  band energies     occupation
    164       0.9373      1.00000
    165       0.9939      1.00000
    166       1.0721      1.00000
    167       1.2021      1.00000
    168       1.4681      1.00000
    169       3.5872      1.00000
    170       4.7705      0.00000
    171       4.8851      0.00000
    172       4.9373      0.00000
    173       5.0622      0.00000
    174       5.1821      0.00000
    175       5.2081      0.00000
 spin component 2
 k-point     1 :       0.2300   -0.2720   -0.3750
  band No.  band energies     occupation
    163       0.8314      1.00000
    164       0.9438      1.00000
    165       1.0041      1.00000
    166       1.0830      1.00000
    167       1.2137      1.00000
    168       1.4843      1.00000
    169       4.5707      0.00000
    170       4.7795      0.00000
    171       4.8998      0.00000
    172       4.9767      0.00000
    173       5.0730      0.00000
    174       5.2271      0.00000
```

The mean potential at the atoms differs from the perfect cell's so that −0.079 eV is added to each, and the perfect cell's highest filled level, 1.406 eV, is taken away. The shares are from VASP's projections on the atoms.

| Spin | Band | Level (eV) | Filling | Atoms spanned | Largest shares |
|---|---|---|---|---|---|
| up | 169 | 2.10 | 1.00 | 14.5 | Mg57 17%, Ca101 15%, Ca85 6% |
| up | 170 | 3.28 | 0.00 | 14.3 | Ca90 15%, Ca100 12%, Ca95 12% |
| down | 168 | 0.00 | 1.00 | 32.6 | H2 9%, H30 7%, S75 6% |
| down | 169 | 3.09 | 0.00 | 19.5 | Ca101 12%, Ca85 11%, Mg57 10% |

VASP's potentials at the atoms were these, in eV.

```
       1 -33.9638       2 -33.9287       3 -34.3073       4 -34.2206       5 -34.4627
       6 -34.3997       7 -34.3329       8 -35.0014       9 -34.5924      10 -34.6366
      11 -34.2851      12 -34.5097      13 -34.5752      14 -34.1306      15 -34.9648
      16 -34.2989      17 -34.7800      18 -34.1539      19 -34.9712      20 -35.0726
      21 -34.3062      22 -34.6903      23 -34.3425      24 -34.4557      25 -34.3088
      26 -34.4830      27 -34.7413      28 -34.4169      29 -34.0018      30 -33.9362
      31 -34.3174      32 -34.2743      33 -35.0853      34 -34.4141      35 -34.4317
      36 -34.5185      37 -34.9290      38 -34.1909      39 -34.2226      40 -34.5256
      41 -34.6464      42 -34.6932      43 -34.5401      44 -34.5225      45 -34.5066
      46 -34.1926      47 -34.4372      48 -34.5918      49 -34.5276      50 -34.2925
      51 -34.3851      52 -34.5013      53 -34.2275      54 -34.4124      55 -34.5857
      56 -33.9673      57 -41.6318      58 -41.3453      59 -41.7406      60 -41.7857
      61 -41.7553      62 -41.3693      63 -41.6421      64 -41.8345      65 -41.7004
      66 -41.4564      67 -41.7927      68 -41.8389      69 -41.6692      70 -41.6833
      71 -41.7324      72 -41.9373      73 -41.7801      74 -91.0432      75 -90.8879
      76 -91.0631      77 -91.1057      78 -91.1042      79 -91.0234      80 -91.0710
      81 -91.0769      82 -49.6053      83 -50.6643      84 -50.1149      85 -50.0333
      86 -50.6237      87 -50.0504      88 -50.2124      89 -50.2278      90 -50.3373
      91 -50.5460      92 -49.7240      93 -50.4158      94 -50.0895      95 -50.3045
      96 -50.1843      97 -49.9431      98 -50.2911      99 -50.2489     100 -50.2857
     101 -50.3098
```

The point-charge model gives +0.139 eV for the images. Beyond 5.21 Å the 51 far atoms' potentials differ from the model's by −0.097 V, with a scatter of 0.105 V. So E_corr = 0.139 − (+1)(−0.097) = +0.236 eV.

E_defect − E_perfect = −533.8165 − (−528.1602) = −5.656 eV.

With the second sampling of k the same atoms gave this.

```
   1 F= -.53378502E+03 E0= -.53378502E+03  d E =-.152587E-15  mag=     0.9999
```

There the difference is −533.7850 − (−528.1459) = −5.639 eV. The error bar is √(0.017² + 0.105² + 0.001²), which is rounded to 0.11 eV.

Against the pure elements, with E_F = 0, E_f = −5.656 + (0.236) − (−4.028) + (+1)(1.150) = −0.24 ± 0.11 eV. It becomes −0.24 − (−0.82) = 0.58 eV when S-rich and −0.24 − (0.03) = −0.27 eV when S-poor. The first start shown for this charge has a formation energy lower by 0.039 eV, and that one counts.

##### Charge 0, from the atoms of charge +1

VASP printed this energy after each step of the relaxation, in eV, and then these last iterations.

```
   1 F= -.52917954E+03 E0= -.52917954E+03  d E =-.361903E-14
   1 F= -.52928298E+03 E0= -.52928298E+03  d E =-.529283E+03
   2 F= -.52937178E+03 E0= -.52937178E+03  d E =-.529372E+03
   3 F= -.52939822E+03 E0= -.52939822E+03  d E =-.529398E+03
   4 F= -.52945479E+03 E0= -.52945479E+03  d E =-.529455E+03
   5 F= -.52950955E+03 E0= -.52950955E+03  d E =-.529510E+03
   6 F= -.52952266E+03 E0= -.52952266E+03  d E =-.529523E+03
   7 F= -.52954627E+03 E0= -.52954627E+03  d E =-.529546E+03
   8 F= -.52956743E+03 E0= -.52956743E+03  d E =-.529567E+03
   9 F= -.52958469E+03 E0= -.52958469E+03  d E =-.529585E+03
  10 F= -.52958949E+03 E0= -.52958949E+03  d E =-.529589E+03
  11 F= -.52959393E+03 E0= -.52959393E+03  d E =-.529594E+03
  12 F= -.52959665E+03 E0= -.52959665E+03  d E =-.529597E+03
  13 F= -.52959967E+03 E0= -.52959967E+03  d E =-.529600E+03
  14 F= -.52960075E+03 E0= -.52960075E+03  d E =-.529601E+03
   1 F= -.52960215E+03 E0= -.52960215E+03  d E =-.922112E-13

       N       E                     dE             d eps       ncg     rms          rms(c)
DAV:   1    -0.529688123601E+03   -0.52969E+03   -0.20643E+00   424   0.455E+00    0.146E+00
DAV:   2    -0.529619509265E+03    0.68614E-01   -0.21382E-01   384   0.165E+00    0.661E-01
DAV:   3    -0.529600868732E+03    0.18641E-01   -0.97830E-02   400   0.115E+00    0.193E-01
DAV:   4    -0.529602185181E+03   -0.13164E-02   -0.19041E-02   400   0.336E-01    0.144E-01
DAV:   5    -0.529602151973E+03    0.33208E-04   -0.61459E-04   280   0.690E-02
   1 F= -.52960215E+03 E0= -.52960215E+03  d E =-.922112E-13

  free  energy   TOTEN  =      -529.60215197 eV
  energy  without entropy=     -529.60215197  energy(sigma->0) =     -529.60215197
```

It has 2 electrons more than the nominal charges would give. It started from an earlier relaxed structure of charge +1, whose atoms had ended in other places. In 16 steps F fell by 0.42 eV, E0 ended at −529.6022 eV, and the largest force ended at 0.024 eV/Å. Its electrons are even in number, and this run had no unpaired spins. The relaxation and the second sampling of k took 15 min of wall time on 16 CPU cores.

Its atoms are H 1 to 56, Mg 57 to 73, S 74 to 81 and Ca 82 to 101. These are the relaxed atoms nearest to the defect, and any others that moved far.

| Atom | From the defect (Å) | Offset x, y, z (Å) | Moved (Å) |
|---|---|---|---|
| Mg73 (the defect's) | 0.00 | 0.00 0.00 0.00 |  |
| H42 | 1.87 | −1.05 0.07 −1.54 | 0.21 |
| H19 | 1.89 | −1.47 0.33 1.14 | 0.98 |
| H44 | 1.90 | −0.09 −1.82 0.53 | 0.46 |
| H33 | 1.97 | 1.39 0.56 1.27 | 0.41 |
| H52 | 1.97 | 1.24 −0.72 −1.35 | 0.29 |
| H10 | 2.07 | −0.21 2.06 0.08 | 0.36 |
| Mg61 | 2.76 | 1.65 2.21 0.11 | 1.13 |
| H2 | 2.77 | −2.34 −1.45 −0.35 | 0.26 |
| Ca100 | 2.89 | −0.55 −2.24 −1.74 | 0.42 |
| Mg57 | 2.91 | −2.84 0.56 −0.28 | 0.59 |
| H17 | 3.12 | 1.51 2.11 −1.73 | 0.17 |
| Ca86 | 3.15 | −0.46 1.66 2.64 | 0.03 |
| H46 | 3.18 | −0.43 −0.71 3.07 | 0.09 |
| H22 | 4.14 | 3.48 2.22 0.28 | 0.47 |
| H39 | 4.20 | −2.26 2.95 1.98 | 0.30 |
| H28 | 4.26 | −3.81 0.08 −1.90 | 0.30 |
| H20 | 4.46 | 1.52 4.14 −0.65 | 0.44 |
| Mg70 | 4.72 | −0.39 −4.59 1.03 | 0.36 |
| H50 | 5.58 | −4.88 2.66 0.46 | 1.10 |
| H36 | 6.30 | −0.56 −5.71 2.60 | 0.75 |

VASP's levels round the last filled one were these, in eV.

```
 k-point     1 :       0.2300   -0.2720   -0.3750
  band No.  band energies     occupation
    164       0.9204      2.00000
    165       1.0078      2.00000
    166       1.0718      2.00000
    167       1.1806      2.00000
    168       1.4397      2.00000
    169       3.7745      2.00000
    170       4.7523      0.00000
    171       4.8729      0.00000
    172       4.9418      0.00000
    173       5.0580      0.00000
    174       5.2042      0.00000
    175       5.2130      0.00000
```

The mean potential at the atoms differs from the perfect cell's so that −0.076 eV is added to each, and the perfect cell's highest filled level, 1.406 eV, is taken away. The shares are from VASP's projections on the atoms.

| Band | Level (eV) | Filling | Atoms spanned | Largest shares |
|---|---|---|---|---|
| 169 | 2.29 | 1.00 | 14.9 | Mg57 17%, Ca101 13%, Ca85 8% |
| 170 | 3.27 | 0.00 | 13.8 | Ca90 17%, Ca95 13%, Ca100 9% |

E_defect − E_perfect = −529.6022 − (−528.1602) = −1.442 eV.

With the second sampling of k the same atoms gave this.

```
   1 F= -.52955847E+03 E0= -.52955847E+03  d E =-.136619E-13
```

There the difference is −529.5585 − (−528.1459) = −1.413 eV. The error bar is √(0.029² + 0.001²), which is rounded to 0.03 eV.

Against the pure elements, with E_F = 0, E_f = −1.442 − (−4.028) = 2.59 ± 0.03 eV. It becomes 2.59 − (−0.82) = 3.41 eV when S-rich and 2.59 − (0.03) = 2.56 eV when S-poor.

Another start ended at nearly the same energy, in 25 min of wall time on 16 CPU cores.

```
1 F= -.52960139E+03 E0= -.52960139E+03  d E =-.638133E-14  mag=     0.0000
```

##### Its transition levels

Its lowest states cross where E_F = (−0.28 − (−3.15))/1 = 2.87 eV, from +2 to +1 and E_F = (2.59 − (−0.28))/1 = 2.87 eV, from +1 to 0.

#### The Mg-on-Ca antisite, on site Ca1

##### Charge 0

VASP printed this energy after each step of the relaxation, in eV, and then these last iterations.

```
   1 F= -.52394491E+03 E0= -.52394491E+03  d E =-.482297E-11
   1 F= -.52395972E+03 E0= -.52395972E+03  d E =-.523960E+03
   2 F= -.52400138E+03 E0= -.52400138E+03  d E =-.524001E+03
   3 F= -.52399984E+03 E0= -.52399984E+03  d E =-.524000E+03
   4 F= -.52401929E+03 E0= -.52401929E+03  d E =-.524019E+03
   5 F= -.52401685E+03 E0= -.52401685E+03  d E =-.524017E+03
   6 F= -.52402084E+03 E0= -.52402084E+03  d E =-.524021E+03
   1 F= -.52402040E+03 E0= -.52402040E+03  d E =-.439961E-16

       N       E                     dE             d eps       ncg     rms          rms(c)
DAV:   1    -0.524176962935E+03   -0.52418E+03   -0.37347E+00   408   0.635E+00    0.193E+00
DAV:   2    -0.524050355893E+03    0.12661E+00   -0.38914E-01   368   0.232E+00    0.921E-01
DAV:   3    -0.524017729851E+03    0.32626E-01   -0.19157E-01   376   0.165E+00    0.247E-01
DAV:   4    -0.524020419467E+03   -0.26896E-02   -0.33872E-02   384   0.496E-01    0.184E-01
DAV:   5    -0.524020396155E+03    0.23312E-04   -0.15159E-03   400   0.106E-01
   1 F= -.52402040E+03 E0= -.52402040E+03  d E =-.439961E-16

  free  energy   TOTEN  =      -524.02039616 eV
  energy  without entropy=     -524.02039616  energy(sigma->0) =     -524.02039616
```

At this charge every ion could keep its nominal one. It started from PET-MAD's structure, slightly shaken. In 8 steps F fell by 0.08 eV, E0 ended at −524.0204 eV, and the largest force ended at 0.043 eV/Å. Its electrons are even in number, and this run had no unpaired spins. The relaxation and the second sampling of k took 5 min of wall time on 16 CPU cores.

Its atoms are H 1 to 56, Mg 57 to 73, S 74 to 81 and Ca 82 to 100. These are the relaxed atoms nearest to the defect, and any others that moved far.

| Atom | From the defect (Å) | Offset x, y, z (Å) | Moved (Å) |
|---|---|---|---|
| Mg73 (the defect's) | 0.00 | 0.00 0.00 0.00 | 0.07 |
| H42 | 1.99 | 1.24 −0.54 1.46 | 0.21 |
| H28 | 2.02 | −1.29 −0.50 1.47 | 0.17 |
| H55 | 2.05 | −1.72 1.09 −0.25 | 0.15 |
| H13 | 2.05 | 1.72 1.10 −0.16 | 0.15 |
| H23 | 2.13 | 0.07 0.65 −2.02 | 0.18 |
| H31 | 2.18 | 0.00 1.52 1.56 | 0.07 |
| S80 | 2.81 | −1.79 −1.82 −1.17 | 0.05 |
| S74 | 2.84 | 1.79 −1.85 −1.20 | 0.04 |
| Mg57 | 2.90 | −0.01 0.10 2.90 | 0.06 |
| Mg60 | 3.14 | −1.75 1.63 −2.02 | 0.09 |
| Mg72 | 3.14 | 1.76 1.80 −1.87 | 0.07 |
| Ca97 | 3.57 | −1.80 2.81 1.27 | 0.03 |
| Ca87 | 3.58 | 3.57 −0.12 0.04 | 0.07 |

VASP's levels round the last filled one were these, in eV.

```
 k-point     1 :       0.2300   -0.2720   -0.3750
  band No.  band energies     occupation
    159       0.8056      2.00000
    160       0.8456      2.00000
    161       0.9334      2.00000
    162       1.0107      2.00000
    163       1.0950      2.00000
    164       1.3371      2.00000
    165       4.6537      0.00000
    166       4.7839      0.00000
    167       4.8196      0.00000
    168       4.9055      0.00000
    169       4.9204      0.00000
    170       5.0230      0.00000
```

The mean potential at the atoms differs from the perfect cell's so that +0.042 eV is added to each, and the perfect cell's highest filled level, 1.406 eV, is taken away. The shares are from VASP's projections on the atoms.

| Band | Level (eV) | Filling | Atoms spanned | Largest shares |
|---|---|---|---|---|
| 164 | −0.03 | 1.00 | 33.8 | H30 10%, H2 5%, S79 4% |
| 165 | 3.29 | 0.00 | 15.3 | Ca90 15%, Ca94 14%, Ca85 9% |

E_defect − E_perfect = −524.0204 − (−528.1602) = 4.140 eV.

With the second sampling of k the same atoms gave this.

```
   1 F= -.52399930E+03 E0= -.52399930E+03  d E =-.644387E-21
```

There the difference is −523.9993 − (−528.1459) = 4.147 eV. The error bar is √(0.007² + 0.002²), which is rounded to 0.01 eV.

Against the pure elements, with E_F = 0, E_f = 4.140 + (−6.751) − (−4.028) = 1.42 ± 0.01 eV. It becomes 1.42 + (−2.07) − (−0.82) = 0.17 eV when S-rich and 1.42 + (−1.22) − (0.03) = 0.17 eV when S-poor.

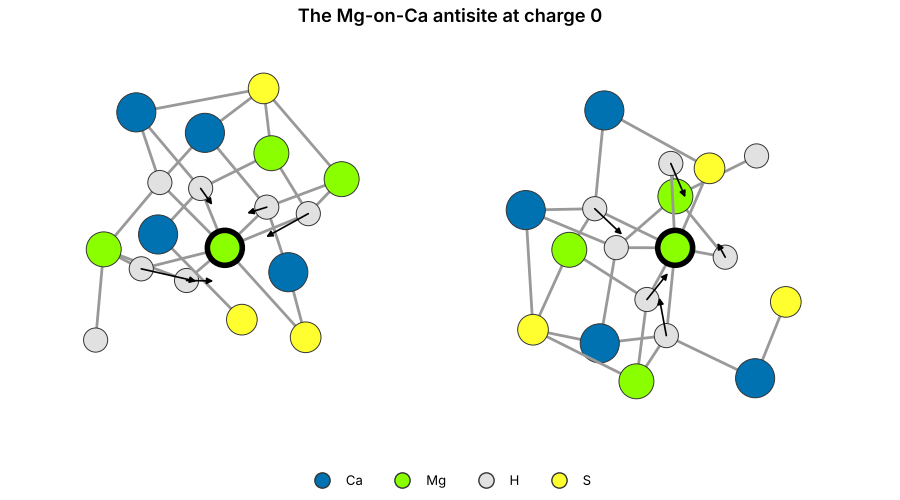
The relaxed atoms within 3.7 Å of the Mg-on-Ca antisite at charge 0, in two views. The defect's own atom has a thick black ring. An arrow starts at an atom's new place and shows the move that brought it there, 6 times enlarged, where that is over 0.1 Å.

##### Charge −1

VASP printed this energy after each step of the relaxation, in eV, and then these last iterations.

```
   1 F= -.51856005E+03 E0= -.51855962E+03  d E =-.848067E-03  mag=     1.0001
   1 F= -.51920272E+03 E0= -.51920271E+03  d E =-.519203E+03  mag=     1.0004
   2 F= -.51927440E+03 E0= -.51927440E+03  d E =-.519274E+03  mag=     1.0000
   3 F= -.51940198E+03 E0= -.51940198E+03  d E =-.519402E+03  mag=     1.0001
   4 F= -.51941281E+03 E0= -.51941281E+03  d E =-.519413E+03  mag=     0.9999
   5 F= -.51943127E+03 E0= -.51943127E+03  d E =-.519431E+03  mag=     1.0001
   6 F= -.51943631E+03 E0= -.51943631E+03  d E =-.519436E+03  mag=     1.0000
   7 F= -.51945128E+03 E0= -.51945128E+03  d E =-.519451E+03  mag=     1.0000
   8 F= -.51944914E+03 E0= -.51944914E+03  d E =-.519449E+03  mag=     1.0000
   9 F= -.51946126E+03 E0= -.51946126E+03  d E =-.519461E+03  mag=     1.0000
  10 F= -.51946333E+03 E0= -.51946333E+03  d E =-.519463E+03  mag=     1.0000
  11 F= -.51946697E+03 E0= -.51946697E+03  d E =-.519467E+03  mag=     1.0000
   1 F= -.51946787E+03 E0= -.51946787E+03  d E =-.218627E-40  mag=     1.0000

       N       E                     dE             d eps       ncg     rms          rms(c)
DAV:   1    -0.519607109856E+03   -0.51961E+03   -0.33259E+00   808   0.568E+00    0.198E+00
DAV:   2    -0.519494887032E+03    0.11222E+00   -0.34028E-01   736   0.206E+00    0.876E-01
DAV:   3    -0.519465806745E+03    0.29080E-01   -0.16420E-01   768   0.145E+00    0.215E-01
DAV:   4    -0.519467893683E+03   -0.20869E-02   -0.28200E-02   784   0.430E-01    0.198E-01
DAV:   5    -0.519467867007E+03    0.26676E-04   -0.13131E-03   848   0.958E-02
   1 F= -.51946787E+03 E0= -.51946787E+03  d E =-.218627E-40  mag=     1.0000

  free  energy   TOTEN  =      -519.46786701 eV
  energy  without entropy=     -519.46786701  energy(sigma->0) =     -519.46786701
```

It started from the perfect crystal's positions, with the bonds round one or two ions bent to hold the extra charge, slightly shaken. In 13 steps F fell by 0.91 eV, E0 ended at −519.4679 eV, and the largest force ended at 0.027 eV/Å. The cell's moment is 1.00 μB. The relaxation and the second sampling of k took 15 min of wall time on 16 CPU cores.

Its atoms are H 1 to 56, Mg 57 to 73, S 74 to 81 and Ca 82 to 100. These are the relaxed atoms nearest to the defect, and any others that moved far or hold much spin, with the moments that VASP found in their spheres.

| Atom | From the defect (Å) | Offset x, y, z (Å) | Moved (Å) | Moment (μB) |
|---|---|---|---|---|
| Mg73 (the defect's) | 0.00 | 0.00 0.00 0.00 | 0.06 | 0.00 |
| H42 | 1.97 | 1.22 −0.54 1.45 | 0.24 | 0.00 |
| H28 | 2.01 | −1.28 −0.51 1.47 | 0.19 | 0.00 |
| H55 | 2.06 | −1.72 1.10 −0.25 | 0.15 | 0.00 |
| H13 | 2.06 | 1.73 1.11 −0.16 | 0.15 | 0.00 |
| H23 | 2.11 | 0.07 0.66 −2.00 | 0.20 | 0.00 |
| H31 | 2.18 | −0.01 1.52 1.57 | 0.08 | 0.00 |
| S80 | 2.79 | −1.78 −1.80 −1.18 | 0.05 | 0.00 |
| S74 | 2.83 | 1.79 −1.84 −1.19 | 0.04 | 0.00 |
| Mg57 | 2.90 | −0.02 0.09 2.90 | 0.08 | 0.00 |
| Mg60 | 3.14 | −1.75 1.64 −2.02 | 0.10 | 0.00 |
| Mg72 | 3.15 | 1.77 1.82 −1.86 | 0.07 | 0.00 |
| Ca97 | 3.59 | −1.79 2.84 1.27 | 0.04 | 0.00 |
| Ca87 | 3.60 | 3.60 −0.11 0.05 | 0.04 | 0.01 |

VASP's levels round the last filled one were these, in eV.

```
 spin component 1
 k-point     1 :       0.2300   -0.2720   -0.3750
  band No.  band energies     occupation
    160       0.8416      1.00000
    161       0.9075      1.00000
    162       1.0088      1.00000
    163       1.0917      1.00000
    164       1.3546      1.00000
    165       4.2997      1.00000
    166       4.7204      0.00000
    167       4.8015      0.00000
    168       4.8641      0.00000
    169       4.8926      0.00000
    170       4.9736      0.00000
    171       5.2169      0.00000
 spin component 2
 k-point     1 :       0.2300   -0.2720   -0.3750
  band No.  band energies     occupation
    159       0.7914      1.00000
    160       0.8489      1.00000
    161       0.9140      1.00000
    162       1.0134      1.00000
    163       1.0961      1.00000
    164       1.3658      1.00000
    165       4.7024      0.00000
    166       4.8095      0.00000
    167       4.8312      0.00000
    168       4.8951      0.00000
    169       4.9835      0.00000
    170       5.1013      0.00000
```

The mean potential at the atoms differs from the perfect cell's so that +0.053 eV is added to each, and the perfect cell's highest filled level, 1.406 eV, is taken away. The shares are from VASP's projections on the atoms.

| Spin | Band | Level (eV) | Filling | Atoms spanned | Largest shares |
|---|---|---|---|---|---|
| up | 165 | 2.95 | 1.00 | 6.7 | Ca94 24%, Ca90 24%, Ca82 16% |
| up | 166 | 3.37 | 0.00 | 31.5 | Ca99 7%, Ca85 6%, Ca90 5% |
| down | 164 | 0.01 | 1.00 | 34.1 | H30 10%, H14 5%, H56 5% |
| down | 165 | 3.35 | 0.00 | 22.9 | Ca99 11%, Ca85 9%, Ca90 7% |

The orbital that holds the electron, or part of it, spans 6.7 atoms and lies near the conduction band's edge, so the electron has gone to the band. From this start the defect doesn't localise that carrier, so this isn't counted as a charge state of its own. The carrier is taken as free, which leaves out any weaker binding.

##### Its transition levels

Only charge 0 counts as a state of its own, so no level is found.

#### The H vacancy, on site H14

##### Charge +1

VASP printed this energy after each step of the relaxation, in eV, and then these last iterations.

```
   1 F= -.52671514E+03 E0= -.52671514E+03  d E =-.220636E-60
   1 F= -.52750566E+03 E0= -.52750566E+03  d E =-.527506E+03
   2 F= -.52757913E+03 E0= -.52757913E+03  d E =-.527579E+03
   3 F= -.52770704E+03 E0= -.52770704E+03  d E =-.527707E+03
   4 F= -.52772018E+03 E0= -.52772018E+03  d E =-.527720E+03
   5 F= -.52781591E+03 E0= -.52781591E+03  d E =-.527816E+03
   6 F= -.52784961E+03 E0= -.52784961E+03  d E =-.527850E+03
   7 F= -.52793184E+03 E0= -.52793184E+03  d E =-.527932E+03
   8 F= -.52798297E+03 E0= -.52798297E+03  d E =-.527983E+03
   9 F= -.52801017E+03 E0= -.52801017E+03  d E =-.528010E+03
  10 F= -.52803234E+03 E0= -.52803234E+03  d E =-.528032E+03
  11 F= -.52803643E+03 E0= -.52803643E+03  d E =-.528036E+03
  12 F= -.52804407E+03 E0= -.52804407E+03  d E =-.528044E+03
  13 F= -.52804628E+03 E0= -.52804628E+03  d E =-.528046E+03
  14 F= -.52804997E+03 E0= -.52804997E+03  d E =-.528050E+03
  15 F= -.52805067E+03 E0= -.52805067E+03  d E =-.528051E+03
  16 F= -.52805236E+03 E0= -.52805236E+03  d E =-.528052E+03
  17 F= -.52805284E+03 E0= -.52805284E+03  d E =-.528053E+03
  18 F= -.52805437E+03 E0= -.52805437E+03  d E =-.528054E+03
   1 F= -.52805527E+03 E0= -.52805527E+03  d E =-.321203E-24

       N       E                     dE             d eps       ncg     rms          rms(c)
...
DAV:   2    -0.528097449921E+03    0.16919E+00   -0.51367E-01   372   0.258E+00    0.107E+00
DAV:   3    -0.528052450576E+03    0.44999E-01   -0.24451E-01   392   0.179E+00    0.290E-01
DAV:   4    -0.528055627130E+03   -0.31766E-02   -0.44604E-02   392   0.522E-01    0.237E-01
DAV:   5    -0.528055587121E+03    0.40009E-04   -0.20681E-03   480   0.112E-01    0.167E-01
DAV:   6    -0.528055305908E+03    0.28121E-03   -0.12310E-03   312   0.870E-02    0.737E-02
DAV:   7    -0.528055270251E+03    0.35657E-04   -0.48282E-04   256   0.763E-02
   1 F= -.52805527E+03 E0= -.52805527E+03  d E =-.321203E-24

  free  energy   TOTEN  =      -528.05527025 eV
  energy  without entropy=     -528.05527025  energy(sigma->0) =     -528.05527025
```

At this charge every ion could keep its nominal one. It started from the perfect crystal's positions, slightly shaken. In 20 steps F fell by 1.34 eV, E0 ended at −528.0553 eV, and the largest force ended at 0.033 eV/Å. Its electrons are even in number, and this run had no unpaired spins. The relaxation and the second sampling of k took 14 min of wall time on 16 CPU cores.

Its atoms are H 1 to 55, Mg 56 to 71, S 72 to 79 and Ca 80 to 99. These are the relaxed atoms nearest to the defect, and any others that moved far.

| Atom | From the defect (Å) | Offset x, y, z (Å) | Moved (Å) |
|---|---|---|---|
| H2 | 1.29 | −0.98 −0.72 0.42 | 1.33 |
| Ca90 | 2.15 | −1.40 0.41 −1.58 | 0.13 |
| H51 | 2.26 | 2.10 −0.68 0.46 | 0.19 |
| Mg56 | 2.28 | −1.52 0.84 1.48 | 0.31 |
| H13 | 2.38 | 0.49 1.58 −1.71 | 0.12 |
| H31 | 2.38 | −1.33 1.98 0.00 | 0.05 |
| Ca98 | 2.40 | 0.50 −2.35 0.14 | 0.21 |
| H10 | 2.43 | 0.41 1.53 1.84 | 0.18 |
| Ca85 | 2.89 | 2.40 0.40 −1.57 | 0.12 |
| Mg60 | 2.99 | 2.32 0.96 1.62 | 0.04 |
| S72 | 3.04 | 0.48 −1.36 −2.68 | 0.15 |
| H17 | 3.05 | 2.32 1.97 0.04 | 0.05 |
| H28 | 3.08 | −3.07 0.21 0.09 | 0.40 |
| H43 | 3.39 | 0.49 −2.35 2.39 | 0.23 |
| H1 | 4.54 | −3.16 −2.23 2.38 | 0.31 |

VASP's levels round the last filled one were these, in eV.

```
 k-point     1 :       0.2300   -0.2720   -0.3750
  band No.  band energies     occupation
    162       0.7419      2.00000
    163       0.8210      2.00000
    164       0.8722      2.00000
    165       0.9263      2.00000
    166       1.0447      2.00000
    167       1.3646      2.00000
    168       4.5480      0.00000
    169       4.7886      0.00000
    170       4.8588      0.00000
    171       4.9169      0.00000
    172       4.9386      0.00000
    173       5.0872      0.00000
```

The mean potential at the atoms differs from the perfect cell's so that +0.006 eV is added to each, and the perfect cell's highest filled level, 1.406 eV, is taken away. The shares are from VASP's projections on the atoms.

| Band | Level (eV) | Filling | Atoms spanned | Largest shares |
|---|---|---|---|---|
| 167 | −0.03 | 1.00 | 23.5 | H30 13%, H14 9%, H24 5% |
| 168 | 3.15 | 0.00 | 11.9 | Ca83 17%, Ca98 16%, Ca93 11% |

VASP's potentials at the atoms were these, in eV.

```
       1 -34.2068       2 -34.6007       3 -34.3646       4 -34.3306       5 -34.6212
       6 -34.5773       7 -34.6282       8 -34.4056       9 -35.0123      10 -34.4076
      11 -34.4569      12 -34.6770      13 -34.7641      14 -34.0419      15 -34.9658
      16 -34.1243      17 -34.7637      18 -34.3070      19 -34.6301      20 -34.5726
      21 -34.6983      22 -34.3354      23 -34.4508      24 -34.5415      25 -34.4098
      26 -34.4933      27 -34.8561      28 -34.1401      29 -34.1200      30 -34.0732
      31 -34.7679      32 -34.2527      33 -34.5714      34 -34.5593      35 -34.5338
      36 -34.3119      37 -34.9864      38 -34.1615      39 -34.3200      40 -34.6390
      41 -34.7647      42 -34.9065      43 -34.0944      44 -34.7578      45 -34.3837
      46 -34.4146      47 -34.6617      48 -34.5866      49 -34.5357      50 -34.3945
      51 -34.5721      52 -34.4236      53 -34.6851      54 -34.7866      55 -34.1069
      56 -41.9061      57 -41.6046      58 -41.8132      59 -42.0939      60 -41.8830
      61 -41.4994      62 -41.8491      63 -41.8878      64 -41.6927      65 -41.4715
      66 -41.8260      67 -42.0559      68 -41.9538      69 -41.4876      70 -41.7915
      71 -42.0356      72 -91.1884      73 -91.1255      74 -91.1816      75 -91.1659
      76 -91.0861      77 -91.0958      78 -91.2403      79 -91.1860      80 -49.6810
      81 -50.6699      82 -50.3175      83 -50.6604      84 -50.5434      85 -50.1512
      86 -50.4827      87 -50.3735      88 -50.2843      89 -50.4913      90 -49.9593
      91 -50.5446      92 -50.2215      93 -50.4567      94 -50.4588      95 -50.1353
      96 -50.5404      97 -50.3325      98 -50.5158      99 -50.4788
```

The point-charge model gives +0.139 eV for the images. Beyond 5.21 Å the 51 far atoms' potentials differ from the model's by +0.017 V, with a scatter of 0.055 V. So E_corr = 0.139 − (+1)(0.017) = +0.122 eV.

E_defect − E_perfect = −528.0553 − (−528.1602) = 0.105 eV.

With the second sampling of k the same atoms gave this.

```
   1 F= -.52806476E+03 E0= -.52806476E+03  d E =-.201822E-56
```

There the difference is −528.0648 − (−528.1459) = 0.081 eV. The error bar is √(0.024² + 0.055² + 0.001²), which is rounded to 0.06 eV.

Against the pure elements, with E_F = 0, E_f = 0.105 + (0.122) + (−3.397) + (+1)(1.150) = −2.02 ± 0.06 eV. It becomes −2.02 + (0.03) = −1.99 eV when S-rich and −2.02 + (−0.40) = −2.42 eV when S-poor.

##### Charge 0

VASP printed this energy after each step of the relaxation, in eV, and then these last iterations.

```
   1 F= -.52325827E+03 E0= -.52325827E+03  d E =-.605023E-08  mag=     1.0000
   1 F= -.52327910E+03 E0= -.52327910E+03  d E =-.523279E+03  mag=     1.0000
   2 F= -.52352866E+03 E0= -.52352866E+03  d E =-.523529E+03  mag=     1.0000
   3 F= -.52353681E+03 E0= -.52353681E+03  d E =-.523537E+03  mag=     1.0000
   4 F= -.52356390E+03 E0= -.52356390E+03  d E =-.523564E+03  mag=     1.0000
   5 F= -.52356645E+03 E0= -.52356645E+03  d E =-.523566E+03  mag=     1.0000
   6 F= -.52357318E+03 E0= -.52357318E+03  d E =-.523573E+03  mag=     1.0000
   7 F= -.52357473E+03 E0= -.52357473E+03  d E =-.523575E+03  mag=     1.0000
   8 F= -.52357684E+03 E0= -.52357684E+03  d E =-.523577E+03  mag=     1.0000
   9 F= -.52357718E+03 E0= -.52357718E+03  d E =-.523577E+03  mag=     1.0000
  10 F= -.52357801E+03 E0= -.52357801E+03  d E =-.523578E+03  mag=     1.0000
   1 F= -.52357832E+03 E0= -.52357832E+03  d E =-.110555E-15  mag=     1.0000

       N       E                     dE             d eps       ncg     rms          rms(c)
DAV:   1    -0.523628169380E+03   -0.52363E+03   -0.12049E+00   784   0.353E+00    0.112E+00
DAV:   2    -0.523587512371E+03    0.40657E-01   -0.11958E-01   720   0.126E+00    0.487E-01
DAV:   3    -0.523577567686E+03    0.99447E-02   -0.58493E-02   768   0.873E-01    0.131E-01
DAV:   4    -0.523578329292E+03   -0.76161E-03   -0.89380E-03   800   0.243E-01    0.108E-01
DAV:   5    -0.523578319721E+03    0.95708E-05   -0.24801E-04   432   0.493E-02
   1 F= -.52357832E+03 E0= -.52357832E+03  d E =-.110555E-15  mag=     1.0000

  free  energy   TOTEN  =      -523.57831972 eV
  energy  without entropy=     -523.57831972  energy(sigma->0) =     -523.57831972
```

It started from PET-MAD's structure, with the bonds round one or two ions bent to hold the extra charge, slightly shaken. In 12 steps F fell by 0.32 eV, E0 ended at −523.5783 eV, and the largest force ended at 0.029 eV/Å. The cell's moment is 1.00 μB. The relaxation and the second sampling of k took 15 min of wall time on 16 CPU cores.

Its atoms are H 1 to 55, Mg 56 to 71, S 72 to 79 and Ca 80 to 99. These are the relaxed atoms nearest to the defect, and any others that moved far or hold much spin, with the moments that VASP found in their spheres.

| Atom | From the defect (Å) | Offset x, y, z (Å) | Moved (Å) | Moment (μB) |
|---|---|---|---|---|
| H2 | 1.28 | −0.99 −0.71 0.41 | 1.36 | 0.00 |
| Ca90 | 2.17 | −1.42 0.41 −1.59 | 0.12 | 0.01 |
| H51 | 2.25 | 2.09 −0.69 0.47 | 0.20 | 0.00 |
| Mg56 | 2.27 | −1.52 0.82 1.47 | 0.28 | 0.00 |
| H13 | 2.38 | 0.49 1.58 −1.71 | 0.10 | 0.00 |
| H31 | 2.39 | −1.34 1.98 0.01 | 0.05 | 0.00 |
| Ca98 | 2.40 | 0.47 −2.35 0.13 | 0.22 | 0.06 |
| H10 | 2.42 | 0.42 1.52 1.84 | 0.20 | 0.00 |
| Ca85 | 2.88 | 2.39 0.39 −1.57 | 0.12 | 0.01 |
| Mg60 | 2.98 | 2.32 0.94 1.61 | 0.04 | 0.00 |
| H17 | 3.04 | 2.32 1.97 0.04 | 0.04 | 0.00 |
| S72 | 3.07 | 0.48 −1.33 −2.73 | 0.09 | 0.00 |
| H28 | 3.09 | −3.08 0.23 0.06 | 0.40 | 0.00 |
| Ca81 | 3.41 | 0.47 3.37 −0.25 | 0.04 | 0.00 |
| H39 | 4.75 | −1.32 2.76 3.64 | 0.31 | 0.00 |
| H21 | 5.25 | −1.36 −4.15 2.92 | 0.36 | 0.00 |

VASP's levels round the last filled one were these, in eV.

```
 spin component 1
 k-point     1 :       0.2300   -0.2720   -0.3750
  band No.  band energies     occupation
    163       0.7819      1.00000
    164       0.8499      1.00000
    165       0.9063      1.00000
    166       1.0335      1.00000
    167       1.3548      1.00000
    168       4.3788      1.00000
    169       4.7683      0.00000
    170       4.8260      0.00000
    171       4.8805      0.00000
    172       4.9241      0.00000
    173       5.0048      0.00000
    174       5.1497      0.00000
 spin component 2
 k-point     1 :       0.2300   -0.2720   -0.3750
  band No.  band energies     occupation
    162       0.7100      1.00000
    163       0.7868      1.00000
    164       0.8578      1.00000
    165       0.9120      1.00000
    166       1.0400      1.00000
    167       1.3621      1.00000
    168       4.6235      0.00000
    169       4.8057      0.00000
    170       4.8544      0.00000
    171       4.9372      0.00000
    172       4.9664      0.00000
    173       5.1365      0.00000
```

The mean potential at the atoms differs from the perfect cell's so that +0.019 eV is added to each, and the perfect cell's highest filled level, 1.406 eV, is taken away. The shares are from VASP's projections on the atoms.

| Spin | Band | Level (eV) | Filling | Atoms spanned | Largest shares |
|---|---|---|---|---|---|
| up | 168 | 2.99 | 1.00 | 10.7 | Ca83 19%, Ca98 18%, Ca93 9% |
| up | 169 | 3.38 | 0.00 | 26.9 | Ca85 9%, Ca90 9%, Ca83 7% |
| down | 167 | −0.03 | 1.00 | 24.1 | H30 13%, H14 9%, H24 6% |
| down | 168 | 3.24 | 0.00 | 15.2 | Ca93 13%, Ca83 12%, Ca98 12% |

The orbital that holds the electron, or part of it, spans 10.7 atoms and lies near the conduction band's edge, so the electron has gone to the band. From this start the defect doesn't localise that carrier, so this isn't counted as a charge state of its own. The carrier is taken as free, which leaves out any weaker binding.

##### Charge −1

VASP printed this energy after each step of the relaxation, in eV, and then these last iterations.

```
   1 F= -.51880778E+03 E0= -.51880778E+03  d E =-.149501E-23  mag=     0.0003
   1 F= -.51900567E+03 E0= -.51900567E+03  d E =-.519006E+03  mag=    -0.0000
   2 F= -.51929224E+03 E0= -.51929224E+03  d E =-.519292E+03  mag=    -0.0000
   3 F= -.51930967E+03 E0= -.51930967E+03  d E =-.519310E+03  mag=    -0.0000
   4 F= -.51936633E+03 E0= -.51936633E+03  d E =-.519366E+03  mag=    -0.0000
   5 F= -.51936224E+03 E0= -.51936224E+03  d E =-.519362E+03  mag=    -0.0000
   6 F= -.51940907E+03 E0= -.51940907E+03  d E =-.519409E+03  mag=    -0.0000
   7 F= -.51940867E+03 E0= -.51940867E+03  d E =-.519409E+03  mag=    -0.0000
   8 F= -.51943354E+03 E0= -.51943354E+03  d E =-.519434E+03  mag=     0.0000
   9 F= -.51944653E+03 E0= -.51944653E+03  d E =-.519447E+03  mag=     0.0000
  10 F= -.51947032E+03 E0= -.51947032E+03  d E =-.519470E+03  mag=    -0.0000
  11 F= -.51948987E+03 E0= -.51948987E+03  d E =-.519490E+03  mag=     0.0000
  12 F= -.51950491E+03 E0= -.51950491E+03  d E =-.519505E+03  mag=     0.0000
  13 F= -.51952178E+03 E0= -.51952178E+03  d E =-.519522E+03  mag=     0.0000
  14 F= -.51952750E+03 E0= -.51952750E+03  d E =-.519528E+03  mag=     0.0000
  15 F= -.51953656E+03 E0= -.51953656E+03  d E =-.519537E+03  mag=     0.0000
  16 F= -.51954177E+03 E0= -.51954177E+03  d E =-.519542E+03  mag=     0.0000
  17 F= -.51954639E+03 E0= -.51954639E+03  d E =-.519546E+03  mag=     0.0000
  18 F= -.51954961E+03 E0= -.51954961E+03  d E =-.519550E+03  mag=     0.0000
  19 F= -.51955131E+03 E0= -.51955131E+03  d E =-.519551E+03  mag=     0.0000
   1 F= -.51955281E+03 E0= -.51955281E+03  d E =-.196995E-11  mag=    -0.0000

       N       E                     dE             d eps       ncg     rms          rms(c)
DAV:   1    -0.519723147022E+03   -0.51972E+03   -0.40266E+00   848   0.621E+00    0.205E+00
DAV:   2    -0.519585061548E+03    0.13809E+00   -0.40231E-01   768   0.226E+00    0.915E-01
DAV:   3    -0.519550397298E+03    0.34664E-01   -0.20845E-01   800   0.159E+00    0.244E-01
DAV:   4    -0.519552889792E+03   -0.24925E-02   -0.32356E-02   816   0.468E-01    0.197E-01
DAV:   5    -0.519552814773E+03    0.75018E-04   -0.15902E-03   784   0.116E-01
   1 F= -.51955281E+03 E0= -.51955281E+03  d E =-.196995E-11  mag=    -0.0000

  free  energy   TOTEN  =      -519.55281477 eV
  energy  without entropy=     -519.55281477  energy(sigma->0) =     -519.55281477
```

It has 2 electrons more than the nominal charges would give. It started from the perfect crystal's positions, with the bonds round one or two ions bent to hold the extra charge, slightly shaken. In 21 steps F fell by 0.75 eV, E0 ended at −519.5528 eV, and the largest force ended at 0.034 eV/Å. The cell's moment is 0.00 μB. The relaxation and the second sampling of k took 25 min of wall time on 16 CPU cores.

Its atoms are H 1 to 55, Mg 56 to 71, S 72 to 79 and Ca 80 to 99. These are the relaxed atoms nearest to the defect, and any others that moved far or hold much spin, with the moments that VASP found in their spheres.

| Atom | From the defect (Å) | Offset x, y, z (Å) | Moved (Å) | Moment (μB) |
|---|---|---|---|---|
| Mg56 | 2.03 | −1.41 0.53 1.36 | 0.09 | 0.00 |
| Ca90 | 2.20 | −1.35 0.52 −1.66 | 0.06 | 0.00 |
| Ca98 | 2.22 | 0.47 −2.15 0.24 | 0.04 | 0.00 |
| H31 | 2.47 | −1.42 2.02 0.04 | 0.06 | 0.00 |
| H13 | 2.48 | 0.52 1.64 −1.79 | 0.03 | 0.00 |
| H51 | 2.49 | 2.32 −0.82 0.37 | 0.16 | 0.00 |
| H2 | 2.53 | −1.39 −1.54 1.45 | 0.10 | 0.00 |
| Mg60 | 2.64 | 2.02 0.87 1.47 | 0.30 | 0.00 |
| H28 | 2.69 | −2.69 −0.03 −0.01 | 0.07 | 0.00 |
| Ca85 | 2.84 | 2.33 0.37 −1.58 | 0.06 | 0.00 |
| H17 | 3.05 | 2.34 1.95 −0.05 | 0.07 | 0.00 |
| S72 | 3.09 | 0.46 −1.35 −2.74 | 0.09 | 0.00 |
| Ca81 | 3.31 | 0.48 3.28 −0.17 | 0.11 | 0.00 |
| H10 | 3.47 | 1.10 2.53 2.10 | 1.07 | 0.00 |
| H8 | 5.62 | 2.33 2.95 4.17 | 0.68 | 0.00 |

VASP's levels round the last filled one were these, in eV. The second spin's were the same.

```
 spin component 1
 k-point     1 :       0.2300   -0.2720   -0.3750
  band No.  band energies     occupation
    163       0.7638      1.00000
    164       0.8788      1.00000
    165       0.9355      1.00000
    166       1.0813      1.00000
    167       1.3501      1.00000
    168       3.4236      1.00000
    169       4.5920      0.00000
    170       4.7697      0.00000
    171       4.8455      0.00000
    172       4.8919      0.00000
    173       4.9564      0.00000
    174       5.0590      0.00000
```

The mean potential at the atoms differs from the perfect cell's so that +0.018 eV is added to each, and the perfect cell's highest filled level, 1.406 eV, is taken away. The shares are from VASP's projections on the atoms.

| Band | Level (eV) | Filling | Atoms spanned | Largest shares |
|---|---|---|---|---|
| 168 | 2.04 | 1.00 | 16.7 | Ca98 13%, Mg56 11%, Ca90 10% |
| 169 | 3.20 | 0.00 | 18.9 | Ca98 12%, Ca83 12%, Ca88 7% |

VASP's potentials at the atoms were these, in eV.

```
       1 -34.2049       2 -34.1171       3 -34.4911       4 -34.3347       5 -34.6320
       6 -34.6708       7 -34.5094       8 -34.5159       9 -35.0009      10 -34.3804
      11 -34.4059      12 -34.6330      13 -34.8506      14 -34.1451      15 -34.8152
      16 -33.9512      17 -34.7050      18 -34.3972      19 -34.5694      20 -34.5100
      21 -34.6218      22 -34.0633      23 -34.5608      24 -34.6431      25 -34.5174
      26 -34.5608      27 -34.8341      28 -34.2825      29 -34.1972      30 -34.0951
      31 -34.3571      32 -34.3510      33 -34.6356      34 -34.6337      35 -34.5868
      36 -34.4400      37 -35.0336      38 -34.3419      39 -34.3619      40 -34.6621
      41 -34.8340      42 -35.0277      43 -34.2414      44 -34.8853      45 -34.3765
      46 -34.5415      47 -34.6889      48 -34.6922      49 -34.3743      50 -34.5760
      51 -34.5530      52 -34.4896      53 -34.5468      54 -34.8569      55 -34.1320
      56 -41.4845      57 -41.5940      58 -41.9576      59 -42.0935      60 -41.6992
      61 -41.7673      62 -41.9066      63 -42.0535      64 -41.8079      65 -41.5522
      66 -41.9574      67 -42.0930      68 -41.9762      69 -41.5592      70 -41.9204
      71 -42.0631      72 -91.2459      73 -91.1639      74 -91.2121      75 -91.2221
      76 -91.2039      77 -91.0877      78 -91.2256      79 -91.2798      80 -49.7358
      81 -50.5319      82 -50.1789      83 -50.3510      84 -50.5774      85 -50.0050
      86 -50.5152      87 -50.4194      88 -50.3510      89 -50.5210      90 -49.7816
      91 -50.7191      92 -50.3189      93 -50.2940      94 -50.5138      95 -50.2723
      96 -50.4915      97 -50.2648      98 -50.3287      99 -50.5485
```

The point-charge model gives +0.139 eV for the images. Beyond 5.21 Å the 52 far atoms' potentials differ from the model's by −0.017 V, with a scatter of 0.073 V. So E_corr = 0.139 − (−1)(−0.017) = +0.122 eV.

E_defect − E_perfect = −519.5528 − (−528.1602) = 8.607 eV.

With the second sampling of k the same atoms gave this.

```
   1 F= -.51958122E+03 E0= -.51958122E+03  d E =-.695301E-11  mag=     0.0000
```

There the difference is −519.5812 − (−528.1459) = 8.565 eV. The error bar is √(0.043² + 0.073² + 0.002²), which is rounded to 0.09 eV.

Against the pure elements, with E_F = 0, E_f = 8.607 + (0.122) + (−3.397) + (−1)(1.150) = 4.18 ± 0.09 eV. It becomes 4.18 + (0.03) = 4.21 eV when S-rich and 4.18 + (−0.40) = 3.79 eV when S-poor.

##### Its transition levels

Its lowest states cross where E_F = (4.18 − (−2.02))/2 = 3.10 eV, from +1 to −1.

#### The H interstitial, from void 8

##### Charge +1

VASP printed this energy after each step of the relaxation, in eV, and then these last iterations.

```
   1 F= -.53060746E+03 E0= -.53060746E+03  d E =-.846889E-09  mag=    -0.0022
   1 F= -.53085934E+03 E0= -.53085934E+03  d E =-.530859E+03  mag=    -0.0000
   2 F= -.53111341E+03 E0= -.53111341E+03  d E =-.531113E+03  mag=     0.0000
   3 F= -.53127367E+03 E0= -.53127367E+03  d E =-.531274E+03  mag=    -0.0000
   4 F= -.53174292E+03 E0= -.53174292E+03  d E =-.531743E+03  mag=     0.0000
   5 F= -.53268427E+03 E0= -.53268427E+03  d E =-.532684E+03  mag=    -0.0000
   6 F= -.53240278E+03 E0= -.53240278E+03  d E =-.532403E+03  mag=    -0.0000
   7 F= -.53311315E+03 E0= -.53311315E+03  d E =-.533113E+03  mag=     0.0000
   8 F= -.53387729E+03 E0= -.53387729E+03  d E =-.533877E+03  mag=     0.0000
   9 F= -.53409093E+03 E0= -.53409093E+03  d E =-.534091E+03  mag=    -0.0000
  10 F= -.53415783E+03 E0= -.53415783E+03  d E =-.534158E+03  mag=    -0.0000
  11 F= -.53416131E+03 E0= -.53416131E+03  d E =-.534161E+03  mag=    -0.0000
  12 F= -.53423135E+03 E0= -.53423135E+03  d E =-.534231E+03  mag=    -0.0000
  13 F= -.53424688E+03 E0= -.53424688E+03  d E =-.534247E+03  mag=     0.0000
  14 F= -.53425941E+03 E0= -.53425941E+03  d E =-.534259E+03  mag=    -0.0000
  15 F= -.53426504E+03 E0= -.53426504E+03  d E =-.534265E+03  mag=     0.0000
  16 F= -.53427114E+03 E0= -.53427114E+03  d E =-.534271E+03  mag=    -0.0000
  17 F= -.53427410E+03 E0= -.53427410E+03  d E =-.534274E+03  mag=     0.0000
  18 F= -.53427624E+03 E0= -.53427624E+03  d E =-.534276E+03  mag=     0.0000
  19 F= -.53427752E+03 E0= -.53427752E+03  d E =-.534278E+03  mag=     0.0000
   1 F= -.53427852E+03 E0= -.53427852E+03  d E =-.431512E-44  mag=    -0.0000

       N       E                     dE             d eps       ncg     rms          rms(c)
...
DAV:   2    -0.534310895910E+03    0.11343E+00   -0.35042E-01   768   0.210E+00    0.809E-01
DAV:   3    -0.534277454716E+03    0.33441E-01   -0.18576E-01   816   0.157E+00    0.220E-01
DAV:   4    -0.534279146016E+03   -0.16913E-02   -0.33848E-02   800   0.498E-01    0.151E-01
DAV:   5    -0.534278757965E+03    0.38805E-03   -0.18014E-03   816   0.139E-01    0.858E-02
DAV:   6    -0.534278476893E+03    0.28107E-03   -0.10684E-03   656   0.125E-01    0.342E-02
DAV:   7    -0.534278520350E+03   -0.43457E-04   -0.74237E-04   608   0.689E-02
   1 F= -.53427852E+03 E0= -.53427852E+03  d E =-.431512E-44  mag=    -0.0000

  free  energy   TOTEN  =      -534.27852035 eV
  energy  without entropy=     -534.27852035  energy(sigma->0) =     -534.27852035
```

It has 2 holes more than the nominal charges would give. It started from PET-MAD's structure, with the bonds round one or two ions bent to hold the extra charge, slightly shaken. In 21 steps F fell by 3.67 eV, E0 ended at −534.2785 eV, and the largest force ended at 0.037 eV/Å. The cell's moment is 0.00 μB. The relaxation and the second sampling of k took 17 min of wall time on 16 CPU cores.

Its atoms are H 1 to 57, Mg 58 to 73, S 74 to 81 and Ca 82 to 101. These are the relaxed atoms nearest to the defect, and any others that moved far or hold much spin, with the moments that VASP found in their spheres.

| Atom | From the defect (Å) | Offset x, y, z (Å) | Moved (Å) | Moment (μB) |
|---|---|---|---|---|
| H57 (the defect's) | 0.00 | 0.00 0.00 0.00 |  | 0.00 |
| H10 | 0.76 | 0.25 −0.62 −0.36 | 0.27 | 0.00 |
| H39 | 2.34 | −1.57 0.42 1.69 | 0.13 | 0.00 |
| H49 | 2.44 | 0.15 2.39 0.46 | 0.03 | 0.00 |
| H8 | 2.51 | 1.90 0.32 1.60 | 0.17 | 0.00 |
| Ca86 | 2.54 | 0.18 −1.04 2.31 | 0.11 | 0.00 |
| Ca83 | 2.58 | 0.14 0.91 −2.41 | 0.11 | 0.00 |
| H31 | 2.65 | −1.69 −0.47 −1.99 | 0.08 | 0.00 |
| Mg67 | 2.73 | −1.70 2.04 0.61 | 0.06 | 0.00 |
| H19 | 2.80 | −1.52 −2.07 1.11 | 0.17 | 0.00 |
| H17 | 2.84 | 1.99 −0.64 −1.93 | 0.18 | 0.00 |
| H34 | 2.85 | −1.71 1.88 −1.30 | 0.04 | 0.00 |
| Mg58 | 2.90 | −1.94 −2.01 −0.77 | 0.29 | 0.00 |
| Mg63 | 2.90 | 2.01 1.99 0.65 | 0.03 | 0.00 |
| Mg62 | 3.33 | 2.63 −1.92 −0.69 | 0.78 | 0.00 |

These pairs are much closer than any of their kind in the perfect crystal: H–H at 0.76 Å.

VASP's levels round the last filled one were these, in eV. The second spin's were the same.

```
 spin component 1
 k-point     1 :       0.2300   -0.2720   -0.3750
  band No.  band energies     occupation
    163       0.7552      1.00000
    164       0.8529      1.00000
    165       0.8956      1.00000
    166       0.9948      1.00000
    167       1.1515      1.00000
    168       1.4381      1.00000
    169       4.6631      0.00000
    170       4.7470      0.00000
    171       4.8256      0.00000
    172       4.8846      0.00000
    173       4.9682      0.00000
    174       5.0947      0.00000
```

The mean potential at the atoms differs from the perfect cell's so that +0.015 eV is added to each, and the perfect cell's highest filled level, 1.406 eV, is taken away. The shares are from VASP's projections on the atoms.

| Band | Level (eV) | Filling | Atoms spanned | Largest shares |
|---|---|---|---|---|
| 168 | 0.05 | 1.00 | 33.6 | H30 10%, H2 7%, H14 5% |
| 169 | 3.27 | 0.00 | 17.5 | Ca95 15%, Ca90 11%, Ca85 7% |

VASP's potentials at the atoms were these, in eV.

```
       1 -34.0203       2 -34.1028       3 -34.3721       4 -34.2569       5 -34.4757
       6 -34.5599       7 -34.4723       8 -34.2201       9 -34.7923      10 -38.6656
      11 -34.3760      12 -34.7298      13 -34.8784      14 -34.1666      15 -34.8246
      16 -34.1107      17 -34.7821      18 -34.2125      19 -34.5425      20 -34.5504
      21 -34.5864      22 -34.4889      23 -34.4350      24 -34.4621      25 -34.3884
      26 -34.4831      27 -34.7900      28 -34.2801      29 -34.1917      30 -33.9511
      31 -34.2957      32 -34.2188      33 -34.7009      34 -34.6269      35 -34.5694
      36 -34.3224      37 -34.9583      38 -34.4548      39 -34.3521      40 -34.5782
      41 -34.6976      42 -34.0690      43 -34.9551      44 -34.1271      45 -34.7144
      46 -34.3973      47 -34.4226      48 -34.5475      49 -34.6128      50 -34.5052
      51 -34.4801      52 -34.7450      53 -34.3832      54 -34.4217      55 -34.7107
      56 -34.6848      57 -38.6831      58 -41.6107      59 -41.4447      60 -41.8197
      61 -42.0033      62 -42.0012      63 -41.4053      64 -41.7323      65 -41.8910
      66 -41.7056      67 -41.5146      68 -41.8212      69 -42.1157      70 -41.8225
      71 -41.4363      72 -41.8089      73 -41.9231      74 -91.1170      75 -91.0508
      76 -91.2173      77 -91.1005      78 -91.1349      79 -91.0514      80 -91.0804
      81 -91.2234      82 -49.8140      83 -50.7563      84 -50.0628      85 -50.2580
      86 -50.6590      87 -50.2093      88 -50.5009      89 -50.3117      90 -50.2918
      91 -50.4724      92 -49.7539      93 -50.6059      94 -50.2131      95 -50.3685
      96 -50.3228      97 -50.1531      98 -50.4485      99 -50.2671     100 -50.3429
     101 -50.5763
```

The point-charge model gives +0.139 eV for the images. Beyond 5.21 Å the 48 far atoms' potentials differ from the model's by −0.017 V, with a scatter of 0.058 V. So E_corr = 0.139 − (+1)(−0.017) = +0.156 eV.

E_defect − E_perfect = −534.2785 − (−528.1602) = −6.118 eV.

With the second sampling of k the same atoms gave this.

```
   1 F= -.53426081E+03 E0= -.53426081E+03  d E =-.132947E-13  mag=     0.0000
```

There the difference is −534.2608 − (−528.1459) = −6.115 eV. The error bar is √(0.003² + 0.058² + 0.001²), which is rounded to 0.06 eV.

Against the pure elements, with E_F = 0, E_f = −6.118 + (0.156) − (−3.397) + (+1)(1.150) = −1.42 ± 0.06 eV. It becomes −1.42 − (0.03) = −1.44 eV when S-rich and −1.42 − (−0.40) = −1.02 eV when S-poor.

##### Charge 0

VASP printed this energy after each step of the relaxation, in eV, and then these last iterations.

```
   1 F= -.52923940E+03 E0= -.52923940E+03  d E =-.337992E-08  mag=     1.0005
   1 F= -.52936313E+03 E0= -.52936313E+03  d E =-.529363E+03  mag=     1.0000
   2 F= -.52949946E+03 E0= -.52949946E+03  d E =-.529499E+03  mag=     1.0000
   3 F= -.52957887E+03 E0= -.52957887E+03  d E =-.529579E+03  mag=     1.0000
   4 F= -.52968136E+03 E0= -.52968136E+03  d E =-.529681E+03  mag=     1.0000
   5 F= -.52981012E+03 E0= -.52981012E+03  d E =-.529810E+03  mag=     1.0000
   6 F= -.52987824E+03 E0= -.52987824E+03  d E =-.529878E+03  mag=     1.0000
   7 F= -.52994294E+03 E0= -.52994294E+03  d E =-.529943E+03  mag=     1.0000
   8 F= -.52999325E+03 E0= -.52999325E+03  d E =-.529993E+03  mag=     1.0000
   9 F= -.52999831E+03 E0= -.52999831E+03  d E =-.529998E+03  mag=     1.0000
  10 F= -.53001958E+03 E0= -.53001958E+03  d E =-.530020E+03  mag=     1.0000
  11 F= -.53002222E+03 E0= -.53002222E+03  d E =-.530022E+03  mag=     1.0000
  12 F= -.53003149E+03 E0= -.53003149E+03  d E =-.530031E+03  mag=     1.0000
  13 F= -.53003235E+03 E0= -.53003235E+03  d E =-.530032E+03  mag=     1.0000
  14 F= -.53003603E+03 E0= -.53003603E+03  d E =-.530036E+03  mag=     1.0000
  15 F= -.53003706E+03 E0= -.53003706E+03  d E =-.530037E+03  mag=     1.0000
  16 F= -.53003886E+03 E0= -.53003886E+03  d E =-.530039E+03  mag=     1.0000
  17 F= -.53003937E+03 E0= -.53003937E+03  d E =-.530039E+03  mag=     1.0000
  18 F= -.53004026E+03 E0= -.53004026E+03  d E =-.530040E+03  mag=     1.0000
   1 F= -.53004058E+03 E0= -.53004058E+03  d E =-.373400E-47  mag=     1.0000

       N       E                     dE             d eps       ncg     rms          rms(c)
DAV:   1    -0.530095264765E+03   -0.53010E+03   -0.13182E+00   832   0.366E+00    0.115E+00
DAV:   2    -0.530051467857E+03    0.43797E-01   -0.13269E-01   752   0.132E+00    0.520E-01
DAV:   3    -0.530039791486E+03    0.11676E-01   -0.65800E-02   800   0.922E-01    0.145E-01
DAV:   4    -0.530040602016E+03   -0.81053E-03   -0.10757E-02   800   0.269E-01    0.112E-01
DAV:   5    -0.530040579438E+03    0.22578E-04   -0.34489E-04   464   0.575E-02
   1 F= -.53004058E+03 E0= -.53004058E+03  d E =-.373400E-47  mag=     1.0000

  free  energy   TOTEN  =      -530.04057944 eV
  energy  without entropy=     -530.04057944  energy(sigma->0) =     -530.04057944
```

It has 1 hole more than the nominal charges would give. It started from PET-MAD's structure, with the bonds round one or two ions bent to hold the extra charge, slightly shaken. In 20 steps F fell by 0.80 eV, E0 ended at −530.0406 eV, and the largest force ended at 0.028 eV/Å. The cell's moment is 1.00 μB. The relaxation and the second sampling of k took 23 min of wall time on 16 CPU cores.

Its atoms are H 1 to 57, Mg 58 to 73, S 74 to 81 and Ca 82 to 101. These are the relaxed atoms nearest to the defect, and any others that moved far or hold much spin, with the moments that VASP found in their spheres.

| Atom | From the defect (Å) | Offset x, y, z (Å) | Moved (Å) | Moment (μB) |
|---|---|---|---|---|
| H57 (the defect's) | 0.00 | 0.00 0.00 0.00 |  | 0.07 |
| H10 | 0.95 | 0.63 −0.70 −0.13 | 0.11 | 0.05 |
| Mg67 | 2.43 | −1.26 1.98 0.63 | 0.09 | 0.01 |
| H31 | 2.45 | −1.33 −0.43 −2.01 | 0.04 | 0.00 |
| H39 | 2.48 | −1.26 0.53 2.06 | 0.22 | 0.01 |
| Ca83 | 2.49 | 0.49 0.93 −2.26 | 0.04 | 0.01 |
| Ca86 | 2.50 | 0.56 −0.98 2.23 | 0.04 | 0.02 |
| Mg58 | 2.51 | −1.48 −1.90 −0.72 | 0.19 | 0.00 |
| H49 | 2.60 | 0.56 2.50 0.44 | 0.12 | 0.01 |
| H19 | 2.63 | −1.21 −2.01 1.18 | 0.11 | 0.00 |
| H34 | 2.73 | −1.37 1.98 −1.29 | 0.10 | 0.01 |
| H8 | 2.75 | 2.32 0.26 1.45 | 0.06 | 0.00 |
| H42 | 3.12 | −0.01 −2.43 −1.97 | 0.10 | 0.01 |
| H17 | 3.14 | 2.39 −0.52 −1.98 | 0.06 | 0.01 |
| Mg62 | 3.20 | 2.67 −1.68 −0.52 | 0.37 | 0.02 |

These pairs are much closer than any of their kind in the perfect crystal: H–H at 0.95 Å.

VASP's levels round the last filled one were these, in eV.

```
 spin component 1
 k-point     1 :       0.2300   -0.2720   -0.3750
  band No.  band energies     occupation
    164       0.8451      1.00000
    165       0.8832      1.00000
    166       0.9732      1.00000
    167       1.1297      1.00000
    168       1.4197      1.00000
    169       3.2796      1.00000
    170       4.6686      0.00000
    171       4.8104      0.00000
    172       4.8709      0.00000
    173       4.9345      0.00000
    174       5.0486      0.00000
    175       5.1481      0.00000
 spin component 2
 k-point     1 :       0.2300   -0.2720   -0.3750
  band No.  band energies     occupation
    163       0.8021      1.00000
    164       0.8493      1.00000
    165       0.8906      1.00000
    166       0.9849      1.00000
    167       1.1382      1.00000
    168       1.4290      1.00000
    169       4.3346      0.00000
    170       4.6824      0.00000
    171       4.8221      0.00000
    172       4.8910      0.00000
    173       4.9487      0.00000
    174       5.0681      0.00000
```

The mean potential at the atoms differs from the perfect cell's so that +0.010 eV is added to each, and the perfect cell's highest filled level, 1.406 eV, is taken away. The shares are from VASP's projections on the atoms.

| Spin | Band | Level (eV) | Filling | Atoms spanned | Largest shares |
|---|---|---|---|---|---|
| up | 169 | 1.88 | 1.00 | 11.3 | H57 20%, H10 17%, Ca86 7% |
| up | 170 | 3.27 | 0.00 | 15 | Ca85 13%, Ca100 12%, Ca90 11% |
| down | 168 | 0.03 | 1.00 | 34.1 | H30 10%, H2 6%, H14 5% |
| down | 169 | 2.94 | 0.00 | 19.4 | H57 12%, Ca86 10%, H10 10% |

E_defect − E_perfect = −530.0406 − (−528.1602) = −1.880 eV.

With the second sampling of k the same atoms gave this.

```
   1 F= -.53001848E+03 E0= -.53001848E+03  d E =-.195681E-11  mag=     0.9999
```

There the difference is −530.0185 − (−528.1459) = −1.873 eV. The error bar is √(0.008² + 0.001²), which is rounded to 0.01 eV.

Against the pure elements, with E_F = 0, E_f = −1.880 − (−3.397) = 1.52 ± 0.01 eV. It becomes 1.52 − (0.03) = 1.49 eV when S-rich and 1.52 − (−0.40) = 1.91 eV when S-poor.

Another start, from the atoms of charge −1, ended at nearly the same energy, in 20 min of wall time on 16 CPU cores.

```
1 F= -.53004034E+03 E0= -.53004034E+03  d E =-.510188E-47  mag=     1.0000
```

##### Charge −1

VASP printed this energy after each step of the relaxation, in eV, and then these last iterations.

```
   1 F= -.52776379E+03 E0= -.52776379E+03  d E =-.129089E-20
   1 F= -.52780584E+03 E0= -.52780584E+03  d E =-.527806E+03
   2 F= -.52784201E+03 E0= -.52784201E+03  d E =-.527842E+03
   3 F= -.52783812E+03 E0= -.52783812E+03  d E =-.527838E+03
   4 F= -.52785550E+03 E0= -.52785550E+03  d E =-.527856E+03
   5 F= -.52785088E+03 E0= -.52785088E+03  d E =-.527851E+03
   6 F= -.52785974E+03 E0= -.52785974E+03  d E =-.527860E+03
   7 F= -.52785883E+03 E0= -.52785883E+03  d E =-.527859E+03
   8 F= -.52786202E+03 E0= -.52786202E+03  d E =-.527862E+03
   9 F= -.52786169E+03 E0= -.52786169E+03  d E =-.527862E+03
  10 F= -.52786280E+03 E0= -.52786280E+03  d E =-.527863E+03
   1 F= -.52786269E+03 E0= -.52786269E+03  d E =-.168478E-39

       N       E                     dE             d eps       ncg     rms          rms(c)
...
DAV:   2    -0.527896809428E+03    0.12058E+00   -0.37869E-01   384   0.222E+00    0.898E-01
DAV:   3    -0.527861180547E+03    0.35629E-01   -0.18715E-01   408   0.159E+00    0.232E-01
DAV:   4    -0.527863126887E+03   -0.19463E-02   -0.36523E-02   400   0.503E-01    0.208E-01
DAV:   5    -0.527863028476E+03    0.98411E-04   -0.22323E-03   440   0.132E-01    0.127E-01
DAV:   6    -0.527862708413E+03    0.32006E-03   -0.85661E-04   336   0.118E-01    0.467E-02
DAV:   7    -0.527862691046E+03    0.17367E-04   -0.66029E-04   328   0.834E-02
   1 F= -.52786269E+03 E0= -.52786269E+03  d E =-.168478E-39

  free  energy   TOTEN  =      -527.86269105 eV
  energy  without entropy=     -527.86269105  energy(sigma->0) =     -527.86269105
```

At this charge every ion could keep its nominal one. It started from PET-MAD's structure, slightly shaken. In 12 steps F fell by 0.10 eV, E0 ended at −527.8627 eV, and the largest force ended at 0.033 eV/Å. Its electrons are even in number, and this run had no unpaired spins. The relaxation and the second sampling of k took 12 min of wall time on 16 CPU cores.

Its atoms are H 1 to 57, Mg 58 to 73, S 74 to 81 and Ca 82 to 101. These are the relaxed atoms nearest to the defect, and any others that moved far.

| Atom | From the defect (Å) | Offset x, y, z (Å) | Moved (Å) |
|---|---|---|---|
| H57 (the defect's) | 0.00 | 0.00 0.00 0.00 |  |
| Mg67 | 2.03 | −0.96 1.68 0.63 | 0.25 |
| Mg58 | 2.15 | −0.89 −1.86 −0.64 | 0.19 |
| H10 | 2.42 | 0.92 −2.23 0.17 | 1.38 |
| H31 | 2.43 | −1.08 −0.54 −2.10 | 0.10 |
| Ca83 | 2.47 | 0.69 0.82 −2.22 | 0.10 |
| H39 | 2.48 | −1.08 0.38 2.20 | 0.35 |
| Ca86 | 2.53 | 0.69 −1.13 2.15 | 0.14 |
| H34 | 2.55 | −1.15 1.87 −1.29 | 0.13 |
| H49 | 2.57 | 0.81 2.40 0.42 | 0.16 |
| H19 | 2.76 | −1.20 −2.13 1.28 | 0.18 |
| H8 | 2.80 | 2.53 −0.01 1.21 | 0.35 |
| H50 | 3.04 | −2.94 −0.73 −0.12 | 0.18 |
| H17 | 3.21 | 2.53 −0.65 −1.87 | 0.18 |
| H33 | 4.11 | 2.99 −2.47 1.35 | 0.41 |

VASP's levels round the last filled one were these, in eV.

```
 k-point     1 :       0.2300   -0.2720   -0.3750
  band No.  band energies     occupation
    164       0.8540      2.00000
    165       0.9406      2.00000
    166       0.9903      2.00000
    167       1.1035      2.00000
    168       1.3097      2.00000
    169       1.4612      2.00000
    170       4.6634      0.00000
    171       4.8235      0.00000
    172       4.8842      0.00000
    173       4.9492      0.00000
    174       5.0281      0.00000
    175       5.2207      0.00000
```

The mean potential at the atoms differs from the perfect cell's so that −0.006 eV is added to each, and the perfect cell's highest filled level, 1.406 eV, is taken away. The shares are from VASP's projections on the atoms.

| Band | Level (eV) | Filling | Atoms spanned | Largest shares |
|---|---|---|---|---|
| 169 | 0.05 | 1.00 | 38.2 | H10 6%, S79 5%, H57 5% |
| 170 | 3.25 | 0.00 | 14.4 | Ca85 14%, Ca90 12%, Ca100 12% |

VASP's potentials at the atoms were these, in eV.

```
       1 -34.2658       2 -34.0840       3 -34.4376       4 -34.2553       5 -34.6322
       6 -34.6536       7 -34.6124       8 -34.5307       9 -35.0169      10 -34.0690
      11 -34.5055      12 -34.7024      13 -34.7613      14 -34.1464      15 -35.0442
      16 -34.2062      17 -34.7853      18 -34.3540      19 -34.4027      20 -34.6633
      21 -34.6408      22 -34.2879      23 -34.5311      24 -34.6108      25 -34.4783
      26 -34.5309      27 -34.8541      28 -33.9903      29 -33.9139      30 -34.1060
      31 -34.3001      32 -34.2276      33 -34.3454      34 -34.4636      35 -34.4245
      36 -34.4125      37 -34.7511      38 -34.3717      39 -34.4455      40 -34.6532
      41 -34.8373      42 -34.1041      43 -34.9429      44 -34.2499      45 -34.8475
      46 -34.3893      47 -34.5053      48 -34.6006      49 -34.6498      50 -34.1525
      51 -34.3777      52 -34.6352      53 -34.4728      54 -34.4626      55 -34.8501
      56 -34.1154      57 -33.9925      58 -41.6673      59 -41.6314      60 -41.8784
      61 -42.2073      62 -41.7687      63 -41.6505      64 -41.9291      65 -41.8902
      66 -41.7298      67 -41.6531      68 -41.8524      69 -42.0870      70 -41.9422
      71 -41.5125      72 -41.9422      73 -41.8967      74 -91.1389      75 -91.1129
      76 -91.1566      77 -91.2641      78 -91.1487      79 -91.0862      80 -91.2403
      81 -91.2368      82 -49.7553      83 -50.5769      84 -50.2868      85 -50.4442
      86 -50.4815      87 -50.2961      88 -50.6645      89 -50.4713      90 -50.4312
      91 -50.4607      92 -49.5667      93 -50.6683      94 -50.1824      95 -50.2864
      96 -50.4838      97 -50.2648      98 -50.4789      99 -50.2204     100 -50.3479
     101 -50.3966
```

The point-charge model gives +0.139 eV for the images. Beyond 5.21 Å the 44 far atoms' potentials differ from the model's by −0.025 V, with a scatter of 0.036 V. So E_corr = 0.139 − (−1)(−0.025) = +0.114 eV.

E_defect − E_perfect = −527.8627 − (−528.1602) = 0.297 eV.

With the second sampling of k the same atoms gave this.

```
   1 F= -.52783987E+03 E0= -.52783987E+03  d E =-.330438E-18
```

There the difference is −527.8399 − (−528.1459) = 0.306 eV. The error bar is √(0.009² + 0.036² + 0.001²), which is rounded to 0.04 eV.

Against the pure elements, with E_F = 0, E_f = 0.297 + (0.114) − (−3.397) + (−1)(1.150) = 2.66 ± 0.04 eV. It becomes 2.66 − (0.03) = 2.63 eV when S-rich and 2.66 − (−0.40) = 3.06 eV when S-poor.

Another start, from the atoms of charge 0, ended at nearly the same energy, in 12 min of wall time on 16 CPU cores.

```
1 F= -.52786213E+03 E0= -.52786213E+03  d E =-.178610E-44
```

##### Its transition levels

Its lowest states cross where E_F = (2.66 − (−1.42))/2 = 2.04 eV, from +1 to −1.

#### The H-on-S antisite, on site S2

##### Charge +1

VASP printed this energy after each step of the relaxation, in eV, and then these last iterations.

```
   1 F= -.52313203E+03 E0= -.52313203E+03  d E =-.594930E-20
   1 F= -.52308315E+03 E0= -.52308315E+03  d E =-.523083E+03
   2 F= -.52342103E+03 E0= -.52342103E+03  d E =-.523421E+03
   3 F= -.52360545E+03 E0= -.52360545E+03  d E =-.523605E+03
   4 F= -.52362388E+03 E0= -.52362388E+03  d E =-.523624E+03
   5 F= -.52367050E+03 E0= -.52367050E+03  d E =-.523671E+03
   6 F= -.52368812E+03 E0= -.52368812E+03  d E =-.523688E+03
   7 F= -.52371113E+03 E0= -.52371113E+03  d E =-.523711E+03
   8 F= -.52372362E+03 E0= -.52372362E+03  d E =-.523724E+03
   9 F= -.52374615E+03 E0= -.52374615E+03  d E =-.523746E+03
  10 F= -.52375247E+03 E0= -.52375247E+03  d E =-.523752E+03
  11 F= -.52376259E+03 E0= -.52376259E+03  d E =-.523763E+03
  12 F= -.52376562E+03 E0= -.52376562E+03  d E =-.523766E+03
  13 F= -.52376844E+03 E0= -.52376844E+03  d E =-.523768E+03
  14 F= -.52377022E+03 E0= -.52377022E+03  d E =-.523770E+03
  15 F= -.52377144E+03 E0= -.52377144E+03  d E =-.523771E+03
  16 F= -.52377218E+03 E0= -.52377218E+03  d E =-.523772E+03
   1 F= -.52377295E+03 E0= -.52377295E+03  d E =-.724713E-14

       N       E                     dE             d eps       ncg     rms          rms(c)
DAV:   1    -0.523850484928E+03   -0.52385E+03   -0.18165E+00   424   0.430E+00    0.134E+00
DAV:   2    -0.523790163520E+03    0.60321E-01   -0.19134E-01   384   0.158E+00    0.602E-01
DAV:   3    -0.523772239528E+03    0.17924E-01   -0.89957E-02   392   0.112E+00    0.172E-01
DAV:   4    -0.523773053886E+03   -0.81436E-03   -0.17620E-02   400   0.344E-01    0.133E-01
DAV:   5    -0.523772947556E+03    0.10633E-03   -0.86429E-04   344   0.884E-02
   1 F= -.52377295E+03 E0= -.52377295E+03  d E =-.724713E-14

  free  energy   TOTEN  =      -523.77294756 eV
  energy  without entropy=     -523.77294756  energy(sigma->0) =     -523.77294756
```

At this charge every ion could keep its nominal one. It started from the perfect crystal's positions, slightly shaken. In 18 steps F fell by 0.64 eV, E0 ended at −523.7730 eV, and the largest force ended at 0.023 eV/Å. Its electrons are even in number, and this run had no unpaired spins. The relaxation and the second sampling of k took 14 min of wall time on 16 CPU cores.

Its atoms are H 1 to 57, Mg 58 to 73, S 74 to 80 and Ca 81 to 100. These are the relaxed atoms nearest to the defect, and any others that moved far.

| Atom | From the defect (Å) | Offset x, y, z (Å) | Moved (Å) |
|---|---|---|---|
| H57 (the defect's) | 0.00 | 0.00 0.00 0.00 | 0.51 |
| Mg68 | 2.16 | −1.69 1.28 −0.44 | 0.09 |
| Mg64 | 2.21 | 1.76 1.28 −0.43 | 0.10 |
| H26 | 2.66 | −1.78 1.25 1.54 | 0.06 |
| H40 | 2.70 | 1.82 1.26 1.54 | 0.09 |
| Ca87 | 2.85 | −1.79 −1.10 1.92 | 0.04 |
| Ca92 | 2.95 | 1.86 −1.07 2.02 | 0.03 |
| H6 | 3.07 | −0.06 −0.08 3.07 | 0.05 |
| S79 | 3.17 | 0.03 3.13 −0.53 | 0.02 |
| H32 | 3.20 | −1.68 1.33 −2.37 | 0.09 |
| H3 | 3.20 | 0.04 −2.36 2.17 | 0.12 |
| H18 | 3.22 | 1.73 1.33 −2.36 | 0.10 |
| H27 | 3.26 | −1.78 −2.72 0.28 | 0.13 |
| H41 | 3.27 | 1.81 −2.70 0.33 | 0.17 |
| Mg65 | 3.50 | 1.98 −2.45 −1.51 | 0.48 |
| Mg69 | 3.51 | −1.93 −2.49 −1.56 | 0.33 |
| H8 | 5.25 | 1.85 −3.70 −3.22 | 0.42 |

VASP's levels round the last filled one were these, in eV.

```
 k-point     1 :       0.2300   -0.2720   -0.3750
  band No.  band energies     occupation
    160       0.6698      2.00000
    161       0.7337      2.00000
    162       0.7764      2.00000
    163       0.8461      2.00000
    164       0.9489      2.00000
    165       1.2669      2.00000
    166       4.4979      0.00000
    167       4.6439      0.00000
    168       4.7288      0.00000
    169       4.7547      0.00000
    170       4.8225      0.00000
    171       4.9048      0.00000
```

The mean potential at the atoms differs from the perfect cell's so that +0.127 eV is added to each, and the perfect cell's highest filled level, 1.406 eV, is taken away. The shares are from VASP's projections on the atoms.

| Band | Level (eV) | Filling | Atoms spanned | Largest shares |
|---|---|---|---|---|
| 165 | −0.01 | 1.00 | 32.8 | H2 10%, H30 6%, H42 4% |
| 166 | 3.22 | 0.00 | 13.5 | Ca89 16%, Ca94 14%, Ca84 10% |

VASP's potentials at the atoms were these, in eV.

```
       1 -34.2347       2 -34.1754       3 -34.6341       4 -34.4141       5 -34.7196
       6 -34.6981       7 -34.6896       8 -34.7673       9 -34.9665      10 -34.3151
      11 -34.5137      12 -34.7621      13 -34.8863      14 -34.2587      15 -34.9214
      16 -34.3743      17 -34.8950      18 -34.4646      19 -34.6414      20 -34.7950
      21 -34.6552      22 -34.4337      23 -34.6251      24 -34.6514      25 -34.8399
      26 -34.7129      27 -34.8755      28 -34.2314      29 -34.3782      30 -34.2650
      31 -34.4701      32 -34.4540      33 -34.7413      34 -34.7070      35 -34.6689
      36 -34.4536      37 -34.9462      38 -34.4861      39 -34.7646      40 -34.8289
      41 -34.8065      42 -34.2189      43 -35.0492      44 -34.2278      45 -34.9566
      46 -34.4369      47 -34.6539      48 -34.7169      49 -34.8370      50 -34.4687
      51 -34.6690      52 -34.7072      53 -34.7767      54 -34.5952      55 -34.8684
      56 -34.2751      57 -34.2688      58 -41.7920      59 -41.6659      60 -41.9746
      61 -42.1853      62 -42.0170      63 -41.7875      64 -42.0880      65 -42.1261
      66 -41.9569      67 -41.7368      68 -42.0931      69 -42.1524      70 -42.0238
      71 -41.6017      72 -41.9756      73 -42.0477      74 -91.2149      75 -91.2094
      76 -91.3425      77 -91.2707      78 -91.2911      79 -91.2784      80 -91.3436
      81 -49.7651      82 -50.7891      83 -50.2978      84 -50.4566      85 -50.6444
      86 -50.3813      87 -50.7000      88 -50.4322      89 -50.5796      90 -50.6187
      91 -49.8082      92 -50.9439      93 -50.3784      94 -50.5608      95 -50.5888
      96 -50.3772      97 -50.5828      98 -50.3322      99 -50.5389     100 -50.6348
```

The point-charge model gives +0.139 eV for the images. Beyond 5.21 Å the 49 far atoms' potentials differ from the model's by +0.170 V, with a scatter of 0.064 V. So E_corr = 0.139 − (+1)(0.170) = −0.030 eV.

E_defect − E_perfect = −523.7730 − (−528.1602) = 4.387 eV.

With the second sampling of k the same atoms gave this.

```
   1 F= -.52375838E+03 E0= -.52375838E+03  d E =-.170619E-12
```

There the difference is −523.7584 − (−528.1459) = 4.387 eV. The error bar is √(0.000² + 0.064² + 0.001²), which is rounded to 0.07 eV.

Against the pure elements, with E_F = 0, E_f = 4.387 + (−0.030) − (−3.397) + (−7.876) + (+1)(1.150) = 1.03 ± 0.07 eV. It becomes 1.03 − (0.03) + (−2.81) = −1.80 eV when S-rich and 1.03 − (−0.40) + (−3.65) = −2.23 eV when S-poor.

##### Charge 0

VASP printed this energy after each step of the relaxation, in eV, and then these last iterations.

```
   1 F= -.51901368E+03 E0= -.51901368E+03  d E =-.959711E-07  mag=     1.0000
   1 F= -.51898663E+03 E0= -.51898663E+03  d E =-.518987E+03  mag=     1.0000
   2 F= -.51928746E+03 E0= -.51928746E+03  d E =-.519287E+03  mag=     1.0000
   3 F= -.51928773E+03 E0= -.51928773E+03  d E =-.519288E+03  mag=     1.0000
   4 F= -.51931588E+03 E0= -.51931588E+03  d E =-.519316E+03  mag=     1.0000
   5 F= -.51931244E+03 E0= -.51931244E+03  d E =-.519312E+03  mag=     1.0000
   6 F= -.51933100E+03 E0= -.51933100E+03  d E =-.519331E+03  mag=     1.0000
   7 F= -.51933544E+03 E0= -.51933544E+03  d E =-.519335E+03  mag=     1.0000
   8 F= -.51934387E+03 E0= -.51934387E+03  d E =-.519344E+03  mag=     1.0000
   9 F= -.51934720E+03 E0= -.51934720E+03  d E =-.519347E+03  mag=     1.0000
  10 F= -.51934997E+03 E0= -.51934997E+03  d E =-.519350E+03  mag=     1.0000
  11 F= -.51935145E+03 E0= -.51935145E+03  d E =-.519351E+03  mag=     1.0000
  12 F= -.51935235E+03 E0= -.51935235E+03  d E =-.519352E+03  mag=     1.0000
  13 F= -.51935330E+03 E0= -.51935330E+03  d E =-.519353E+03  mag=     1.0000
   1 F= -.51935412E+03 E0= -.51935412E+03  d E =-.683251E-18  mag=     1.0000
   1 F= -.51926850E+03 E0= -.51926850E+03  d E =-.260244E-20  mag=     1.0000
   1 F= -.51935338E+03 E0= -.51935338E+03  d E =-.411428E-15  mag=     1.0000

       N       E                     dE             d eps       ncg     rms          rms(c)
...
DAV:   4    -0.519360776501E+03   -0.17281E+00   -0.23548E+00   800   0.418E+00    0.156E+00
DAV:   5    -0.519361542650E+03   -0.76615E-03   -0.13976E-01  1096   0.949E-01    0.102E+00
DAV:   6    -0.519354836425E+03    0.67062E-02   -0.44816E-02   960   0.571E-01    0.402E-01
DAV:   7    -0.519353352979E+03    0.14834E-02   -0.21808E-02   912   0.514E-01    0.388E-01
DAV:   8    -0.519353403717E+03   -0.50738E-04   -0.56346E-03   928   0.171E-01    0.318E-01
DAV:   9    -0.519353380817E+03    0.22900E-04   -0.75785E-04   616   0.756E-02
   1 F= -.51935338E+03 E0= -.51935338E+03  d E =-.411428E-15  mag=     1.0000

  free  energy   TOTEN  =      -519.35338082 eV
  energy  without entropy=     -519.35338082  energy(sigma->0) =     -519.35338082
```

It started from PET-MAD's structure, with the bonds round one or two ions bent to hold the extra charge, slightly shaken. In 17 steps F fell by 0.34 eV, E0 ended at −519.3534 eV, and the largest force ended at 0.053 eV/Å. The cell's moment is 1.00 μB. The relaxation and the second sampling of k took 19 min of wall time on 16 CPU cores.

Its atoms are H 1 to 57, Mg 58 to 73, S 74 to 80 and Ca 81 to 100. These are the relaxed atoms nearest to the defect, and any others that moved far or hold much spin, with the moments that VASP found in their spheres.

| Atom | From the defect (Å) | Offset x, y, z (Å) | Moved (Å) | Moment (μB) |
|---|---|---|---|---|
| H57 (the defect's) | 0.00 | 0.00 0.00 0.00 | 0.53 | 0.00 |
| Mg68 | 2.17 | −1.71 1.27 −0.43 | 0.08 | 0.00 |
| Mg64 | 2.18 | 1.73 1.26 −0.41 | 0.10 | 0.00 |
| H26 | 2.68 | −1.81 1.24 1.54 | 0.06 | 0.00 |
| H40 | 2.69 | 1.80 1.24 1.56 | 0.08 | 0.00 |
| Ca87 | 2.89 | −1.82 −1.13 1.94 | 0.04 | 0.01 |
| Ca92 | 2.95 | 1.84 −1.12 2.02 | 0.05 | 0.01 |
| H6 | 3.09 | −0.07 −0.10 3.09 | 0.04 | 0.00 |
| S79 | 3.16 | 0.02 3.11 −0.53 | 0.01 | 0.00 |
| H32 | 3.18 | −1.69 1.31 −2.36 | 0.10 | 0.00 |
| H18 | 3.18 | 1.71 1.31 −2.34 | 0.10 | 0.00 |
| H3 | 3.23 | 0.01 −2.38 2.19 | 0.12 | 0.00 |
| H41 | 3.27 | 1.78 −2.72 0.34 | 0.19 | 0.00 |
| H27 | 3.29 | −1.79 −2.74 0.29 | 0.14 | 0.00 |
| Mg65 | 3.51 | 1.94 −2.51 −1.51 | 0.51 | 0.00 |
| Mg69 | 3.55 | −1.93 −2.54 −1.55 | 0.35 | 0.00 |
| H8 | 5.25 | 1.83 −3.73 −3.22 | 0.41 | 0.00 |

VASP's levels round the last filled one were these, in eV.

```
 spin component 1
 k-point     1 :       0.2300   -0.2720   -0.3750
  band No.  band energies     occupation
    161       0.7116      1.00000
    162       0.7763      1.00000
    163       0.8280      1.00000
    164       0.9415      1.00000
    165       1.2770      1.00000
    166       4.2304      1.00000
    167       4.6165      0.00000
    168       4.6740      0.00000
    169       4.7326      0.00000
    170       4.7676      0.00000
    171       4.8549      0.00000
    172       5.0657      0.00000
 spin component 2
 k-point     1 :       0.2300   -0.2720   -0.3750
  band No.  band energies     occupation
    160       0.6600      1.00000
    161       0.7174      1.00000
    162       0.7815      1.00000
    163       0.8333      1.00000
    164       0.9465      1.00000
    165       1.2880      1.00000
    166       4.5716      0.00000
    167       4.6424      0.00000
    168       4.7316      0.00000
    169       4.7629      0.00000
    170       4.8759      0.00000
    171       4.9954      0.00000
```

The mean potential at the atoms differs from the perfect cell's so that +0.138 eV is added to each, and the perfect cell's highest filled level, 1.406 eV, is taken away. The shares are from VASP's projections on the atoms.

| Spin | Band | Level (eV) | Filling | Atoms spanned | Largest shares |
|---|---|---|---|---|---|
| up | 166 | 2.96 | 1.00 | 7.9 | Ca89 22%, Ca94 22%, Ca81 16% |
| up | 167 | 3.35 | 0.00 | 23.8 | Ca84 12%, Ca99 9%, Ca91 5% |
| down | 165 | 0.02 | 1.00 | 33.3 | H2 9%, H30 7%, H56 5% |
| down | 166 | 3.30 | 0.00 | 17 | Ca84 14%, Ca99 12%, Ca89 9% |

The orbital that holds the electron, or part of it, spans 7.9 atoms and lies near the conduction band's edge, so the electron has gone to the band. From this start the defect doesn't localise that carrier, so this isn't counted as a charge state of its own. The carrier is taken as free, which leaves out any weaker binding.

##### Its transition levels

Only charge +1 counts as a state of its own, so no level is found.

#### The S vacancy, on site S1

##### Charge +2, from the atoms of charge +1

VASP printed this energy after each step of the relaxation, in eV, and then these last iterations.

```
   1 F= -.52157572E+03 E0= -.52157572E+03  d E =-.647009E-19
   1 F= -.52149923E+03 E0= -.52149923E+03  d E =-.521499E+03
   2 F= -.52181494E+03 E0= -.52181494E+03  d E =-.521815E+03
   3 F= -.52202643E+03 E0= -.52202643E+03  d E =-.522026E+03
   4 F= -.52213769E+03 E0= -.52213769E+03  d E =-.522138E+03
   5 F= -.52223132E+03 E0= -.52223132E+03  d E =-.522231E+03
   6 F= -.52231710E+03 E0= -.52231710E+03  d E =-.522317E+03
   7 F= -.52240776E+03 E0= -.52240776E+03  d E =-.522408E+03
   8 F= -.52250434E+03 E0= -.52250434E+03  d E =-.522504E+03
   9 F= -.52261722E+03 E0= -.52261722E+03  d E =-.522617E+03
  10 F= -.52274091E+03 E0= -.52274091E+03  d E =-.522741E+03
  11 F= -.52279185E+03 E0= -.52279185E+03  d E =-.522792E+03
  12 F= -.52285463E+03 E0= -.52285463E+03  d E =-.522855E+03
  13 F= -.52294111E+03 E0= -.52294111E+03  d E =-.522941E+03
  14 F= -.52297118E+03 E0= -.52297118E+03  d E =-.522971E+03
  15 F= -.52300941E+03 E0= -.52300941E+03  d E =-.523009E+03
  16 F= -.52303174E+03 E0= -.52303174E+03  d E =-.523032E+03
  17 F= -.52304320E+03 E0= -.52304320E+03  d E =-.523043E+03
  18 F= -.52304931E+03 E0= -.52304931E+03  d E =-.523049E+03
  19 F= -.52305384E+03 E0= -.52305384E+03  d E =-.523054E+03
  20 F= -.52305670E+03 E0= -.52305670E+03  d E =-.523057E+03
  21 F= -.52305934E+03 E0= -.52305934E+03  d E =-.523059E+03
  22 F= -.52306021E+03 E0= -.52306021E+03  d E =-.523060E+03
   1 F= -.52306201E+03 E0= -.52306201E+03  d E =-.802436E-15

       N       E                     dE             d eps       ncg     rms          rms(c)
DAV:   1    -0.523207106448E+03   -0.52321E+03   -0.34602E+00   392   0.600E+00    0.192E+00
DAV:   2    -0.523088583376E+03    0.11852E+00   -0.34174E-01   360   0.215E+00    0.831E-01
DAV:   3    -0.523059863788E+03    0.28720E-01   -0.18004E-01   368   0.154E+00    0.207E-01
DAV:   4    -0.523062033352E+03   -0.21696E-02   -0.25922E-02   384   0.442E-01    0.190E-01
DAV:   5    -0.523062013487E+03    0.19866E-04   -0.10154E-03   320   0.935E-02
   1 F= -.52306201E+03 E0= -.52306201E+03  d E =-.802436E-15

  free  energy   TOTEN  =      -523.06201349 eV
  energy  without entropy=     -523.06201349  energy(sigma->0) =     -523.06201349
```

At this charge every ion could keep its nominal one. It started from an earlier relaxed structure of charge +1, whose atoms had ended in other places. In 24 steps F fell by 1.49 eV, E0 ended at −523.0620 eV, and the largest force ended at 0.036 eV/Å. Its electrons are even in number, and this run had no unpaired spins. The relaxation and the second sampling of k took 24 min of wall time on 16 CPU cores.

Its atoms are H 1 to 56, Mg 57 to 72, S 73 to 79 and Ca 80 to 99. These are the relaxed atoms nearest to the defect, and any others that moved far.

| Atom | From the defect (Å) | Offset x, y, z (Å) | Moved (Å) |
|---|---|---|---|
| H14 | 0.76 | 0.05 −0.04 0.76 | 2.59 |
| Mg67 | 2.62 | 1.87 −1.82 0.20 | 0.09 |
| Mg71 | 2.63 | −1.89 −1.82 0.19 | 0.08 |
| Ca80 | 2.85 | −1.85 1.74 1.29 | 0.16 |
| H32 | 2.88 | 1.70 −1.62 −1.68 | 0.22 |
| Ca95 | 2.90 | 1.91 1.74 1.31 | 0.11 |
| H46 | 2.90 | −1.72 −1.60 −1.70 | 0.22 |
| H51 | 3.04 | −1.63 2.42 −0.87 | 0.25 |
| H25 | 3.05 | 1.62 2.43 −0.87 | 0.20 |
| Ca89 | 3.06 | 1.86 0.69 −2.33 | 0.07 |
| Ca84 | 3.10 | −1.88 0.67 −2.37 | 0.11 |
| H41 | 3.11 | 0.03 2.88 1.17 | 0.18 |
| Ca88 | 3.20 | 0.04 −1.00 3.04 | 0.22 |
| H33 | 3.31 | 0.03 −0.57 −3.27 | 0.07 |
| H30 | 3.63 | −1.43 0.63 3.28 | 1.33 |
| H56 | 4.84 | −3.53 1.58 2.90 | 0.38 |
| H29 | 5.47 | 1.84 −3.03 −4.16 | 0.34 |

VASP's levels round the last filled one were these, in eV.

```
 k-point     1 :       0.2300   -0.2720   -0.3750
  band No.  band energies     occupation
    159       0.5707      2.00000
    160       0.6747      2.00000
    161       0.7148      2.00000
    162       0.7878      2.00000
    163       0.9132      2.00000
    164       1.2397      2.00000
    165       4.2900      0.00000
    166       4.4580      0.00000
    167       4.6680      0.00000
    168       4.7784      0.00000
    169       4.8038      0.00000
    170       4.9584      0.00000
```

The mean potential at the atoms differs from the perfect cell's so that +0.119 eV is added to each, and the perfect cell's highest filled level, 1.406 eV, is taken away. The shares are from VASP's projections on the atoms.

| Band | Level (eV) | Filling | Atoms spanned | Largest shares |
|---|---|---|---|---|
| 164 | −0.05 | 1.00 | 21 | H2 13%, H42 11%, H52 6% |
| 165 | 3.00 | 0.00 | 18.9 | Ca84 13%, Ca89 10%, Ca88 8% |

VASP's potentials at the atoms were these, in eV.

```
       1 -34.2158       2 -34.1634       3 -34.8290       4 -34.3268       5 -34.6316
       6 -34.6253       7 -34.5952       8 -34.4449       9 -35.0928      10 -34.3271
      11 -34.4557      12 -34.8210      13 -34.8154      14 -34.4048      15 -34.9254
      16 -34.2111      17 -34.8823      18 -34.4559      19 -34.5779      20 -34.7509
      21 -34.6611      22 -34.6574      23 -34.5183      24 -34.6577      25 -34.5071
      26 -34.8871      27 -34.8843      28 -34.1942      29 -34.3327      30 -34.7443
      31 -34.4217      32 -34.5577      33 -34.7353      34 -34.6450      35 -34.7353
      36 -34.4636      37 -35.1435      38 -34.4947      39 -34.6530      40 -34.7519
      41 -34.8812      42 -34.0852      43 -35.0523      44 -34.2083      45 -34.8196
      46 -34.5712      47 -34.7600      48 -34.6173      49 -34.7927      50 -34.4000
      51 -34.5786      52 -34.5941      53 -34.5567      54 -34.5580      55 -34.9343
      56 -34.1908      57 -41.7311      58 -41.5174      59 -41.9397      60 -42.1869
      61 -42.0379      62 -41.4996      63 -41.9260      64 -41.9123      65 -41.9634
      66 -41.6941      67 -42.1086      68 -42.2918      69 -41.9327      70 -41.5772
      71 -42.1490      72 -42.0047      73 -91.2207      74 -91.2732      75 -91.4341
      76 -91.3101      77 -91.2840      78 -91.3692      79 -91.3866      80 -50.2113
      81 -50.6492      82 -50.2947      83 -50.5255      84 -50.6576      85 -50.2591
      86 -50.6616      87 -50.4915      88 -50.5822      89 -50.6683      90 -49.7872
      91 -50.7585      92 -50.3717      93 -50.7609      94 -50.6397      95 -50.3607
      96 -50.5673      97 -50.5522      98 -50.3561      99 -50.6182
```

The point-charge model gives +0.557 eV for the images. Beyond 5.21 Å the 53 far atoms' potentials differ from the model's by +0.163 V, with a scatter of 0.059 V. So E_corr = 0.557 − (+2)(0.163) = +0.231 eV.

E_defect − E_perfect = −523.0620 − (−528.1602) = 5.098 eV.

With the second sampling of k the same atoms gave this.

```
   1 F= -.52308617E+03 E0= -.52308617E+03  d E =-.536630E-19
```

There the difference is −523.0862 − (−528.1459) = 5.060 eV. The error bar is √(0.038² + 0.118² + 0.003²), which is rounded to 0.13 eV.

Against the pure elements, with E_F = 0, E_f = 5.098 + (0.231) + (−7.876) + (+2)(1.150) = −0.25 ± 0.13 eV. It becomes −0.25 + (−2.81) = −3.05 eV when S-rich and −0.25 + (−3.65) = −3.90 eV when S-poor.

Another start ended at nearly the same energy, in 19 min of wall time on 16 CPU cores.

```
1 F= -.52305890E+03 E0= -.52305890E+03  d E =-.531818E-13
```

##### Charge +1, from the atoms of charge +2

VASP printed this energy after each step of the relaxation, in eV, and then these last iterations.

```
   1 F= -.51878908E+03 E0= -.51878908E+03  d E =-.810568E-10  mag=     1.0000
   1 F= -.51890135E+03 E0= -.51890135E+03  d E =-.518901E+03  mag=     1.0000
   2 F= -.51896045E+03 E0= -.51896045E+03  d E =-.518960E+03  mag=     1.0000
   3 F= -.51898472E+03 E0= -.51898472E+03  d E =-.518985E+03  mag=     1.0000
   4 F= -.51900889E+03 E0= -.51900889E+03  d E =-.519009E+03  mag=     1.0000
   5 F= -.51901624E+03 E0= -.51901624E+03  d E =-.519016E+03  mag=     1.0000
   6 F= -.51902589E+03 E0= -.51902589E+03  d E =-.519026E+03  mag=     1.0000
   7 F= -.51902901E+03 E0= -.51902901E+03  d E =-.519029E+03  mag=     1.0000
   8 F= -.51903379E+03 E0= -.51903379E+03  d E =-.519034E+03  mag=     1.0000
   9 F= -.51903719E+03 E0= -.51903719E+03  d E =-.519037E+03  mag=     1.0000
  10 F= -.51903982E+03 E0= -.51903982E+03  d E =-.519040E+03  mag=     1.0000
  11 F= -.51904124E+03 E0= -.51904124E+03  d E =-.519041E+03  mag=     1.0000
  12 F= -.51904233E+03 E0= -.51904233E+03  d E =-.519042E+03  mag=     1.0000
   1 F= -.51904340E+03 E0= -.51904340E+03  d E =-.124611E-33  mag=     1.0000

       N       E                     dE             d eps       ncg     rms          rms(c)
...
DAV:   2    -0.519090816217E+03    0.19819E+00   -0.56750E-01   704   0.280E+00    0.119E+00
DAV:   3    -0.519040001589E+03    0.50815E-01   -0.29047E-01   736   0.198E+00    0.263E-01
DAV:   4    -0.519043546964E+03   -0.35454E-02   -0.42186E-02   760   0.545E-01    0.294E-01
DAV:   5    -0.519043695569E+03   -0.14861E-03   -0.27694E-03  1016   0.132E-01    0.160E-01
DAV:   6    -0.519043398426E+03    0.29714E-03   -0.11164E-03   696   0.124E-01    0.522E-02
DAV:   7    -0.519043396841E+03    0.15848E-05   -0.32745E-04   456   0.625E-02
   1 F= -.51904340E+03 E0= -.51904340E+03  d E =-.124611E-33  mag=     1.0000

  free  energy   TOTEN  =      -519.04339684 eV
  energy  without entropy=     -519.04339684  energy(sigma->0) =     -519.04339684
```

It has 1 electron more than the nominal charges would give. It started from an earlier relaxed structure of charge +2, whose atoms had ended in other places. In 14 steps F fell by 0.25 eV, E0 ended at −519.0434 eV, and the largest force ended at 0.044 eV/Å. The cell's moment is 1.00 μB. The relaxation and the second sampling of k took 21 min of wall time on 16 CPU cores.

Its atoms are H 1 to 56, Mg 57 to 72, S 73 to 79 and Ca 80 to 99. These are the relaxed atoms nearest to the defect, and any others that moved far or hold much spin, with the moments that VASP found in their spheres.

| Atom | From the defect (Å) | Offset x, y, z (Å) | Moved (Å) | Moment (μB) |
|---|---|---|---|---|
| H14 | 1.26 | 0.05 0.20 1.24 | 2.06 | 0.01 |
| Mg67 | 2.63 | 1.88 −1.83 0.17 | 0.08 | 0.00 |
| Mg71 | 2.65 | −1.92 −1.82 0.16 | 0.08 | 0.00 |
| Ca80 | 2.77 | −1.80 1.68 1.28 | 0.20 | 0.02 |
| Ca95 | 2.83 | 1.86 1.69 1.30 | 0.08 | 0.02 |
| H32 | 2.98 | 1.77 −1.67 −1.72 | 0.12 | 0.00 |
| Ca89 | 3.03 | 1.83 0.68 −2.32 | 0.05 | 0.04 |
| H46 | 3.04 | −1.82 −1.68 −1.77 | 0.08 | 0.00 |
| Ca84 | 3.07 | −1.85 0.65 −2.36 | 0.09 | 0.05 |
| H41 | 3.11 | 0.03 2.91 1.11 | 0.13 | 0.00 |
| H51 | 3.15 | −1.73 2.47 −0.90 | 0.15 | 0.00 |
| H25 | 3.24 | 1.81 2.53 −0.91 | 0.07 | 0.00 |
| Ca88 | 3.27 | 0.03 −0.97 3.12 | 0.18 | 0.01 |
| H33 | 3.33 | 0.02 −0.58 −3.28 | 0.07 | 0.00 |
| H30 | 3.81 | −1.56 0.57 3.43 | 1.14 | 0.00 |
| H56 | 4.83 | −3.56 1.60 2.84 | 0.41 | 0.00 |
| H11 | 5.10 | 3.69 1.94 −2.95 | 0.31 | 0.00 |

VASP's levels round the last filled one were these, in eV.

```
 spin component 1
 k-point     1 :       0.2300   -0.2720   -0.3750
  band No.  band energies     occupation
    160       0.6427      1.00000
    161       0.7113      1.00000
    162       0.7651      1.00000
    163       0.9368      1.00000
    164       1.2331      1.00000
    165       3.6207      1.00000
    166       4.4343      0.00000
    167       4.6363      0.00000
    168       4.7217      0.00000
    169       4.7653      0.00000
    170       4.8712      0.00000
    171       4.9280      0.00000
 spin component 2
 k-point     1 :       0.2300   -0.2720   -0.3750
  band No.  band energies     occupation
    159       0.5910      1.00000
    160       0.6488      1.00000
    161       0.7185      1.00000
    162       0.7726      1.00000
    163       0.9441      1.00000
    164       1.2392      1.00000
    165       4.2710      0.00000
    166       4.4648      0.00000
    167       4.6801      0.00000
    168       4.7578      0.00000
    169       4.7914      0.00000
    170       4.9335      0.00000
```

The mean potential at the atoms differs from the perfect cell's so that +0.135 eV is added to each, and the perfect cell's highest filled level, 1.406 eV, is taken away. The shares are from VASP's projections on the atoms.

| Spin | Band | Level (eV) | Filling | Atoms spanned | Largest shares |
|---|---|---|---|---|---|
| up | 165 | 2.35 | 1.00 | 12.4 | Ca84 18%, Ca89 16%, Ca95 8% |
| up | 166 | 3.16 | 0.00 | 12.1 | Ca93 17%, Ca88 16%, Ca83 11% |
| down | 164 | −0.03 | 1.00 | 21.9 | H2 13%, H42 10%, H56 7% |
| down | 165 | 3.00 | 0.00 | 22.1 | Ca84 9%, Ca95 9%, Ca89 8% |

VASP's potentials at the atoms were these, in eV.

```
       1 -34.2820       2 -34.1645       3 -34.8643       4 -34.3889       5 -34.6773
       6 -34.6937       7 -34.6729       8 -34.4764       9 -35.0718      10 -34.3458
      11 -34.4760      12 -34.7426      13 -34.8799      14 -34.0864      15 -35.0506
      16 -34.3398      17 -34.9193      18 -34.5417      19 -34.5586      20 -34.7875
      21 -34.7213      22 -34.7180      23 -34.4914      24 -34.6434      25 -34.5950
      26 -34.8074      27 -34.8163      28 -34.2108      29 -34.3652      30 -34.7100
      31 -34.4618      32 -34.5082      33 -34.6993      34 -34.6840      35 -34.7368
      36 -34.5286      37 -35.1083      38 -34.5785      39 -34.6687      40 -34.8249
      41 -34.9709      42 -34.1458      43 -35.1053      44 -34.2339      45 -34.8408
      46 -34.4961      47 -34.7519      48 -34.7115      49 -34.8732      50 -34.4670
      51 -34.6749      52 -34.6660      53 -34.5691      54 -34.6084      55 -34.8565
      56 -34.1472      57 -41.7528      58 -41.5753      59 -42.0111      60 -42.1180
      61 -42.0543      62 -41.5574      63 -41.9827      64 -42.0767      65 -41.9855
      66 -41.7266      67 -42.1524      68 -42.1842      69 -41.9387      70 -41.6160
      71 -42.1411      72 -42.1028      73 -91.2747      74 -91.2696      75 -91.4926
      76 -91.3435      77 -91.2827      78 -91.4040      79 -91.3897      80 -50.2039
      81 -50.7078      82 -50.3727      83 -50.5446      84 -50.3825      85 -50.2560
      86 -50.7342      87 -50.4411      88 -50.3665      89 -50.4577      90 -49.8173
      91 -50.8146      92 -50.3796      93 -50.7570      94 -50.6698      95 -50.3030
      96 -50.5955      97 -50.5497      98 -50.3992      99 -50.6799
```

The point-charge model gives +0.139 eV for the images. Beyond 5.21 Å the 52 far atoms' potentials differ from the model's by +0.162 V, with a scatter of 0.060 V. So E_corr = 0.139 − (+1)(0.162) = −0.023 eV.

E_defect − E_perfect = −519.0434 − (−528.1602) = 9.117 eV.

With the second sampling of k the same atoms gave this.

```
   1 F= -.51904601E+03 E0= -.51904601E+03  d E =-.690359E-17  mag=     1.0000
```

There the difference is −519.0460 − (−528.1459) = 9.100 eV. The error bar is √(0.017² + 0.060² + 0.001²), which is rounded to 0.06 eV.

Against the pure elements, with E_F = 0, E_f = 9.117 + (−0.023) + (−7.876) + (+1)(1.150) = 2.37 ± 0.06 eV. It becomes 2.37 + (−2.81) = −0.44 eV when S-rich and 2.37 + (−3.65) = −1.28 eV when S-poor.

##### Charge +1, another start

VASP printed this energy after each step of the relaxation, in eV, and then these last iterations.

```
   1 F= -.51829087E+03 E0= -.51829087E+03  d E =-.711662E-24  mag=     1.0000
   1 F= -.51854384E+03 E0= -.51854384E+03  d E =-.518544E+03  mag=     1.0003
   2 F= -.51884932E+03 E0= -.51884932E+03  d E =-.518849E+03  mag=     1.0004
   3 F= -.51886493E+03 E0= -.51886493E+03  d E =-.518865E+03  mag=     0.9998
   4 F= -.51891989E+03 E0= -.51891989E+03  d E =-.518920E+03  mag=     1.0000
   5 F= -.51891223E+03 E0= -.51891223E+03  d E =-.518912E+03  mag=     1.0000
   6 F= -.51894314E+03 E0= -.51894314E+03  d E =-.518943E+03  mag=     1.0002
   7 F= -.51894172E+03 E0= -.51894172E+03  d E =-.518942E+03  mag=     0.9997
   8 F= -.51894885E+03 E0= -.51894885E+03  d E =-.518949E+03  mag=     1.0001
   9 F= -.51894888E+03 E0= -.51894888E+03  d E =-.518949E+03  mag=     0.9999
  10 F= -.51895084E+03 E0= -.51895084E+03  d E =-.518951E+03  mag=     1.0000
   1 F= -.51895141E+03 E0= -.51895141E+03  d E =-.170213E-22  mag=     1.0000

       N       E                     dE             d eps       ncg     rms          rms(c)
DAV:   1    -0.519078941153E+03   -0.51908E+03   -0.33199E+00   848   0.587E+00    0.197E+00
DAV:   2    -0.518978578366E+03    0.10036E+00   -0.31631E-01   760   0.204E+00    0.885E-01
DAV:   3    -0.518949660276E+03    0.28918E-01   -0.14302E-01   800   0.142E+00    0.276E-01
DAV:   4    -0.518951484980E+03   -0.18247E-02   -0.29863E-02   800   0.428E-01    0.203E-01
DAV:   5    -0.518951411430E+03    0.73550E-04   -0.17714E-03   968   0.106E-01
   1 F= -.51895141E+03 E0= -.51895141E+03  d E =-.170213E-22  mag=     1.0000

  free  energy   TOTEN  =      -518.95141143 eV
  energy  without entropy=     -518.95141143  energy(sigma->0) =     -518.95141143
```

It has 1 electron more than the nominal charges would give. It started from the perfect crystal's positions, with the bonds round one or two ions bent to hold the extra charge, slightly shaken. In 12 steps F fell by 0.66 eV, E0 ended at −518.9514 eV, and the largest force ended at 0.035 eV/Å. The cell's moment is 1.00 μB. The relaxation and the second sampling of k took 14 min of wall time on 16 CPU cores.

Its atoms are H 1 to 56, Mg 57 to 72, S 73 to 79 and Ca 80 to 99. These are the relaxed atoms nearest to the defect, and any others that moved far or hold much spin, with the moments that VASP found in their spheres.

| Atom | From the defect (Å) | Offset x, y, z (Å) | Moved (Å) | Moment (μB) |
|---|---|---|---|---|
| Mg71 | 2.66 | −1.93 −1.83 0.13 | 0.09 | 0.01 |
| Mg67 | 2.67 | 1.92 −1.86 0.11 | 0.10 | 0.01 |
| Ca95 | 2.82 | 1.80 1.70 1.33 | 0.07 | 0.02 |
| Ca80 | 2.86 | −1.85 1.87 1.12 | 0.06 | 0.02 |
| H14 | 2.86 | −0.41 1.18 2.57 | 0.32 | 0.00 |
| H32 | 3.02 | 1.78 −1.66 −1.79 | 0.11 | 0.00 |
| H46 | 3.05 | −1.82 −1.67 −1.78 | 0.10 | 0.00 |
| Ca89 | 3.09 | 1.86 0.69 −2.37 | 0.09 | 0.02 |
| Ca84 | 3.10 | −1.88 0.65 −2.38 | 0.10 | 0.02 |
| H41 | 3.14 | 0.04 2.97 1.03 | 0.04 | 0.00 |
| H25 | 3.15 | 1.71 2.48 −0.92 | 0.09 | 0.00 |
| H51 | 3.21 | −1.70 2.53 −1.00 | 0.09 | 0.00 |
| H12 | 3.24 | −1.79 −1.71 2.09 | 0.08 | 0.00 |
| H26 | 3.27 | 1.80 −1.76 2.09 | 0.07 | 0.00 |

VASP's levels round the last filled one were these, in eV.

```
 spin component 1
 k-point     1 :       0.2300   -0.2720   -0.3750
  band No.  band energies     occupation
    160       0.6737      1.00000
    161       0.7669      1.00000
    162       0.8361      1.00000
    163       0.9394      1.00000
    164       1.2294      1.00000
    165       2.7054      1.00000
    166       4.4241      0.00000
    167       4.6387      0.00000
    168       4.6734      0.00000
    169       4.7604      0.00000
    170       4.8671      0.00000
    171       4.9014      0.00000
 spin component 2
 k-point     1 :       0.2300   -0.2720   -0.3750
  band No.  band energies     occupation
    159       0.6406      1.00000
    160       0.6828      1.00000
    161       0.7749      1.00000
    162       0.8432      1.00000
    163       0.9469      1.00000
    164       1.2389      1.00000
    165       3.6686      0.00000
    166       4.4919      0.00000
    167       4.6784      0.00000
    168       4.7138      0.00000
    169       4.7844      0.00000
    170       4.8869      0.00000
```

The mean potential at the atoms differs from the perfect cell's so that +0.127 eV is added to each, and the perfect cell's highest filled level, 1.406 eV, is taken away. The shares are from VASP's projections on the atoms.

| Spin | Band | Level (eV) | Filling | Atoms spanned | Largest shares |
|---|---|---|---|---|---|
| up | 165 | 1.43 | 1.00 | 17.1 | Ca80 11%, Ca95 11%, Ca89 9% |
| up | 166 | 3.14 | 0.00 | 19.2 | Ca88 14%, Ca83 11%, Ca95 7% |
| down | 164 | −0.04 | 1.00 | 30.6 | H2 11%, H42 5%, S74 5% |
| down | 165 | 2.39 | 0.00 | 15.8 | Ca84 12%, Ca95 12%, Ca89 11% |

VASP's potentials at the atoms were these, in eV.

```
       1 -34.2965       2 -34.1898       3 -34.5792       4 -34.3833       5 -34.6466
       6 -34.7100       7 -34.6459       8 -34.5476       9 -35.0043      10 -34.4486
      11 -34.5711      12 -34.8400      13 -34.8832      14 -34.2661      15 -35.0142
      16 -34.4005      17 -34.9229      18 -34.4692      19 -34.6119      20 -34.7754
      21 -34.7641      22 -34.4324      23 -34.5585      24 -34.6140      25 -34.6248
      26 -34.7656      27 -34.9704      28 -34.2114      29 -34.2944      30 -34.3415
      31 -34.4784      32 -34.5174      33 -34.7084      34 -34.6935      35 -34.6644
      36 -34.5195      37 -35.0842      38 -34.5210      39 -34.6081      40 -34.7895
      41 -34.9318      42 -34.1823      43 -35.0807      44 -34.2797      45 -34.9069
      46 -34.5719      47 -34.5563      48 -34.7042      49 -34.7949      50 -34.4480
      51 -34.6189      52 -34.6306      53 -34.6072      54 -34.5907      55 -34.8734
      56 -34.2265      57 -41.7821      58 -41.6172      59 -42.0005      60 -42.2579
      61 -42.0080      62 -41.5734      63 -42.0173      64 -41.9473      65 -41.8935
      66 -41.6594      67 -42.1124      68 -42.3181      69 -41.9258      70 -41.5931
      71 -42.1194      72 -42.0478      73 -91.2788      74 -91.2357      75 -91.4288
      76 -91.3107      77 -91.2835      78 -91.3999      79 -91.4357      80 -49.8774
      81 -50.8086      82 -50.2875      83 -50.4999      84 -50.5641      85 -50.3757
      86 -50.6916      87 -50.4700      88 -50.4366      89 -50.6092      90 -49.8143
      91 -50.8286      92 -50.2847      93 -50.5365      94 -50.5772      95 -50.5463
      96 -50.6037      97 -50.4791      98 -50.4966      99 -50.6365
```

The point-charge model gives +0.139 eV for the images. Beyond 5.21 Å the 51 far atoms' potentials differ from the model's by +0.155 V, with a scatter of 0.035 V. So E_corr = 0.139 − (+1)(0.155) = −0.016 eV.

E_defect − E_perfect = −518.9514 − (−528.1602) = 9.209 eV.

With the second sampling of k the same atoms gave this.

```
   1 F= -.51896082E+03 E0= -.51896082E+03  d E =-.234432E-14  mag=     1.0000
```

There the difference is −518.9608 − (−528.1459) = 9.185 eV. The error bar is √(0.024² + 0.035² + 0.001²), which is rounded to 0.04 eV.

Against the pure elements, with E_F = 0, E_f = 9.209 + (−0.016) + (−7.876) + (+1)(1.150) = 2.47 ± 0.04 eV. It becomes 2.47 + (−2.81) = −0.34 eV when S-rich and 2.47 + (−3.65) = −1.19 eV when S-poor. The first start shown for this charge has a formation energy lower by 0.099 eV, and that one counts.

##### Charge 0

VASP printed this energy after each step of the relaxation, in eV, and then these last iterations.

```
   1 F= -.51412687E+03 E0= -.51412687E+03  d E =-.316868E-07  mag=     0.0001
   1 F= -.51442426E+03 E0= -.51442426E+03  d E =-.514424E+03  mag=    -0.0000
   2 F= -.51468161E+03 E0= -.51468161E+03  d E =-.514682E+03  mag=    -0.0000
   3 F= -.51474863E+03 E0= -.51474863E+03  d E =-.514749E+03  mag=    -0.0000
   4 F= -.51486225E+03 E0= -.51486225E+03  d E =-.514862E+03  mag=     0.0000
   5 F= -.51490848E+03 E0= -.51490848E+03  d E =-.514908E+03  mag=     0.0000
   6 F= -.51496924E+03 E0= -.51496924E+03  d E =-.514969E+03  mag=    -0.0000
   7 F= -.51502637E+03 E0= -.51502637E+03  d E =-.515026E+03  mag=    -0.0000
   8 F= -.51508038E+03 E0= -.51508038E+03  d E =-.515080E+03  mag=    -0.0000
   9 F= -.51513045E+03 E0= -.51513045E+03  d E =-.515130E+03  mag=    -0.0000
  10 F= -.51517970E+03 E0= -.51517970E+03  d E =-.515180E+03  mag=     0.0000
  11 F= -.51524706E+03 E0= -.51524706E+03  d E =-.515247E+03  mag=     0.0000
  12 F= -.51530802E+03 E0= -.51530802E+03  d E =-.515308E+03  mag=    -0.0000
  13 F= -.51537270E+03 E0= -.51537270E+03  d E =-.515373E+03  mag=     0.0000
  14 F= -.51541388E+03 E0= -.51541388E+03  d E =-.515414E+03  mag=    -0.0000
  15 F= -.51538687E+03 E0= -.51538687E+03  d E =-.515387E+03  mag=    -0.0000
  16 F= -.51546461E+03 E0= -.51546461E+03  d E =-.515465E+03  mag=     0.0000
  17 F= -.51548275E+03 E0= -.51548275E+03  d E =-.515483E+03  mag=    -0.0000
  18 F= -.51549510E+03 E0= -.51549510E+03  d E =-.515495E+03  mag=     0.0000
  19 F= -.51549908E+03 E0= -.51549908E+03  d E =-.515499E+03  mag=     0.0000
  20 F= -.51550285E+03 E0= -.51550285E+03  d E =-.515503E+03  mag=     0.0000
  21 F= -.51550502E+03 E0= -.51550502E+03  d E =-.515505E+03  mag=    -0.0000
  22 F= -.51550756E+03 E0= -.51550756E+03  d E =-.515508E+03  mag=    -0.0000
  23 F= -.51550950E+03 E0= -.51550950E+03  d E =-.515509E+03  mag=    -0.0000
   1 F= -.51551104E+03 E0= -.51551104E+03  d E =-.996194E-59  mag=    -0.0000

       N       E                     dE             d eps       ncg     rms          rms(c)
DAV:   1    -0.515576134733E+03   -0.51558E+03   -0.16521E+00   784   0.413E+00    0.135E+00
DAV:   2    -0.515523540729E+03    0.52594E-01   -0.15449E-01   736   0.143E+00    0.593E-01
DAV:   3    -0.515510099057E+03    0.13442E-01   -0.75875E-02   768   0.101E+00    0.147E-01
DAV:   4    -0.515511073980E+03   -0.97492E-03   -0.12179E-02   800   0.288E-01    0.132E-01
DAV:   5    -0.515511039273E+03    0.34707E-04   -0.36847E-04   448   0.631E-02
   1 F= -.51551104E+03 E0= -.51551104E+03  d E =-.996194E-59  mag=    -0.0000

  free  energy   TOTEN  =      -515.51103927 eV
  energy  without entropy=     -515.51103927  energy(sigma->0) =     -515.51103927
```

It has 2 electrons more than the nominal charges would give. It started from PET-MAD's structure, with the bonds round one or two ions bent to hold the extra charge, slightly shaken. In 25 steps F fell by 1.38 eV, E0 ended at −515.5110 eV, and the largest force ended at 0.058 eV/Å. The cell's moment is 0.00 μB. The relaxation and the second sampling of k took 29 min of wall time on 16 CPU cores.

Its atoms are H 1 to 56, Mg 57 to 72, S 73 to 79 and Ca 80 to 99. These are the relaxed atoms nearest to the defect, and any others that moved far or hold much spin, with the moments that VASP found in their spheres.

| Atom | From the defect (Å) | Offset x, y, z (Å) | Moved (Å) | Moment (μB) |
|---|---|---|---|---|
| Mg71 | 2.48 | −1.78 −1.73 0.11 | 0.10 | 0.00 |
| Mg67 | 2.51 | 1.79 −1.76 0.11 | 0.08 | 0.00 |
| Ca95 | 2.75 | 1.79 1.66 1.27 | 0.06 | 0.00 |
| Ca80 | 2.77 | −1.81 1.79 1.11 | 0.03 | 0.00 |
| H14 | 3.01 | −0.40 1.27 2.70 | 0.14 | 0.00 |
| Ca84 | 3.06 | −1.85 0.61 −2.36 | 0.05 | 0.00 |
| Ca89 | 3.07 | 1.85 0.66 −2.36 | 0.05 | 0.00 |
| H32 | 3.09 | 1.82 −1.71 −1.83 | 0.06 | 0.00 |
| H46 | 3.10 | −1.84 −1.71 −1.82 | 0.05 | 0.00 |
| H41 | 3.13 | 0.04 2.96 1.01 | 0.03 | 0.00 |
| H25 | 3.20 | 1.75 2.50 −0.95 | 0.04 | 0.00 |
| H51 | 3.23 | −1.72 2.53 −1.01 | 0.06 | 0.00 |
| Ca88 | 3.23 | 0.00 −0.87 3.11 | 0.08 | 0.00 |
| H12 | 3.28 | −1.80 −1.77 2.10 | 0.04 | 0.00 |

VASP's levels round the last filled one were these, in eV. The second spin's were the same.

```
 spin component 1
 k-point     1 :       0.2300   -0.2720   -0.3750
  band No.  band energies     occupation
    160       0.6739      1.00000
    161       0.7510      1.00000
    162       0.8098      1.00000
    163       0.9563      1.00000
    164       1.2196      1.00000
    165       3.0659      1.00000
    166       4.4273      0.00000
    167       4.6123      0.00000
    168       4.6629      0.00000
    169       4.7332      0.00000
    170       4.8581      0.00000
    171       4.8949      0.00000
```

The mean potential at the atoms differs from the perfect cell's so that +0.150 eV is added to each, and the perfect cell's highest filled level, 1.406 eV, is taken away. The shares are from VASP's projections on the atoms.

| Band | Level (eV) | Filling | Atoms spanned | Largest shares |
|---|---|---|---|---|
| 165 | 1.81 | 1.00 | 17.7 | Ca95 10%, Ca80 10%, Ca84 9% |
| 166 | 3.17 | 0.00 | 20.5 | Ca88 12%, Ca83 11%, Ca98 7% |

E_defect − E_perfect = −515.5110 − (−528.1602) = 12.649 eV.

With the second sampling of k the same atoms gave this.

```
   1 F= -.51551238E+03 E0= -.51551238E+03  d E =-.213157E-49  mag=     0.0000
```

There the difference is −515.5124 − (−528.1459) = 12.633 eV. The error bar is √(0.016² + 0.002²), which is rounded to 0.02 eV.

Against the pure elements, with E_F = 0, E_f = 12.649 + (−7.876) = 4.77 ± 0.02 eV. It becomes 4.77 + (−2.81) = 1.97 eV when S-rich and 4.77 + (−3.65) = 1.12 eV when S-poor.

##### Its transition levels

Its lowest states cross where E_F = (4.77 − (−0.25))/2 = 2.51 eV, from +2 to 0.

#### The S interstitial, from void 8

##### Charge 0

VASP printed this energy after each step of the relaxation, in eV, and then these last iterations.

```
   1 F= -.53279392E+03 E0= -.53279391E+03  d E =-.369488E-04  mag=     2.0000
   1 F= -.53389567E+03 E0= -.53389567E+03  d E =-.533896E+03  mag=     2.0012
   2 F= -.53418874E+03 E0= -.53418874E+03  d E =-.534189E+03  mag=     2.0004
   3 F= -.53440266E+03 E0= -.53440266E+03  d E =-.534403E+03  mag=     2.0000
   4 F= -.53454821E+03 E0= -.53454687E+03  d E =-.534548E+03  mag=     1.9257
   5 F= -.53498114E+03 E0= -.53498113E+03  d E =-.534981E+03  mag=     0.1423
   6 F= -.53579637E+03 E0= -.53579637E+03  d E =-.535796E+03  mag=     0.0750
   7 F= -.53480679E+03 E0= -.53480679E+03  d E =-.534807E+03  mag=    -0.0116
   8 F= -.53629325E+03 E0= -.53629325E+03  d E =-.536293E+03  mag=     0.0176
   9 F= -.53691448E+03 E0= -.53691448E+03  d E =-.536914E+03  mag=     0.0263
  10 F= -.53696545E+03 E0= -.53696545E+03  d E =-.536965E+03  mag=     0.0533
  11 F= -.53703470E+03 E0= -.53703470E+03  d E =-.537035E+03  mag=    -0.0011
  12 F= -.53708514E+03 E0= -.53708514E+03  d E =-.537085E+03  mag=    -0.0069
  13 F= -.53712389E+03 E0= -.53712389E+03  d E =-.537124E+03  mag=    -0.0006
  14 F= -.53713247E+03 E0= -.53713247E+03  d E =-.537132E+03  mag=    -0.0039
  15 F= -.53715041E+03 E0= -.53715041E+03  d E =-.537150E+03  mag=     0.0001
  16 F= -.53716084E+03 E0= -.53716084E+03  d E =-.537161E+03  mag=    -0.0004
  17 F= -.53717612E+03 E0= -.53717612E+03  d E =-.537176E+03  mag=    -0.0012
  18 F= -.53718938E+03 E0= -.53718938E+03  d E =-.537189E+03  mag=     0.0006
  19 F= -.53720143E+03 E0= -.53720143E+03  d E =-.537201E+03  mag=    -0.0004
  20 F= -.53721469E+03 E0= -.53721469E+03  d E =-.537215E+03  mag=     0.0001
  21 F= -.53721032E+03 E0= -.53721032E+03  d E =-.537210E+03  mag=     0.0000
  22 F= -.53723556E+03 E0= -.53723556E+03  d E =-.537236E+03  mag=    -0.0003
  23 F= -.53724196E+03 E0= -.53724196E+03  d E =-.537242E+03  mag=     0.0005
  24 F= -.53725558E+03 E0= -.53725558E+03  d E =-.537256E+03  mag=    -0.0002
  25 F= -.53725797E+03 E0= -.53725797E+03  d E =-.537258E+03  mag=     0.0001
  26 F= -.53726310E+03 E0= -.53726310E+03  d E =-.537263E+03  mag=    -0.0001
  27 F= -.53726456E+03 E0= -.53726456E+03  d E =-.537265E+03  mag=    -0.0003
  28 F= -.53726734E+03 E0= -.53726734E+03  d E =-.537267E+03  mag=    -0.0003
   1 F= -.53726822E+03 E0= -.53726822E+03  d E =-.286286E-12  mag=    -0.0000

       N       E                     dE             d eps       ncg     rms          rms(c)
DAV:   1    -0.537449539764E+03   -0.53745E+03   -0.54281E+00   816   0.711E+00    0.219E+00
DAV:   2    -0.537304749816E+03    0.14479E+00   -0.40873E-01   752   0.231E+00    0.104E+00
DAV:   3    -0.537266209644E+03    0.38540E-01   -0.22424E-01   784   0.171E+00    0.289E-01
DAV:   4    -0.537268376256E+03   -0.21666E-02   -0.32436E-02   800   0.492E-01    0.204E-01
DAV:   5    -0.537268215117E+03    0.16114E-03   -0.16844E-03   784   0.120E-01
   1 F= -.53726822E+03 E0= -.53726822E+03  d E =-.286286E-12  mag=    -0.0000

  free  energy   TOTEN  =      -537.26821512 eV
  energy  without entropy=     -537.26821512  energy(sigma->0) =     -537.26821512
```

It has 2 holes more than the nominal charges would give. It started from PET-MAD's structure, with the bonds round one or two ions bent to hold the extra charge, slightly shaken. In 30 steps F fell by 4.47 eV, E0 ended at −537.2682 eV, and the largest force ended at 0.095 eV/Å. The cell's moment is 0.00 μB. The relaxation and the second sampling of k took 46 min of wall time on 16 CPU cores.

Its atoms are H 1 to 56, Mg 57 to 72, S 73 to 81 and Ca 82 to 101. These are the relaxed atoms nearest to the defect, and any others that moved far or hold much spin, with the moments that VASP found in their spheres.

| Atom | From the defect (Å) | Offset x, y, z (Å) | Moved (Å) | Moment (μB) |
|---|---|---|---|---|
| S81 (the defect's) | 0.00 | 0.00 0.00 0.00 |  | 0.00 |
| Mg57 | 2.52 | −1.94 −1.47 −0.64 | 0.28 | 0.00 |
| Mg61 | 2.56 | 2.05 −1.43 −0.55 | 0.29 | 0.00 |
| Ca86 | 2.62 | −0.02 −0.91 2.46 | 0.20 | 0.00 |
| Mg62 | 2.63 | 1.62 1.98 0.62 | 0.23 | 0.00 |
| Mg66 | 2.68 | −1.75 1.93 0.60 | 0.26 | 0.00 |
| Ca83 | 2.68 | −0.05 1.08 −2.45 | 0.21 | 0.00 |
| H17 | 2.88 | 1.91 −0.38 −2.13 | 0.17 | 0.00 |
| H8 | 2.90 | 1.86 0.61 2.15 | 0.68 | 0.00 |
| H31 | 2.91 | −1.95 −0.27 −2.15 | 0.18 | 0.00 |
| H49 | 2.92 | −0.09 2.90 0.28 | 0.47 | 0.00 |
| H39 | 2.95 | −1.99 0.63 2.08 | 0.28 | 0.00 |
| H33 | 3.07 | 1.89 −2.06 1.27 | 0.14 | 0.00 |
| H20 | 3.08 | 1.85 2.08 −1.32 | 0.16 | 0.00 |
| H42 | 3.19 | −0.76 −2.50 −1.82 | 0.35 | 0.00 |
| H10 | 3.64 | 0.73 −3.56 0.07 | 3.01 | 0.00 |
| H44 | 3.95 | 0.08 −3.95 0.25 | 0.82 | 0.00 |
| H35 | 4.52 | −3.70 2.54 0.60 | 0.51 | 0.00 |
| H2 | 4.86 | −1.55 −4.59 −0.39 | 0.88 | 0.00 |
| H29 | 5.11 | −2.11 4.63 0.37 | 0.48 | 0.00 |
| H36 | 5.82 | −5.49 0.50 1.86 | 0.37 | 0.00 |
| H21 | 6.98 | −1.93 −6.64 0.97 | 0.50 | 0.00 |

These pairs are much closer than any of their kind in the perfect crystal: H–H at 0.78 Å.

VASP's levels round the last filled one were these, in eV. The second spin's were the same.

```
 spin component 1
 k-point     1 :       0.2300   -0.2720   -0.3750
  band No.  band energies     occupation
    166       0.9648      1.00000
    167       1.0477      1.00000
    168       1.1084      1.00000
    169       1.2215      1.00000
    170       1.3667      1.00000
    171       1.5546      1.00000
    172       4.8358      0.00000
    173       4.9237      0.00000
    174       5.0120      0.00000
    175       5.0292      0.00000
    176       5.1683      0.00000
    177       5.2241      0.00000
```

The mean potential at the atoms differs from the perfect cell's so that −0.071 eV is added to each, and the perfect cell's highest filled level, 1.406 eV, is taken away. The shares are from VASP's projections on the atoms.

| Band | Level (eV) | Filling | Atoms spanned | Largest shares |
|---|---|---|---|---|
| 171 | 0.08 | 1.00 | 20.1 | H30 16%, H14 8%, S78 8% |
| 172 | 3.36 | 0.00 | 14.4 | Ca95 14%, Ca100 13%, Ca90 11% |

E_defect − E_perfect = −537.2682 − (−528.1602) = −9.108 eV.

With the second sampling of k the same atoms gave this.

```
   1 F= -.53729623E+03 E0= -.53729623E+03  d E =-.128557E-28  mag=     0.0000
```

There the difference is −537.2962 − (−528.1459) = −9.150 eV. The error bar is √(0.042² + 0.005²), which is rounded to 0.04 eV.

Against the pure elements, with E_F = 0, E_f = −9.108 − (−7.876) = −1.23 ± 0.04 eV. It becomes −1.23 − (−2.81) = 1.57 eV when S-rich and −1.23 − (−3.65) = 2.42 eV when S-poor.

##### Charge −1

VASP printed this energy after each step of the relaxation, in eV, and then these last iterations.

```
   1 F= -.53143504E+03 E0= -.53143316E+03  d E =-.374729E-02  mag=     1.0000
   1 F= -.53220606E+03 E0= -.53220606E+03  d E =-.532206E+03  mag=     1.0000
   2 F= -.53251916E+03 E0= -.53251916E+03  d E =-.532519E+03  mag=     1.0000
   3 F= -.53268465E+03 E0= -.53268465E+03  d E =-.532685E+03  mag=     1.0000
   4 F= -.53280719E+03 E0= -.53280719E+03  d E =-.532807E+03  mag=     1.0000
   5 F= -.53293511E+03 E0= -.53293511E+03  d E =-.532935E+03  mag=     1.0000
   6 F= -.53302511E+03 E0= -.53302511E+03  d E =-.533025E+03  mag=     1.0000
   7 F= -.53309412E+03 E0= -.53309412E+03  d E =-.533094E+03  mag=     1.0000
   8 F= -.53310408E+03 E0= -.53310408E+03  d E =-.533104E+03  mag=     1.0000
   9 F= -.53311210E+03 E0= -.53311210E+03  d E =-.533112E+03  mag=     1.0000
  10 F= -.53310176E+03 E0= -.53310176E+03  d E =-.533102E+03  mag=     1.0000
  11 F= -.53312593E+03 E0= -.53312593E+03  d E =-.533126E+03  mag=     1.0000
  12 F= -.53309716E+03 E0= -.53309716E+03  d E =-.533097E+03  mag=     1.0000
  13 F= -.53312984E+03 E0= -.53312984E+03  d E =-.533130E+03  mag=     1.0000
  14 F= -.53312895E+03 E0= -.53312895E+03  d E =-.533129E+03  mag=     1.0000
  15 F= -.53313067E+03 E0= -.53313067E+03  d E =-.533131E+03  mag=     1.0000
  16 F= -.53313111E+03 E0= -.53313111E+03  d E =-.533131E+03  mag=     1.0000
  17 F= -.53313199E+03 E0= -.53313199E+03  d E =-.533132E+03  mag=     1.0000
  18 F= -.53312618E+03 E0= -.53312618E+03  d E =-.533126E+03  mag=     1.0000
  19 F= -.53313322E+03 E0= -.53313322E+03  d E =-.533133E+03  mag=     1.0000
  20 F= -.53305288E+03 E0= -.53305288E+03  d E =-.533053E+03  mag=     1.0000
   1 F= -.53313369E+03 E0= -.53313369E+03  d E =-.421818E-51  mag=     1.0000

       N       E                     dE             d eps       ncg     rms          rms(c)
DAV:   1    -0.533133672038E+03   -0.53313E+03   -0.25733E-04   448   0.414E-02    0.640E-03
DAV:   2    -0.533133681000E+03   -0.89622E-05   -0.91566E-05   416   0.213E-02    0.674E-03
DAV:   3    -0.533133685832E+03   -0.48323E-05   -0.48200E-05   416   0.155E-02
   1 F= -.53313369E+03 E0= -.53313369E+03  d E =-.421818E-51  mag=     1.0000

  free  energy   TOTEN  =      -533.13368583 eV
  energy  without entropy=     -533.13368583  energy(sigma->0) =     -533.13368583
```

It has 1 hole more than the nominal charges would give. It started from PET-MAD's structure, with the bonds round one or two ions bent to hold the extra charge, slightly shaken. In 22 steps F fell by 1.70 eV, E0 ended at −533.1337 eV, and the largest force ended at 0.061 eV/Å. The cell's moment is 1.00 μB. The relaxation and the second sampling of k took 84 min of wall time on 16 CPU cores.

Its atoms are H 1 to 56, Mg 57 to 72, S 73 to 81 and Ca 82 to 101. These are the relaxed atoms nearest to the defect, and any others that moved far or hold much spin, with the moments that VASP found in their spheres.

| Atom | From the defect (Å) | Offset x, y, z (Å) | Moved (Å) | Moment (μB) |
|---|---|---|---|---|
| S81 (the defect's) | 0.00 | 0.00 0.00 0.00 |  | 0.01 |
| Mg61 | 2.50 | 1.94 −1.49 −0.52 | 0.14 | 0.00 |
| Mg57 | 2.59 | −1.82 −1.70 −0.70 | 0.06 | 0.00 |
| Ca86 | 2.61 | 0.00 −0.95 2.43 | 0.22 | 0.00 |
| Mg66 | 2.62 | −1.68 1.92 0.59 | 0.26 | 0.00 |
| Mg62 | 2.65 | 1.68 1.95 0.60 | 0.21 | 0.00 |
| Ca83 | 2.66 | −0.02 1.03 −2.45 | 0.15 | 0.00 |
| H49 | 2.89 | −0.01 2.87 0.28 | 0.44 | 0.00 |
| H17 | 2.90 | 1.92 −0.44 −2.13 | 0.11 | 0.00 |
| H31 | 2.90 | −1.89 −0.33 −2.17 | 0.14 | 0.00 |
| H8 | 2.92 | 1.91 0.59 2.12 | 0.70 | 0.00 |
| H39 | 2.92 | −1.93 0.61 2.11 | 0.33 | 0.00 |
| H19 | 3.05 | −1.91 −2.02 1.25 | 0.11 | 0.00 |
| H20 | 3.09 | 1.90 2.04 −1.33 | 0.12 | 0.00 |
| H10 | 3.55 | 0.29 −3.52 0.27 | 2.89 | 0.08 |
| H44 | 4.48 | 0.26 −4.46 0.33 | 0.31 | 0.04 |
| H29 | 4.93 | −2.06 4.46 0.34 | 0.33 | 0.00 |

These pairs are much closer than any of their kind in the perfect crystal: H–H at 0.93 Å.

VASP's levels round the last filled one were these, in eV.

```
 spin component 1
 k-point     1 :       0.2300   -0.2720   -0.3750
  band No.  band energies     occupation
    167       1.0682      1.00000
    168       1.0951      1.00000
    169       1.2347      1.00000
    170       1.3451      1.00000
    171       1.5836      1.00000
    172       3.2819      1.00000
    173       4.7952      0.00000
    174       4.9884      0.00000
    175       5.0003      0.00000
    176       5.0684      0.00000
    177       5.1994      0.00000
    178       5.4103      0.00000
 spin component 2
 k-point     1 :       0.2300   -0.2720   -0.3750
  band No.  band energies     occupation
    166       0.9602      1.00000
    167       1.0775      1.00000
    168       1.1055      1.00000
    169       1.2468      1.00000
    170       1.3543      1.00000
    171       1.5896      1.00000
    172       4.3462      0.00000
    173       4.8166      0.00000
    174       5.0015      0.00000
    175       5.0107      0.00000
    176       5.0854      0.00000
    177       5.2235      0.00000
```

The mean potential at the atoms differs from the perfect cell's so that −0.091 eV is added to each, and the perfect cell's highest filled level, 1.406 eV, is taken away. The shares are from VASP's projections on the atoms.

| Spin | Band | Level (eV) | Filling | Atoms spanned | Largest shares |
|---|---|---|---|---|---|
| up | 172 | 1.79 | 1.00 | 9.9 | H10 22%, Ca100 15%, H44 14% |
| up | 173 | 3.30 | 0.00 | 12.8 | Ca100 17%, Ca85 13%, Ca95 12% |
| down | 171 | 0.09 | 1.00 | 28 | H30 12%, S78 8%, H14 6% |
| down | 172 | 2.85 | 0.00 | 12.4 | Ca100 19%, H10 14%, H44 10% |

VASP's potentials at the atoms were these, in eV.

```
       1 -34.0786       2 -33.9068       3 -34.4246       4 -34.2019       5 -34.5032
       6 -34.4909       7 -34.2569       8 -34.0895       9 -34.8364      10 -36.7694
      11 -34.3043      12 -34.5795      13 -34.6947      14 -33.9963      15 -34.6137
      16 -33.7495      17 -34.3525      18 -34.2259      19 -34.1894      20 -34.2364
      21 -34.4349      22 -34.1803      23 -34.4537      24 -34.4879      25 -34.3719
      26 -34.3768      27 -34.5816      28 -34.0186      29 -33.7642      30 -33.9791
      31 -33.9878      32 -34.1781      33 -34.2996      34 -34.2606      35 -34.3390
      36 -34.4828      37 -34.6973      38 -34.2981      39 -34.1798      40 -34.5468
      41 -34.6111      42 -34.0106      43 -35.0178      44 -37.1031      45 -34.7707
      46 -34.3524      47 -34.4731      48 -34.6151      49 -34.3021      50 -34.2375
      51 -34.4266      52 -34.5613      53 -34.3221      54 -34.4151      55 -34.6538
      56 -34.0457      57 -41.6494      58 -41.4627      59 -41.7721      60 -41.9313
      61 -41.8383      62 -41.6875      63 -41.7259      64 -41.8017      65 -41.6884
      66 -41.7524      67 -41.7156      68 -41.8729      69 -41.9033      70 -41.6091
      71 -41.7888      72 -41.9117      73 -91.0620      74 -91.0573      75 -91.1243
      76 -91.0626      77 -91.0610      78 -90.8311      79 -91.0812      80 -91.1304
      81 -90.7893      82 -49.6554      83 -50.1077      84 -49.9732      85 -50.2364
      86 -50.1296      87 -49.9833      88 -50.3339      89 -50.3405      90 -50.1535
      91 -50.2083      92 -49.4871      93 -50.5399      94 -50.1895      95 -50.1920
      96 -50.3741      97 -50.0745      98 -50.3745      99 -49.8456     100 -50.2394
     101 -50.2938
```

The point-charge model gives +0.139 eV for the images. Beyond 5.21 Å the 50 far atoms' potentials differ from the model's by −0.145 V, with a scatter of 0.078 V. So E_corr = 0.139 − (−1)(−0.145) = −0.006 eV.

E_defect − E_perfect = −533.1337 − (−528.1602) = −4.974 eV.

With the second sampling of k the same atoms gave this.

```
   1 F= -.53310859E+03 E0= -.53310859E+03  d E =-.261192E-23  mag=     1.0000
```

There the difference is −533.1086 − (−528.1459) = −4.963 eV. The error bar is √(0.011² + 0.078² + 0.006²), which is rounded to 0.08 eV.

Against the pure elements, with E_F = 0, E_f = −4.974 + (−0.006) − (−7.876) + (−1)(1.150) = 1.75 ± 0.08 eV. It becomes 1.75 − (−2.81) = 4.55 eV when S-rich and 1.75 − (−3.65) = 5.40 eV when S-poor.

##### Charge −2

VASP printed this energy after each step of the relaxation, in eV, and then these last iterations.

```
   1 F= -.53036418E+03 E0= -.53036418E+03  d E =-.378187E-16
   1 F= -.53048757E+03 E0= -.53048757E+03  d E =-.530488E+03
   2 F= -.53062360E+03 E0= -.53062360E+03  d E =-.530624E+03
   3 F= -.53063847E+03 E0= -.53063847E+03  d E =-.530638E+03
   4 F= -.53067980E+03 E0= -.53067980E+03  d E =-.530680E+03
   5 F= -.53068397E+03 E0= -.53068397E+03  d E =-.530684E+03
   6 F= -.53069841E+03 E0= -.53069841E+03  d E =-.530698E+03
   7 F= -.53069991E+03 E0= -.53069991E+03  d E =-.530700E+03
   8 F= -.53070806E+03 E0= -.53070806E+03  d E =-.530708E+03
   9 F= -.53070967E+03 E0= -.53070967E+03  d E =-.530710E+03
  10 F= -.53071351E+03 E0= -.53071351E+03  d E =-.530714E+03
  11 F= -.53071561E+03 E0= -.53071561E+03  d E =-.530716E+03
  12 F= -.53071836E+03 E0= -.53071836E+03  d E =-.530718E+03
  13 F= -.53072037E+03 E0= -.53072037E+03  d E =-.530720E+03
  14 F= -.53072215E+03 E0= -.53072215E+03  d E =-.530722E+03
  15 F= -.53072321E+03 E0= -.53072321E+03  d E =-.530723E+03
  16 F= -.53072473E+03 E0= -.53072473E+03  d E =-.530725E+03
  17 F= -.53072538E+03 E0= -.53072538E+03  d E =-.530725E+03
   1 F= -.53072632E+03 E0= -.53072632E+03  d E =-.189711E-49
   1 F= -.53064936E+03 E0= -.53064936E+03  d E =-.388174E-46
   1 F= -.53072657E+03 E0= -.53072657E+03  d E =-.557165E-52

       N       E                     dE             d eps       ncg     rms          rms(c)
...
DAV:   4    -0.530731531339E+03   -0.17154E+00   -0.20186E+00   400   0.388E+00    0.165E+00
DAV:   5    -0.530737352704E+03   -0.58214E-02   -0.12863E-01   552   0.846E-01    0.109E+00
DAV:   6    -0.530727445044E+03    0.99077E-02   -0.34006E-02   464   0.580E-01    0.370E-01
DAV:   7    -0.530726381494E+03    0.10636E-02   -0.12791E-02   432   0.379E-01    0.357E-01
DAV:   8    -0.530726623205E+03   -0.24171E-03   -0.50939E-03   480   0.148E-01    0.314E-01
DAV:   9    -0.530726571612E+03    0.51593E-04   -0.43291E-04   240   0.540E-02
   1 F= -.53072657E+03 E0= -.53072657E+03  d E =-.557165E-52

  free  energy   TOTEN  =      -530.72657161 eV
  energy  without entropy=     -530.72657161  energy(sigma->0) =     -530.72657161
```

At this charge every ion could keep its nominal one. It started from PET-MAD's structure, slightly shaken. In 21 steps F fell by 0.36 eV, E0 ended at −530.7266 eV, and the largest force ended at 0.038 eV/Å. Its electrons are even in number, and this run had no unpaired spins. The relaxation and the second sampling of k took 17 min of wall time on 16 CPU cores.

Its atoms are H 1 to 56, Mg 57 to 72, S 73 to 81 and Ca 82 to 101. These are the relaxed atoms nearest to the defect, and any others that moved far.

| Atom | From the defect (Å) | Offset x, y, z (Å) | Moved (Å) |
|---|---|---|---|
| S81 (the defect's) | 0.00 | 0.00 0.00 0.00 |  |
| Mg61 | 2.51 | 1.72 −1.76 −0.50 | 0.21 |
| Mg66 | 2.54 | −1.69 1.81 0.55 | 0.22 |
| Mg62 | 2.57 | 1.67 1.87 0.54 | 0.19 |
| Mg57 | 2.61 | −1.54 −1.97 −0.73 | 0.31 |
| Ca86 | 2.62 | −0.02 −1.12 2.37 | 0.20 |
| Ca83 | 2.66 | −0.03 0.87 −2.51 | 0.16 |
| H49 | 2.82 | −0.03 2.81 0.16 | 0.56 |
| H39 | 2.88 | −1.93 0.45 2.09 | 0.36 |
| H8 | 2.88 | 1.93 0.48 2.09 | 0.73 |
| H31 | 2.89 | −1.84 −0.52 −2.17 | 0.07 |
| H17 | 2.89 | 1.85 −0.63 −2.14 | 0.07 |
| H10 | 2.95 | 0.16 −2.95 −0.03 | 2.13 |
| H20 | 3.04 | 1.91 1.91 −1.40 | 0.15 |
| H50 | 3.91 | −3.87 −0.57 −0.18 | 0.34 |

VASP's levels round the last filled one were these, in eV.

```
 k-point     1 :       0.2300   -0.2720   -0.3750
  band No.  band energies     occupation
    167       1.0573      2.00000
    168       1.1068      2.00000
    169       1.2073      2.00000
    170       1.3376      2.00000
    171       1.5446      2.00000
    172       1.5940      2.00000
    173       4.7907      0.00000
    174       4.9526      0.00000
    175       5.0066      0.00000
    176       5.0751      0.00000
    177       5.2156      0.00000
    178       5.3987      0.00000
```

The mean potential at the atoms differs from the perfect cell's so that −0.135 eV is added to each, and the perfect cell's highest filled level, 1.406 eV, is taken away. The shares are from VASP's projections on the atoms.

| Band | Level (eV) | Filling | Atoms spanned | Largest shares |
|---|---|---|---|---|
| 172 | 0.05 | 1.00 | 22.1 | H10 17%, H44 5%, H30 5% |
| 173 | 3.25 | 0.00 | 13.5 | Ca85 15%, Ca90 13%, Ca95 12% |

VASP's potentials at the atoms were these, in eV.

```
       1 -34.1473       2 -34.0574       3 -34.5104       4 -34.1315       5 -34.5570
       6 -34.5260       7 -34.3392       8 -34.0625       9 -34.8474      10 -33.7539
      11 -34.2632      12 -34.7011      13 -34.7590      14 -34.0377      15 -34.7410
      16 -33.8789      17 -34.2944      18 -34.2912      19 -34.2302      20 -34.3073
      21 -34.3740      22 -34.0819      23 -34.5362      24 -34.5887      25 -34.3951
      26 -34.3975      27 -34.6455      28 -33.9365      29 -33.8435      30 -34.0440
      31 -33.9703      32 -34.1623      33 -34.2078      34 -34.2935      35 -34.2517
      36 -34.4150      37 -34.6804      38 -34.2926      39 -34.1277      40 -34.4824
      41 -34.7033      42 -34.2188      43 -34.8372      44 -34.1991      45 -34.7718
      46 -34.4708      47 -34.5403      48 -34.4709      49 -34.2645      50 -34.0107
      51 -34.4239      52 -34.5514      53 -34.3867      54 -34.3211      55 -34.7309
      56 -34.0036      57 -41.6265      58 -41.4677      59 -41.8297      60 -41.9333
      61 -41.7584      62 -41.7407      63 -41.8259      64 -41.8810      65 -41.7392
      66 -41.7201      67 -41.7925      68 -41.9000      69 -41.8488      70 -41.3873
      71 -41.8790      72 -41.8954      73 -91.0320      74 -91.0589      75 -91.1248
      76 -91.1304      77 -91.1251      78 -90.9054      79 -91.1608      80 -91.1493
      81 -90.8382      82 -49.6480      83 -50.1529      84 -50.1091      85 -50.2918
      86 -50.2075      87 -49.9589      88 -50.4593      89 -50.3563      90 -50.2480
      91 -50.2191      92 -49.5359      93 -50.5966      94 -50.2045      95 -50.1720
      96 -50.3845      97 -50.1016      98 -50.3571      99 -49.9053     100 -49.9466
     101 -50.2842
```

The point-charge model gives +0.557 eV for the images. Beyond 5.21 Å the 51 far atoms' potentials differ from the model's by −0.177 V, with a scatter of 0.076 V. So E_corr = 0.557 − (−2)(−0.177) = +0.204 eV.

E_defect − E_perfect = −530.7266 − (−528.1602) = −2.566 eV.

With the second sampling of k the same atoms gave this.

```
   1 F= -.53070098E+03 E0= -.53070098E+03  d E =-.383847E-11
```

There the difference is −530.7010 − (−528.1459) = −2.555 eV. The error bar is √(0.011² + 0.152² + 0.001²), which is rounded to 0.15 eV.

Against the pure elements, with E_F = 0, E_f = −2.566 + (0.204) − (−7.876) + (−2)(1.150) = 3.21 ± 0.15 eV. It becomes 3.21 − (−2.81) = 6.02 eV when S-rich and 3.21 − (−3.65) = 6.87 eV when S-poor.

##### Its transition levels

Its lowest states cross where E_F = (3.21 − (−1.23))/2 = 2.22 eV, from 0 to −2.

#### The S-on-H antisite, on site H10

##### Charge +1

VASP printed this energy after each step of the relaxation, in eV, and then these last iterations.

```
   1 F= -.53263450E+03 E0= -.53263450E+03  d E =-.123373E-06  mag=     0.0001
   1 F= -.53370432E+03 E0= -.53370432E+03  d E =-.533704E+03  mag=     0.0000
   2 F= -.53420235E+03 E0= -.53420235E+03  d E =-.534202E+03  mag=     0.0000
   3 F= -.53450054E+03 E0= -.53450054E+03  d E =-.534501E+03  mag=    -0.0000
   4 F= -.53492592E+03 E0= -.53492592E+03  d E =-.534926E+03  mag=    -0.0000
   5 F= -.53547071E+03 E0= -.53547071E+03  d E =-.535471E+03  mag=     0.0000
   6 F= -.53568853E+03 E0= -.53568853E+03  d E =-.535689E+03  mag=     0.0000
   7 F= -.53599167E+03 E0= -.53599167E+03  d E =-.535992E+03  mag=     0.0000
   8 F= -.53628668E+03 E0= -.53628668E+03  d E =-.536287E+03  mag=     0.0000
   9 F= -.53657450E+03 E0= -.53657450E+03  d E =-.536574E+03  mag=     0.0000
  10 F= -.53672625E+03 E0= -.53672625E+03  d E =-.536726E+03  mag=    -0.0000
  11 F= -.53680563E+03 E0= -.53680563E+03  d E =-.536806E+03  mag=    -0.0000
  12 F= -.53682053E+03 E0= -.53682053E+03  d E =-.536821E+03  mag=    -0.0000
  13 F= -.53686556E+03 E0= -.53686556E+03  d E =-.536866E+03  mag=     0.0000
  14 F= -.53687250E+03 E0= -.53687250E+03  d E =-.536873E+03  mag=    -0.0000
  15 F= -.53688483E+03 E0= -.53688483E+03  d E =-.536885E+03  mag=     0.0000
  16 F= -.53688701E+03 E0= -.53688701E+03  d E =-.536887E+03  mag=     0.0000
  17 F= -.53689453E+03 E0= -.53689453E+03  d E =-.536895E+03  mag=     0.0000
  18 F= -.53689621E+03 E0= -.53689621E+03  d E =-.536896E+03  mag=    -0.0000
  19 F= -.53689969E+03 E0= -.53689969E+03  d E =-.536900E+03  mag=    -0.0000
  20 F= -.53690103E+03 E0= -.53690103E+03  d E =-.536901E+03  mag=    -0.0000
   1 F= -.53690266E+03 E0= -.53690266E+03  d E =-.121500E-44  mag=     0.0000

       N       E                     dE             d eps       ncg     rms          rms(c)
DAV:   1    -0.537008593951E+03   -0.53701E+03   -0.24519E+00   816   0.485E+00    0.219E+00
DAV:   2    -0.536923262614E+03    0.85331E-01   -0.25918E-01   752   0.181E+00    0.906E-01
DAV:   3    -0.536900814484E+03    0.22448E-01   -0.12161E-01   768   0.123E+00    0.208E-01
DAV:   4    -0.536902591132E+03   -0.17766E-02   -0.22201E-02   800   0.359E-01    0.259E-01
DAV:   5    -0.536902663327E+03   -0.72195E-04   -0.93909E-04   736   0.818E-02
   1 F= -.53690266E+03 E0= -.53690266E+03  d E =-.121500E-44  mag=     0.0000

  free  energy   TOTEN  =      -536.90266333 eV
  energy  without entropy=     -536.90266333  energy(sigma->0) =     -536.90266333
```

It has 2 holes more than the nominal charges would give. It started from the perfect crystal's positions, with the bonds round one or two ions bent to hold the extra charge, slightly shaken. In 22 steps F fell by 4.27 eV, E0 ended at −536.9027 eV, and the largest force ended at 0.079 eV/Å. The cell's moment is 0.00 μB. The relaxation and the second sampling of k took 51 min of wall time on 16 CPU cores.

Its atoms are H 1 to 55, Mg 56 to 71, S 72 to 80 and Ca 81 to 100. These are the relaxed atoms nearest to the defect, and any others that moved far or hold much spin, with the moments that VASP found in their spheres.

| Atom | From the defect (Å) | Offset x, y, z (Å) | Moved (Å) | Moment (μB) |
|---|---|---|---|---|
| S76 (the defect's) | 0.00 | 0.00 0.00 0.00 | 0.15 | 0.00 |
| H14 | 1.36 | −0.04 −1.21 −0.62 | 1.41 | 0.00 |
| Mg64 | 2.58 | −2.35 −1.00 −0.41 | 0.52 | 0.00 |
| Mg68 | 2.60 | 2.36 −1.01 −0.41 | 0.62 | 0.00 |
| Ca95 | 2.68 | −0.02 −0.35 2.66 | 0.20 | 0.00 |
| Ca92 | 2.74 | −0.04 1.61 −2.22 | 0.17 | 0.00 |
| H3 | 2.76 | −2.00 0.17 −1.90 | 0.17 | 0.00 |
| H44 | 2.78 | 2.02 0.11 −1.90 | 0.25 | 0.00 |
| H5 | 2.98 | 2.09 −1.62 1.37 | 0.34 | 0.00 |
| H46 | 2.99 | −2.13 −1.57 1.39 | 0.32 | 0.00 |
| H36 | 3.03 | 1.81 1.13 2.14 | 0.48 | 0.00 |
| H11 | 3.09 | −1.87 1.15 2.17 | 0.13 | 0.00 |
| H21 | 3.12 | −0.03 3.01 0.81 | 0.08 | 0.00 |
| H30 | 3.25 | −1.51 −2.52 −1.40 | 1.33 | 0.00 |
| H49 | 3.79 | 3.78 0.14 0.17 | 0.34 | 0.00 |
| H55 | 4.37 | −3.66 −1.64 −1.72 | 0.46 | 0.00 |
| H29 | 5.47 | −3.69 −4.00 0.53 | 0.31 | 0.00 |

VASP's levels round the last filled one were these, in eV. The second spin's were the same.

```
 spin component 1
 k-point     1 :       0.2300   -0.2720   -0.3750
  band No.  band energies     occupation
    165       0.9138      1.00000
    166       0.9688      1.00000
    167       1.0553      1.00000
    168       1.0898      1.00000
    169       1.1248      1.00000
    170       1.5372      1.00000
    171       4.6702      0.00000
    172       4.8793      0.00000
    173       4.9644      0.00000
    174       5.0128      0.00000
    175       5.0547      0.00000
    176       5.2321      0.00000
```

The mean potential at the atoms differs from the perfect cell's so that −0.099 eV is added to each, and the perfect cell's highest filled level, 1.406 eV, is taken away. The shares are from VASP's projections on the atoms.

| Band | Level (eV) | Filling | Atoms spanned | Largest shares |
|---|---|---|---|---|
| 170 | 0.03 | 1.00 | 21.1 | H2 14%, H41 9%, S73 7% |
| 171 | 3.17 | 0.00 | 11.4 | Ca89 16%, Ca94 15%, Ca84 14% |

VASP's potentials at the atoms were these, in eV.

```
       1 -33.9689       2 -33.8223       3 -34.2901       4 -34.0148       5 -34.1824
       6 -34.3554       7 -34.4071       8 -34.2039       9 -34.7132      10 -34.3067
      11 -34.2000      12 -34.5354      13 -34.5430      14 -38.8564      15 -34.7207
      16 -33.9543      17 -34.6502      18 -34.3330      19 -34.3747      20 -34.5649
      21 -34.4459      22 -34.5638      23 -34.4063      24 -34.5677      25 -34.3209
      26 -34.5817      27 -34.5892      28 -34.5059      29 -34.0173      30 -34.5405
      31 -34.3040      32 -34.1567      33 -34.5228      34 -34.4130      35 -34.4423
      36 -34.1171      37 -34.7743      38 -34.2793      39 -34.5999      40 -34.6522
      41 -34.0521      42 -34.6213      43 -33.9012      44 -34.2860      45 -34.1566
      46 -34.2947      47 -34.2935      48 -34.5216      49 -34.2377      50 -34.3609
      51 -34.3911      52 -34.3077      53 -34.3872      54 -34.5969      55 -34.2989
      56 -41.6671      57 -41.4693      58 -41.5924      59 -41.8324      60 -41.9046
      61 -41.3861      62 -41.6920      63 -41.8625      64 -41.7174      65 -41.4589
      66 -41.6309      67 -41.8471      68 -41.6988      69 -41.4280      70 -41.6484
      71 -41.7477      72 -91.0170      73 -90.8291      74 -91.0789      75 -91.0042
      76 -92.0444      77 -91.0617      78 -90.9884      79 -91.1355      80 -90.9713
      81 -49.7949      82 -50.3707      83 -50.0637      84 -50.3380      85 -50.3001
      86 -49.9434      87 -50.2878      88 -50.1112      89 -50.3841      90 -50.3582
      91 -49.6961      92 -50.2684      93 -50.0527      94 -50.4916      95 -50.3852
      96 -49.9057      97 -50.1489      98 -50.2140      99 -50.0687     100 -50.2206
```

The point-charge model gives +0.139 eV for the images. Beyond 5.21 Å the 55 far atoms' potentials differ from the model's by −0.105 V, with a scatter of 0.092 V. So E_corr = 0.139 − (+1)(−0.105) = +0.245 eV.

E_defect − E_perfect = −536.9027 − (−528.1602) = −8.743 eV.

With the second sampling of k the same atoms gave this.

```
   1 F= -.53690748E+03 E0= -.53690748E+03  d E =-.115193E-59  mag=     0.0000
```

There the difference is −536.9075 − (−528.1459) = −8.762 eV. The error bar is √(0.019² + 0.092² + 0.001²), which is rounded to 0.10 eV.

Against the pure elements, with E_F = 0, E_f = −8.743 + (0.245) + (−3.397) − (−7.876) + (+1)(1.150) = −2.87 ± 0.10 eV. It becomes −2.87 + (0.03) − (−2.81) = −0.04 eV when S-rich and −2.87 + (−0.40) − (−3.65) = 0.39 eV when S-poor.

##### Charge 0, from the atoms of charge −1

VASP printed this energy after each step of the relaxation, in eV, and then these last iterations.

```
   1 F= -.53280532E+03 E0= -.53280532E+03  d E =-.158406E-07  mag=     1.0000
   1 F= -.53282093E+03 E0= -.53282093E+03  d E =-.532821E+03  mag=     1.0000
   2 F= -.53290098E+03 E0= -.53290098E+03  d E =-.532901E+03  mag=     1.0000
   3 F= -.53290414E+03 E0= -.53290414E+03  d E =-.532904E+03  mag=     1.0000
   4 F= -.53292511E+03 E0= -.53292511E+03  d E =-.532925E+03  mag=     1.0000
   5 F= -.53293269E+03 E0= -.53293269E+03  d E =-.532933E+03  mag=     1.0000
   6 F= -.53294672E+03 E0= -.53294672E+03  d E =-.532947E+03  mag=     1.0000
   7 F= -.53292160E+03 E0= -.53292160E+03  d E =-.532922E+03  mag=     1.0000
   8 F= -.53296130E+03 E0= -.53296130E+03  d E =-.532961E+03  mag=     1.0000
   9 F= -.53295997E+03 E0= -.53295997E+03  d E =-.532960E+03  mag=     1.0000
  10 F= -.53297581E+03 E0= -.53297581E+03  d E =-.532976E+03  mag=     1.0000
  11 F= -.53298060E+03 E0= -.53298060E+03  d E =-.532981E+03  mag=     1.0000
  12 F= -.53299759E+03 E0= -.53299759E+03  d E =-.532998E+03  mag=     1.0000
  13 F= -.53303125E+03 E0= -.53303125E+03  d E =-.533031E+03  mag=     1.0000
  14 F= -.53305465E+03 E0= -.53305465E+03  d E =-.533055E+03  mag=     1.0000
  15 F= -.53306773E+03 E0= -.53306773E+03  d E =-.533068E+03  mag=     1.0000
  16 F= -.53306227E+03 E0= -.53306227E+03  d E =-.533062E+03  mag=     1.0000
  17 F= -.53313795E+03 E0= -.53313795E+03  d E =-.533138E+03  mag=     1.0000
  18 F= -.53316239E+03 E0= -.53316239E+03  d E =-.533162E+03  mag=     1.0000
  19 F= -.53318130E+03 E0= -.53318130E+03  d E =-.533181E+03  mag=     1.0000
  20 F= -.53319237E+03 E0= -.53319237E+03  d E =-.533192E+03  mag=     1.0000
  21 F= -.53320235E+03 E0= -.53320235E+03  d E =-.533202E+03  mag=     1.0000
  22 F= -.53320791E+03 E0= -.53320791E+03  d E =-.533208E+03  mag=     1.0000
  23 F= -.53321447E+03 E0= -.53321447E+03  d E =-.533214E+03  mag=     1.0000
  24 F= -.53321670E+03 E0= -.53321670E+03  d E =-.533217E+03  mag=     1.0000
  25 F= -.53321989E+03 E0= -.53321989E+03  d E =-.533220E+03  mag=     1.0000
  26 F= -.53322032E+03 E0= -.53322032E+03  d E =-.533220E+03  mag=     1.0000
   1 F= -.53322158E+03 E0= -.53322158E+03  d E =-.522809E-11  mag=     1.0000

       N       E                     dE             d eps       ncg     rms          rms(c)
DAV:   1    -0.533281206791E+03   -0.53328E+03   -0.14608E+00   848   0.375E+00    0.127E+00
DAV:   2    -0.533233151997E+03    0.48055E-01   -0.14336E-01   768   0.133E+00    0.559E-01
DAV:   3    -0.533220641612E+03    0.12510E-01   -0.69012E-02   800   0.935E-01    0.144E-01
DAV:   4    -0.533221582810E+03   -0.94120E-03   -0.11882E-02   800   0.267E-01    0.125E-01
DAV:   5    -0.533221579766E+03    0.30443E-05   -0.39993E-04   528   0.567E-02
   1 F= -.53322158E+03 E0= -.53322158E+03  d E =-.522809E-11  mag=     1.0000

  free  energy   TOTEN  =      -533.22157977 eV
  energy  without entropy=     -533.22157977  energy(sigma->0) =     -533.22157977
```

It has 1 hole more than the nominal charges would give. It started from an earlier relaxed structure of charge −1, whose atoms had ended in other places. In 28 steps F fell by 0.42 eV, E0 ended at −533.2216 eV, and the largest force ended at 0.020 eV/Å. The cell's moment is 1.00 μB. The relaxation and the second sampling of k took 34 min of wall time on 16 CPU cores.

Its atoms are H 1 to 55, Mg 56 to 71, S 72 to 80 and Ca 81 to 100. These are the relaxed atoms nearest to the defect, and any others that moved far or hold much spin, with the moments that VASP found in their spheres.

| Atom | From the defect (Å) | Offset x, y, z (Å) | Moved (Å) | Moment (μB) |
|---|---|---|---|---|
| S76 (the defect's) | 0.00 | 0.00 0.00 0.00 | 0.61 | 0.00 |
| Mg68 | 2.57 | 2.04 −1.45 −0.58 | 0.28 | 0.00 |
| Mg69 | 2.57 | 1.65 1.87 0.62 | 0.35 | 0.00 |
| Mg64 | 2.60 | −1.91 −1.62 −0.72 | 0.07 | 0.00 |
| Mg57 | 2.61 | −1.65 1.94 0.59 | 0.35 | 0.00 |
| Ca95 | 2.63 | −0.05 −0.88 2.48 | 0.29 | 0.00 |
| Ca92 | 2.68 | −0.05 1.07 −2.45 | 0.12 | 0.00 |
| H44 | 2.89 | 1.89 −0.37 −2.15 | 0.13 | 0.00 |
| H3 | 2.92 | −1.93 −0.26 −2.17 | 0.12 | 0.00 |
| H11 | 2.94 | −1.92 0.65 2.13 | 0.36 | 0.00 |
| H36 | 2.95 | 1.87 0.64 2.19 | 0.77 | 0.00 |
| H21 | 2.95 | 0.02 2.94 0.28 | 0.41 | 0.00 |
| H46 | 3.01 | −1.90 −1.95 1.28 | 0.12 | 0.00 |
| H5 | 3.07 | 1.92 −2.04 1.25 | 0.14 | 0.00 |
| H49 | 3.49 | 3.48 −0.24 −0.02 | 0.40 | 0.00 |
| H28 | 4.76 | 3.95 −2.11 −1.62 | 0.50 | 0.01 |
| H1 | 5.02 | −1.91 4.63 0.33 | 0.45 | 0.00 |
| H43 | 5.08 | 1.85 4.72 0.31 | 0.54 | 0.00 |
| Mg56 | 5.39 | 5.27 −1.06 −0.39 | 0.71 | 0.00 |
| H38 | 5.63 | 5.46 0.42 1.31 | 0.54 | 0.00 |
| H2 | 6.19 | 0.48 5.94 −1.68 | 1.40 | 0.05 |
| H41 | 6.85 | 1.25 6.49 −1.79 | 0.33 | 0.07 |

These pairs are much closer than any of their kind in the perfect crystal: H–H at 0.96 Å.

VASP's levels round the last filled one were these, in eV.

```
 spin component 1
 k-point     1 :       0.2300   -0.2720   -0.3750
  band No.  band energies     occupation
    166       0.9664      1.00000
    167       1.0450      1.00000
    168       1.1463      1.00000
    169       1.2478      1.00000
    170       1.4616      1.00000
    171       3.2997      1.00000
    172       4.7394      0.00000
    173       4.9745      0.00000
    174       5.0372      0.00000
    175       5.0895      0.00000
    176       5.2040      0.00000
    177       5.3831      0.00000
 spin component 2
 k-point     1 :       0.2300   -0.2720   -0.3750
  band No.  band energies     occupation
    165       0.9331      1.00000
    166       0.9751      1.00000
    167       1.0514      1.00000
    168       1.1546      1.00000
    169       1.2570      1.00000
    170       1.4737      1.00000
    171       4.3132      0.00000
    172       4.7754      0.00000
    173       4.9886      0.00000
    174       5.0477      0.00000
    175       5.1108      0.00000
    176       5.2331      0.00000
```

The mean potential at the atoms differs from the perfect cell's so that −0.082 eV is added to each, and the perfect cell's highest filled level, 1.406 eV, is taken away. The shares are from VASP's projections on the atoms.

| Spin | Band | Level (eV) | Filling | Atoms spanned | Largest shares |
|---|---|---|---|---|---|
| up | 171 | 1.81 | 1.00 | 11.3 | H41 18%, H2 14%, Ca99 11% |
| up | 172 | 3.25 | 0.00 | 14.4 | Ca94 14%, Ca99 12%, Ca89 12% |
| down | 170 | −0.01 | 1.00 | 23.3 | H30 13%, H14 8%, S76 8% |
| down | 171 | 2.83 | 0.00 | 12.5 | Ca99 13%, Ca91 13%, H41 13% |

E_defect − E_perfect = −533.2216 − (−528.1602) = −5.061 eV.

With the second sampling of k the same atoms gave this.

```
   1 F= -.53322439E+03 E0= -.53322439E+03  d E =-.505635E-21  mag=     1.0000
```

There the difference is −533.2244 − (−528.1459) = −5.079 eV. The error bar is √(0.017² + 0.001²), which is rounded to 0.02 eV.

Against the pure elements, with E_F = 0, E_f = −5.061 + (−3.397) − (−7.876) = −0.58 ± 0.02 eV. It becomes −0.58 + (0.03) − (−2.81) = 2.25 eV when S-rich and −0.58 + (−0.40) − (−3.65) = 2.67 eV when S-poor.

Another start ended at nearly the same energy, in 32 min of wall time on 16 CPU cores.

```
1 F= -.53322098E+03 E0= -.53322098E+03  d E =-.533191E-52  mag=     1.0000
```

##### Charge −1, from the atoms of charge 0

VASP printed this energy after each step of the relaxation, in eV, and then these last iterations.

```
   1 F= -.52891653E+03 E0= -.52891653E+03  d E =-.211137E-11
   1 F= -.52897089E+03 E0= -.52897089E+03  d E =-.528971E+03
   2 F= -.52931618E+03 E0= -.52931618E+03  d E =-.529316E+03
   3 F= -.52940054E+03 E0= -.52940054E+03  d E =-.529401E+03
   4 F= -.52967307E+03 E0= -.52967307E+03  d E =-.529673E+03
   5 F= -.53005663E+03 E0= -.53005663E+03  d E =-.530057E+03
   6 F= -.53035735E+03 E0= -.53035735E+03  d E =-.530357E+03
   7 F= -.53072958E+03 E0= -.53072958E+03  d E =-.530730E+03
   8 F= -.53095703E+03 E0= -.53095703E+03  d E =-.530957E+03
   9 F= -.53103787E+03 E0= -.53103787E+03  d E =-.531038E+03
  10 F= -.53109151E+03 E0= -.53109151E+03  d E =-.531092E+03
  11 F= -.53111976E+03 E0= -.53111976E+03  d E =-.531120E+03
  12 F= -.53114128E+03 E0= -.53114128E+03  d E =-.531141E+03
  13 F= -.53116283E+03 E0= -.53116283E+03  d E =-.531163E+03
  14 F= -.53119512E+03 E0= -.53119512E+03  d E =-.531195E+03
  15 F= -.53121455E+03 E0= -.53121455E+03  d E =-.531215E+03
  16 F= -.53125280E+03 E0= -.53125280E+03  d E =-.531253E+03
  17 F= -.53127738E+03 E0= -.53127738E+03  d E =-.531277E+03
  18 F= -.53128858E+03 E0= -.53128858E+03  d E =-.531289E+03
  19 F= -.53130783E+03 E0= -.53130783E+03  d E =-.531308E+03
  20 F= -.53133277E+03 E0= -.53133277E+03  d E =-.531333E+03
  21 F= -.53135789E+03 E0= -.53135789E+03  d E =-.531358E+03
  22 F= -.53136984E+03 E0= -.53136984E+03  d E =-.531370E+03
  23 F= -.53137483E+03 E0= -.53137483E+03  d E =-.531375E+03
  24 F= -.53137823E+03 E0= -.53137823E+03  d E =-.531378E+03
   1 F= -.53137966E+03 E0= -.53137966E+03  d E =-.110445E-16

       N       E                     dE             d eps       ncg     rms          rms(c)
DAV:   1    -0.531478710529E+03   -0.53148E+03   -0.27066E+00   400   0.529E+00    0.166E+00
DAV:   2    -0.531397879873E+03    0.80831E-01   -0.23246E-01   368   0.176E+00    0.754E-01
DAV:   3    -0.531378295793E+03    0.19584E-01   -0.11701E-01   392   0.125E+00    0.191E-01
DAV:   4    -0.531379686323E+03   -0.13905E-02   -0.16392E-02   400   0.342E-01    0.160E-01
DAV:   5    -0.531379659627E+03    0.26696E-04   -0.61763E-04   288   0.720E-02
   1 F= -.53137966E+03 E0= -.53137966E+03  d E =-.110445E-16

  free  energy   TOTEN  =      -531.37965963 eV
  energy  without entropy=     -531.37965963  energy(sigma->0) =     -531.37965963
```

At this charge every ion could keep its nominal one. It started from an earlier relaxed structure of charge 0, whose atoms had ended in other places. In 26 steps F fell by 2.46 eV, E0 ended at −531.3797 eV, and the largest force ended at 0.027 eV/Å. Its electrons are even in number, and this run had no unpaired spins. The relaxation and the second sampling of k took 20 min of wall time on 16 CPU cores.

Its atoms are H 1 to 55, Mg 56 to 71, S 72 to 80 and Ca 81 to 100. These are the relaxed atoms nearest to the defect, and any others that moved far.

| Atom | From the defect (Å) | Offset x, y, z (Å) | Moved (Å) |
|---|---|---|---|
| S76 (the defect's) | 0.00 | 0.00 0.00 0.00 | 0.74 |
| Mg69 | 2.49 | 1.64 1.80 0.51 | 0.30 |
| Mg57 | 2.52 | −2.02 1.42 0.53 | 0.67 |
| Mg68 | 2.63 | 1.99 −1.61 −0.62 | 0.30 |
| Mg64 | 2.64 | −1.90 −1.67 −0.74 | 0.12 |
| Ca95 | 2.65 | −0.05 −1.03 2.44 | 0.28 |
| Ca92 | 2.70 | −0.04 0.95 −2.52 | 0.18 |
| H44 | 2.87 | 1.80 −0.48 −2.18 | 0.09 |
| H36 | 2.90 | 1.92 0.59 2.09 | 0.74 |
| H3 | 2.94 | −1.88 −0.35 −2.23 | 0.14 |
| H11 | 2.97 | −1.96 0.43 2.20 | 0.45 |
| H5 | 3.05 | 1.81 −2.12 1.23 | 0.09 |
| H47 | 3.06 | 1.91 1.90 −1.45 | 0.18 |
| H46 | 3.09 | −1.95 −2.09 1.18 | 0.09 |
| H22 | 3.22 | −3.21 −0.13 −0.07 | 0.79 |
| H21 | 3.24 | 0.37 3.21 −0.13 | 1.04 |
| H9 | 3.81 | −1.58 2.87 1.94 | 0.45 |
| H35 | 4.26 | 3.43 2.47 0.59 | 0.45 |
| H28 | 4.60 | 3.60 −2.12 −1.92 | 0.53 |
| H1 | 5.29 | −1.94 4.91 0.27 | 0.84 |
| Mg56 | 5.46 | 5.18 −1.63 −0.60 | 0.31 |
| H43 | 5.60 | 2.01 5.23 0.18 | 1.16 |
| H2 | 5.73 | −0.04 5.51 −1.57 | 1.03 |
| H8 | 5.85 | −5.57 0.50 1.74 | 0.36 |

VASP's levels round the last filled one were these, in eV.

```
 k-point     1 :       0.2300   -0.2720   -0.3750
  band No.  band energies     occupation
    166       0.9727      2.00000
    167       1.0379      2.00000
    168       1.0892      2.00000
    169       1.2045      2.00000
    170       1.3447      2.00000
    171       1.7277      2.00000
    172       4.7407      0.00000
    173       4.9453      0.00000
    174       4.9971      0.00000
    175       5.0870      0.00000
    176       5.2192      0.00000
    177       5.4083      0.00000
```

The mean potential at the atoms differs from the perfect cell's so that −0.130 eV is added to each, and the perfect cell's highest filled level, 1.406 eV, is taken away. The shares are from VASP's projections on the atoms.

| Band | Level (eV) | Filling | Atoms spanned | Largest shares |
|---|---|---|---|---|
| 171 | 0.19 | 1.00 | 30.4 | H28 8%, H30 8%, H41 7% |
| 172 | 3.21 | 0.00 | 15 | Ca89 12%, Ca84 12%, Ca94 12% |

VASP's potentials at the atoms were these, in eV.

```
       1 -33.7214       2 -34.3815       3 -34.0471       4 -34.2462       5 -34.3376
       6 -34.2737       7 -34.4414       8 -34.3082       9 -34.5899      10 -34.4420
      11 -34.4556      12 -34.5760      13 -34.5423      14 -33.9471      15 -34.7479
      16 -34.0559      17 -34.3509      18 -34.3212      19 -34.6491      20 -34.5555
      21 -33.9043      22 -34.0964      23 -34.4027      24 -34.4520      25 -34.2235
      26 -34.3339      27 -34.6161      28 -34.1802      29 -34.0792      30 -33.6978
      31 -34.7172      32 -34.2589      33 -34.5300      34 -34.5130      35 -34.4843
      36 -34.2507      37 -34.8362      38 -34.2736      39 -34.4320      40 -34.5934
      41 -34.1583      42 -34.6967      43 -34.1193      44 -34.3838      45 -34.3858
      46 -34.2725      47 -34.1442      48 -34.4180      49 -34.5616      50 -34.4532
      51 -34.4973      52 -34.3080      53 -34.3109      54 -34.5165      55 -33.9507
      56 -42.0342      57 -41.7164      58 -41.6547      59 -41.9898      60 -41.5908
      61 -41.5084      62 -41.7691      63 -41.8646      64 -41.6127      65 -41.6021
      66 -41.7736      67 -41.8662      68 -41.9716      69 -41.7753      70 -41.7295
      71 -41.9327      72 -91.0904      73 -90.9658      74 -91.1014      75 -91.0507
      76 -90.9518      77 -91.0831      78 -90.9403      79 -91.1199      80 -91.1031
      81 -49.5217      82 -50.7416      83 -50.1859      84 -50.2921      85 -50.5308
      86 -49.8620      87 -50.3351      88 -50.1848      89 -50.1274      90 -50.3615
      91 -49.9051      92 -50.0382      93 -50.3119      94 -50.1240      95 -50.2080
      96 -49.8918      97 -50.2890      98 -50.2288      99 -50.1639     100 -50.3034
```

The point-charge model gives +0.139 eV for the images. Beyond 5.21 Å the 53 far atoms' potentials differ from the model's by −0.138 V, with a scatter of 0.169 V. So E_corr = 0.139 − (−1)(−0.138) = +0.002 eV.

E_defect − E_perfect = −531.3797 − (−528.1602) = −3.220 eV.

With the second sampling of k the same atoms gave this.

```
   1 F= -.53137661E+03 E0= -.53137661E+03  d E =-.352512E-28
```

There the difference is −531.3766 − (−528.1459) = −3.231 eV. The error bar is √(0.011² + 0.169² + 0.001²), which is rounded to 0.17 eV.

Against the pure elements, with E_F = 0, E_f = −3.220 + (0.002) + (−3.397) − (−7.876) + (−1)(1.150) = 0.11 ± 0.17 eV. It becomes 0.11 + (0.03) − (−2.81) = 2.94 eV when S-rich and 0.11 + (−0.40) − (−3.65) = 3.37 eV when S-poor.

##### Charge −1, another start

VASP printed this energy after each step of the relaxation, in eV, and then these last iterations.

```
   1 F= -.52866697E+03 E0= -.52866697E+03  d E =-.156183E-15
   1 F= -.52986866E+03 E0= -.52986866E+03  d E =-.529869E+03
   2 F= -.53059051E+03 E0= -.53059051E+03  d E =-.530591E+03
   3 F= -.53077154E+03 E0= -.53077154E+03  d E =-.530772E+03
   4 F= -.53096405E+03 E0= -.53096405E+03  d E =-.530964E+03
   5 F= -.53104173E+03 E0= -.53104173E+03  d E =-.531042E+03
   6 F= -.53113498E+03 E0= -.53113498E+03  d E =-.531135E+03
   7 F= -.53117463E+03 E0= -.53117463E+03  d E =-.531175E+03
   8 F= -.53119989E+03 E0= -.53119989E+03  d E =-.531200E+03
   9 F= -.53120560E+03 E0= -.53120560E+03  d E =-.531206E+03
  10 F= -.53121559E+03 E0= -.53121559E+03  d E =-.531216E+03
  11 F= -.53121900E+03 E0= -.53121900E+03  d E =-.531219E+03
  12 F= -.53122345E+03 E0= -.53122345E+03  d E =-.531223E+03
  13 F= -.53122411E+03 E0= -.53122411E+03  d E =-.531224E+03
  14 F= -.53122587E+03 E0= -.53122587E+03  d E =-.531226E+03
  15 F= -.53122611E+03 E0= -.53122611E+03  d E =-.531226E+03
  16 F= -.53122672E+03 E0= -.53122672E+03  d E =-.531227E+03
  17 F= -.53122687E+03 E0= -.53122687E+03  d E =-.531227E+03
  18 F= -.53122712E+03 E0= -.53122712E+03  d E =-.531227E+03
   1 F= -.53122708E+03 E0= -.53122708E+03  d E =-.281706E-11

       N       E                     dE             d eps       ncg     rms          rms(c)
DAV:   1    -0.531254232982E+03   -0.53125E+03   -0.64628E-01   400   0.261E+00    0.811E-01
DAV:   2    -0.531232523530E+03    0.21709E-01   -0.66170E-02   368   0.949E-01    0.379E-01
DAV:   3    -0.531226666708E+03    0.58568E-02   -0.32049E-02   384   0.672E-01    0.103E-01
DAV:   4    -0.531227089719E+03   -0.42301E-03   -0.60089E-03   384   0.199E-01    0.795E-02
DAV:   5    -0.531227076080E+03    0.13638E-04   -0.19252E-04   208   0.418E-02
   1 F= -.53122708E+03 E0= -.53122708E+03  d E =-.281706E-11

  free  energy   TOTEN  =      -531.22707608 eV
  energy  without entropy=     -531.22707608  energy(sigma->0) =     -531.22707608
```

At this charge every ion could keep its nominal one. It started from the perfect crystal's positions, slightly shaken. In 20 steps F fell by 2.56 eV, E0 ended at −531.2271 eV, and the largest force ended at 0.034 eV/Å. Its electrons are even in number, and this run had no unpaired spins. The relaxation and the second sampling of k took 16 min of wall time on 16 CPU cores.

Its atoms are H 1 to 55, Mg 56 to 71, S 72 to 80 and Ca 81 to 100. These are the relaxed atoms nearest to the defect, and any others that moved far.

| Atom | From the defect (Å) | Offset x, y, z (Å) | Moved (Å) |
|---|---|---|---|
| S76 (the defect's) | 0.00 | 0.00 0.00 0.00 | 0.66 |
| Mg68 | 2.52 | 2.01 −1.42 −0.53 | 0.19 |
| Mg64 | 2.59 | −1.87 −1.65 −0.70 | 0.08 |
| Ca95 | 2.62 | 0.00 −0.90 2.46 | 0.23 |
| Mg57 | 2.65 | −1.66 1.97 0.61 | 0.25 |
| Ca92 | 2.66 | −0.01 1.08 −2.43 | 0.15 |
| Mg69 | 2.69 | 1.71 1.98 0.63 | 0.21 |
| H3 | 2.89 | −1.90 −0.29 −2.16 | 0.15 |
| H21 | 2.89 | 0.02 2.88 0.31 | 0.40 |
| H44 | 2.90 | 1.93 −0.39 −2.13 | 0.13 |
| H11 | 2.93 | −1.89 0.63 2.14 | 0.34 |
| H36 | 2.93 | 1.91 0.62 2.13 | 0.69 |
| H46 | 3.02 | −1.86 −2.00 1.28 | 0.09 |
| H5 | 3.11 | 1.93 −2.09 1.25 | 0.11 |

VASP's levels round the last filled one were these, in eV.

```
 k-point     1 :       0.2300   -0.2720   -0.3750
  band No.  band energies     occupation
    166       0.9485      2.00000
    167       1.0544      2.00000
    168       1.0835      2.00000
    169       1.2725      2.00000
    170       1.3586      2.00000
    171       1.5957      2.00000
    172       4.7890      0.00000
    173       4.9287      0.00000
    174       4.9723      0.00000
    175       5.0242      0.00000
    176       5.1033      0.00000
    177       5.2459      0.00000
```

The mean potential at the atoms differs from the perfect cell's so that −0.127 eV is added to each, and the perfect cell's highest filled level, 1.406 eV, is taken away. The shares are from VASP's projections on the atoms.

| Band | Level (eV) | Filling | Atoms spanned | Largest shares |
|---|---|---|---|---|
| 171 | 0.06 | 1.00 | 34.5 | H2 9%, S73 6%, H30 6% |
| 172 | 3.26 | 0.00 | 13.5 | Ca94 15%, Ca89 13%, Ca84 12% |

VASP's potentials at the atoms were these, in eV.

```
       1 -33.7802       2 -33.9946       3 -34.0064       4 -34.1552       5 -34.2999
       6 -34.2667       7 -34.2924       8 -34.3536       9 -34.6865      10 -34.3661
      11 -34.1777      12 -34.6213      13 -34.6436      14 -33.9699      15 -34.9431
      16 -34.1402      17 -34.7918      18 -34.3166      19 -34.4928      20 -34.5919
      21 -34.3377      22 -34.3285      23 -34.4584      24 -34.5707      25 -34.3478
      26 -34.4427      27 -34.6915      28 -34.1306      29 -34.1021      30 -33.9290
      31 -34.4525      32 -34.1907      33 -34.5290      34 -34.5275      35 -34.2734
      36 -34.1539      37 -34.8700      38 -34.3309      39 -34.5955      40 -34.7403
      41 -34.0448      42 -34.6178      43 -33.7604      44 -34.4413      45 -34.2627
      46 -34.1324      47 -34.2629      48 -34.4649      49 -34.2375      50 -34.4857
      51 -34.4898      52 -34.4191      53 -34.4136      54 -34.6379      55 -34.0279
      56 -41.7066      57 -41.7346      58 -41.7531      59 -41.8821      60 -41.9197
      61 -41.5027      62 -41.8185      63 -41.8476      64 -41.6311      65 -41.5123
      66 -41.7929      67 -41.9795      68 -41.8157      69 -41.7108      70 -41.7763
      71 -41.8410      72 -91.0888      73 -90.8679      74 -91.1125      75 -91.1355
      76 -90.7790      77 -91.0956      78 -91.0490      79 -91.1564      80 -91.1017
      81 -49.5110      82 -50.6085      83 -50.0806      84 -50.2456      85 -50.4053
      86 -50.1326      87 -50.3793      88 -49.8933      89 -50.3096      90 -50.3485
      91 -49.7006      92 -50.1208      93 -50.0074      94 -50.2889      95 -50.1298
      96 -50.0559      97 -50.3284      98 -50.2726      99 -50.1877     100 -50.3067
```

The point-charge model gives +0.139 eV for the images. Beyond 5.21 Å the 51 far atoms' potentials differ from the model's by −0.122 V, with a scatter of 0.059 V. So E_corr = 0.139 − (−1)(−0.122) = +0.017 eV.

E_defect − E_perfect = −531.2271 − (−528.1602) = −3.067 eV.

With the second sampling of k the same atoms gave this.

```
   1 F= -.53121710E+03 E0= -.53121710E+03  d E =-.882066E-17
```

There the difference is −531.2171 − (−528.1459) = −3.071 eV. The error bar is √(0.004² + 0.059² + 0.000²), which is rounded to 0.06 eV.

Against the pure elements, with E_F = 0, E_f = −3.067 + (0.017) + (−3.397) − (−7.876) + (−1)(1.150) = 0.28 ± 0.06 eV. It becomes 0.28 + (0.03) − (−2.81) = 3.11 eV when S-rich and 0.28 + (−0.40) − (−3.65) = 3.53 eV when S-poor. The first start shown for this charge has a formation energy lower by 0.168 eV, and that one counts.

##### Its transition levels

Its lowest states cross where E_F = (0.11 − (−2.87))/2 = 1.49 eV, from +1 to −1.

### Self-trapping

A carrier can trap itself in the perfect crystal, if the ions' relaxation pays for its confinement. To test that, it's added to the perfect supercell and started on one ion of the kind that makes up its band's edge, which needn't be the best site.

#### An added hole

VASP printed this energy after each step of the relaxation, in eV, and then these last iterations.

```
   1 F= -.52933230E+03 E0= -.52933230E+03  d E =-.108221E-09  mag=     1.0002
   1 F= -.52952428E+03 E0= -.52952428E+03  d E =-.529524E+03  mag=     1.0000
   2 F= -.52961145E+03 E0= -.52961145E+03  d E =-.529611E+03  mag=     1.0000
   3 F= -.52964675E+03 E0= -.52964675E+03  d E =-.529647E+03  mag=     1.0000
   4 F= -.52966430E+03 E0= -.52966430E+03  d E =-.529664E+03  mag=     1.0000
   5 F= -.52967043E+03 E0= -.52967043E+03  d E =-.529670E+03  mag=     1.0000
   6 F= -.52967836E+03 E0= -.52967836E+03  d E =-.529678E+03  mag=     1.0000
   7 F= -.52967978E+03 E0= -.52967978E+03  d E =-.529680E+03  mag=     1.0000
   8 F= -.52968198E+03 E0= -.52968198E+03  d E =-.529682E+03  mag=     1.0000
   1 F= -.52968268E+03 E0= -.52968268E+03  d E =-.180767E-17  mag=     1.0000

       N       E                     dE             d eps       ncg     rms          rms(c)
DAV:   1    -0.529773155360E+03   -0.52977E+03   -0.21070E+00   816   0.464E+00    0.175E+00
DAV:   2    -0.529700906958E+03    0.72248E-01   -0.22061E-01   744   0.173E+00    0.696E-01
DAV:   3    -0.529681357017E+03    0.19550E-01   -0.10680E-01   784   0.117E+00    0.171E-01
DAV:   4    -0.529682667523E+03   -0.13105E-02   -0.18519E-02   768   0.349E-01    0.184E-01
DAV:   5    -0.529682675829E+03   -0.83062E-05   -0.11630E-03   816   0.846E-02
   1 F= -.52968268E+03 E0= -.52968268E+03  d E =-.180767E-17  mag=     1.0000

  free  energy   TOTEN  =      -529.68267583 eV
  energy  without entropy=     -529.68267583  energy(sigma->0) =     -529.68267583
```

It started from the perfect crystal's positions, with the bonds round one or two ions bent to hold the extra charge, slightly shaken. In 10 steps F fell by 0.35 eV, E0 ended at −529.6827 eV, and the largest force ended at 0.047 eV/Å. The cell's moment is 1.00 μB. The relaxation and the second sampling of k took 10 min of wall time on 16 CPU cores.

Its atoms are H 1 to 56, Mg 57 to 72, S 73 to 80 and Ca 81 to 100. None ended more than 0.17 Å from its place in the perfect crystal.

VASP's levels round the last filled one were these, in eV.

```
 spin component 1
 k-point     1 :       0.2300   -0.2720   -0.3750
  band No.  band energies     occupation
    163       0.8094      1.00000
    164       0.8526      1.00000
    165       0.8639      1.00000
    166       0.9519      1.00000
    167       1.0802      1.00000
    168       1.4168      1.00000
    169       4.6119      0.00000
    170       4.8260      0.00000
    171       4.8595      0.00000
    172       4.9310      0.00000
    173       4.9947      0.00000
    174       5.0594      0.00000
 spin component 2
 k-point     1 :       0.2300   -0.2720   -0.3750
  band No.  band energies     occupation
    162       0.7519      1.00000
    163       0.8496      1.00000
    164       0.8887      1.00000
    165       0.9865      1.00000
    166       0.9951      1.00000
    167       1.2876      1.00000
    168       1.6897      0.00000
    169       4.6222      0.00000
    170       4.8355      0.00000
    171       4.8744      0.00000
    172       4.9435      0.00000
    173       5.0148      0.00000
```

The mean potential at the atoms differs from the perfect cell's so that +0.029 eV is added to each, and the perfect cell's highest filled level, 1.406 eV, is taken away. The shares are from VASP's projections on the atoms.

| Spin | Band | Level (eV) | Filling | Atoms spanned | Largest shares |
|---|---|---|---|---|---|
| up | 168 | 0.04 | 1.00 | 35.6 | H30 9%, H2 6%, H14 4% |
| up | 169 | 3.23 | 0.00 | 13.1 | Ca84 14%, Ca99 14%, Ca94 12% |
| down | 167 | −0.09 | 1.00 | 26.4 | H30 13%, H2 6%, H14 5% |
| down | 168 | 0.31 | 0.00 | 23.2 | H2 15%, H28 7%, H42 7% |

The orbital that holds the hole, or part of it, spans 23.2 atoms and lies near the valence band's edge, so the hole has gone to the band. It didn't trap itself from this one start, though another start might find a trapped state.

#### An added electron

VASP printed this energy after each step of the relaxation, in eV, and then these last iterations.

```
   1 F= -.52331559E+03 E0= -.52331559E+03  d E =-.419053E-05  mag=     0.9999
   1 F= -.52334034E+03 E0= -.52334034E+03  d E =-.523340E+03  mag=     1.0000
   2 F= -.52355022E+03 E0= -.52355022E+03  d E =-.523550E+03  mag=     1.0000
   3 F= -.52355178E+03 E0= -.52355178E+03  d E =-.523552E+03  mag=     1.0000
   4 F= -.52356752E+03 E0= -.52356752E+03  d E =-.523568E+03  mag=     1.0000
   5 F= -.52356705E+03 E0= -.52356705E+03  d E =-.523567E+03  mag=     1.0000
   6 F= -.52356943E+03 E0= -.52356943E+03  d E =-.523569E+03  mag=     1.0000
   1 F= -.52356935E+03 E0= -.52356935E+03  d E =-.933907E-09  mag=     1.0000

       N       E                     dE             d eps       ncg     rms          rms(c)
DAV:   1    -0.523681257907E+03   -0.52368E+03   -0.24762E+00   800   0.501E+00    0.158E+00
DAV:   2    -0.523589216528E+03    0.92041E-01   -0.26569E-01   736   0.189E+00    0.709E-01
DAV:   3    -0.523567444737E+03    0.21772E-01   -0.14644E-01   784   0.135E+00    0.192E-01
DAV:   4    -0.523569357705E+03   -0.19130E-02   -0.21197E-02   800   0.399E-01    0.140E-01
DAV:   5    -0.523569347245E+03    0.10460E-04   -0.96479E-04   672   0.940E-02
   1 F= -.52356935E+03 E0= -.52356935E+03  d E =-.933907E-09  mag=     1.0000

  free  energy   TOTEN  =      -523.56934724 eV
  energy  without entropy=     -523.56934724  energy(sigma->0) =     -523.56934724
```

It started from the perfect crystal's positions, with the bonds round one or two ions bent to hold the extra charge, slightly shaken. In 8 steps F fell by 0.25 eV, E0 ended at −523.5693 eV, and the largest force ended at 0.033 eV/Å. The cell's moment is 1.00 μB. The relaxation and the second sampling of k took 11 min of wall time on 16 CPU cores.

Its atoms are H 1 to 56, Mg 57 to 72, S 73 to 80 and Ca 81 to 100. None ended more than 0.10 Å from its place in the perfect crystal.

VASP's levels round the last filled one were these, in eV.

```
 spin component 1
 k-point     1 :       0.2300   -0.2720   -0.3750
  band No.  band energies     occupation
    164       0.8432      1.00000
    165       0.9040      1.00000
    166       0.9518      1.00000
    167       1.1302      1.00000
    168       1.4328      1.00000
    169       4.5196      1.00000
    170       4.7842      0.00000
    171       4.8001      0.00000
    172       4.8666      0.00000
    173       4.9505      0.00000
    174       4.9756      0.00000
    175       5.2187      0.00000
 spin component 2
 k-point     1 :       0.2300   -0.2720   -0.3750
  band No.  band energies     occupation
    163       0.7997      1.00000
    164       0.8510      1.00000
    165       0.9145      1.00000
    166       0.9582      1.00000
    167       1.1377      1.00000
    168       1.4442      1.00000
    169       4.6811      0.00000
    170       4.8306      0.00000
    171       4.8465      0.00000
    172       4.9204      0.00000
    173       4.9930      0.00000
    174       5.0830      0.00000
```

The mean potential at the atoms differs from the perfect cell's so that +0.011 eV is added to each, and the perfect cell's highest filled level, 1.406 eV, is taken away. The shares are from VASP's projections on the atoms.

| Spin | Band | Level (eV) | Filling | Atoms spanned | Largest shares |
|---|---|---|---|---|---|
| up | 169 | 3.13 | 1.00 | 14.2 | Ca94 13%, Ca89 12%, Ca84 12% |
| up | 170 | 3.39 | 0.00 | 33.2 | Ca89 8%, Ca99 6%, Ca94 4% |
| down | 168 | 0.05 | 1.00 | 35.3 | H2 8%, H30 8%, H28 4% |
| down | 169 | 3.29 | 0.00 | 19.6 | Ca84 10%, Ca94 10%, Ca99 10% |

The orbital that holds the electron, or part of it, spans 14.2 atoms and lies near the conduction band's edge, so the electron has gone to the band. It didn't trap itself from this one start, though another start might find a trapped state.

### All the formation energies

| Defect | Charge | S-rich (eV) | S-poor (eV) | Error bar (eV) |
|---|---|---|---|---|
| Ca vacancy | 0 | 1.90 | 2.75 | 0.04 |
| Ca vacancy | −1 | 4.84 | 5.69 | 0.10 |
| Ca vacancy | −2 | 5.76 | 6.60 | 0.21 |
| Ca interstitial | +2 | −1.48 | −2.33 | 0.16 |
| Ca interstitial | +1 | 1.51 | 0.66 | 0.08 |
| Ca interstitial | 0 | 4.59 | 3.74 | 0.06 |
| Ca-on-Mg antisite | 0 | 0.25 | 0.25 | 0.01 |
| Mg vacancy | 0 | 1.48 | 2.33 | 0.02 |
| Mg vacancy | −1 | 4.87 | 5.72 | 0.10 |
| Mg vacancy | −2 | 5.68 | 6.52 | 0.16 |
| Mg interstitial | +2 | −2.33 | −3.17 | 0.16 |
| Mg interstitial | +1 | 0.54 | −0.31 | 0.09 |
| Mg interstitial | 0 | 3.41 | 2.56 | 0.03 |
| Mg-on-Ca antisite | 0 | 0.17 | 0.17 | 0.01 |
| H vacancy | +1 | −1.99 | −2.42 | 0.06 |
| H vacancy | −1 | 4.21 | 3.79 | 0.09 |
| H interstitial | +1 | −1.44 | −1.02 | 0.06 |
| H interstitial | 0 | 1.49 | 1.91 | 0.01 |
| H interstitial | −1 | 2.63 | 3.06 | 0.04 |
| H-on-S antisite | +1 | −1.80 | −2.23 | 0.07 |
| S vacancy | +2 | −3.05 | −3.90 | 0.13 |
| S vacancy | +1 | −0.44 | −1.28 | 0.06 |
| S vacancy | 0 | 1.97 | 1.12 | 0.02 |
| S interstitial | 0 | 1.57 | 2.42 | 0.04 |
| S interstitial | −1 | 4.55 | 5.40 | 0.08 |
| S interstitial | −2 | 6.02 | 6.87 | 0.15 |
| S-on-H antisite | +1 | −0.04 | 0.39 | 0.10 |
| S-on-H antisite | 0 | 2.25 | 2.67 | 0.02 |
| S-on-H antisite | −1 | 2.94 | 3.37 | 0.17 |

These are for a Fermi level at the valence band's top, and each grows by its charge times the Fermi level.

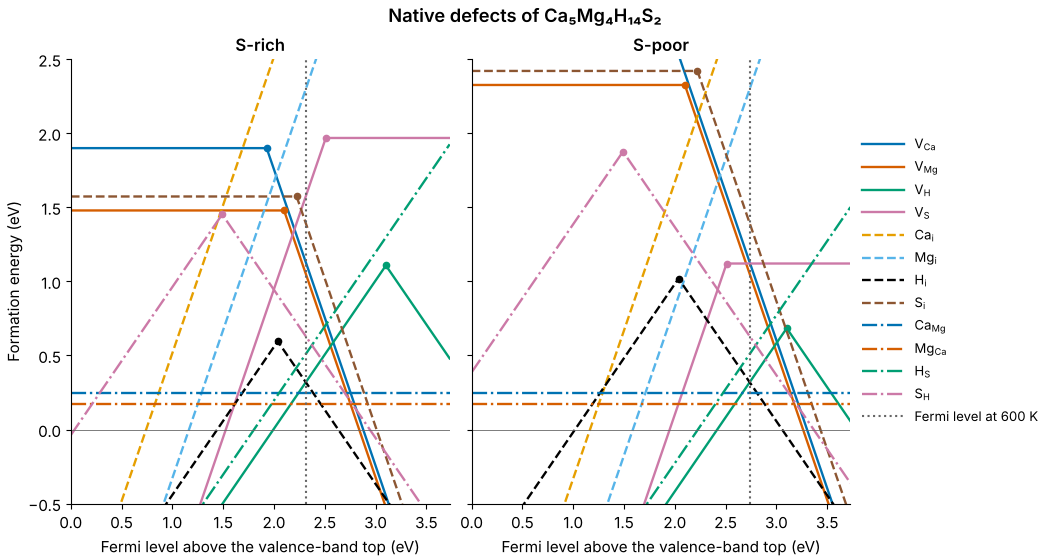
Each defect's formation energy against the Fermi level, in the lowest of the charge states that gave an energy, under S-rich and S-poor conditions. A line's slope is the charge, and a dot is a transition level. Vacancies (V) are solid, interstitials (i) dashed and antisites dash-dotted. The dotted line is the Fermi level at which the undoped crystal is neutral at 600 K. Lines above 2.5 eV or below −0.5 eV are cut off.

| Defect | Transition levels (eV above the valence band's top) |
|---|---|
| Ca vacancy | (0/−2) at 1.93 ± 0.11 |
| Ca interstitial | (+2/+1) at 2.99 ± 0.18; (+1/0) at 3.09 ± 0.09 |
| Ca-on-Mg antisite | 0 throughout, of the charges tried |
| Mg vacancy | (0/−2) at 2.10 ± 0.08 |
| Mg interstitial | (+2/+1) at 2.87 ± 0.18; (+1/0) at 2.87 ± 0.09 |
| Mg-on-Ca antisite | 0 throughout, of the charges tried |
| H vacancy | (+1/−1) at 3.10 ± 0.05 |
| H interstitial | (+1/−1) at 2.04 ± 0.03 |
| H-on-S antisite | +1 throughout, of the charges tried |
| S vacancy | (+2/0) at 2.51 ± 0.06 |
| S interstitial | (0/−2) at 2.22 ± 0.08 |
| S-on-H antisite | (+1/−1) at 1.49 ± 0.10 |

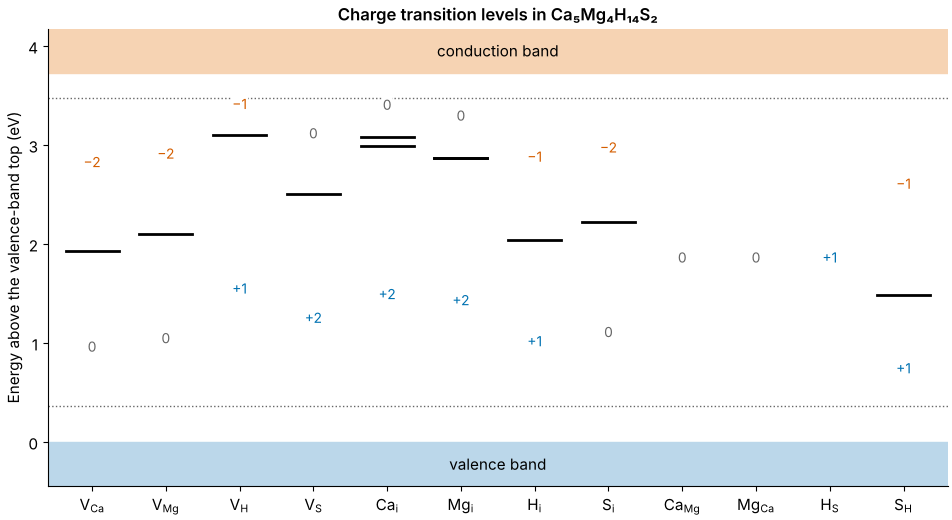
Each defect's transition levels in the gap, as black bars, with the charge that it takes for a Fermi level between them. Only some charges were tried, so a level can be missing, most of all for a dear defect. A defect without a bar keeps one of those charges across the gap, and a range too narrow for a label has none. The band edges are HSE06's, and the dotted lines are those of r²SCAN+rVV10.

### Disorder that keeps the composition

A set of defects that changes neither the composition nor the charge has an energy that depends on no chemical potential or band edge. Its members are far apart, and take the cheapest of their calculated charges that cancel, one for each kind. Where a charge gave no energy, that can force unlikely ones, and the sum is only an upper bound. In its error bar their changes with k add with their signs.

| Set | Defects | Their E_f against the pure elements (eV) | Sum (eV) | For each defect (eV) |
|---|---|---|---|---|
| Ca–Mg exchange | Ca-on-Mg antisite at 0, Mg-on-Ca antisite at 0 | (−1.00) + (1.42) | 0.42 ± 0.02 | 0.21 |
| H Frenkel pair | H vacancy at +1, H interstitial at −1 | (−2.02) + (2.66) | 0.64 ± 0.07 | 0.32 |
| H–S exchange | H-on-S antisite at +1, S-on-H antisite at −1 | (1.03) + (0.11) | 1.14 ± 0.19 | 0.57 |
| Schottky set | 5 × Ca vacancy at −2, 14 × H vacancy at +1, 4 × Mg vacancy at −2, 2 × S vacancy at +2 | 5 × (7.82) + 14 × (−2.02) + 4 × (6.50) + 2 × (−0.25), with 25 atoms returned to the crystal at −0.755 each | 17.46 ± 1.50 | 0.70 |
| S Frenkel pair | S vacancy at +2, S interstitial at −2 | (−0.25) + (3.21) | 2.97 ± 0.20 | 1.48 |
| Mg Frenkel pair | Mg vacancy at −2, Mg interstitial at +2 | (6.50) + (−3.15) | 3.35 ± 0.23 | 1.67 |
| Ca Frenkel pair | Ca vacancy at −2, Ca interstitial at +2 | (7.82) + (−3.55) | 4.27 ± 0.27 | 2.14 |

### A larger supercell

The error bars leave out the supercell's size, so the leading defects were relaxed again in 200 atoms, a cell with edges of 13.66, 13.66 and 14.97 Å. Only the directions in which it grew are tested. Each started from the smaller cell's displacements, with the k-point (0.188, 0.228, 0.250).

The perfect supercell's runs took 4 min of wall time on 16 CPU cores. VASP's last iterations for it, and its energy in eV, were these.

```
       N       E                     dE             d eps       ncg     rms          rms(c)
...
DAV:   3    -0.105644660614E+04    0.83174E-01   -0.76218E-01   720   0.167E+00    0.763E-01
DAV:   4    -0.105644485538E+04    0.17508E-02   -0.99012E-02   760   0.557E-01    0.526E-01
DAV:   5    -0.105644355249E+04    0.13029E-02   -0.93340E-03   712   0.129E-01    0.318E-01
DAV:   6    -0.105644314389E+04    0.40860E-03   -0.21172E-03   560   0.666E-02    0.150E-01
DAV:   7    -0.105644272592E+04    0.41797E-03   -0.14287E-03   488   0.768E-02    0.663E-02
DAV:   8    -0.105644271550E+04    0.10413E-04   -0.39640E-04   384   0.368E-02
   1 F= -.10564427E+04 E0= -.10564427E+04  d E =-.407931E-16

  free  energy   TOTEN  =     -1056.44271550 eV
  energy  without entropy=    -1056.44271550  energy(sigma->0) =    -1056.44271550
```

It printed this electrostatic potential at each atom, as an electron's energy in eV. Its atoms are H 1 to 112, Mg 113 to 144, S 145 to 160 and Ca 161 to 200.

```
       1 -34.1823       2 -34.0665       3 -34.3997       4 -34.2845       5 -34.5945
       6 -34.6138       7 -34.5549       8 -34.3808       9 -34.9560      10 -34.3237
      11 -34.4122      12 -34.6696      13 -34.8146      14 -34.1211      15 -34.9828
      16 -34.1930      17 -34.8076      18 -34.3407      19 -34.4894      20 -34.6317
      21 -34.6677      22 -34.3309      23 -34.4990      24 -34.5665      25 -34.4526
      26 -34.5177      27 -34.8145      28 -34.1123      29 -34.1824      30 -34.0666
      31 -34.3997      32 -34.2845      33 -34.5945      34 -34.6139      35 -34.5549
      36 -34.3808      37 -34.9560      38 -34.3237      39 -34.4122      40 -34.6696
      41 -34.8147      42 -34.1211      43 -34.9828      44 -34.1931      45 -34.8076
      46 -34.3406      47 -34.4894      48 -34.6317      49 -34.6679      50 -34.3309
      51 -34.4991      52 -34.5665      53 -34.4526      54 -34.5177      55 -34.8145
      56 -34.1123      57 -34.1824      58 -34.0665      59 -34.3996      60 -34.2846
      61 -34.5945      62 -34.6139      63 -34.5549      64 -34.3807      65 -34.9560
      66 -34.3237      67 -34.4122      68 -34.6696      69 -34.8146      70 -34.1211
      71 -34.9829      72 -34.1931      73 -34.8075      74 -34.3407      75 -34.4894
      76 -34.6317      77 -34.6678      78 -34.3309      79 -34.4990      80 -34.5665
      81 -34.4526      82 -34.5177      83 -34.8145      84 -34.1123      85 -34.1823
      86 -34.0665      87 -34.3997      88 -34.2845      89 -34.5945      90 -34.6139
      91 -34.5548      92 -34.3807      93 -34.9560      94 -34.3237      95 -34.4122
      96 -34.6696      97 -34.8146      98 -34.1211      99 -34.9828     100 -34.1930
     101 -34.8076     102 -34.3406     103 -34.4894     104 -34.6316     105 -34.6678
     106 -34.3309     107 -34.4991     108 -34.5665     109 -34.4526     110 -34.5177
     111 -34.8145     112 -34.1123     113 -41.7261     114 -41.5439     115 -41.8841
     116 -42.1359     117 -41.9174     118 -41.5048     119 -41.8675     120 -41.9668
     121 -41.7261     122 -41.5439     123 -41.8840     124 -42.1359     125 -41.9174
     126 -41.5049     127 -41.8675     128 -41.9668     129 -41.7261     130 -41.5439
     131 -41.8840     132 -42.1359     133 -41.9174     134 -41.5049     135 -41.8675
     136 -41.9669     137 -41.7261     138 -41.5439     139 -41.8841     140 -42.1359
     141 -41.9174     142 -41.5048     143 -41.8675     144 -41.9668     145 -91.1533
     146 -91.1097     147 -91.1902     148 -91.2297     149 -91.1535     150 -91.1103
     151 -91.1903     152 -91.2296     153 -91.1542     154 -91.1106     155 -91.1906
     156 -91.2295     157 -91.1535     158 -91.1101     159 -91.1898     160 -91.2294
     161 -49.6889     162 -50.6767     163 -50.2008     164 -50.3944     165 -50.4406
     166 -50.2403     167 -50.5150     168 -50.3355     169 -50.4028     170 -50.4994
     171 -49.6889     172 -50.6767     173 -50.2008     174 -50.3944     175 -50.4406
     176 -50.2403     177 -50.5150     178 -50.3355     179 -50.4028     180 -50.4994
     181 -49.6889     182 -50.6767     183 -50.2008     184 -50.3944     185 -50.4406
     186 -50.2403     187 -50.5150     188 -50.3355     189 -50.4028     190 -50.4994
     191 -49.6889     192 -50.6767     193 -50.2008     194 -50.3944     195 -50.4406
     196 -50.2403     197 -50.5150     198 -50.3355     199 -50.4028     200 -50.4994
```

#### The Ca-on-Mg antisite at 0

VASP's energies, step by step, were these.

```
   1 F= -.10600908E+04 E0= -.10600908E+04  d E =-.465723E-16
   1 F= -.10601150E+04 E0= -.10601150E+04  d E =-.106012E+04
   2 F= -.10601512E+04 E0= -.10601512E+04  d E =-.106015E+04
   3 F= -.10601498E+04 E0= -.10601498E+04  d E =-.106015E+04
   4 F= -.10601631E+04 E0= -.10601631E+04  d E =-.106016E+04
   5 F= -.10601602E+04 E0= -.10601602E+04  d E =-.106016E+04
   6 F= -.10601676E+04 E0= -.10601676E+04  d E =-.106017E+04
   7 F= -.10601669E+04 E0= -.10601669E+04  d E =-.106017E+04
   8 F= -.10601690E+04 E0= -.10601690E+04  d E =-.106017E+04
   1 F= -.10601692E+04 E0= -.10601692E+04  d E =-.652100E-58

  free  energy   TOTEN  =     -1060.16922483 eV
  energy  without entropy=    -1060.16922483  energy(sigma->0) =    -1060.16922483
```

The difference from the perfect cell is −1060.1692 − (−1056.4427) = −3.726 eV. So the formation energy changes by (−3.726) − (−3.722) = 0.00 eV. The relaxation took 22 min of wall time on 16 CPU cores.

#### The Mg-on-Ca antisite at 0

VASP's energies, step by step, were these.

```
   1 F= -.10522852E+04 E0= -.10522852E+04  d E =-.115853E-11
   1 F= -.10522883E+04 E0= -.10522883E+04  d E =-.105229E+04
   2 F= -.10523068E+04 E0= -.10523068E+04  d E =-.105231E+04
   3 F= -.10523066E+04 E0= -.10523066E+04  d E =-.105231E+04
   4 F= -.10523141E+04 E0= -.10523141E+04  d E =-.105231E+04
   5 F= -.10523120E+04 E0= -.10523120E+04  d E =-.105231E+04
   6 F= -.10523159E+04 E0= -.10523159E+04  d E =-.105232E+04
   1 F= -.10523151E+04 E0= -.10523151E+04  d E =-.115928E-11

  free  energy   TOTEN  =     -1052.31510908 eV
  energy  without entropy=    -1052.31510908  energy(sigma->0) =    -1052.31510908
```

The difference from the perfect cell is −1052.3151 − (−1056.4427) = 4.128 eV. So the formation energy changes by (4.128) − (4.140) = −0.01 eV. The relaxation took 24 min of wall time on 16 CPU cores.

The tables and diagrams keep the smaller cell's energies, so that all the defects are treated alike.

### Equilibrium

A charge state's concentration is its sites per cm³ times exp(−E_f/kT), held below the number of sites, which a defect's charges share, and the Fermi level is where all charges cancel. Different defects don't compete for a site. Only the chosen site and its equivalents are counted. The entropy of vibrations and of spins is left out, as are clusters of defects. Free carriers follow Boltzmann's statistics in one parabolic valley, whose mass comes from the curvatures along x, y and z at the band's very edge. Those are taken from the calculation that relaxed the crystal. In a band this undercounts the states, and so the carriers, if there are several valleys, other bands near the edge, or a heavy direction between the axes. For holes the inverse masses along x, y and z are 0.724, 0.672 and 0.514, so the mass is (1² × 1.38 × 1.49 × 1.95)^(1/3) = 1.59, where the first factor is the edge's degeneracy. For electrons the inverse masses along x, y and z are 0.625, 0.630 and 0.667, so the mass is (1² × 1.60 × 1.59 × 1.50)^(1/3) = 1.56, where the first factor is the edge's degeneracy. A band then offers 2(2πmkT/h²)^(3/2) states, which at 600 K is 1.4×10²⁰ cm⁻³ for holes and 1.4×10²⁰ cm⁻³ for electrons. The temperatures are chosen to show the trend, and aren't a recipe for growth. The crystal may not survive the higher ones.

#### S-rich

|  | 450 K | 600 K | 750 K | 900 K | E_f at 600 K (eV) |
|---|---|---|---|---|---|
| Fermi level (eV) | 2.31 | 2.31 | 2.31 | 2.32 |  |
| Mg-on-Ca antisite at 0 (cm⁻³) | 2.1×10¹⁹ | 6.0×10¹⁹ | 1.1×10²⁰ | 1.7×10²⁰ | 0.17 |
| Ca-on-Mg antisite at 0 (cm⁻³) | 2.7×10¹⁸ | 1.3×10¹⁹ | 3.4×10¹⁹ | 6.4×10¹⁹ | 0.25 |
| H interstitial at −1 (cm⁻³) | 4.4×10¹⁷ | 3.5×10¹⁸ | 1.2×10¹⁹ | 2.7×10¹⁹ | 0.32 |
| H vacancy at +1 (cm⁻³) | 4.4×10¹⁷ | 3.4×10¹⁸ | 1.1×10¹⁹ | 2.6×10¹⁹ | 0.32 |
| H-on-S antisite at +1 (cm⁻³) | 3.2×10¹⁵ | 8.5×10¹⁶ | 6.0×10¹⁷ | 2.2×10¹⁸ | 0.51 |
| S-on-H antisite at −1 (cm⁻³) | 1.5×10¹⁴ | 8.6×10¹⁵ | 9.9×10¹⁶ | 5.1×10¹⁷ | 0.63 |
| H interstitial at +1 (cm⁻³) | 2.8×10¹¹ | 7.7×10¹³ | 2.2×10¹⁵ | 2.0×10¹⁶ | 0.87 |
| Mg vacancy at −2 (cm⁻³) | 2.8×10⁹ | 2.5×10¹² | 1.5×10¹⁴ | 2.3×10¹⁵ | 1.05 |
| Ca vacancy at −2 (cm⁻³) | 3.8×10⁸ | 5.5×10¹¹ | 4.5×10¹³ | 8.4×10¹⁴ | 1.13 |
| S interstitial at −2 (cm⁻³) | 4.2×10⁵ | 3.4×10⁹ | 7.6×10¹¹ | 2.8×10¹³ | 1.39 |
| Mg vacancy at 0 (cm⁻³) | 4.5×10⁴ | 6.2×10⁸ | 1.9×10¹¹ | 8.6×10¹² | 1.48 |
| H interstitial at 0 (cm⁻³) | 3.3×10⁴ | 5.0×10⁸ | 1.6×10¹¹ | 7.3×10¹² | 1.49 |
| S interstitial at 0 (cm⁻³) | 4.0×10³ | 1.0×10⁸ | 4.4×10¹⁰ | 2.5×10¹² | 1.57 |
| S vacancy at +2 (cm⁻³) | 3.8×10³ | 9.5×10⁷ | 4.1×10¹⁰ | 2.3×10¹² | 1.58 |
| Free holes (cm⁻³) | under 1 | 5.2×10⁰ | 5.5×10⁴ | 2.8×10⁷ |  |
| Free electrons (cm⁻³) | 1.3×10⁴ | 1.8×10⁸ | 6.1×10¹⁰ | 3.1×10¹² |  |
| Fermi level after cooling to 300 K (eV) | 2.22 | 2.18 | 2.15 | 2.13 |  |
| Free holes after cooling (cm⁻³) | under 1 | under 1 | under 1 | under 1 |  |
| Free electrons after cooling (cm⁻³) | under 1 | under 1 | under 1 | under 1 |  |

For example, the Mg-on-Ca antisite at 0 has 1.6×10²¹ sites per cm³, and at 600 K it costs 0.169 eV, where kT is 0.0517 eV. That gives 6.0×10¹⁹ cm⁻³.

The neutrality was solved again 300 times, with each formation energy drawn independently from its error bar. The middle 68% of those put the Fermi level at 600 K at 2.28 to 2.35 eV and the Mg-on-Ca antisite at 0 at 5.0×10¹⁹ to 7.1×10¹⁹ cm⁻³, and after cooling gave under 1 free holes and under 1 free electrons per cm³.

When S-rich, the Mg-on-Ca antisite at 0 fills 4% of the sites equivalent to its own at 600 K, which is beyond the dilute limit, so the figures only show that such disorder is easy.

#### S-poor

|  | 450 K | 600 K | 750 K | 900 K | E_f at 600 K (eV) |
|---|---|---|---|---|---|
| Fermi level (eV) | 2.74 | 2.74 | 2.74 | 2.74 |  |
| Mg-on-Ca antisite at 0 (cm⁻³) | 2.1×10¹⁹ | 6.0×10¹⁹ | 1.1×10²⁰ | 1.7×10²⁰ | 0.17 |
| Ca-on-Mg antisite at 0 (cm⁻³) | 2.7×10¹⁸ | 1.3×10¹⁹ | 3.4×10¹⁹ | 6.4×10¹⁹ | 0.25 |
| H interstitial at −1 (cm⁻³) | 4.4×10¹⁷ | 3.5×10¹⁸ | 1.2×10¹⁹ | 2.7×10¹⁹ | 0.32 |
| H vacancy at +1 (cm⁻³) | 4.4×10¹⁷ | 3.4×10¹⁸ | 1.1×10¹⁹ | 2.6×10¹⁹ | 0.32 |
| H-on-S antisite at +1 (cm⁻³) | 3.2×10¹⁵ | 8.5×10¹⁶ | 6.1×10¹⁷ | 2.2×10¹⁸ | 0.51 |
| S-on-H antisite at −1 (cm⁻³) | 1.5×10¹⁴ | 8.5×10¹⁵ | 9.9×10¹⁶ | 5.1×10¹⁷ | 0.63 |
| H vacancy at −1 (cm⁻³) | 3.0×10⁹ | 2.6×10¹² | 1.5×10¹⁴ | 2.3×10¹⁵ | 1.05 |
| Mg vacancy at −2 (cm⁻³) | 2.8×10⁹ | 2.5×10¹² | 1.5×10¹⁴ | 2.3×10¹⁵ | 1.05 |
| S vacancy at 0 (cm⁻³) | 4.6×10⁸ | 6.3×10¹¹ | 4.8×10¹³ | 8.7×10¹⁴ | 1.12 |
| Ca vacancy at −2 (cm⁻³) | 3.7×10⁸ | 5.5×10¹¹ | 4.4×10¹³ | 8.3×10¹⁴ | 1.13 |
| S interstitial at −2 (cm⁻³) | 4.2×10⁵ | 3.4×10⁹ | 7.5×10¹¹ | 2.8×10¹³ | 1.39 |
| S vacancy at +1 (cm⁻³) | 9.0×10⁴ | 1.0×10⁹ | 2.8×10¹¹ | 1.2×10¹³ | 1.45 |
| S vacancy at +2 (cm⁻³) | 3.8×10³ | 9.6×10⁷ | 4.1×10¹⁰ | 2.3×10¹² | 1.58 |
| H interstitial at +1 (cm⁻³) | 9.1×10¹ | 5.9×10⁶ | 4.5×10⁹ | 3.7×10¹¹ | 1.72 |
| Free holes (cm⁻³) | under 1 | under 1 | 7.9×10¹ | 1.2×10⁵ |  |
| Free electrons (cm⁻³) | 7.0×10⁸ | 6.5×10¹¹ | 4.3×10¹³ | 7.3×10¹⁴ |  |
| Fermi level after cooling to 300 K (eV) | 2.86 | 2.92 | 2.96 | 2.98 |  |
| Free holes after cooling (cm⁻³) | under 1 | under 1 | under 1 | under 1 |  |
| Free electrons after cooling (cm⁻³) | 1.2×10⁵ | 1.3×10⁶ | 5.5×10⁶ | 1.4×10⁷ |  |

For example, the Mg-on-Ca antisite at 0 has 1.6×10²¹ sites per cm³, and at 600 K it costs 0.169 eV, where kT is 0.0517 eV. That gives 6.0×10¹⁹ cm⁻³.

The neutrality was solved again 300 times, with each formation energy drawn independently from its error bar. The middle 68% of those put the Fermi level at 600 K at 2.70 to 2.77 eV and the Mg-on-Ca antisite at 0 at 5.0×10¹⁹ to 7.1×10¹⁹ cm⁻³, and after cooling gave under 1 free holes and 3.0×10⁵ to 6.7×10⁶ free electrons per cm³.

When S-poor, the Mg-on-Ca antisite at 0 fills 4% of the sites equivalent to its own at 600 K, which is beyond the dilute limit, so the figures only show that such disorder is easy.

In cooling, each kind of defect keeps the number that it had when hot, and only its charge changes.

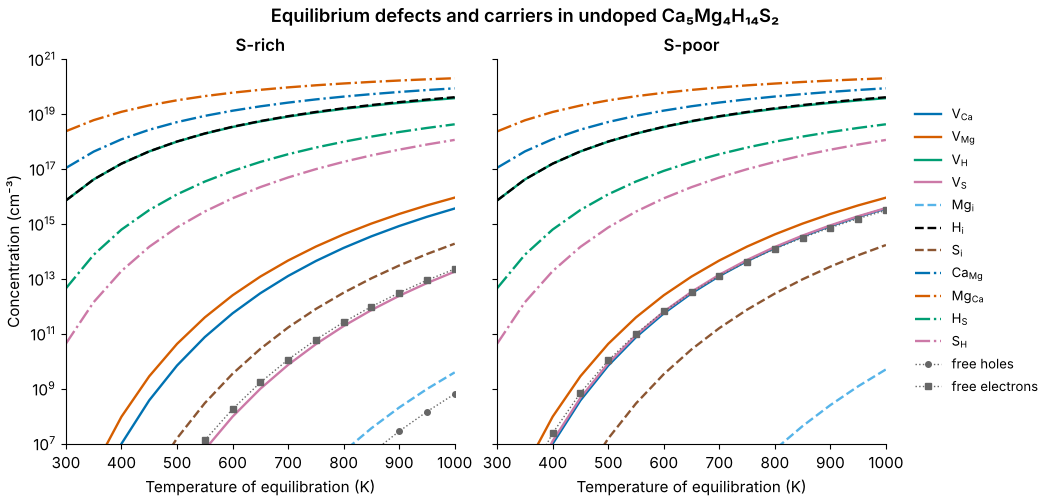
The concentrations of defects, summed over their charge states, and of carriers, if the crystal reaches equilibrium at each temperature. The formation energies and chemical potentials are those at 0 K. Two defects that compensate each other have nearly the same curve, so one can hide the other. What stays below the axis is left out.

#### With the masses of the whole bands

The calculation of the carriers' transport fitted the whole of its own r²SCAN bands, and gave density-of-states masses at 300 K of 1.44 for holes and 3.78 for electrons. Such masses change with the temperature, but held at those values they make 2(2πmkT/h²)^(3/2) at 600 K 1.2×10²⁰ and 5.2×10²⁰ cm⁻³. Solving the neutrality again with them shows how much the masses matter.

| Condition | Fermi level at 600 K (eV) | Free holes (cm⁻³) | Free electrons (cm⁻³) | Holes after cooling (cm⁻³) | Electrons after cooling (cm⁻³) |
|---|---|---|---|---|---|
| S-rich | 2.31 | 4.5×10⁰ | 6.8×10⁸ | under 1 | under 1 |
| S-poor | 2.74 | under 1 | 2.5×10¹² | under 1 | 5.7×10⁶ |

Everything else here keeps the masses at the edges.

### Limits on doping

Doping moves the Fermi level towards a band, which makes the defects of opposite sign cheaper, and it stops where one of them costs nothing. Each limit is taken at the point of the chemical potentials' region that favours it most, which a linear programme finds, and which can lie between corners. For p-type doping that is Δμ = −2.07 eV for Ca, −0.82 eV for Mg, 0.03 eV for H and −2.81 eV for S. For n-type doping that is Δμ = −1.22 eV for Ca, 0.03 eV for Mg, −0.40 eV for H and −3.65 eV for S. Even under the best conditions for p-type doping, the H vacancy at +1 costs nothing once the Fermi level falls to 1.99 eV, which is 1.99 eV short of the valence band. Even under the best conditions for n-type doping, the H interstitial at −1 costs nothing once the Fermi level rises to 3.06 eV, which is 0.67 eV short of the conduction band. This says nothing of whether a suitable dopant exists.

### Limits

The supercell has 100 atoms. In 200 atoms the energy changed by 0.00 eV for the Ca-on-Mg antisite at 0 and −0.01 eV for the Mg-on-Ca antisite at 0. Each kind was calculated on one site, from one start for each charge, except for the few that were started again, where the lowest corrected formation energy counts. Clusters and impurities are left out, so the commonest defect is only that among defects of single atoms. The error bars cover the k-points, the charge correction and the unfinished relaxation, and leave out the cell's size, the functional and any lower minimum that no start found. The two functionals put the valence and conduction edges 0.36 and 0.25 eV apart. A level's distance from an edge depends on the functional by at least that much, and by more for any that gives a wider gap than HSE06. A level outside the semilocal gap is in the gap only by that shift, and may really be shallow. Charges beyond those listed weren't tried. Semilocal DFT tends to bind holes too weakly.

## Dopants in polymorph F1 of Ca₅Mg₄H₁₄S₂

### The set-up

A dopant is useful if it takes a site as an ion of another charge, and leaves its spare electron or hole in a band. For each of the crystal's ions, the ion of one charge more or less that is nearest to it in tabulated radius, from a list of common dopants, was tried where one was near enough.

The supercell of 100 atoms, the settings of VASP's r²SCAN+rVV10, the formation energy and the crystal's chemical potentials are those of the native point defects. There the perfect cell's energy was −528.1602 eV, and HSE06's band edges gave E_v = 1.150 eV and a gap of 3.73 eV.

### The dopants' chemical potentials

Each dopant is as rich as it can be without forming its pure element, or one of a few of its binaries with the crystal's elements. Unlike the crystal's own competing phases, these keep their calculated energies. Its other compounds weren't calculated, and any that form first would raise its formation energy, so these values favour dissolving it. The transition levels don't depend on that. A substitute was tried ionised and neutral, and with one more carrier if the neutral one kept its first, since two carriers together can be cheaper than one.

VASP's last line for each pure dopant is this, with the cell that it's for.

```
Na1     1 F= -.32809312E+01 E0= -.32800876E+01  d E =-.168714E-02
Sc2     1 F= -.22179520E+02 E0= -.22170399E+02  d E =-.182421E-01
Cl4     1 F= -.23795499E+02 E0= -.23795499E+02  d E =-.137388E-20
La2     1 F= -.59029349E+02 E0= -.59020514E+02  d E =-.176698E-01
Li1     1 F= -.23163638E+01 E0= -.23147652E+01  d E =-.319722E-02
P4      1 F= -.35570769E+02 E0= -.35570769E+02  d E =-.110879E-23
```

So for each atom they have −3.2801 eV for Na, −11.0852 eV for Sc, −5.9489 eV for Cl, −29.5103 eV for La, −2.3148 eV for Li and −8.8927 eV for P.

For the binaries it printed these.

```
Na1H1       1 F= -.73038129E+01 E0= -.73038129E+01  d E =-.294112E-77
Na2S1       1 F= -.18264847E+02 E0= -.18264847E+02  d E =-.505576E-15
Na4S4       1 F= -.52748846E+02 E0= -.52748846E+02  d E =-.160614E-51
Sc2H6       1 F= -.47555041E+02 E0= -.47554186E+02  d E =-.171066E-02
Sc1H2       1 F= -.20214695E+02 E0= -.20213524E+02  d E =-.234108E-02
Sc8S12      1 F= -.22729075E+03 E0= -.22729075E+03  d E =-.243809E-16
Sc1S1       1 F= -.23231972E+02 E0= -.23229250E+02  d E =-.544438E-02
Ca2Cl4      1 F= -.53142419E+02 E0= -.53142419E+02  d E =-.490418E-52
Mg1Cl2      1 F= -.22166382E+02 E0= -.22166382E+02  d E =-.103048E-20
La1H3       1 F= -.42597595E+02 E0= -.42597595E+02  d E =-.118804E-07
La4H10      1 F= -.16266106E+03 E0= -.16265558E+03  d E =-.109497E-01
La1H2       1 F= -.38638604E+02 E0= -.38636273E+02  d E =-.466174E-02
La8S12      1 F= -.38147722E+03 E0= -.38147722E+03  d E =-.763456E-13
La6S8       1 F= -.27522786E+03 E0= -.27519692E+03  d E =-.618882E-01
La4S8       1 F= -.20726626E+03 E0= -.20726626E+03  d E =-.500716E-26
Li1H1       1 F= -.66801921E+01 E0= -.66801921E+01  d E =-.100035E-18
Li2S1       1 F= -.17020667E+02 E0= -.17020667E+02  d E =-.750138E-12
Ca9P6       1 F= -.13389615E+03 E0= -.13389615E+03  d E =-.230799E-46
Ca6P6       1 F= -.10910102E+03 E0= -.10910102E+03  d E =-.721997E-38
Ca5P8       1 F= -.11893901E+03 E0= -.11893901E+03  d E =-.253062E-29
Mg3P2       1 F= -.33781056E+02 E0= -.33781056E+02  d E =-.444549E-13
Mg2P8       1 F= -.83212256E+02 E0= -.83212256E+02  d E =-.250634E-24
```

A binary D_m X_n with a formation energy ΔH from the pure elements allows at most Δμ(D) = (ΔH − n Δμ(X))/m.

| Binary | ΔH (eV for its formula) | Most Δμ of the dopant, S-rich (eV) | Most Δμ of the dopant, S-poor (eV) |
|---|---|---|---|
| NaH | −0.63 | −0.65 | −0.23 |
| Na₂S | −3.83 | −0.51 | −0.09 |
| NaS | −2.03 | 0.77 | 1.62 |
| ScH₃ | −2.50 | −2.58 | −1.31 |
| ScH₂ | −2.33 | −2.39 | −1.54 |
| Sc₂S₃ | −11.02 | −1.30 | −0.03 |
| ScS | −4.27 | −1.46 | −0.62 |
| CaCl₂ | −7.92 | −2.93 | −3.35 |
| MgCl₂ | −6.24 | −2.71 | −3.13 |
| LaH₃ | −2.90 | −2.97 | −1.70 |
| La₂H₅ | −5.32 | −2.73 | −1.67 |
| LaH₂ | −2.33 | −2.38 | −1.54 |
| La₂S₃ | −12.72 | −2.15 | −0.88 |
| La₃S₄ | −17.56 | −2.11 | −0.98 |
| LaS₂ | −6.55 | −0.94 | 0.75 |
| LiH | −0.97 | −0.99 | −0.57 |
| Li₂S | −4.52 | −0.86 | −0.43 |
| Ca₃P₂ | −6.59 | −0.19 | −1.47 |
| CaP | −2.54 | −0.47 | −1.32 |
| Ca₅P₈ | −14.04 | −0.46 | −0.99 |
| Mg₃P₂ | −3.91 | −0.73 | −2.00 |
| MgP₄ | −2.01 | −0.30 | −0.51 |

The lowest limit counts, and the pure element's is 0.

| Dopant | Δμ, S-rich (eV) | Δμ, S-poor (eV) |
|---|---|---|
| Na | −0.65, by NaH | −0.23, by NaH |
| Sc | −2.58, by ScH₃ | −1.54, by ScH₂ |
| Cl | −2.93, by CaCl₂ | −3.35, by CaCl₂ |
| La | −2.97, by LaH₃ | −1.70, by LaH₃ |
| Li | −0.99, by LiH | −0.57, by LiH |
| P | −0.73, by Mg₃P₂ | −2.00, by Mg₃P₂ |

### Choosing each dopant's site

Each was first relaxed on every distinct site, neutral, in the potential PET-MAD, which returned these energies in eV. A star marks a relaxation that hadn't ended. An element's distinct sites are numbered, and so are the voids between the atoms, the widest first.

| Dopant | Sites |
|---|---|
| Na-on-Ca substitute | Ca1 −376.146; Ca2 −376.267; Ca3 −376.056; Ca4 −376.271; Ca5 −376.144; Ca6 −376.312; Ca7 −376.232; Ca8 −375.984; Ca9 −376.278; Ca10 −376.139 |
| Sc-on-Mg substitute | Mg1 −383.637; Mg2 −383.265; Mg3 −383.174; Mg4 −383.233; Mg5 −383.185; Mg6 −383.558; Mg7 −383.161; Mg8 −383.246 |
| Cl-on-S substitute | S1 −376.387; S2 −376.653; S3 −376.342; S4 −376.488 |
| La-on-Ca substitute | Ca1 −382.020; Ca2 −382.565; Ca3 −382.481; Ca4 −382.130; Ca5 −382.579; Ca6 −382.221; Ca7 −382.591; Ca8 −382.712; Ca9 −382.115; Ca10 −382.687 |
| Li-on-Mg substitute | Mg1 −378.530; Mg2 −378.602; Mg3 −378.627; Mg4 −378.841; Mg5 −378.728; Mg6 −378.510; Mg7 −378.624; Mg8 −378.812 |
| P-on-S substitute | S1 −377.799; S2 −377.829; S3 −377.856; S4 −377.901 |

Together these 44 relaxations took 2 min of wall time on 60 CPU cores.

### The dopants, one by one

Each cell's orbitals, correction and error bar are found as for the native defects.

#### The Na-on-Ca substitute, on site Ca6

##### Charge 0

VASP printed this energy after each step of the relaxation, in eV, and then these last iterations.

```
   1 F= -.52105696E+03 E0= -.52105696E+03  d E =-.801873E-07  mag=     0.9998
   1 F= -.52121240E+03 E0= -.52121240E+03  d E =-.521212E+03  mag=     1.0000
   2 F= -.52133579E+03 E0= -.52133579E+03  d E =-.521336E+03  mag=     1.0000
   3 F= -.52133261E+03 E0= -.52133261E+03  d E =-.521333E+03  mag=     1.0000
   4 F= -.52136393E+03 E0= -.52136393E+03  d E =-.521364E+03  mag=     1.0000
   5 F= -.52135919E+03 E0= -.52135919E+03  d E =-.521359E+03  mag=     1.0000
   6 F= -.52137888E+03 E0= -.52137888E+03  d E =-.521379E+03  mag=     1.0000
   7 F= -.52137913E+03 E0= -.52137913E+03  d E =-.521379E+03  mag=     1.0000
   8 F= -.52138216E+03 E0= -.52138216E+03  d E =-.521382E+03  mag=     1.0000
   1 F= -.52138275E+03 E0= -.52138275E+03  d E =-.251180E-11  mag=     1.0000

       N       E                     dE             d eps       ncg     rms          rms(c)
DAV:   1    -0.521491257588E+03   -0.52149E+03   -0.26909E+00   832   0.529E+00    0.193E+00
DAV:   2    -0.521403352871E+03    0.87905E-01   -0.27007E-01   752   0.192E+00    0.802E-01
DAV:   3    -0.521381038750E+03    0.22314E-01   -0.12672E-01   784   0.128E+00    0.231E-01
DAV:   4    -0.521382713367E+03   -0.16746E-02   -0.22299E-02   784   0.385E-01    0.193E-01
DAV:   5    -0.521382751630E+03   -0.38263E-04   -0.16246E-03   864   0.106E-01
   1 F= -.52138275E+03 E0= -.52138275E+03  d E =-.251180E-11  mag=     1.0000

  free  energy   TOTEN  =      -521.38275163 eV
  energy  without entropy=     -521.38275163  energy(sigma->0) =     -521.38275163
```

It started from PET-MAD's structure, with the bonds round one or two ions bent to hold the extra charge, slightly shaken. In 10 steps F fell by 0.33 eV, E0 ended at −521.3827 eV, and the largest force ended at 0.043 eV/Å. The cell's moment is 1.00 μB. The relaxation and the second sampling of k took 19 min of wall time on 16 CPU cores.

Its atoms are H 1 to 56, Na 57, Mg 58 to 73, S 74 to 81 and Ca 82 to 100. These are the relaxed atoms nearest to the defect, and any others that moved far or hold much spin, with the moments that VASP found in their spheres.

| Atom | From the defect (Å) | Offset x, y, z (Å) | Moved (Å) | Moment (μB) |
|---|---|---|---|---|
| Na57 (the defect's) | 0.00 | 0.00 0.00 0.00 | 0.02 | 0.00 |
| H41 | 2.20 | −1.78 1.28 −0.21 | 0.02 | 0.00 |
| H55 | 2.24 | 1.82 1.26 −0.32 | 0.01 | 0.00 |
| H45 | 2.26 | 0.03 1.60 1.59 | 0.03 | 0.00 |
| H25 | 2.47 | −0.06 0.87 −2.31 | 0.12 | 0.00 |
| H24 | 2.48 | 0.02 −1.18 2.18 | 0.13 | 0.02 |
| S80 | 2.81 | 1.85 −1.71 −1.23 | 0.02 | 0.01 |
| S78 | 2.81 | −1.82 −1.75 −1.24 | 0.03 | 0.01 |
| H14 | 2.87 | −2.30 −0.38 1.68 | 0.11 | 0.03 |
| H28 | 2.88 | 2.33 −0.36 1.67 | 0.10 | 0.03 |
| Mg70 | 3.14 | 0.03 0.53 3.10 | 0.07 | 0.00 |
| Mg61 | 3.22 | 1.74 1.72 −2.09 | 0.12 | 0.00 |
| Mg65 | 3.22 | −1.74 1.91 −1.93 | 0.08 | 0.00 |
| Ca90 | 3.57 | −1.80 −2.54 1.76 | 0.05 | 0.00 |

VASP's levels round the last filled one were these, in eV.

```
 spin component 1
 k-point     1 :       0.2300   -0.2720   -0.3750
  band No.  band energies     occupation
    162       0.7838      1.00000
    163       0.8226      1.00000
    164       0.8541      1.00000
    165       0.8946      1.00000
    166       1.0441      1.00000
    167       1.3451      1.00000
    168       4.5419      0.00000
    169       4.7705      0.00000
    170       4.8152      0.00000
    171       4.8701      0.00000
    172       4.9747      0.00000
    173       5.0106      0.00000
 spin component 2
 k-point     1 :       0.2300   -0.2720   -0.3750
  band No.  band energies     occupation
    161       0.7573      1.00000
    162       0.8443      1.00000
    163       0.8654      1.00000
    164       0.9200      1.00000
    165       0.9608      1.00000
    166       1.2629      1.00000
    167       1.5758      0.00000
    168       4.5523      0.00000
    169       4.7809      0.00000
    170       4.8303      0.00000
    171       4.8836      0.00000
    172       4.9904      0.00000
```

The mean potential at the atoms differs from the perfect cell's so that +0.097 eV is added to each, and the perfect cell's highest filled level, 1.406 eV, is taken away. The shares are from VASP's projections on the atoms.

| Spin | Band | Level (eV) | Filling | Atoms spanned | Largest shares |
|---|---|---|---|---|---|
| up | 167 | 0.04 | 1.00 | 38.1 | H2 7%, H30 7%, S75 4% |
| up | 168 | 3.23 | 0.00 | 12.4 | Ca95 15%, Ca99 14%, Ca90 12% |
| down | 166 | −0.05 | 1.00 | 25.8 | H30 11%, H2 10%, H14 5% |
| down | 167 | 0.27 | 0.00 | 30.4 | H2 9%, H30 9%, H28 4% |

The orbital that holds the hole, or part of it, spans 30.4 atoms and lies near the valence band's edge, so the hole has gone to the band. From this start the defect doesn't localise that carrier, so this isn't counted as a charge state of its own. The carrier is taken as free, which leaves out any weaker binding.

##### Charge −1

VASP printed this energy after each step of the relaxation, in eV, and then these last iterations.

```
   1 F= -.51964245E+03 E0= -.51964245E+03  d E =-.207229E-47
   1 F= -.51945364E+03 E0= -.51945364E+03  d E =-.519454E+03
   2 F= -.51985423E+03 E0= -.51985423E+03  d E =-.519854E+03
   3 F= -.51982977E+03 E0= -.51982977E+03  d E =-.519830E+03
   4 F= -.51991700E+03 E0= -.51991700E+03  d E =-.519917E+03
   5 F= -.51991000E+03 E0= -.51991000E+03  d E =-.519910E+03
   6 F= -.51993140E+03 E0= -.51993140E+03  d E =-.519931E+03
   7 F= -.51992882E+03 E0= -.51992882E+03  d E =-.519929E+03
   8 F= -.51993448E+03 E0= -.51993448E+03  d E =-.519934E+03
   9 F= -.51993443E+03 E0= -.51993443E+03  d E =-.519934E+03
  10 F= -.51993585E+03 E0= -.51993585E+03  d E =-.519936E+03
   1 F= -.51993627E+03 E0= -.51993627E+03  d E =-.782113E-21

       N       E                     dE             d eps       ncg     rms          rms(c)
DAV:   1    -0.520031086255E+03   -0.52003E+03   -0.23175E+00   408   0.489E+00    0.160E+00
DAV:   2    -0.519955404656E+03    0.75682E-01   -0.23444E-01   372   0.175E+00    0.698E-01
DAV:   3    -0.519934870710E+03    0.20534E-01   -0.10863E-01   392   0.120E+00    0.204E-01
DAV:   4    -0.519936289972E+03   -0.14193E-02   -0.20530E-02   408   0.359E-01    0.161E-01
DAV:   5    -0.519936273135E+03    0.16837E-04   -0.83324E-04   360   0.792E-02
   1 F= -.51993627E+03 E0= -.51993627E+03  d E =-.782113E-21

  free  energy   TOTEN  =      -519.93627314 eV
  energy  without entropy=     -519.93627314  energy(sigma->0) =     -519.93627314
```

At this charge every ion could keep its nominal one. It started from the perfect crystal's positions, slightly shaken. In 12 steps F fell by 0.29 eV, E0 ended at −519.9363 eV, and the largest force ended at 0.026 eV/Å. Its electrons are even in number, and this run had no unpaired spins. The relaxation and the second sampling of k took 14 min of wall time on 16 CPU cores.

Its atoms are H 1 to 56, Na 57, Mg 58 to 73, S 74 to 81 and Ca 82 to 100. These are the relaxed atoms nearest to the defect, and any others that moved far.

| Atom | From the defect (Å) | Offset x, y, z (Å) | Moved (Å) |
|---|---|---|---|
| Na57 (the defect's) | 0.00 | 0.00 0.00 0.00 | 0.02 |
| H41 | 2.21 | −1.78 1.29 −0.21 | 0.03 |
| H55 | 2.24 | 1.82 1.27 −0.31 | 0.02 |
| H45 | 2.26 | 0.03 1.61 1.58 | 0.04 |
| H24 | 2.42 | 0.02 −1.14 2.13 | 0.07 |
| H25 | 2.47 | −0.06 0.88 −2.31 | 0.13 |
| S80 | 2.80 | 1.85 −1.70 −1.24 | 0.01 |
| S78 | 2.81 | −1.81 −1.74 −1.26 | 0.02 |
| H14 | 2.89 | −2.35 −0.40 1.65 | 0.11 |
| H28 | 2.92 | 2.38 −0.38 1.64 | 0.11 |
| Mg70 | 3.14 | 0.03 0.53 3.09 | 0.08 |
| Mg61 | 3.22 | 1.74 1.75 −2.07 | 0.10 |
| Mg65 | 3.23 | −1.74 1.93 −1.91 | 0.07 |
| Ca90 | 3.58 | −1.81 −2.51 1.79 | 0.04 |

VASP's levels round the last filled one were these, in eV.

```
 k-point     1 :       0.2300   -0.2720   -0.3750
  band No.  band energies     occupation
    162       0.8097      2.00000
    163       0.8307      2.00000
    164       0.8877      2.00000
    165       0.9256      2.00000
    166       1.0990      2.00000
    167       1.3502      2.00000
    168       4.5807      0.00000
    169       4.7595      0.00000
    170       4.8012      0.00000
    171       4.8493      0.00000
    172       4.9502      0.00000
    173       5.0138      0.00000
```

The mean potential at the atoms differs from the perfect cell's so that +0.070 eV is added to each, and the perfect cell's highest filled level, 1.406 eV, is taken away. The shares are from VASP's projections on the atoms.

| Band | Level (eV) | Filling | Atoms spanned | Largest shares |
|---|---|---|---|---|
| 167 | 0.01 | 1.00 | 36.2 | H2 8%, H30 8%, S75 4% |
| 168 | 3.24 | 0.00 | 14.9 | Ca95 14%, Ca99 13%, Ca90 10% |

VASP's potentials at the atoms were these, in eV.

```
       1 -34.2786       2 -34.1119       3 -34.4675       4 -34.4196       5 -34.6096
       6 -34.6823       7 -34.6866       8 -34.5276       9 -35.0158      10 -34.4866
      11 -34.5100      12 -34.7784      13 -34.9320      14 -34.1202      15 -35.0525
      16 -34.2931      17 -34.9696      18 -34.4374      19 -34.6060      20 -34.7501
      21 -34.7924      22 -34.4742      23 -34.5207      24 -34.4067      25 -34.3933
      26 -34.6346      27 -34.9239      28 -34.1146      29 -34.3019      30 -34.1014
      31 -34.4794      32 -34.3990      33 -34.7231      34 -34.7325      35 -34.6946
      36 -34.4465      37 -35.0956      38 -34.3198      39 -34.5461      40 -34.7223
      41 -34.4907      42 -34.2015      43 -35.1022      44 -34.2942      45 -34.4690
      46 -34.4630      47 -34.5775      48 -34.7225      49 -34.8114      50 -34.3346
      51 -34.5621      52 -34.6739      53 -34.5281      54 -34.6356      55 -34.4950
      56 -34.1990      57 -51.1913      58 -41.7681      59 -41.6652      60 -42.0012
      61 -42.1394      62 -42.0676      63 -41.6498      64 -41.9223      65 -41.9506
      66 -41.7556      67 -41.6842      68 -41.9640      69 -42.2693      70 -41.8627
      71 -41.6275      72 -41.9383      73 -42.1073      74 -91.2460      75 -91.1521
      76 -91.2936      77 -91.2791      78 -91.0679      79 -91.1637      80 -91.0867
      81 -91.3113      82 -49.7381      83 -50.8155      84 -50.3493      85 -50.4441
      86 -50.5586      87 -50.3766      88 -50.6661      89 -50.4363      90 -50.4574
      91 -50.5862      92 -49.7314      93 -50.6616      94 -50.3134      95 -50.4956
      96 -50.5081      97 -50.5305      98 -50.4484      99 -50.4907     100 -50.5963
```

The point-charge model gives +0.139 eV for the images. Beyond 5.21 Å the 52 far atoms' potentials differ from the model's by +0.069 V, with a scatter of 0.023 V. So E_corr = 0.139 − (−1)(0.069) = +0.209 eV.

E_defect − E_perfect = −519.9363 − (−528.1602) = 8.224 eV.

With the second sampling of k the same atoms gave this.

```
   1 F= -.51991044E+03 E0= -.51991044E+03  d E =-.248553E-18
```

There the difference is −519.9104 − (−528.1459) = 8.235 eV. The error bar is √(0.012² + 0.023² + 0.001²), which is rounded to 0.03 eV.

Against the pure elements, with E_F = 0, E_f = 8.224 + (0.209) + (−6.751) − (−3.280) + (−1)(1.150) = 3.81 ± 0.03 eV. It becomes 3.81 + (−2.07) − (−0.65) = 2.40 eV when S-rich and 3.81 + (−1.22) − (−0.23) = 2.82 eV when S-poor.

##### Its transition levels

Only charge −1 counts as a state of its own, so no level is found.

#### The Sc-on-Mg substitute, on site Mg1

##### Charge +1

VASP printed this energy after each step of the relaxation, in eV, and then these last iterations.

```
   1 F= -.53945927E+03 E0= -.53945927E+03  d E =-.110666E-28
   1 F= -.53910085E+03 E0= -.53910085E+03  d E =-.539101E+03
   2 F= -.53985946E+03 E0= -.53985946E+03  d E =-.539859E+03
   3 F= -.53991044E+03 E0= -.53991044E+03  d E =-.539910E+03
   4 F= -.53996115E+03 E0= -.53996115E+03  d E =-.539961E+03
   5 F= -.53997318E+03 E0= -.53997318E+03  d E =-.539973E+03
   6 F= -.53999791E+03 E0= -.53999791E+03  d E =-.539998E+03
   7 F= -.54001520E+03 E0= -.54001520E+03  d E =-.540015E+03
   8 F= -.54005884E+03 E0= -.54005884E+03  d E =-.540059E+03
   9 F= -.54009463E+03 E0= -.54009463E+03  d E =-.540095E+03
  10 F= -.54011538E+03 E0= -.54011538E+03  d E =-.540115E+03
  11 F= -.54011406E+03 E0= -.54011406E+03  d E =-.540114E+03
  12 F= -.54012507E+03 E0= -.54012507E+03  d E =-.540125E+03
  13 F= -.54012410E+03 E0= -.54012410E+03  d E =-.540124E+03
  14 F= -.54012754E+03 E0= -.54012754E+03  d E =-.540128E+03
  15 F= -.54012729E+03 E0= -.54012729E+03  d E =-.540127E+03
  16 F= -.54012847E+03 E0= -.54012847E+03  d E =-.540128E+03
   1 F= -.54012831E+03 E0= -.54012831E+03  d E =-.807796E-13

       N       E                     dE             d eps       ncg     rms          rms(c)
DAV:   1    -0.540176317001E+03   -0.54018E+03   -0.12461E+00   408   0.401E+00    0.116E+00
DAV:   2    -0.540138039201E+03    0.38278E-01   -0.11979E-01   392   0.143E+00    0.511E-01
DAV:   3    -0.540127829023E+03    0.10210E-01   -0.54996E-02   408   0.953E-01    0.141E-01
DAV:   4    -0.540128343333E+03   -0.51431E-03   -0.96424E-03   448   0.291E-01    0.105E-01
DAV:   5    -0.540128311642E+03    0.31691E-04   -0.54094E-04   272   0.816E-02
   1 F= -.54012831E+03 E0= -.54012831E+03  d E =-.807796E-13

  free  energy   TOTEN  =      -540.12831164 eV
  energy  without entropy=     -540.12831164  energy(sigma->0) =     -540.12831164
```

At this charge every ion could keep its nominal one. It started from the perfect crystal's positions, slightly shaken. In 18 steps F fell by 0.67 eV, E0 ended at −540.1283 eV, and the largest force ended at 0.035 eV/Å. Its electrons are even in number, and this run had no unpaired spins. The relaxation and the second sampling of k took 14 min of wall time on 16 CPU cores.

Its atoms are H 1 to 56, Mg 57 to 71, S 72 to 79, Ca 80 to 99 and Sc 100. These are the relaxed atoms nearest to the defect, and any others that moved far.

| Atom | From the defect (Å) | Offset x, y, z (Å) | Moved (Å) |
|---|---|---|---|
| Sc100 (the defect's) | 0.00 | 0.00 0.00 0.00 | 0.20 |
| H47 | 1.97 | 0.00 −0.44 1.92 | 0.22 |
| H3 | 1.99 | 0.01 1.39 −1.43 | 0.10 |
| H14 | 2.00 | 1.20 −0.68 −1.44 | 0.18 |
| H56 | 2.00 | −1.22 −0.65 −1.44 | 0.18 |
| H30 | 2.00 | −0.01 −2.00 0.05 | 0.17 |
| H38 | 2.01 | 1.86 0.62 0.44 | 0.38 |
| H22 | 2.03 | −1.85 0.70 0.45 | 0.29 |
| H11 | 2.35 | 0.06 1.79 1.53 | 0.94 |
| Ca80 | 3.21 | 0.01 −0.17 −3.21 | 0.05 |
| Ca94 | 3.41 | 1.86 0.68 2.77 | 0.09 |
| Ca89 | 3.43 | −1.85 0.73 2.79 | 0.09 |
| Ca97 | 3.55 | 0.00 −2.71 2.29 | 0.14 |
| Ca93 | 3.61 | −1.82 −2.84 −1.29 | 0.02 |

VASP's levels round the last filled one were these, in eV.

```
 k-point     1 :       0.2300   -0.2720   -0.3750
  band No.  band energies     occupation
    167       0.7652      2.00000
    168       0.8466      2.00000
    169       0.8760      2.00000
    170       0.9596      2.00000
    171       1.0491      2.00000
    172       1.3699      2.00000
    173       4.2101      0.00000
    174       4.6821      0.00000
    175       4.8432      0.00000
    176       4.8786      0.00000
    177       4.9483      0.00000
    178       5.0330      0.00000
```

The mean potential at the atoms differs from the perfect cell's so that −0.027 eV is added to each, and the perfect cell's highest filled level, 1.406 eV, is taken away. The shares are from VASP's projections on the atoms.

| Band | Level (eV) | Filling | Atoms spanned | Largest shares |
|---|---|---|---|---|
| 172 | −0.06 | 1.00 | 25.5 | H2 14%, H28 6%, H42 5% |
| 173 | 2.78 | 0.00 | 1.9 | Sc100 73%, Ca88 3%, Ca93 3% |

VASP's potentials at the atoms were these, in eV.

```
       1 -34.0841       2 -34.0180       3 -34.7033       4 -34.1762       5 -34.4806
       6 -34.4918       7 -34.4850       8 -34.3633       9 -35.0000      10 -34.2962
      11 -34.5176      12 -34.6129      13 -34.7937      14 -34.3771      15 -34.9952
      16 -34.0979      17 -34.7153      18 -34.3125      19 -34.3267      20 -34.5650
      21 -34.6271      22 -34.6837      23 -34.4006      24 -34.5263      25 -34.3338
      26 -34.5116      27 -34.7734      28 -34.0318      29 -34.0910      30 -34.3597
      31 -34.2807      32 -34.2614      33 -34.5036      34 -34.5644      35 -34.5083
      36 -34.3665      37 -34.9029      38 -34.6839      39 -34.4200      40 -34.6427
      41 -34.7923      42 -34.0320      43 -34.9753      44 -34.1133      45 -34.6823
      46 -34.2082      47 -34.6731      48 -34.5574      49 -34.6345      50 -34.2780
      51 -34.4009      52 -34.5290      53 -34.4117      54 -34.4371      55 -34.8360
      56 -34.3702      57 -41.5906      58 -41.4889      59 -41.7901      60 -41.9489
      61 -41.8337      62 -41.4284      63 -41.7805      64 -41.9363      65 -41.4855
      66 -41.7939      67 -42.0871      68 -41.7980      69 -41.4329      70 -41.8116
      71 -41.9313      72 -91.0988      73 -91.1286      74 -91.1331      75 -91.2609
      76 -91.1064      77 -91.0864      78 -91.1217      79 -91.1561      80 -49.7214
      81 -50.5902      82 -50.1899      83 -50.2957      84 -50.3624      85 -50.2124
      86 -50.5267      87 -50.2955      88 -50.4484      89 -50.5484      90 -49.6682
      91 -50.6925      92 -50.1291      93 -50.4267      94 -50.4756      95 -50.2352
      96 -50.4260      97 -50.2749      98 -50.3165      99 -50.4184     100 -52.2422
```

The point-charge model gives +0.139 eV for the images. Beyond 5.21 Å the 51 far atoms' potentials differ from the model's by −0.012 V, with a scatter of 0.050 V. So E_corr = 0.139 − (+1)(−0.012) = +0.152 eV.

E_defect − E_perfect = −540.1283 − (−528.1602) = −11.968 eV.

With the second sampling of k the same atoms gave this.

```
   1 F= -.54013223E+03 E0= -.54013223E+03  d E =-.172071E-32
```

There the difference is −540.1322 − (−528.1459) = −11.986 eV. The error bar is √(0.018² + 0.050² + 0.001²), which is rounded to 0.05 eV.

Against the pure elements, with E_F = 0, E_f = −11.968 + (0.152) + (−4.028) − (−11.085) + (+1)(1.150) = −3.61 ± 0.05 eV. It becomes −3.61 + (−0.82) − (−2.58) = −1.85 eV when S-rich and −3.61 + (0.03) − (−1.54) = −2.04 eV when S-poor.

##### Charge 0

VASP printed this energy after each step of the relaxation, in eV, and then these last iterations.

```
   1 F= -.53562197E+03 E0= -.53562197E+03  d E =-.486173E-44  mag=     1.0000
   1 F= -.53570457E+03 E0= -.53570457E+03  d E =-.535705E+03  mag=     1.0000
   2 F= -.53594930E+03 E0= -.53594930E+03  d E =-.535949E+03  mag=     1.0000
   3 F= -.53594886E+03 E0= -.53594886E+03  d E =-.535949E+03  mag=     1.0000
   4 F= -.53601011E+03 E0= -.53601011E+03  d E =-.536010E+03  mag=     1.0000
   5 F= -.53599175E+03 E0= -.53599175E+03  d E =-.535992E+03  mag=     1.0000
   6 F= -.53601736E+03 E0= -.53601736E+03  d E =-.536017E+03  mag=     1.0000
   7 F= -.53600983E+03 E0= -.53600983E+03  d E =-.536010E+03  mag=     1.0000
   8 F= -.53602013E+03 E0= -.53602013E+03  d E =-.536020E+03  mag=     1.0000
   9 F= -.53601867E+03 E0= -.53601867E+03  d E =-.536019E+03  mag=     1.0000
  10 F= -.53602100E+03 E0= -.53602100E+03  d E =-.536021E+03  mag=     1.0000
   1 F= -.53602093E+03 E0= -.53602093E+03  d E =-.337192E-12  mag=     1.0000

       N       E                     dE             d eps       ncg     rms          rms(c)
DAV:   1    -0.536122300143E+03   -0.53612E+03   -0.22914E+00   816   0.530E+00    0.154E+00
DAV:   2    -0.536040560336E+03    0.81740E-01   -0.24769E-01   816   0.199E+00    0.702E-01
DAV:   3    -0.536019619745E+03    0.20941E-01   -0.11910E-01   848   0.136E+00    0.194E-01
DAV:   4    -0.536020952846E+03   -0.13331E-02   -0.20261E-02   920   0.414E-01    0.125E-01
DAV:   5    -0.536020931241E+03    0.21606E-04   -0.11309E-03   736   0.106E-01
   1 F= -.53602093E+03 E0= -.53602093E+03  d E =-.337192E-12  mag=     1.0000

  free  energy   TOTEN  =      -536.02093124 eV
  energy  without entropy=     -536.02093124  energy(sigma->0) =     -536.02093124
```

It has 1 electron more than the nominal charges would give. It started from PET-MAD's structure, with the bonds round one or two ions bent to hold the extra charge, slightly shaken. In 12 steps F fell by 0.40 eV, E0 ended at −536.0209 eV, and the largest force ended at 0.043 eV/Å. The cell's moment is 1.00 μB. The relaxation and the second sampling of k took 22 min of wall time on 16 CPU cores.

Its atoms are H 1 to 56, Mg 57 to 71, S 72 to 79, Ca 80 to 99 and Sc 100. These are the relaxed atoms nearest to the defect, and any others that moved far or hold much spin, with the moments that VASP found in their spheres.

| Atom | From the defect (Å) | Offset x, y, z (Å) | Moved (Å) | Moment (μB) |
|---|---|---|---|---|
| Sc100 (the defect's) | 0.00 | 0.00 0.00 0.00 | 0.21 | 0.38 |
| H47 | 1.99 | −0.02 −0.48 1.94 | 0.18 | −0.01 |
| H3 | 1.99 | −0.01 1.34 −1.48 | 0.08 | 0.00 |
| H14 | 2.06 | 1.28 −0.70 −1.44 | 0.10 | 0.00 |
| H56 | 2.06 | −1.30 −0.68 −1.44 | 0.12 | 0.00 |
| H30 | 2.06 | −0.02 −2.06 0.03 | 0.15 | 0.00 |
| H38 | 2.08 | 1.87 0.83 0.38 | 0.11 | −0.01 |
| H22 | 2.08 | −1.87 0.81 0.43 | 0.11 | −0.01 |
| H11 | 2.46 | 0.04 1.79 1.68 | 0.79 | 0.00 |
| Ca80 | 3.19 | 0.00 −0.23 −3.18 | 0.06 | 0.00 |
| Ca94 | 3.39 | 1.84 0.61 2.78 | 0.08 | 0.01 |
| Ca89 | 3.41 | −1.85 0.66 2.80 | 0.07 | 0.01 |
| Ca97 | 3.50 | 0.00 −2.71 2.22 | 0.02 | 0.01 |
| Ca88 | 3.61 | 1.78 −2.89 −1.23 | 0.06 | 0.01 |

VASP's levels round the last filled one were these, in eV.

```
 spin component 1
 k-point     1 :       0.2300   -0.2720   -0.3750
  band No.  band energies     occupation
    168       0.8323      1.00000
    169       0.8686      1.00000
    170       0.9457      1.00000
    171       1.0384      1.00000
    172       1.3458      1.00000
    173       3.9617      1.00000
    174       4.6701      0.00000
    175       4.7939      0.00000
    176       4.8470      0.00000
    177       4.9202      0.00000
    178       5.0181      0.00000
    179       5.1450      0.00000
 spin component 2
 k-point     1 :       0.2300   -0.2720   -0.3750
  band No.  band energies     occupation
    167       0.7645      1.00000
    168       0.8405      1.00000
    169       0.8805      1.00000
    170       0.9515      1.00000
    171       1.0487      1.00000
    172       1.3515      1.00000
    173       4.6346      0.00000
    174       4.7086      0.00000
    175       4.8619      0.00000
    176       4.8831      0.00000
    177       4.9550      0.00000
    178       5.0760      0.00000
```

The mean potential at the atoms differs from the perfect cell's so that −0.018 eV is added to each, and the perfect cell's highest filled level, 1.406 eV, is taken away. The shares are from VASP's projections on the atoms.

| Spin | Band | Level (eV) | Filling | Atoms spanned | Largest shares |
|---|---|---|---|---|---|
| up | 173 | 2.54 | 1.00 | 1.9 | Sc100 71%, Ca94 3%, Ca88 3% |
| up | 174 | 3.25 | 0.00 | 15 | Ca93 14%, Ca88 13%, Ca98 9% |
| down | 172 | −0.07 | 1.00 | 29 | H2 13%, H28 6%, H42 4% |
| down | 173 | 3.21 | 0.00 | 13.3 | Sc100 23%, Ca93 8%, Ca88 7% |

E_defect − E_perfect = −536.0209 − (−528.1602) = −7.861 eV.

With the second sampling of k the same atoms gave this.

```
   1 F= -.53599451E+03 E0= -.53599451E+03  d E =-.223529E-21  mag=     1.0000
```

There the difference is −535.9945 − (−528.1459) = −7.849 eV. The error bar is √(0.012² + 0.001²), which is rounded to 0.01 eV.

Against the pure elements, with E_F = 0, E_f = −7.861 + (−4.028) − (−11.085) = −0.80 ± 0.01 eV. It becomes −0.80 + (−0.82) − (−2.58) = 0.96 eV when S-rich and −0.80 + (0.03) − (−1.54) = 0.76 eV when S-poor.

##### Charge −1, with two parallel spins

VASP printed this energy after each step of the relaxation, in eV, and then these last iterations.

```
   1 F= -.53136050E+03 E0= -.53136050E+03  d E =-.961340E-07  mag=     2.0000
   1 F= -.53138730E+03 E0= -.53138730E+03  d E =-.531387E+03  mag=     2.0000
   2 F= -.53143367E+03 E0= -.53143367E+03  d E =-.531434E+03  mag=     2.0000
   3 F= -.53149840E+03 E0= -.53149840E+03  d E =-.531498E+03  mag=     2.0000
   4 F= -.53156041E+03 E0= -.53156041E+03  d E =-.531560E+03  mag=     2.0000
   5 F= -.53167268E+03 E0= -.53167268E+03  d E =-.531673E+03  mag=     2.0000
   6 F= -.53175434E+03 E0= -.53175434E+03  d E =-.531754E+03  mag=     2.0000
   7 F= -.53179709E+03 E0= -.53179709E+03  d E =-.531797E+03  mag=     2.0000
   8 F= -.53182071E+03 E0= -.53182071E+03  d E =-.531821E+03  mag=     2.0000
   9 F= -.53183463E+03 E0= -.53183463E+03  d E =-.531835E+03  mag=     2.0000
  10 F= -.53184084E+03 E0= -.53184084E+03  d E =-.531841E+03  mag=     2.0000
  11 F= -.53184677E+03 E0= -.53184677E+03  d E =-.531847E+03  mag=     2.0000
  12 F= -.53184965E+03 E0= -.53184965E+03  d E =-.531850E+03  mag=     2.0000
  13 F= -.53185298E+03 E0= -.53185298E+03  d E =-.531853E+03  mag=     2.0000
  14 F= -.53185468E+03 E0= -.53185468E+03  d E =-.531855E+03  mag=     2.0000
  15 F= -.53185610E+03 E0= -.53185610E+03  d E =-.531856E+03  mag=     2.0000
   1 F= -.53185697E+03 E0= -.53185697E+03  d E =-.341829E-15  mag=     2.0000

       N       E                     dE             d eps       ncg     rms          rms(c)
DAV:   1    -0.531978205615E+03   -0.53198E+03   -0.28480E+00   800   0.561E+00    0.186E+00
DAV:   2    -0.531879191286E+03    0.99014E-01   -0.28825E-01   816   0.211E+00    0.775E-01
DAV:   3    -0.531855210808E+03    0.23980E-01   -0.14341E-01   800   0.138E+00    0.187E-01
DAV:   4    -0.531856915065E+03   -0.17043E-02   -0.21510E-02   960   0.435E-01    0.165E-01
DAV:   5    -0.531856973516E+03   -0.58451E-04   -0.13736E-03   768   0.129E-01
   1 F= -.53185697E+03 E0= -.53185697E+03  d E =-.341829E-15  mag=     2.0000

  free  energy   TOTEN  =      -531.85697352 eV
  energy  without entropy=     -531.85697352  energy(sigma->0) =     -531.85697352
```

It has 2 electrons more than the nominal charges would give. It started from the neutral state's atoms. In 17 steps F fell by 0.50 eV, E0 ended at −531.8570 eV, and the largest force ended at 0.054 eV/Å. The cell's moment was held at 2.00 μB. The relaxation and the second sampling of k took 25 min of wall time on 16 CPU cores.

Its atoms are H 1 to 56, Mg 57 to 71, S 72 to 79, Ca 80 to 99 and Sc 100. These are the relaxed atoms nearest to the defect, and any others that moved far or hold much spin, with the moments that VASP found in their spheres.

| Atom | From the defect (Å) | Offset x, y, z (Å) | Moved (Å) | Moment (μB) |
|---|---|---|---|---|
| Sc100 (the defect's) | 0.00 | 0.00 0.00 0.00 | 0.09 | 0.56 |
| H3 | 2.01 | 0.00 1.38 −1.46 | 0.08 | 0.00 |
| H47 | 2.01 | 0.01 −0.24 2.00 | 0.14 | −0.01 |
| H30 | 2.02 | 0.00 −2.02 0.05 | 0.10 | −0.01 |
| H14 | 2.05 | 1.42 −0.57 −1.36 | 0.13 | −0.01 |
| H56 | 2.06 | −1.44 −0.55 −1.36 | 0.14 | −0.01 |
| H22 | 2.15 | −1.70 1.21 0.52 | 0.25 | −0.01 |
| H38 | 2.16 | 1.71 1.22 0.49 | 0.25 | −0.01 |
| Ca80 | 3.10 | 0.01 −0.19 −3.10 | 0.03 | 0.02 |
| Ca97 | 3.43 | 0.01 −2.57 2.28 | 0.06 | 0.03 |
| Mg61 | 3.45 | −3.44 0.19 0.17 | 0.20 | 0.01 |
| Mg68 | 3.50 | 3.49 0.21 0.19 | 0.18 | 0.01 |
| Ca88 | 3.51 | 1.81 −2.78 −1.13 | 0.08 | 0.04 |
| Ca93 | 3.51 | −1.80 −2.79 −1.14 | 0.06 | 0.04 |

VASP's levels round the last filled one were these, in eV.

```
 spin component 1
 k-point     1 :       0.2300   -0.2720   -0.3750
  band No.  band energies     occupation
    169       0.8796      1.00000
    170       0.9607      1.00000
    171       1.0173      1.00000
    172       1.3367      1.00000
    173       3.7514      1.00000
    174       3.7934      1.00000
    175       4.6479      0.00000
    176       4.8564      0.00000
    177       4.9131      0.00000
    178       5.0043      0.00000
    179       5.0821      0.00000
    180       5.2656      0.00000
 spin component 2
 k-point     1 :       0.2300   -0.2720   -0.3750
  band No.  band energies     occupation
    167       0.7805      1.00000
    168       0.8524      1.00000
    169       0.8922      1.00000
    170       0.9745      1.00000
    171       1.0328      1.00000
    172       1.3485      1.00000
    173       4.5505      0.00000
    174       4.6441      0.00000
    175       4.7438      0.00000
    176       4.8959      0.00000
    177       4.9510      0.00000
    178       5.0895      0.00000
```

The mean potential at the atoms differs from the perfect cell's so that −0.006 eV is added to each, and the perfect cell's highest filled level, 1.406 eV, is taken away. The shares are from VASP's projections on the atoms.

| Spin | Band | Level (eV) | Filling | Atoms spanned | Largest shares |
|---|---|---|---|---|---|
| up | 173 | 2.34 | 1.00 | 2.6 | Sc100 62%, Ca88 5%, Ca93 3% |
| up | 174 | 2.38 | 1.00 | 2.7 | Sc100 61%, Ca93 5%, Ca88 4% |
| up | 175 | 3.24 | 0.00 | 15.2 | Ca93 13%, Ca98 12%, Ca88 11% |
| down | 172 | −0.06 | 1.00 | 26.6 | H2 13%, H28 6%, S73 5% |
| down | 173 | 3.14 | 0.00 | 6.8 | Sc100 35%, Ca88 9%, Ca93 7% |

VASP's potentials at the atoms were these, in eV.

```
       1 -34.1177       2 -34.0775       3 -34.5375       4 -34.2933       5 -34.5802
       6 -34.5781       7 -34.5354       8 -34.3444       9 -34.8328      10 -34.0960
      11 -34.4895      12 -34.5630      13 -34.8029      14 -34.2822      15 -34.9359
      16 -34.1973      17 -34.7554      18 -34.3283      19 -34.5354      20 -34.5755
      21 -34.6858      22 -34.4422      23 -34.4747      24 -34.5937      25 -34.4284
      26 -34.4870      27 -34.8182      28 -34.0641      29 -34.2219      30 -34.2498
      31 -34.4310      32 -34.2695      33 -34.5842      34 -34.5714      35 -34.5583
      36 -34.3725      37 -34.9484      38 -34.4491      39 -34.4887      40 -34.7185
      41 -34.7935      42 -34.0897      43 -34.9626      44 -34.2242      45 -34.7934
      46 -34.3265      47 -34.4172      48 -34.6735      49 -34.6477      50 -34.1187
      51 -34.5154      52 -34.6256      53 -34.4822      54 -34.4721      55 -34.8229
      56 -34.3042      57 -41.7127      58 -41.6691      59 -41.9042      60 -42.0808
      61 -41.9704      62 -41.4657      63 -41.8599      64 -41.9224      65 -41.5212
      66 -41.8603      67 -42.1328      68 -41.9785      69 -41.5435      70 -41.9077
      71 -41.9265      72 -91.1509      73 -91.0792      74 -91.2016      75 -91.2181
      76 -91.1549      77 -91.0758      78 -91.1899      79 -91.2119      80 -49.6914
      81 -50.6742      82 -50.2061      83 -50.3203      84 -50.4375      85 -50.2280
      86 -50.4167      87 -50.3324      88 -50.2440      89 -50.4224      90 -49.6384
      91 -50.5969      92 -50.2572      93 -50.2559      94 -50.3746      95 -50.2205
      96 -50.5468      97 -50.3061      98 -50.3688      99 -50.5007     100 -51.0502
```

The point-charge model gives +0.139 eV for the images. Beyond 5.21 Å the 54 far atoms' potentials differ from the model's by −0.063 V, with a scatter of 0.052 V. So E_corr = 0.139 − (−1)(−0.063) = +0.077 eV.

E_defect − E_perfect = −531.8570 − (−528.1602) = −3.697 eV.

With the second sampling of k the same atoms gave this.

```
   1 F= -.53179662E+03 E0= -.53179662E+03  d E =-.114957E-11  mag=     2.0000
```

There the difference is −531.7966 − (−528.1459) = −3.651 eV. The error bar is √(0.046² + 0.052² + 0.003²), which is rounded to 0.07 eV.

Against the pure elements, with E_F = 0, E_f = −3.697 + (0.077) + (−4.028) − (−11.085) + (−1)(1.150) = 2.29 ± 0.07 eV. It becomes 2.29 + (−0.82) − (−2.58) = 4.05 eV when S-rich and 2.29 + (0.03) − (−1.54) = 3.85 eV when S-poor.

##### Charge −1, another start

VASP printed this energy after each step of the relaxation, in eV, and then these last iterations.

```
   1 F= -.53140144E+03 E0= -.53140144E+03  d E =-.884148E-09
   1 F= -.53141502E+03 E0= -.53141502E+03  d E =-.531415E+03
   2 F= -.53147609E+03 E0= -.53147609E+03  d E =-.531476E+03
   3 F= -.53148044E+03 E0= -.53148044E+03  d E =-.531480E+03
   4 F= -.53149446E+03 E0= -.53149446E+03  d E =-.531494E+03
   5 F= -.53150102E+03 E0= -.53150102E+03  d E =-.531501E+03
   6 F= -.53151450E+03 E0= -.53151450E+03  d E =-.531514E+03
   7 F= -.53150084E+03 E0= -.53150084E+03  d E =-.531501E+03
   8 F= -.53153226E+03 E0= -.53153226E+03  d E =-.531532E+03
   9 F= -.53154069E+03 E0= -.53154069E+03  d E =-.531541E+03
  10 F= -.53155077E+03 E0= -.53155077E+03  d E =-.531551E+03
  11 F= -.53156006E+03 E0= -.53156006E+03  d E =-.531560E+03
  12 F= -.53157825E+03 E0= -.53157825E+03  d E =-.531578E+03
  13 F= -.53159051E+03 E0= -.53159051E+03  d E =-.531591E+03
  14 F= -.53160791E+03 E0= -.53160791E+03  d E =-.531608E+03
  15 F= -.53163282E+03 E0= -.53163282E+03  d E =-.531633E+03
  16 F= -.53164856E+03 E0= -.53164856E+03  d E =-.531649E+03
  17 F= -.53165496E+03 E0= -.53165496E+03  d E =-.531655E+03
  18 F= -.53165809E+03 E0= -.53165809E+03  d E =-.531658E+03
  19 F= -.53166051E+03 E0= -.53166051E+03  d E =-.531661E+03
  20 F= -.53166121E+03 E0= -.53166121E+03  d E =-.531661E+03
   1 F= -.53166234E+03 E0= -.53166234E+03  d E =-.663502E-12

       N       E                     dE             d eps       ncg     rms          rms(c)
DAV:   1    -0.531805208712E+03   -0.53181E+03   -0.32817E+00   400   0.632E+00    0.199E+00
DAV:   2    -0.531689760044E+03    0.11545E+00   -0.35189E-01   408   0.241E+00    0.850E-01
DAV:   3    -0.531660063845E+03    0.29696E-01   -0.17264E-01   408   0.161E+00    0.213E-01
DAV:   4    -0.531662278725E+03   -0.22149E-02   -0.29604E-02   456   0.495E-01    0.172E-01
DAV:   5    -0.531662342665E+03   -0.63939E-04   -0.18864E-03   456   0.138E-01
   1 F= -.53166234E+03 E0= -.53166234E+03  d E =-.663502E-12

  free  energy   TOTEN  =      -531.66234266 eV
  energy  without entropy=     -531.66234266  energy(sigma->0) =     -531.66234266
```

It has 2 electrons more than the nominal charges would give. It started from the neutral state's atoms. In 22 steps F fell by 0.26 eV, E0 ended at −531.6623 eV, and the largest force ended at 0.025 eV/Å. Its electrons are even in number, and this run had no unpaired spins. The relaxation and the second sampling of k took 17 min of wall time on 16 CPU cores.

Its atoms are H 1 to 56, Mg 57 to 71, S 72 to 79, Ca 80 to 99 and Sc 100. These are the relaxed atoms nearest to the defect, and any others that moved far.

| Atom | From the defect (Å) | Offset x, y, z (Å) | Moved (Å) |
|---|---|---|---|
| Sc100 (the defect's) | 0.00 | 0.00 0.00 0.00 | 0.20 |
| H47 | 1.99 | −0.11 −0.45 1.93 | 0.22 |
| H3 | 1.99 | −0.06 1.32 −1.49 | 0.09 |
| H56 | 2.06 | −1.26 −0.70 −1.46 | 0.11 |
| H30 | 2.06 | −0.02 −2.06 −0.04 | 0.13 |
| H14 | 2.06 | 1.43 −0.62 −1.35 | 0.19 |
| H38 | 2.08 | 1.67 1.20 0.29 | 0.33 |
| H22 | 2.08 | −1.88 0.74 0.48 | 0.21 |
| H11 | 2.66 | −0.02 1.87 1.89 | 0.59 |
| Mg68 | 2.98 | 2.97 −0.23 0.00 | 0.82 |
| Ca80 | 3.18 | 0.02 −0.22 −3.17 | 0.06 |
| Ca94 | 3.39 | 1.82 0.62 2.79 | 0.09 |
| Ca97 | 3.43 | 0.05 −2.68 2.14 | 0.08 |
| Ca89 | 3.45 | −1.85 0.67 2.83 | 0.10 |
| H50 | 6.11 | 5.93 1.40 0.45 | 0.65 |

VASP's levels round the last filled one were these, in eV.

```
 k-point     1 :       0.2300   -0.2720   -0.3750
  band No.  band energies     occupation
    168       0.8003      2.00000
    169       0.9236      2.00000
    170       0.9816      2.00000
    171       1.0335      2.00000
    172       1.3475      2.00000
    173       3.9573      2.00000
    174       4.6080      0.00000
    175       4.7143      0.00000
    176       4.8602      0.00000
    177       4.9190      0.00000
    178       5.0078      0.00000
    179       5.1832      0.00000
```

The mean potential at the atoms differs from the perfect cell's so that −0.012 eV is added to each, and the perfect cell's highest filled level, 1.406 eV, is taken away. The shares are from VASP's projections on the atoms.

| Band | Level (eV) | Filling | Atoms spanned | Largest shares |
|---|---|---|---|---|
| 173 | 2.54 | 1.00 | 3.9 | Sc100 49%, Ca88 7%, Mg68 7% |
| 174 | 3.19 | 0.00 | 12.7 | Sc100 17%, Ca93 15%, Ca88 11% |

VASP's potentials at the atoms were these, in eV.

```
       1 -34.1962       2 -34.0065       3 -34.5165       4 -34.2174       5 -34.4359
       6 -34.5701       7 -34.4544       8 -34.4538       9 -35.0025      10 -34.4150
      11 -34.3955      12 -34.7002      13 -34.8406      14 -34.6087      15 -34.9574
      16 -34.1881      17 -34.7951      18 -34.3895      19 -34.4626      20 -34.5595
      21 -34.6765      22 -34.5175      23 -34.4900      24 -34.7229      25 -34.4104
      26 -34.4481      27 -34.8255      28 -34.0655      29 -34.1083      30 -34.1595
      31 -34.3832      32 -34.2291      33 -34.5703      34 -34.5675      35 -34.6016
      36 -34.3217      37 -34.7280      38 -34.5459      39 -34.5546      40 -34.7418
      41 -34.8635      42 -34.1085      43 -34.9834      44 -34.2172      45 -34.4686
      46 -34.3399      47 -34.3842      48 -34.6723      49 -34.5750      50 -33.7883
      51 -34.4873      52 -34.6446      53 -34.4796      54 -34.4618      55 -34.9216
      56 -34.2013      57 -41.6409      58 -41.5353      59 -41.9065      60 -42.0251
      61 -41.9311      62 -41.3909      63 -41.8779      64 -41.9379      65 -41.6378
      66 -41.8701      67 -42.0543      68 -41.4029      69 -41.5619      70 -41.9242
      71 -42.0981      72 -91.1889      73 -91.1341      74 -91.2079      75 -91.3155
      76 -91.1863      77 -91.1002      78 -91.2212      79 -91.2031      80 -49.7599
      81 -50.6023      82 -50.3202      83 -50.3778      84 -50.4750      85 -50.2579
      86 -50.4388      87 -50.3573      88 -50.0982      89 -50.3495      90 -49.7104
      91 -50.6017      92 -50.1279      93 -50.3823      94 -50.4231      95 -50.2224
      96 -50.4573      97 -50.1481      98 -50.4156      99 -50.4507     100 -51.3331
```

The point-charge model gives +0.139 eV for the images. Beyond 5.21 Å the 51 far atoms' potentials differ from the model's by −0.061 V, with a scatter of 0.101 V. So E_corr = 0.139 − (−1)(−0.061) = +0.078 eV.

E_defect − E_perfect = −531.6623 − (−528.1602) = −3.502 eV.

With the second sampling of k the same atoms gave this.

```
   1 F= -.53158098E+03 E0= -.53158098E+03  d E =-.890421E-59
```

There the difference is −531.5810 − (−528.1459) = −3.435 eV. The error bar is √(0.067² + 0.101² + 0.001²), which is rounded to 0.12 eV.

Against the pure elements, with E_F = 0, E_f = −3.502 + (0.078) + (−4.028) − (−11.085) + (−1)(1.150) = 2.48 ± 0.12 eV. It becomes 2.48 + (−0.82) − (−2.58) = 4.24 eV when S-rich and 2.48 + (0.03) − (−1.54) = 4.05 eV when S-poor. The first start shown for this charge has a formation energy lower by 0.196 eV, and that one counts.

##### Its transition levels

Its lowest states cross where E_F = (−0.80 − (−3.61))/1 = 2.81 eV, from +1 to 0 and E_F = (2.29 − (−0.80))/1 = 3.09 eV, from 0 to −1.

#### The Cl-on-S substitute, on site S2

##### Charge +1

VASP printed this energy after each step of the relaxation, in eV, and then these last iterations.

```
   1 F= -.52909048E+03 E0= -.52909048E+03  d E =-.610774E-36
   1 F= -.52910709E+03 E0= -.52910709E+03  d E =-.529107E+03
   2 F= -.52953964E+03 E0= -.52953964E+03  d E =-.529540E+03
   3 F= -.52953624E+03 E0= -.52953624E+03  d E =-.529536E+03
   4 F= -.52962358E+03 E0= -.52962358E+03  d E =-.529624E+03
   5 F= -.52962268E+03 E0= -.52962268E+03  d E =-.529623E+03
   6 F= -.52965943E+03 E0= -.52965943E+03  d E =-.529659E+03
   7 F= -.52966010E+03 E0= -.52966010E+03  d E =-.529660E+03
   8 F= -.52968075E+03 E0= -.52968075E+03  d E =-.529681E+03
   9 F= -.52968764E+03 E0= -.52968764E+03  d E =-.529688E+03
  10 F= -.52970068E+03 E0= -.52970068E+03  d E =-.529701E+03
  11 F= -.52970857E+03 E0= -.52970857E+03  d E =-.529709E+03
  12 F= -.52971716E+03 E0= -.52971716E+03  d E =-.529717E+03
  13 F= -.52972161E+03 E0= -.52972161E+03  d E =-.529722E+03
  14 F= -.52972641E+03 E0= -.52972641E+03  d E =-.529726E+03
  15 F= -.52972852E+03 E0= -.52972852E+03  d E =-.529729E+03
  16 F= -.52973024E+03 E0= -.52973024E+03  d E =-.529730E+03
  17 F= -.52973096E+03 E0= -.52973096E+03  d E =-.529731E+03
  18 F= -.52973152E+03 E0= -.52973152E+03  d E =-.529732E+03
   1 F= -.52973195E+03 E0= -.52973195E+03  d E =-.122863E-17

       N       E                     dE             d eps       ncg     rms          rms(c)
DAV:   1    -0.529782511303E+03   -0.52978E+03   -0.12188E+00   424   0.363E+00    0.143E+00
DAV:   2    -0.529743077707E+03    0.39434E-01   -0.13013E-01   372   0.134E+00    0.536E-01
DAV:   3    -0.529731285898E+03    0.11792E-01   -0.54521E-02   392   0.866E-01    0.151E-01
DAV:   4    -0.529731916893E+03   -0.63099E-03   -0.12742E-02   384   0.280E-01    0.151E-01
DAV:   5    -0.529731946456E+03   -0.29564E-04   -0.74967E-04   296   0.703E-02
   1 F= -.52973195E+03 E0= -.52973195E+03  d E =-.122863E-17

  free  energy   TOTEN  =      -529.73194646 eV
  energy  without entropy=     -529.73194646  energy(sigma->0) =     -529.73194646
```

At this charge every ion could keep its nominal one. It started from the perfect crystal's positions, slightly shaken. In 20 steps F fell by 0.64 eV, E0 ended at −529.7319 eV, and the largest force ended at 0.017 eV/Å. Its electrons are even in number, and this run had no unpaired spins. The relaxation and the second sampling of k took 15 min of wall time on 16 CPU cores.

Its atoms are H 1 to 56, Mg 57 to 72, S 73 to 79, Cl 80 and Ca 81 to 100. These are the relaxed atoms nearest to the defect, and any others that moved far.

| Atom | From the defect (Å) | Offset x, y, z (Å) | Moved (Å) |
|---|---|---|---|
| Cl80 (the defect's) | 0.00 | 0.00 0.00 0.00 | 0.08 |
| Mg63 | 2.59 | 1.88 1.76 −0.26 | 0.07 |
| Mg67 | 2.59 | −1.87 1.77 −0.26 | 0.09 |
| Ca87 | 2.93 | −1.85 −0.72 2.16 | 0.06 |
| Ca92 | 2.98 | 1.85 −0.69 2.23 | 0.05 |
| H26 | 3.02 | −1.82 1.67 1.73 | 0.04 |
| H41 | 3.02 | 1.83 −2.33 0.54 | 0.12 |
| H40 | 3.02 | 1.82 1.68 1.72 | 0.05 |
| H27 | 3.02 | −1.85 −2.34 0.50 | 0.08 |
| H51 | 3.07 | 0.01 −2.76 −1.34 | 0.06 |
| Mg64 | 3.11 | 1.95 −2.04 −1.30 | 0.46 |
| H3 | 3.11 | 0.01 −1.97 2.41 | 0.06 |
| H15 | 3.12 | 1.64 −0.74 −2.55 | 0.10 |
| H37 | 3.14 | −1.67 −0.73 −2.56 | 0.08 |
| Mg68 | 3.16 | −1.95 −2.08 −1.35 | 0.31 |
| H8 | 4.84 | 1.82 −3.30 −3.04 | 0.42 |

VASP's levels round the last filled one were these, in eV.

```
 k-point     1 :       0.2300   -0.2720   -0.3750
  band No.  band energies     occupation
    163       0.7797      2.00000
    164       0.8216      2.00000
    165       0.9022      2.00000
    166       0.9663      2.00000
    167       1.0852      2.00000
    168       1.3883      2.00000
    169       4.6330      0.00000
    170       4.7990      0.00000
    171       4.8511      0.00000
    172       4.8851      0.00000
    173       4.9631      0.00000
    174       5.0656      0.00000
```

The mean potential at the atoms differs from the perfect cell's so that −0.013 eV is added to each, and the perfect cell's highest filled level, 1.406 eV, is taken away. The shares are from VASP's projections on the atoms.

| Band | Level (eV) | Filling | Atoms spanned | Largest shares |
|---|---|---|---|---|
| 168 | −0.03 | 1.00 | 33.3 | H2 10%, H30 6%, H28 5% |
| 169 | 3.21 | 0.00 | 15.4 | Ca89 12%, Ca94 12%, Ca84 12% |

VASP's potentials at the atoms were these, in eV.

```
       1 -34.1017       2 -34.0528       3 -34.4699       4 -34.2556       5 -34.5597
       6 -34.5390       7 -34.5220       8 -34.5933       9 -34.8516      10 -34.2027
      11 -34.3280      12 -34.6097      13 -34.7444      14 -34.1167      15 -34.7683
      16 -34.2065      17 -34.7919      18 -34.3178      19 -34.4963      20 -34.6594
      21 -34.5531      22 -34.2779      23 -34.4736      24 -34.5147      25 -34.6673
      26 -34.5463      27 -34.7190      28 -34.0998      29 -34.2154      30 -34.1100
      31 -34.3513      32 -34.3149      33 -34.5899      34 -34.5838      35 -34.5412
      36 -34.3357      37 -34.8049      38 -34.3503      39 -34.6101      40 -34.6735
      41 -34.6506      42 -34.1026      43 -34.9316      44 -34.1382      45 -34.8299
      46 -34.2902      47 -34.5383      48 -34.5927      49 -34.6870      50 -34.3356
      51 -34.5186      52 -34.6012      53 -34.6048      54 -34.4494      55 -34.7473
      56 -34.1375      57 -41.6712      58 -41.4886      59 -41.8192      60 -42.0213
      61 -41.8762      62 -41.5944      63 -41.9858      64 -42.0233      65 -41.7688
      66 -41.5830      67 -42.0134      68 -42.0499      69 -41.8635      70 -41.4692
      71 -41.8272      72 -41.8992      73 -91.1582      74 -91.0690      75 -91.1916
      76 -91.1254      77 -91.2147      78 -91.1561      79 -91.1589      80 -97.4263
      81 -49.6565      82 -50.6258      83 -50.1213      84 -50.3312      85 -50.4611
      86 -50.2127      87 -50.5911      88 -50.2870      89 -50.4094      90 -50.4798
      91 -49.6897      92 -50.8334      93 -50.2191      94 -50.4010      95 -50.4506
      96 -50.2386      97 -50.4335      98 -50.2938      99 -50.4056     100 -50.4655
```

The point-charge model gives +0.139 eV for the images. Beyond 5.21 Å the 54 far atoms' potentials differ from the model's by +0.011 V, with a scatter of 0.037 V. So E_corr = 0.139 − (+1)(0.011) = +0.128 eV.

E_defect − E_perfect = −529.7319 − (−528.1602) = −1.572 eV.

With the second sampling of k the same atoms gave this.

```
   1 F= -.52970408E+03 E0= -.52970408E+03  d E =-.150426E-15
```

There the difference is −529.7041 − (−528.1459) = −1.558 eV. The error bar is √(0.014² + 0.037² + 0.001²), which is rounded to 0.04 eV.

Against the pure elements, with E_F = 0, E_f = −1.572 + (0.128) + (−7.876) − (−5.949) + (+1)(1.150) = −2.22 ± 0.04 eV. It becomes −2.22 + (−2.81) − (−2.93) = −2.10 eV when S-rich and −2.22 + (−3.65) − (−3.35) = −2.52 eV when S-poor.

##### Charge 0

VASP printed this energy after each step of the relaxation, in eV, and then these last iterations.

```
   1 F= -.52484041E+03 E0= -.52484041E+03  d E =-.227333E-05  mag=     0.9999
   1 F= -.52489898E+03 E0= -.52489898E+03  d E =-.524899E+03  mag=     1.0000
   2 F= -.52511834E+03 E0= -.52511834E+03  d E =-.525118E+03  mag=     1.0000
   3 F= -.52510659E+03 E0= -.52510659E+03  d E =-.525107E+03  mag=     1.0000
   4 F= -.52514100E+03 E0= -.52514100E+03  d E =-.525141E+03  mag=     1.0000
   5 F= -.52514074E+03 E0= -.52514074E+03  d E =-.525141E+03  mag=     1.0000
   6 F= -.52514768E+03 E0= -.52514768E+03  d E =-.525148E+03  mag=     1.0000
   7 F= -.52514891E+03 E0= -.52514891E+03  d E =-.525149E+03  mag=     1.0000
   8 F= -.52515171E+03 E0= -.52515171E+03  d E =-.525152E+03  mag=     1.0000
   9 F= -.52515237E+03 E0= -.52515237E+03  d E =-.525152E+03  mag=     1.0000
  10 F= -.52515391E+03 E0= -.52515391E+03  d E =-.525154E+03  mag=     1.0000
  11 F= -.52515423E+03 E0= -.52515423E+03  d E =-.525154E+03  mag=     1.0000
   1 F= -.52515480E+03 E0= -.52515480E+03  d E =-.192868E-10  mag=     1.0000

       N       E                     dE             d eps       ncg     rms          rms(c)
DAV:   1    -0.525193111459E+03   -0.52519E+03   -0.92929E-01   848   0.307E+00    0.111E+00
DAV:   2    -0.525162051419E+03    0.31060E-01   -0.92003E-02   768   0.110E+00    0.462E-01
DAV:   3    -0.525154169424E+03    0.78820E-02   -0.43880E-02   816   0.760E-01    0.110E-01
DAV:   4    -0.525154790128E+03   -0.62070E-03   -0.71837E-03   784   0.214E-01    0.107E-01
DAV:   5    -0.525154795283E+03   -0.51555E-05   -0.22565E-04   440   0.462E-02
   1 F= -.52515480E+03 E0= -.52515480E+03  d E =-.192868E-10  mag=     1.0000

  free  energy   TOTEN  =      -525.15479528 eV
  energy  without entropy=     -525.15479528  energy(sigma->0) =     -525.15479528
```

It started from PET-MAD's structure, with the bonds round one or two ions bent to hold the extra charge, slightly shaken. In 13 steps F fell by 0.31 eV, E0 ended at −525.1548 eV, and the largest force ended at 0.018 eV/Å. The cell's moment is 1.00 μB. The relaxation and the second sampling of k took 16 min of wall time on 16 CPU cores.

Its atoms are H 1 to 56, Mg 57 to 72, S 73 to 79, Cl 80 and Ca 81 to 100. These are the relaxed atoms nearest to the defect, and any others that moved far or hold much spin, with the moments that VASP found in their spheres.

| Atom | From the defect (Å) | Offset x, y, z (Å) | Moved (Å) | Moment (μB) |
|---|---|---|---|---|
| Cl80 (the defect's) | 0.00 | 0.00 0.00 0.00 | 0.08 | 0.00 |
| Mg63 | 2.58 | 1.88 1.76 −0.24 | 0.08 | 0.00 |
| Mg67 | 2.59 | −1.87 1.77 −0.26 | 0.09 | 0.00 |
| Ca87 | 2.95 | −1.85 −0.73 2.18 | 0.06 | 0.01 |
| Ca92 | 2.99 | 1.85 −0.71 2.23 | 0.06 | 0.01 |
| H26 | 3.01 | −1.82 1.66 1.72 | 0.05 | 0.00 |
| H40 | 3.01 | 1.82 1.65 1.73 | 0.07 | 0.00 |
| H27 | 3.02 | −1.84 −2.34 0.51 | 0.09 | 0.00 |
| H41 | 3.02 | 1.83 −2.34 0.54 | 0.13 | 0.00 |
| H51 | 3.09 | 0.00 −2.79 −1.33 | 0.06 | 0.00 |
| H15 | 3.12 | 1.66 −0.74 −2.53 | 0.09 | 0.00 |
| Mg64 | 3.12 | 1.95 −2.06 −1.30 | 0.47 | 0.00 |
| H3 | 3.13 | 0.00 −1.98 2.43 | 0.06 | 0.00 |
| H37 | 3.13 | −1.68 −0.73 −2.54 | 0.07 | 0.00 |
| Mg68 | 3.16 | −1.95 −2.09 −1.34 | 0.31 | 0.00 |
| H8 | 4.84 | 1.83 −3.31 −3.03 | 0.43 | 0.00 |

VASP's levels round the last filled one were these, in eV.

```
 spin component 1
 k-point     1 :       0.2300   -0.2720   -0.3750
  band No.  band energies     occupation
    164       0.8033      1.00000
    165       0.8869      1.00000
    166       0.9501      1.00000
    167       1.0823      1.00000
    168       1.4052      1.00000
    169       4.4965      1.00000
    170       4.7585      0.00000
    171       4.8139      0.00000
    172       4.8462      0.00000
    173       4.9361      0.00000
    174       5.0024      0.00000
    175       5.2115      0.00000
 spin component 2
 k-point     1 :       0.2300   -0.2720   -0.3750
  band No.  band energies     occupation
    163       0.7634      1.00000
    164       0.8106      1.00000
    165       0.8953      1.00000
    166       0.9565      1.00000
    167       1.0887      1.00000
    168       1.4160      1.00000
    169       4.6763      0.00000
    170       4.7966      0.00000
    171       4.8643      0.00000
    172       4.9128      0.00000
    173       4.9936      0.00000
    174       5.1003      0.00000
```

The mean potential at the atoms differs from the perfect cell's so that −0.002 eV is added to each, and the perfect cell's highest filled level, 1.406 eV, is taken away. The shares are from VASP's projections on the atoms.

| Spin | Band | Level (eV) | Filling | Atoms spanned | Largest shares |
|---|---|---|---|---|---|
| up | 169 | 3.09 | 1.00 | 12.9 | Ca89 16%, Ca94 15%, Ca84 10% |
| up | 170 | 3.35 | 0.00 | 27.8 | Ca89 8%, Ca84 7%, Ca99 7% |
| down | 168 | 0.01 | 1.00 | 32.8 | H2 10%, H30 6%, H28 5% |
| down | 169 | 3.27 | 0.00 | 19.5 | Ca84 11%, Ca99 10%, Ca89 9% |

The orbital that holds the electron, or part of it, spans 12.9 atoms and lies near the conduction band's edge, so the electron has gone to the band. From this start the defect doesn't localise that carrier, so this isn't counted as a charge state of its own. The carrier is taken as free, which leaves out any weaker binding.

##### Its transition levels

Only charge +1 counts as a state of its own, so no level is found.

#### The La-on-Ca substitute, on site Ca8

##### Charge +1

VASP printed this energy after each step of the relaxation, in eV, and then these last iterations.

```
   1 F= -.55486999E+03 E0= -.55486999E+03  d E =-.116282E-14
   1 F= -.55447641E+03 E0= -.55447641E+03  d E =-.554476E+03
   2 F= -.55505982E+03 E0= -.55505982E+03  d E =-.555060E+03
   3 F= -.55505655E+03 E0= -.55505655E+03  d E =-.555057E+03
   4 F= -.55512540E+03 E0= -.55512540E+03  d E =-.555125E+03
   5 F= -.55511361E+03 E0= -.55511361E+03  d E =-.555114E+03
   6 F= -.55514409E+03 E0= -.55514409E+03  d E =-.555144E+03
   7 F= -.55513774E+03 E0= -.55513774E+03  d E =-.555138E+03
   8 F= -.55514792E+03 E0= -.55514792E+03  d E =-.555148E+03
   9 F= -.55514385E+03 E0= -.55514385E+03  d E =-.555144E+03
  10 F= -.55514963E+03 E0= -.55514963E+03  d E =-.555150E+03
  11 F= -.55514919E+03 E0= -.55514919E+03  d E =-.555149E+03
  12 F= -.55515031E+03 E0= -.55515031E+03  d E =-.555150E+03
  13 F= -.55515005E+03 E0= -.55515005E+03  d E =-.555150E+03
  14 F= -.55515070E+03 E0= -.55515070E+03  d E =-.555151E+03
  15 F= -.55515033E+03 E0= -.55515033E+03  d E =-.555150E+03
   1 F= -.55515101E+03 E0= -.55515101E+03  d E =-.782877E-27

       N       E                     dE             d eps       ncg     rms          rms(c)
DAV:   1    -0.555171467289E+03   -0.55517E+03   -0.51508E-01   408   0.224E+00    0.720E-01
DAV:   2    -0.555155371658E+03    0.16096E-01   -0.55525E-02   432   0.931E-01    0.337E-01
DAV:   3    -0.555150669807E+03    0.47019E-02   -0.24916E-02   384   0.581E-01    0.942E-02
DAV:   4    -0.555151011706E+03   -0.34190E-03   -0.52190E-03   464   0.221E-01    0.664E-02
DAV:   5    -0.555151006909E+03    0.47964E-05   -0.24064E-04   240   0.577E-02
   1 F= -.55515101E+03 E0= -.55515101E+03  d E =-.782877E-27

  free  energy   TOTEN  =      -555.15100691 eV
  energy  without entropy=     -555.15100691  energy(sigma->0) =     -555.15100691
```

At this charge every ion could keep its nominal one. It started from the perfect crystal's positions, slightly shaken. In 17 steps F fell by 0.28 eV, E0 ended at −555.1510 eV, and the largest force ended at 0.021 eV/Å. Its electrons are even in number, and this run had no unpaired spins. The relaxation and the second sampling of k took 12 min of wall time on 16 CPU cores.

Its atoms are H 1 to 56, Mg 57 to 72, S 73 to 80, Ca 81 to 99 and La 100. These are the relaxed atoms nearest to the defect, and any others that moved far.

| Atom | From the defect (Å) | Offset x, y, z (Å) | Moved (Å) |
|---|---|---|---|
| La100 (the defect's) | 0.00 | 0.00 0.00 0.00 | 0.10 |
| H30 | 2.33 | 0.00 0.51 −2.27 | 0.06 |
| H37 | 2.34 | −1.76 −1.45 0.57 | 0.04 |
| H49 | 2.35 | 0.00 −2.04 −1.16 | 0.08 |
| H32 | 2.36 | −1.86 1.06 0.98 | 0.08 |
| H18 | 2.36 | 1.87 1.06 0.98 | 0.08 |
| H15 | 2.36 | 1.74 −1.49 0.56 | 0.02 |
| H47 | 2.39 | 0.00 2.33 −0.53 | 0.01 |
| H29 | 2.45 | −2.01 −0.43 −1.34 | 0.08 |
| H16 | 2.46 | 2.01 −0.45 −1.34 | 0.07 |
| S78 | 3.14 | 0.01 −0.76 3.05 | 0.08 |
| Mg66 | 3.32 | −1.88 −2.52 −1.09 | 0.07 |
| Mg62 | 3.33 | 1.88 −2.53 −1.08 | 0.06 |
| Mg65 | 3.60 | 0.00 2.62 −2.47 | 0.06 |

VASP's levels round the last filled one were these, in eV.

```
 k-point     1 :       0.2300   -0.2720   -0.3750
  band No.  band energies     occupation
    163       0.9999      2.00000
    164       1.0332      2.00000
    165       1.0759      2.00000
    166       1.1141      2.00000
    167       1.2443      2.00000
    168       1.5578      2.00000
    169       4.7281      0.00000
    170       4.7749      0.00000
    171       4.9284      0.00000
    172       5.0348      0.00000
    173       5.0847      0.00000
    174       5.1535      0.00000
```

The mean potential at the atoms differs from the perfect cell's so that −0.169 eV is added to each, and the perfect cell's highest filled level, 1.406 eV, is taken away. The shares are from VASP's projections on the atoms.

| Band | Level (eV) | Filling | Atoms spanned | Largest shares |
|---|---|---|---|---|
| 168 | −0.02 | 1.00 | 29 | H2 12%, H42 5%, H28 5% |
| 169 | 3.15 | 0.00 | 10.8 | La100 24%, Ca89 11%, Ca94 8% |

VASP's potentials at the atoms were these, in eV.

```
       1 -33.9818       2 -33.8418       3 -34.2260       4 -34.0881       5 -34.3805
       6 -34.3569       7 -34.4222       8 -34.2738       9 -34.7395      10 -34.0697
      11 -34.1996      12 -34.4363      13 -34.5711      14 -33.9073      15 -35.1391
      16 -34.3122      17 -34.5930      18 -34.4806      19 -34.2392      20 -34.5074
      21 -34.4368      22 -34.1327      23 -34.2994      24 -34.3380      25 -34.2703
      26 -34.4014      27 -34.5859      28 -33.8783      29 -34.2894      30 -34.1890
      31 -34.1616      32 -34.4537      33 -34.3921      34 -34.4859      35 -34.4293
      36 -34.1782      37 -35.1250      38 -34.1307      39 -34.3467      40 -34.4999
      41 -34.5694      42 -33.8766      43 -34.7664      44 -33.9929      45 -34.5790
      46 -34.1267      47 -34.6764      48 -34.3716      49 -34.8809      50 -34.1010
      51 -34.2435      52 -34.3552      53 -34.2478      54 -34.2897      55 -34.5760
      56 -33.9107      57 -41.4844      58 -41.3077      59 -41.6311      60 -41.8835
      61 -41.7146      62 -41.4656      63 -41.6594      64 -41.8097      65 -41.5492
      66 -41.5335      67 -41.6941      68 -41.9824      69 -41.6935      70 -41.2603
      71 -41.6217      72 -41.6975      73 -90.9339      74 -90.8514      75 -90.9473
      76 -90.9969      77 -90.9417      78 -91.0110      79 -91.0281      80 -90.9958
      81 -49.4329      82 -50.4046      83 -50.0509      84 -50.1627      85 -50.2219
      86 -50.0027      87 -50.3182      88 -50.0819      89 -50.2898      90 -50.3205
      91 -49.4781      92 -50.4680      93 -50.0626      94 -50.2754      95 -50.2680
      96 -50.0424      97 -50.2651      98 -50.1728      99 -50.2585     100-106.4763
```

The point-charge model gives +0.139 eV for the images. Beyond 5.21 Å the 53 far atoms' potentials differ from the model's by −0.177 V, with a scatter of 0.025 V. So E_corr = 0.139 − (+1)(−0.177) = +0.317 eV.

E_defect − E_perfect = −555.1510 − (−528.1602) = −26.991 eV.

With the second sampling of k the same atoms gave this.

```
   1 F= -.55510647E+03 E0= -.55510647E+03  d E =-.411793E-15
```

There the difference is −555.1065 − (−528.1459) = −26.961 eV. The error bar is √(0.030² + 0.025² + 0.000²), which is rounded to 0.04 eV.

Against the pure elements, with E_F = 0, E_f = −26.991 + (0.317) + (−6.751) − (−29.510) + (+1)(1.150) = −2.76 ± 0.04 eV. It becomes −2.76 + (−2.07) − (−2.97) = −1.86 eV when S-rich and −2.76 + (−1.22) − (−1.70) = −2.28 eV when S-poor.

##### Charge 0

VASP printed this energy after each step of the relaxation, in eV, and then these last iterations.

```
   1 F= -.55018165E+03 E0= -.55018165E+03  d E =-.231892E-08  mag=     1.0000
   1 F= -.55021236E+03 E0= -.55021236E+03  d E =-.550212E+03  mag=     1.0000
   2 F= -.55044386E+03 E0= -.55044386E+03  d E =-.550444E+03  mag=     1.0000
   3 F= -.55036255E+03 E0= -.55036255E+03  d E =-.550363E+03  mag=     1.0001
   4 F= -.55056791E+03 E0= -.55056791E+03  d E =-.550568E+03  mag=     1.0001
   5 F= -.55051321E+03 E0= -.55051321E+03  d E =-.550513E+03  mag=     1.0001
   6 F= -.55060374E+03 E0= -.55060374E+03  d E =-.550604E+03  mag=     1.0000
   7 F= -.55060048E+03 E0= -.55060048E+03  d E =-.550600E+03  mag=     1.0000
   8 F= -.55061253E+03 E0= -.55061253E+03  d E =-.550613E+03  mag=     1.0000
   9 F= -.55061062E+03 E0= -.55061062E+03  d E =-.550611E+03  mag=     1.0000
  10 F= -.55061626E+03 E0= -.55061626E+03  d E =-.550616E+03  mag=     1.0000
  11 F= -.55061463E+03 E0= -.55061463E+03  d E =-.550615E+03  mag=     1.0000
  12 F= -.55061843E+03 E0= -.55061843E+03  d E =-.550618E+03  mag=     1.0000
   1 F= -.55061909E+03 E0= -.55061909E+03  d E =-.202561E-23  mag=     1.0000

       N       E                     dE             d eps       ncg     rms          rms(c)
DAV:   1    -0.550746110232E+03   -0.55075E+03   -0.34006E+00   864   0.583E+00    0.203E+00
DAV:   2    -0.550647269342E+03    0.98841E-01   -0.35872E-01   928   0.237E+00    0.907E-01
DAV:   3    -0.550616611498E+03    0.30658E-01   -0.14471E-01   808   0.142E+00    0.260E-01
DAV:   4    -0.550619095132E+03   -0.24836E-02   -0.37698E-02  1048   0.542E-01    0.204E-01
DAV:   5    -0.550619174598E+03   -0.79466E-04   -0.28699E-03   960   0.148E-01    0.165E-01
DAV:   6    -0.550619089694E+03    0.84904E-04   -0.96509E-04   704   0.960E-02
   1 F= -.55061909E+03 E0= -.55061909E+03  d E =-.202561E-23  mag=     1.0000

  free  energy   TOTEN  =      -550.61908969 eV
  energy  without entropy=     -550.61908969  energy(sigma->0) =     -550.61908969
```

It has 1 electron more than the nominal charges would give. It started from PET-MAD's structure, with the bonds round one or two ions bent to hold the extra charge, slightly shaken. In 14 steps F fell by 0.44 eV, E0 ended at −550.6191 eV, and the largest force ended at 0.048 eV/Å. The cell's moment is 1.00 μB. The relaxation and the second sampling of k took 32 min of wall time on 16 CPU cores.

Its atoms are H 1 to 56, Mg 57 to 72, S 73 to 80, Ca 81 to 99 and La 100. These are the relaxed atoms nearest to the defect, and any others that moved far or hold much spin, with the moments that VASP found in their spheres.

| Atom | From the defect (Å) | Offset x, y, z (Å) | Moved (Å) | Moment (μB) |
|---|---|---|---|---|
| La100 (the defect's) | 0.00 | 0.00 0.00 0.00 | 0.07 | 0.12 |
| H30 | 2.29 | −0.03 0.45 −2.24 | 0.03 | 0.00 |
| H18 | 2.36 | 1.82 1.03 1.10 | 0.11 | 0.00 |
| H15 | 2.37 | 1.69 −1.53 0.65 | 0.02 | 0.00 |
| H49 | 2.38 | −0.07 −2.15 −1.01 | 0.13 | 0.00 |
| H16 | 2.41 | 1.95 −0.62 −1.27 | 0.14 | 0.00 |
| H47 | 2.41 | −0.17 2.36 −0.45 | 0.14 | 0.00 |
| H32 | 2.41 | −1.91 1.01 1.06 | 0.07 | 0.00 |
| H37 | 2.45 | −1.84 −1.48 0.66 | 0.05 | 0.00 |
| H29 | 2.48 | −2.07 −0.47 −1.28 | 0.07 | 0.00 |
| S78 | 3.25 | −0.05 −0.82 3.15 | 0.07 | 0.00 |
| Mg62 | 3.32 | 1.81 −2.60 −1.00 | 0.08 | 0.00 |
| Mg66 | 3.34 | −1.93 −2.55 −0.99 | 0.05 | 0.00 |
| Mg65 | 3.46 | 0.08 2.53 −2.36 | 0.14 | 0.01 |

VASP's levels round the last filled one were these, in eV.

```
 spin component 1
 k-point     1 :       0.2300   -0.2720   -0.3750
  band No.  band energies     occupation
    164       1.0150      1.00000
    165       1.0525      1.00000
    166       1.0863      1.00000
    167       1.2024      1.00000
    168       1.5221      1.00000
    169       4.1232      1.00000
    170       4.7496      0.00000
    171       4.8871      0.00000
    172       4.9972      0.00000
    173       5.0445      0.00000
    174       5.1212      0.00000
    175       5.3097      0.00000
 spin component 2
 k-point     1 :       0.2300   -0.2720   -0.3750
  band No.  band energies     occupation
    163       0.9726      1.00000
    164       1.0218      1.00000
    165       1.0606      1.00000
    166       1.0946      1.00000
    167       1.2118      1.00000
    168       1.5284      1.00000
    169       4.7224      0.00000
    170       4.8220      0.00000
    171       4.9489      0.00000
    172       5.0136      0.00000
    173       5.0727      0.00000
    174       5.1444      0.00000
```

The mean potential at the atoms differs from the perfect cell's so that −0.157 eV is added to each, and the perfect cell's highest filled level, 1.406 eV, is taken away. The shares are from VASP's projections on the atoms.

| Spin | Band | Level (eV) | Filling | Atoms spanned | Largest shares |
|---|---|---|---|---|---|
| up | 169 | 2.56 | 1.00 | 6.5 | La100 36%, Ca89 12%, Ca95 6% |
| up | 170 | 3.19 | 0.00 | 13.7 | La100 17%, Ca94 12%, Ca98 9% |
| down | 168 | −0.03 | 1.00 | 29.3 | H2 12%, S74 5%, H28 5% |
| down | 169 | 3.16 | 0.00 | 14.2 | La100 17%, Ca89 11%, Ca94 9% |

E_defect − E_perfect = −550.6191 − (−528.1602) = −22.459 eV.

With the second sampling of k the same atoms gave this.

```
   1 F= -.55054539E+03 E0= -.55054539E+03  d E =-.439911E-13  mag=     0.9999
```

There the difference is −550.5454 − (−528.1459) = −22.400 eV. The error bar is √(0.059² + 0.003²), which is rounded to 0.06 eV.

Against the pure elements, with E_F = 0, E_f = −22.459 + (−6.751) − (−29.510) = 0.30 ± 0.06 eV. It becomes 0.30 + (−2.07) − (−2.97) = 1.21 eV when S-rich and 0.30 + (−1.22) − (−1.70) = 0.78 eV when S-poor.

##### Charge −1

VASP printed this energy after each step of the relaxation, in eV, and then these last iterations.

```
   1 F= -.54587766E+03 E0= -.54587766E+03  d E =-.434650E-09
   1 F= -.54586849E+03 E0= -.54586849E+03  d E =-.545868E+03
   2 F= -.54599258E+03 E0= -.54599258E+03  d E =-.545993E+03
   3 F= -.54595863E+03 E0= -.54595863E+03  d E =-.545959E+03
   4 F= -.54603502E+03 E0= -.54603502E+03  d E =-.546035E+03
   5 F= -.54604361E+03 E0= -.54604361E+03  d E =-.546044E+03
   6 F= -.54606258E+03 E0= -.54606258E+03  d E =-.546063E+03
   7 F= -.54606788E+03 E0= -.54606788E+03  d E =-.546068E+03
   8 F= -.54607829E+03 E0= -.54607829E+03  d E =-.546078E+03
   9 F= -.54608467E+03 E0= -.54608467E+03  d E =-.546085E+03
  10 F= -.54609523E+03 E0= -.54609523E+03  d E =-.546095E+03
  11 F= -.54609910E+03 E0= -.54609910E+03  d E =-.546099E+03
  12 F= -.54610511E+03 E0= -.54610511E+03  d E =-.546105E+03
  13 F= -.54610893E+03 E0= -.54610893E+03  d E =-.546109E+03
  14 F= -.54611337E+03 E0= -.54611337E+03  d E =-.546113E+03
  15 F= -.54611580E+03 E0= -.54611580E+03  d E =-.546116E+03
  16 F= -.54611785E+03 E0= -.54611785E+03  d E =-.546118E+03
  17 F= -.54611949E+03 E0= -.54611949E+03  d E =-.546119E+03
  18 F= -.54612057E+03 E0= -.54612057E+03  d E =-.546121E+03
   1 F= -.54612182E+03 E0= -.54612182E+03  d E =-.848049E-51

       N       E                     dE             d eps       ncg     rms          rms(c)
...
DAV:   2    -0.546157946274E+03    0.13651E+00   -0.45332E-01   480   0.267E+00    0.967E-01
DAV:   3    -0.546118816974E+03    0.39129E-01   -0.20715E-01   400   0.163E+00    0.285E-01
DAV:   4    -0.546121957969E+03   -0.31410E-02   -0.43878E-02   496   0.628E-01    0.195E-01
DAV:   5    -0.546122097769E+03   -0.13980E-03   -0.41360E-03   528   0.181E-01    0.148E-01
DAV:   6    -0.546121859105E+03    0.23866E-03   -0.28779E-03   416   0.166E-01    0.772E-02
DAV:   7    -0.546121817270E+03    0.41836E-04   -0.43579E-04   280   0.820E-02
   1 F= -.54612182E+03 E0= -.54612182E+03  d E =-.848049E-51

  free  energy   TOTEN  =      -546.12181727 eV
  energy  without entropy=     -546.12181727  energy(sigma->0) =     -546.12181727
```

It has 2 electrons more than the nominal charges would give. It started from the neutral state's atoms. In 20 steps F fell by 0.24 eV, E0 ended at −546.1218 eV, and the largest force ended at 0.052 eV/Å. Its electrons are even in number, and this run had no unpaired spins. The relaxation and the second sampling of k took 16 min of wall time on 16 CPU cores.

Its atoms are H 1 to 56, Mg 57 to 72, S 73 to 80, Ca 81 to 99 and La 100. These are the relaxed atoms nearest to the defect, and any others that moved far.

| Atom | From the defect (Å) | Offset x, y, z (Å) | Moved (Å) |
|---|---|---|---|
| La100 (the defect's) | 0.00 | 0.00 0.00 0.00 | 0.13 |
| H30 | 2.28 | −0.06 0.36 −2.25 | 0.13 |
| H15 | 2.35 | 1.66 −1.50 0.72 | 0.04 |
| H16 | 2.36 | 1.87 −0.73 −1.23 | 0.25 |
| H18 | 2.36 | 1.78 1.03 1.16 | 0.10 |
| H49 | 2.38 | −0.10 −2.21 −0.85 | 0.23 |
| H47 | 2.44 | −0.41 2.36 −0.46 | 0.34 |
| H32 | 2.46 | −1.95 1.00 1.13 | 0.06 |
| H29 | 2.49 | −2.10 −0.49 −1.23 | 0.08 |
| H37 | 2.54 | −1.91 −1.50 0.72 | 0.09 |
| Mg65 | 3.31 | 0.18 2.41 −2.27 | 0.31 |
| S78 | 3.34 | −0.10 −0.86 3.22 | 0.07 |
| Mg62 | 3.36 | 1.77 −2.69 −0.96 | 0.17 |
| Mg66 | 3.37 | −1.96 −2.58 −0.91 | 0.08 |
| H8 | 4.41 | 1.65 −4.06 0.40 | 0.53 |
| Mg69 | 4.53 | 3.14 2.52 −2.09 | 0.53 |
| H38 | 4.64 | 1.78 3.93 −1.70 | 0.36 |
| H22 | 4.97 | −2.34 4.05 −1.68 | 0.63 |
| H10 | 5.29 | 0.01 −5.02 −1.68 | 0.30 |
| H36 | 6.03 | 3.53 4.88 0.34 | 0.51 |

VASP's levels round the last filled one were these, in eV.

```
 k-point     1 :       0.2300   -0.2720   -0.3750
  band No.  band energies     occupation
    164       0.9956      2.00000
    165       1.0435      2.00000
    166       1.1211      2.00000
    167       1.2082      2.00000
    168       1.5174      2.00000
    169       4.0453      2.00000
    170       4.7378      0.00000
    171       4.8811      0.00000
    172       4.9879      0.00000
    173       5.0306      0.00000
    174       5.0968      0.00000
    175       5.2930      0.00000
```

The mean potential at the atoms differs from the perfect cell's so that −0.148 eV is added to each, and the perfect cell's highest filled level, 1.406 eV, is taken away. The shares are from VASP's projections on the atoms.

| Band | Level (eV) | Filling | Atoms spanned | Largest shares |
|---|---|---|---|---|
| 169 | 2.49 | 1.00 | 9.3 | La100 27%, Ca89 11%, Ca95 7% |
| 170 | 3.18 | 0.00 | 15.3 | Ca98 12%, Ca94 12%, Ca84 11% |

VASP's potentials at the atoms were these, in eV.

```
       1 -34.0568       2 -33.9004       3 -34.2655       4 -34.1106       5 -34.3010
       6 -34.4525       7 -34.3522       8 -34.4630       9 -34.6904      10 -34.1369
      11 -34.1686      12 -34.4143      13 -34.6333      14 -34.3126      15 -34.8959
      16 -34.2074      17 -34.6648      18 -34.5420      19 -34.4309      20 -34.4026
      21 -34.5499      22 -34.0018      23 -34.3363      24 -34.5074      25 -34.3722
      26 -34.3476      27 -34.6684      28 -34.0203      29 -34.2486      30 -34.3143
      31 -34.2981      32 -34.2252      33 -34.4823      34 -34.4655      35 -34.4791
      36 -34.3015      37 -34.7970      38 -34.2098      39 -34.2918      40 -34.6218
      41 -34.6220      42 -34.0616      43 -34.7597      44 -34.0622      45 -34.4080
      46 -34.2097      47 -34.5536      48 -34.5054      49 -34.6277      50 -33.7488
      51 -34.3773      52 -34.5047      53 -34.3627      54 -34.3455      55 -34.5810
      56 -33.9932      57 -41.6082      58 -41.4130      59 -41.7393      60 -41.8683
      61 -41.7432      62 -41.4929      63 -41.7382      64 -41.8708      65 -41.3514
      66 -41.4727      67 -41.7306      68 -41.8464      69 -41.5572      70 -41.5116
      71 -41.7044      72 -41.8952      73 -91.0452      74 -90.8562      75 -91.0691
      76 -90.9744      77 -90.9954      78 -90.9937      79 -91.0537      80 -91.0061
      81 -49.6025      82 -50.3592      83 -50.0858      84 -50.1526      85 -50.3395
      86 -49.9888      87 -50.3284      88 -50.1515      89 -49.7862      90 -50.2262
      91 -49.5731      92 -50.4631      93 -50.0832      94 -50.2780      95 -50.2765
      96 -49.9054      97 -50.3917      98 -50.3078      99 -50.2023     100-106.0682
```

The point-charge model gives +0.139 eV for the images. Beyond 5.21 Å the 55 far atoms' potentials differ from the model's by −0.214 V, with a scatter of 0.096 V. So E_corr = 0.139 − (−1)(−0.214) = −0.074 eV.

E_defect − E_perfect = −546.1218 − (−528.1602) = −17.962 eV.

With the second sampling of k the same atoms gave this.

```
   1 F= -.54602102E+03 E0= -.54602102E+03  d E =-.115765E-32
```

There the difference is −546.0210 − (−528.1459) = −17.875 eV. The error bar is √(0.087² + 0.096² + 0.002²), which is rounded to 0.13 eV.

Against the pure elements, with E_F = 0, E_f = −17.962 + (−0.074) + (−6.751) − (−29.510) + (−1)(1.150) = 3.57 ± 0.13 eV. It becomes 3.57 + (−2.07) − (−2.97) = 4.48 eV when S-rich and 3.57 + (−1.22) − (−1.70) = 4.06 eV when S-poor.

##### Charge −1, another start, with two parallel spins

VASP printed this energy after each step of the relaxation, in eV, and then these last iterations.

```
   1 F= -.54588068E+03 E0= -.54588068E+03  d E =-.131590E-08  mag=     2.0000
   1 F= -.54590474E+03 E0= -.54590474E+03  d E =-.545905E+03  mag=     2.0000
   2 F= -.54599425E+03 E0= -.54599425E+03  d E =-.545994E+03  mag=     2.0000
   3 F= -.54600130E+03 E0= -.54600130E+03  d E =-.546001E+03  mag=     2.0000
   4 F= -.54604629E+03 E0= -.54604629E+03  d E =-.546046E+03  mag=     2.0000
   5 F= -.54604744E+03 E0= -.54604744E+03  d E =-.546047E+03  mag=     2.0000
   6 F= -.54606384E+03 E0= -.54606384E+03  d E =-.546064E+03  mag=     2.0000
   7 F= -.54606497E+03 E0= -.54606497E+03  d E =-.546065E+03  mag=     2.0000
   8 F= -.54606888E+03 E0= -.54606888E+03  d E =-.546069E+03  mag=     2.0000
   9 F= -.54606939E+03 E0= -.54606939E+03  d E =-.546069E+03  mag=     2.0000
  10 F= -.54607177E+03 E0= -.54607177E+03  d E =-.546072E+03  mag=     2.0000
  11 F= -.54607163E+03 E0= -.54607163E+03  d E =-.546072E+03  mag=     2.0000
  12 F= -.54607333E+03 E0= -.54607333E+03  d E =-.546073E+03  mag=     2.0000
  13 F= -.54607352E+03 E0= -.54607352E+03  d E =-.546074E+03  mag=     2.0000
  14 F= -.54607471E+03 E0= -.54607471E+03  d E =-.546075E+03  mag=     2.0000
  15 F= -.54607401E+03 E0= -.54607401E+03  d E =-.546074E+03  mag=     2.0000
   1 F= -.54607579E+03 E0= -.54607579E+03  d E =-.161378E-24  mag=     2.0000

       N       E                     dE             d eps       ncg     rms          rms(c)
DAV:   1    -0.546146901923E+03   -0.54615E+03   -0.15192E+00  1000   0.370E+00    0.115E+00
DAV:   2    -0.546088763897E+03    0.58138E-01   -0.18451E-01   848   0.153E+00    0.561E-01
DAV:   3    -0.546074031712E+03    0.14732E-01   -0.10040E-01   896   0.103E+00    0.178E-01
DAV:   4    -0.546075715093E+03   -0.16834E-02   -0.17294E-02   904   0.364E-01    0.109E-01
DAV:   5    -0.546075785688E+03   -0.70594E-04   -0.13839E-03   768   0.116E-01
   1 F= -.54607579E+03 E0= -.54607579E+03  d E =-.161378E-24  mag=     2.0000

  free  energy   TOTEN  =      -546.07578569 eV
  energy  without entropy=     -546.07578569  energy(sigma->0) =     -546.07578569
```

It has 2 electrons more than the nominal charges would give. It started from the neutral state's atoms. In 17 steps F fell by 0.20 eV, E0 ended at −546.0758 eV, and the largest force ended at 0.064 eV/Å. The cell's moment was held at 2.00 μB. The relaxation and the second sampling of k took 23 min of wall time on 16 CPU cores.

Its atoms are H 1 to 56, Mg 57 to 72, S 73 to 80, Ca 81 to 99 and La 100. These are the relaxed atoms nearest to the defect, and any others that moved far or hold much spin, with the moments that VASP found in their spheres.

| Atom | From the defect (Å) | Offset x, y, z (Å) | Moved (Å) | Moment (μB) |
|---|---|---|---|---|
| La100 (the defect's) | 0.00 | 0.00 0.00 0.00 | 0.11 | 0.24 |
| H30 | 2.27 | −0.01 0.46 −2.22 | 0.08 | −0.01 |
| H29 | 2.40 | −1.98 −0.62 −1.21 | 0.15 | 0.00 |
| H16 | 2.41 | 1.98 −0.64 −1.22 | 0.14 | 0.00 |
| H32 | 2.41 | −1.85 1.01 1.17 | 0.08 | 0.00 |
| H18 | 2.41 | 1.85 1.01 1.17 | 0.08 | 0.00 |
| H47 | 2.42 | 0.00 2.40 −0.30 | 0.16 | 0.00 |
| H49 | 2.43 | 0.00 −2.31 −0.75 | 0.34 | 0.00 |
| H15 | 2.46 | 1.80 −1.50 0.75 | 0.08 | 0.00 |
| H37 | 2.48 | −1.82 −1.51 0.74 | 0.09 | 0.00 |
| Mg66 | 3.31 | −1.85 −2.59 −0.91 | 0.06 | 0.01 |
| Mg62 | 3.34 | 1.86 −2.62 −0.90 | 0.06 | 0.01 |
| S78 | 3.35 | 0.00 −0.86 3.23 | 0.07 | 0.00 |
| Mg65 | 3.36 | −0.02 2.50 −2.24 | 0.04 | 0.02 |
| H8 | 4.54 | 1.81 −4.15 0.25 | 0.35 | 0.00 |

VASP's levels round the last filled one were these, in eV.

```
 spin component 1
 k-point     1 :       0.2300   -0.2720   -0.3750
  band No.  band energies     occupation
    165       1.0286      1.00000
    166       1.0944      1.00000
    167       1.1774      1.00000
    168       1.5095      1.00000
    169       4.0778      1.00000
    170       4.1735      1.00000
    171       4.7767      0.00000
    172       4.9566      0.00000
    173       5.0171      0.00000
    174       5.0835      0.00000
    175       5.2869      0.00000
    176       5.3180      0.00000
 spin component 2
 k-point     1 :       0.2300   -0.2720   -0.3750
  band No.  band energies     occupation
    163       0.9435      1.00000
    164       1.0065      1.00000
    165       1.0465      1.00000
    166       1.1099      1.00000
    167       1.1966      1.00000
    168       1.5227      1.00000
    169       4.7061      0.00000
    170       4.8125      0.00000
    171       4.9436      0.00000
    172       4.9998      0.00000
    173       5.0607      0.00000
    174       5.1445      0.00000
```

The mean potential at the atoms differs from the perfect cell's so that −0.143 eV is added to each, and the perfect cell's highest filled level, 1.406 eV, is taken away. The shares are from VASP's projections on the atoms.

| Spin | Band | Level (eV) | Filling | Atoms spanned | Largest shares |
|---|---|---|---|---|---|
| up | 169 | 2.53 | 1.00 | 7.4 | La100 35%, Ca94 6%, Ca89 5% |
| up | 170 | 2.63 | 1.00 | 6.6 | La100 36%, Ca89 9%, Ca94 9% |
| up | 171 | 3.23 | 0.00 | 15.2 | Ca89 13%, Ca94 12%, Ca84 11% |
| down | 168 | −0.03 | 1.00 | 28.4 | H2 13%, S74 5%, H42 5% |
| down | 169 | 3.16 | 0.00 | 14.2 | La100 16%, Ca94 11%, Ca89 10% |

VASP's potentials at the atoms were these, in eV.

```
       1 -34.0522       2 -33.9147       3 -34.3146       4 -34.1637       5 -34.4514
       6 -34.4690       7 -34.4307       8 -34.2511       9 -34.7380      10 -33.9720
      11 -34.2753      12 -34.3562      13 -34.6340      14 -33.9902      15 -34.8764
      16 -34.2713      17 -34.5752      18 -34.3988      19 -34.4208      20 -34.4473
      21 -34.5594      22 -34.1663      23 -34.3634      24 -34.5080      25 -34.3292
      26 -34.4159      27 -34.6621      28 -33.9951      29 -34.2966      30 -34.3535
      31 -34.3153      32 -34.3427      33 -34.4150      34 -34.4122      35 -34.4181
      36 -34.1911      37 -34.8927      38 -34.1477      39 -34.3209      40 -34.5869
      41 -34.6647      42 -33.9894      43 -34.7949      44 -34.0572      45 -34.6282
      46 -34.1580      47 -34.4955      48 -34.5045      49 -34.5862      50 -34.0137
      51 -34.3615      52 -34.5062      53 -34.3399      54 -34.3619      55 -34.6312
      56 -34.0156      57 -41.6313      58 -41.4557      59 -41.7695      60 -41.9403
      61 -41.7618      62 -41.3473      63 -41.7295      64 -41.8639      65 -41.5930
      66 -41.3370      67 -41.7666      68 -41.9060      69 -41.8009      70 -41.4073
      71 -41.6877      72 -41.8580      73 -91.0224      74 -90.9073      75 -91.0138
      76 -91.0173      77 -90.9980      78 -90.9821      79 -91.0601      80 -91.0240
      81 -49.5370      82 -50.4408      83 -50.0780      84 -50.2097      85 -50.2327
      86 -49.9909      87 -50.3457      88 -50.1843      89 -50.0270      90 -50.2092
      91 -49.5352      92 -50.4755      93 -50.1030      94 -50.0125      95 -50.2028
      96 -50.0138      97 -50.4050      98 -50.2295      99 -50.2512     100-105.8719
```

The point-charge model gives +0.139 eV for the images. Beyond 5.21 Å the 54 far atoms' potentials differ from the model's by −0.207 V, with a scatter of 0.057 V. So E_corr = 0.139 − (−1)(−0.207) = −0.068 eV.

E_defect − E_perfect = −546.0758 − (−528.1602) = −17.916 eV.

With the second sampling of k the same atoms gave this.

```
   1 F= -.54597284E+03 E0= -.54597284E+03  d E =-.487792E-14  mag=     1.9998
```

There the difference is −545.9728 − (−528.1459) = −17.827 eV. The error bar is √(0.089² + 0.057² + 0.001²), which is rounded to 0.11 eV.

Against the pure elements, with E_F = 0, E_f = −17.916 + (−0.068) + (−6.751) − (−29.510) + (−1)(1.150) = 3.63 ± 0.11 eV. It becomes 3.63 + (−2.07) − (−2.97) = 4.53 eV when S-rich and 3.63 + (−1.22) − (−1.70) = 4.11 eV when S-poor. The first start shown for this charge has a formation energy lower by 0.052 eV, and that one counts.

##### Its transition levels

Its lowest states cross where E_F = (0.30 − (−2.76))/1 = 3.07 eV, from +1 to 0 and E_F = (3.57 − (0.30))/1 = 3.27 eV, from 0 to −1.

#### The Li-on-Mg substitute, on site Mg4

##### Charge +1

VASP printed this energy after each step of the relaxation, in eV, and then these last iterations.

```
   1 F= -.52604230E+03 E0= -.52604230E+03  d E =-.380954E-15
   1 F= -.52609797E+03 E0= -.52609797E+03  d E =-.526098E+03
   2 F= -.52616497E+03 E0= -.52616497E+03  d E =-.526165E+03
   3 F= -.52621611E+03 E0= -.52621611E+03  d E =-.526216E+03
   4 F= -.52633299E+03 E0= -.52633299E+03  d E =-.526333E+03
   5 F= -.52651550E+03 E0= -.52651550E+03  d E =-.526515E+03
   6 F= -.52673233E+03 E0= -.52673233E+03  d E =-.526732E+03
   7 F= -.52690508E+03 E0= -.52690508E+03  d E =-.526905E+03
   8 F= -.52711251E+03 E0= -.52711251E+03  d E =-.527113E+03
   9 F= -.52732268E+03 E0= -.52732268E+03  d E =-.527323E+03
  10 F= -.52747082E+03 E0= -.52747082E+03  d E =-.527471E+03
  11 F= -.52792321E+03 E0= -.52792321E+03  d E =-.527923E+03
  12 F= -.52825105E+03 E0= -.52825105E+03  d E =-.528251E+03
  13 F= -.52858599E+03 E0= -.52858599E+03  d E =-.528586E+03
  14 F= -.52879639E+03 E0= -.52879639E+03  d E =-.528796E+03
  15 F= -.52891236E+03 E0= -.52891236E+03  d E =-.528912E+03
  16 F= -.52894886E+03 E0= -.52894886E+03  d E =-.528949E+03
  17 F= -.52900795E+03 E0= -.52900795E+03  d E =-.529008E+03
  18 F= -.52903250E+03 E0= -.52903250E+03  d E =-.529033E+03
  19 F= -.52904868E+03 E0= -.52904868E+03  d E =-.529049E+03
  20 F= -.52905705E+03 E0= -.52905705E+03  d E =-.529057E+03
  21 F= -.52906468E+03 E0= -.52906468E+03  d E =-.529065E+03
  22 F= -.52907067E+03 E0= -.52907067E+03  d E =-.529071E+03
  23 F= -.52907613E+03 E0= -.52907613E+03  d E =-.529076E+03
  24 F= -.52908060E+03 E0= -.52908060E+03  d E =-.529081E+03
  25 F= -.52908509E+03 E0= -.52908509E+03  d E =-.529085E+03
  26 F= -.52909005E+03 E0= -.52909005E+03  d E =-.529090E+03
  27 F= -.52909314E+03 E0= -.52909314E+03  d E =-.529093E+03
  28 F= -.52909486E+03 E0= -.52909486E+03  d E =-.529095E+03
   1 F= -.52909601E+03 E0= -.52909601E+03  d E =-.208301E-38

       N       E                     dE             d eps       ncg     rms          rms(c)
DAV:   1    -0.529240912478E+03   -0.52924E+03   -0.37460E+00   416   0.604E+00    0.202E+00
DAV:   2    -0.529124975024E+03    0.11594E+00   -0.34969E-01   372   0.212E+00    0.889E-01
DAV:   3    -0.529093983823E+03    0.30991E-01   -0.16270E-01   400   0.147E+00    0.270E-01
DAV:   4    -0.529095999679E+03   -0.20159E-02   -0.29511E-02   392   0.433E-01    0.209E-01
DAV:   5    -0.529096008374E+03   -0.86954E-05   -0.15979E-03   464   0.958E-02
   1 F= -.52909601E+03 E0= -.52909601E+03  d E =-.208301E-38

  free  energy   TOTEN  =      -529.09600837 eV
  energy  without entropy=     -529.09600837  energy(sigma->0) =     -529.09600837
```

It has 2 holes more than the nominal charges would give. It started from the neutral state's atoms. In 30 steps F fell by 3.05 eV, E0 ended at −529.0960 eV, and the largest force ended at 0.049 eV/Å. Its electrons are even in number, and this run had no unpaired spins. The relaxation and the second sampling of k took 25 min of wall time on 16 CPU cores.

Its atoms are H 1 to 56, Li 57, Mg 58 to 72, S 73 to 80 and Ca 81 to 100. These are the relaxed atoms nearest to the defect, and any others that moved far.

| Atom | From the defect (Å) | Offset x, y, z (Å) | Moved (Å) |
|---|---|---|---|
| Li57 (the defect's) | 0.00 | 0.00 0.00 0.00 | 0.35 |
| H37 | 1.78 | 0.18 0.84 −1.56 | 0.05 |
| H27 | 1.86 | 0.08 −0.79 1.68 | 0.09 |
| H53 | 2.33 | −1.95 −1.23 −0.34 | 0.21 |
| S80 | 2.51 | −1.71 1.55 0.99 | 0.09 |
| S78 | 2.68 | 2.02 1.48 0.97 | 0.06 |
| H51 | 2.73 | 2.37 −1.31 −0.36 | 0.36 |
| H39 | 2.90 | 0.18 −1.87 −2.21 | 0.22 |
| Mg67 | 3.13 | 0.16 −0.23 −3.12 | 0.13 |
| Ca86 | 3.23 | −1.79 −1.96 1.84 | 0.17 |
| Ca81 | 3.25 | 1.97 −1.88 1.77 | 0.11 |
| Ca87 | 3.27 | 0.15 0.92 3.13 | 0.06 |
| Mg68 | 3.37 | 0.18 3.28 0.79 | 0.03 |
| Ca93 | 3.38 | −1.64 2.19 −1.98 | 0.06 |
| H35 | 3.55 | −1.65 0.12 −3.15 | 0.31 |
| H56 | 4.03 | 0.11 −2.21 3.36 | 0.53 |
| H29 | 4.13 | 0.18 2.08 −3.57 | 0.38 |
| H30 | 4.46 | 0.79 −2.49 3.62 | 2.26 |
| H14 | 5.46 | 2.29 −3.02 3.93 | 1.25 |
| Mg66 | 5.74 | 2.07 −1.39 5.17 | 0.58 |
| H11 | 7.05 | 2.03 0.18 6.75 | 0.68 |

These pairs are much closer than any of their kind in the perfect crystal: H–H at 0.77 Å.

VASP's levels round the last filled one were these, in eV.

```
 k-point     1 :       0.2300   -0.2720   -0.3750
  band No.  band energies     occupation
    162       0.6919      2.00000
    163       0.7550      2.00000
    164       0.8028      2.00000
    165       0.9293      2.00000
    166       0.9608      2.00000
    167       1.2653      2.00000
    168       4.5369      0.00000
    169       4.7741      0.00000
    170       4.8352      0.00000
    171       4.8911      0.00000
    172       4.9532      0.00000
    173       5.0730      0.00000
```

The mean potential at the atoms differs from the perfect cell's so that +0.117 eV is added to each, and the perfect cell's highest filled level, 1.406 eV, is taken away. The shares are from VASP's projections on the atoms.

| Band | Level (eV) | Filling | Atoms spanned | Largest shares |
|---|---|---|---|---|
| 167 | −0.02 | 1.00 | 23.1 | H2 15%, H42 8%, S74 4% |
| 168 | 3.25 | 0.00 | 10.6 | Ca94 19%, Ca89 16%, Ca84 12% |

VASP's potentials at the atoms were these, in eV.

```
       1 -34.2189       2 -34.1320       3 -34.8322       4 -34.2541       5 -34.6104
       6 -34.6444       7 -34.6190       8 -34.4579       9 -35.1434      10 -34.3897
      11 -34.6372      12 -34.7564      13 -34.8370      14 -34.8484      15 -35.0028
      16 -34.1343      17 -34.8019      18 -34.3723      19 -34.3400      20 -34.6980
      21 -34.6872      22 -34.5969      23 -34.4760      24 -34.6568      25 -34.4250
      26 -34.7560      27 -34.2317      28 -34.1611      29 -34.0136      30 -38.8705
      31 -34.3735      32 -34.4133      33 -34.6210      34 -34.5751      35 -34.5839
      36 -34.3836      37 -34.2780      38 -34.7562      39 -34.1177      40 -34.7279
      41 -34.8193      42 -34.0713      43 -35.0360      44 -34.1345      45 -34.7640
      46 -34.2704      47 -34.6368      48 -34.6129      49 -34.6605      50 -34.3977
      51 -34.0385      52 -34.5952      53 -34.0026      54 -34.6619      55 -34.9530
      56 -38.4847      57 -28.7459      58 -41.6905      59 -41.5654      60 -41.8635
      61 -42.0286      62 -41.9150      63 -41.5166      64 -41.7986      65 -41.8101
      66 -41.9268      67 -41.3946      68 -41.8873      69 -41.8742      70 -41.5288
      71 -41.8559      72 -41.8044      73 -91.1608      74 -91.2136      75 -91.2577
      76 -91.3163      77 -91.1817      78 -91.1180      79 -91.2232      80 -91.1441
      81 -50.2045      82 -50.6029      83 -50.3228      84 -50.5074      85 -50.4092
      86 -50.1681      87 -50.5461      88 -50.3451      89 -50.6019      90 -50.7081
      91 -49.7557      92 -50.7202      93 -50.2528      94 -50.8656      95 -50.6260
      96 -50.1992      97 -50.5005      98 -50.3485      99 -50.3720     100 -50.4232
```

The point-charge model gives +0.139 eV for the images. Beyond 5.21 Å the 52 far atoms' potentials differ from the model's by +0.131 V, with a scatter of 0.144 V. So E_corr = 0.139 − (+1)(0.131) = +0.008 eV.

E_defect − E_perfect = −529.0960 − (−528.1602) = −0.936 eV.

With the second sampling of k the same atoms gave this.

```
   1 F= -.52911719E+03 E0= -.52911719E+03  d E =-.461965E-12
```

There the difference is −529.1172 − (−528.1459) = −0.971 eV. The error bar is √(0.035² + 0.144² + 0.002²), which is rounded to 0.15 eV.

Against the pure elements, with E_F = 0, E_f = −0.936 + (0.008) + (−4.028) − (−2.315) + (+1)(1.150) = −1.49 ± 0.15 eV. It becomes −1.49 + (−0.82) − (−0.99) = −1.32 eV when S-rich and −1.49 + (0.03) − (−0.57) = −0.89 eV when S-poor.

##### Charge +1, another start, with two parallel spins

VASP printed this energy after each step of the relaxation, in eV, and then these last iterations.

```
   1 F= -.52589707E+03 E0= -.52589707E+03  d E =-.528733E-07  mag=     2.0000
   1 F= -.52602090E+03 E0= -.52602090E+03  d E =-.526021E+03  mag=     2.0000
   2 F= -.52610417E+03 E0= -.52610417E+03  d E =-.526104E+03  mag=     2.0000
   3 F= -.52613634E+03 E0= -.52613634E+03  d E =-.526136E+03  mag=     2.0000
   4 F= -.52615737E+03 E0= -.52615737E+03  d E =-.526157E+03  mag=     2.0000
   5 F= -.52617128E+03 E0= -.52617128E+03  d E =-.526171E+03  mag=     2.0000
   6 F= -.52618931E+03 E0= -.52618931E+03  d E =-.526189E+03  mag=     2.0000
   7 F= -.52624634E+03 E0= -.52624634E+03  d E =-.526246E+03  mag=     2.0000
   8 F= -.52631431E+03 E0= -.52631431E+03  d E =-.526314E+03  mag=     2.0000
   9 F= -.52613007E+03 E0= -.52613007E+03  d E =-.526130E+03  mag=     2.0000
  10 F= -.52635057E+03 E0= -.52635057E+03  d E =-.526351E+03  mag=     2.0000
  11 F= -.52644347E+03 E0= -.52644347E+03  d E =-.526443E+03  mag=     2.0000
  12 F= -.52651242E+03 E0= -.52651242E+03  d E =-.526512E+03  mag=     2.0000
  13 F= -.52660242E+03 E0= -.52660242E+03  d E =-.526602E+03  mag=     2.0000
  14 F= -.52664260E+03 E0= -.52664260E+03  d E =-.526643E+03  mag=     2.0000
  15 F= -.52667367E+03 E0= -.52667367E+03  d E =-.526674E+03  mag=     2.0000
  16 F= -.52666876E+03 E0= -.52666876E+03  d E =-.526669E+03  mag=     2.0000
  17 F= -.52669543E+03 E0= -.52669543E+03  d E =-.526695E+03  mag=     2.0000
  18 F= -.52670302E+03 E0= -.52670302E+03  d E =-.526703E+03  mag=     2.0000
  19 F= -.52671412E+03 E0= -.52671412E+03  d E =-.526714E+03  mag=     2.0000
  20 F= -.52672062E+03 E0= -.52672062E+03  d E =-.526721E+03  mag=     2.0000
  21 F= -.52673270E+03 E0= -.52673270E+03  d E =-.526733E+03  mag=     2.0000
  22 F= -.52675065E+03 E0= -.52675065E+03  d E =-.526751E+03  mag=     2.0000
  23 F= -.52676498E+03 E0= -.52676498E+03  d E =-.526765E+03  mag=     2.0000
  24 F= -.52677505E+03 E0= -.52677505E+03  d E =-.526775E+03  mag=     2.0000
  25 F= -.52678301E+03 E0= -.52678301E+03  d E =-.526783E+03  mag=     2.0000
  26 F= -.52679538E+03 E0= -.52679538E+03  d E =-.526795E+03  mag=     2.0000
  27 F= -.52680092E+03 E0= -.52680092E+03  d E =-.526801E+03  mag=     2.0000
  28 F= -.52680395E+03 E0= -.52680395E+03  d E =-.526804E+03  mag=     2.0000
  29 F= -.52680718E+03 E0= -.52680718E+03  d E =-.526807E+03  mag=     2.0000
  30 F= -.52680879E+03 E0= -.52680879E+03  d E =-.526809E+03  mag=     2.0000
   1 F= -.52680993E+03 E0= -.52680993E+03  d E =-.386399E-14  mag=     2.0000

       N       E                     dE             d eps       ncg     rms          rms(c)
DAV:   1    -0.526912636011E+03   -0.52691E+03   -0.31706E+00   800   0.521E+00    0.177E+00
DAV:   2    -0.526834799109E+03    0.77837E-01   -0.26724E-01   728   0.177E+00    0.825E-01
DAV:   3    -0.526808229752E+03    0.26569E-01   -0.12951E-01   768   0.125E+00    0.223E-01
DAV:   4    -0.526809887084E+03   -0.16573E-02   -0.22620E-02   776   0.376E-01    0.185E-01
DAV:   5    -0.526809933328E+03   -0.46244E-04   -0.12084E-03   736   0.833E-02
   1 F= -.52680993E+03 E0= -.52680993E+03  d E =-.386399E-14  mag=     2.0000

  free  energy   TOTEN  =      -526.80993333 eV
  energy  without entropy=     -526.80993333  energy(sigma->0) =     -526.80993333
```

It has 2 holes more than the nominal charges would give. It started from the neutral state's atoms. In 32 steps F fell by 0.91 eV, E0 ended at −526.8099 eV, and the largest force ended at 0.093 eV/Å. The cell's moment was held at 2.00 μB. The relaxation and the second sampling of k took 27 min of wall time on 16 CPU cores.

Its atoms are H 1 to 56, Li 57, Mg 58 to 72, S 73 to 80 and Ca 81 to 100. These are the relaxed atoms nearest to the defect, and any others that moved far or hold much spin, with the moments that VASP found in their spheres.

| Atom | From the defect (Å) | Offset x, y, z (Å) | Moved (Å) | Moment (μB) |
|---|---|---|---|---|
| Li57 (the defect's) | 0.00 | 0.00 0.00 0.00 | 0.47 | 0.00 |
| H27 | 1.79 | −0.03 −0.84 1.58 | 0.16 | 0.00 |
| H37 | 1.83 | −0.01 0.73 −1.68 | 0.11 | 0.00 |
| S78 | 2.49 | 1.83 1.41 0.93 | 0.12 | 0.00 |
| H51 | 2.52 | 2.05 −1.41 −0.42 | 0.27 | 0.00 |
| S80 | 2.54 | −1.89 1.40 0.95 | 0.05 | 0.00 |
| H53 | 2.56 | −2.11 −1.40 −0.37 | 0.16 | 0.00 |
| Mg67 | 3.21 | −0.04 −0.42 −3.18 | 0.14 | 0.00 |
| Ca81 | 3.23 | 1.74 −2.07 1.77 | 0.06 | 0.00 |
| Ca87 | 3.24 | −0.01 0.78 3.14 | 0.08 | 0.00 |
| Mg68 | 3.26 | −0.03 3.17 0.76 | 0.04 | 0.00 |
| Ca86 | 3.26 | −1.78 −2.06 1.80 | 0.25 | 0.00 |
| H39 | 3.40 | −0.01 −2.20 −2.60 | 0.64 | 0.00 |
| H32 | 3.41 | −0.01 3.20 −1.17 | 0.05 | 0.00 |
| H35 | 3.67 | −1.84 0.01 −3.18 | 0.35 | 0.00 |
| H29 | 4.38 | 0.28 2.19 −3.78 | 0.83 | 0.04 |
| H30 | 4.86 | 1.12 2.24 −4.17 | 0.79 | 0.07 |
| H14 | 5.36 | 2.66 −2.88 3.66 | 0.55 | 0.01 |
| Mg58 | 5.69 | −0.20 −3.67 −4.35 | 0.57 | 0.01 |
| H7 | 6.28 | 5.43 −0.01 −3.15 | 0.32 | 0.00 |
| H42 | 7.70 | −5.31 −3.60 4.26 | 1.69 | 0.02 |

These pairs are much closer than any of their kind in the perfect crystal: H–H at 0.93 Å.

VASP's levels round the last filled one were these, in eV.

```
 spin component 1
 k-point     1 :       0.2300   -0.2720   -0.3750
  band No.  band energies     occupation
    163       0.8370      1.00000
    164       0.8659      1.00000
    165       0.9009      1.00000
    166       1.0126      1.00000
    167       2.9480      1.00000
    168       3.0739      1.00000
    169       4.6923      0.00000
    170       4.8448      0.00000
    171       4.8739      0.00000
    172       4.9477      0.00000
    173       5.0183      0.00000
    174       5.1185      0.00000
 spin component 2
 k-point     1 :       0.2300   -0.2720   -0.3750
  band No.  band energies     occupation
    161       0.6803      1.00000
    162       0.7656      1.00000
    163       0.8543      1.00000
    164       0.8811      1.00000
    165       0.9167      1.00000
    166       1.0280      1.00000
    167       3.9711      0.00000
    168       4.1919      0.00000
    169       4.7943      0.00000
    170       4.8935      0.00000
    171       4.9501      0.00000
    172       5.0152      0.00000
```

The mean potential at the atoms differs from the perfect cell's so that +0.150 eV is added to each, and the perfect cell's highest filled level, 1.406 eV, is taken away. The shares are from VASP's projections on the atoms.

| Spin | Band | Level (eV) | Filling | Atoms spanned | Largest shares |
|---|---|---|---|---|---|
| up | 167 | 1.69 | 1.00 | 14.8 | H30 14%, Ca94 13%, H29 10% |
| up | 168 | 1.82 | 1.00 | 16.1 | H2 14%, Ca99 11%, Ca91 10% |
| up | 169 | 3.44 | 0.00 | 19.4 | Ca91 11%, Ca84 11%, Ca99 10% |
| down | 166 | −0.23 | 1.00 | 20.7 | S80 12%, S78 10%, S77 9% |
| down | 167 | 2.72 | 0.00 | 14.7 | Ca99 16%, Ca84 11%, Ca94 11% |
| down | 168 | 2.94 | 0.00 | 18.8 | Ca94 12%, H30 9%, Ca93 8% |

VASP's potentials at the atoms were these, in eV.

```
       1 -34.1834       2 -37.2882       3 -34.5361       4 -34.3809       5 -34.6854
       6 -34.5859       7 -34.6318       8 -34.3460       9 -35.0596      10 -34.4285
      11 -34.3968      12 -34.7742      13 -34.7922      14 -34.3240      15 -35.0309
      16 -34.1256      17 -34.7246      18 -34.4279      19 -34.6296      20 -34.6674
      21 -34.6077      22 -34.4442      23 -34.4808      24 -34.5872      25 -34.4823
      26 -34.6710      27 -34.0792      28 -34.2107      29 -37.1566      30 -37.0893
      31 -34.9021      32 -34.3189      33 -34.6343      34 -34.6019      35 -34.6224
      36 -34.3299      37 -34.5203      38 -34.3630      39 -34.7673      40 -34.6818
      41 -34.7520      42 -37.5371      43 -34.9670      44 -34.0927      45 -34.8002
      46 -34.4401      47 -34.5412      48 -34.7252      49 -34.6169      50 -34.6718
      51 -33.9351      52 -34.6071      53 -34.0095      54 -34.8855      55 -34.9192
      56 -34.1598      57 -28.6483      58 -42.0215      59 -41.5624      60 -41.8546
      61 -42.1632      62 -41.9994      63 -41.5074      64 -41.7753      65 -41.7778
      66 -41.7310      67 -41.6628      68 -41.8424      69 -41.9930      70 -41.5139
      71 -41.8073      72 -41.8190      73 -91.1622      74 -91.1997      75 -91.2522
      76 -91.2262      77 -91.1188      78 -91.0946      79 -91.2490      80 -91.1315
      81 -49.7684      82 -50.6462      83 -50.2807      84 -50.5382      85 -50.6113
      86 -50.0154      87 -50.4164      88 -50.4120      89 -50.3834      90 -50.5293
      91 -50.0278      92 -50.5287      93 -50.2887      94 -50.5352      95 -50.5953
      96 -50.1935      97 -50.6088      98 -50.4085      99 -50.3651     100 -50.5464
```

H42, 7.7 Å away, lies 3.4 V from the far atoms' median. So the alignment leaves out H2 and H42.

The point-charge model gives +0.139 eV for the images. Beyond 5.21 Å the 52 remaining far atoms' potentials differ from the model's by +0.127 V, with a scatter of 0.114 V. So E_corr = 0.139 − (+1)(0.127) = +0.012 eV.

E_defect − E_perfect = −526.8099 − (−528.1602) = 1.350 eV.

With the second sampling of k the same atoms gave this.

```
   1 F= -.52684326E+03 E0= -.52684326E+03  d E =-.117964E-13  mag=     1.9998
```

There the difference is −526.8433 − (−528.1459) = 1.303 eV. The error bar is √(0.048² + 0.114² + 0.006²), which is rounded to 0.13 eV.

Against the pure elements, with E_F = 0, E_f = 1.350 + (0.012) + (−4.028) − (−2.315) + (+1)(1.150) = 0.80 ± 0.13 eV. It becomes 0.80 + (−0.82) − (−0.99) = 0.97 eV when S-rich and 0.80 + (0.03) − (−0.57) = 1.40 eV when S-poor. The first start shown for this charge has a formation energy lower by 2.290 eV, and that one counts.

##### Charge 0

VASP printed this energy after each step of the relaxation, in eV, and then these last iterations.

```
   1 F= -.52444764E+03 E0= -.52444764E+03  d E =-.357385E-08  mag=     1.0021
   1 F= -.52456390E+03 E0= -.52456390E+03  d E =-.524564E+03  mag=     1.0000
   2 F= -.52464015E+03 E0= -.52464015E+03  d E =-.524640E+03  mag=     1.0000
   3 F= -.52464455E+03 E0= -.52464455E+03  d E =-.524645E+03  mag=     1.0000
   4 F= -.52468107E+03 E0= -.52468107E+03  d E =-.524681E+03  mag=     1.0000
   5 F= -.52468378E+03 E0= -.52468378E+03  d E =-.524684E+03  mag=     1.0000
   6 F= -.52469761E+03 E0= -.52469761E+03  d E =-.524698E+03  mag=     1.0000
   7 F= -.52470134E+03 E0= -.52470134E+03  d E =-.524701E+03  mag=     1.0000
   8 F= -.52470696E+03 E0= -.52470696E+03  d E =-.524707E+03  mag=     1.0000
   9 F= -.52471180E+03 E0= -.52471180E+03  d E =-.524712E+03  mag=     1.0000
  10 F= -.52471542E+03 E0= -.52471542E+03  d E =-.524715E+03  mag=     1.0000
  11 F= -.52471748E+03 E0= -.52471748E+03  d E =-.524717E+03  mag=     1.0000
   1 F= -.52471927E+03 E0= -.52471927E+03  d E =-.697249E-30  mag=     1.0000

       N       E                     dE             d eps       ncg     rms          rms(c)
DAV:   1    -0.524849821102E+03   -0.52485E+03   -0.30824E+00   816   0.569E+00    0.194E+00
DAV:   2    -0.524743171764E+03    0.10665E+00   -0.31347E-01   728   0.209E+00    0.814E-01
DAV:   3    -0.524717179304E+03    0.25992E-01   -0.15764E-01   776   0.145E+00    0.205E-01
DAV:   4    -0.524719232747E+03   -0.20534E-02   -0.23648E-02   768   0.409E-01    0.192E-01
DAV:   5    -0.524719271097E+03   -0.38350E-04   -0.12866E-03   752   0.961E-02
   1 F= -.52471927E+03 E0= -.52471927E+03  d E =-.697249E-30  mag=     1.0000

  free  energy   TOTEN  =      -524.71927110 eV
  energy  without entropy=     -524.71927110  energy(sigma->0) =     -524.71927110
```

It has 1 hole more than the nominal charges would give. It started from PET-MAD's structure, with the bonds round one or two ions bent to hold the extra charge, slightly shaken. In 13 steps F fell by 0.27 eV, E0 ended at −524.7193 eV, and the largest force ended at 0.033 eV/Å. The cell's moment is 1.00 μB. The relaxation and the second sampling of k took 14 min of wall time on 16 CPU cores.

Its atoms are H 1 to 56, Li 57, Mg 58 to 72, S 73 to 80 and Ca 81 to 100. These are the relaxed atoms nearest to the defect, and any others that moved far or hold much spin, with the moments that VASP found in their spheres.

| Atom | From the defect (Å) | Offset x, y, z (Å) | Moved (Å) | Moment (μB) |
|---|---|---|---|---|
| Li57 (the defect's) | 0.00 | 0.00 0.00 0.00 | 0.36 | 0.00 |
| H37 | 1.79 | 0.10 0.82 −1.59 | 0.02 | 0.01 |
| H27 | 1.82 | 0.00 −0.81 1.64 | 0.06 | 0.01 |
| H53 | 2.46 | −2.06 −1.30 −0.34 | 0.21 | 0.00 |
| S80 | 2.55 | −1.81 1.51 0.96 | 0.06 | 0.01 |
| H51 | 2.57 | 2.17 −1.32 −0.38 | 0.27 | 0.00 |
| S78 | 2.59 | 1.89 1.48 0.96 | 0.04 | 0.01 |
| H39 | 2.98 | 0.07 −1.92 −2.28 | 0.28 | 0.00 |
| Mg67 | 3.16 | 0.04 −0.26 −3.15 | 0.11 | 0.00 |
| Ca81 | 3.23 | 1.85 −1.96 1.77 | 0.04 | 0.01 |
| Ca87 | 3.25 | 0.05 0.85 3.14 | 0.02 | 0.00 |
| Ca86 | 3.29 | −1.81 −2.02 1.86 | 0.09 | 0.00 |
| Mg68 | 3.33 | 0.07 3.24 0.76 | 0.02 | 0.00 |
| Ca93 | 3.40 | −1.77 2.14 −1.97 | 0.04 | 0.00 |
| H30 | 5.68 | 1.79 2.85 −4.57 | 0.14 | 0.15 |

VASP's levels round the last filled one were these, in eV.

```
 spin component 1
 k-point     1 :       0.2300   -0.2720   -0.3750
  band No.  band energies     occupation
    163       0.7786      1.00000
    164       0.8167      1.00000
    165       0.8682      1.00000
    166       0.9118      1.00000
    167       1.0629      1.00000
    168       1.3318      1.00000
    169       4.5845      0.00000
    170       4.8113      0.00000
    171       4.8840      0.00000
    172       4.9081      0.00000
    173       4.9876      0.00000
    174       5.0126      0.00000
 spin component 2
 k-point     1 :       0.2300   -0.2720   -0.3750
  band No.  band energies     occupation
    162       0.7177      1.00000
    163       0.8071      1.00000
    164       0.8738      1.00000
    165       0.9116      1.00000
    166       0.9955      1.00000
    167       1.2193      1.00000
    168       1.7959      0.00000
    169       4.5958      0.00000
    170       4.8250      0.00000
    171       4.8923      0.00000
    172       4.9212      0.00000
    173       5.0096      0.00000
```

The mean potential at the atoms differs from the perfect cell's so that +0.076 eV is added to each, and the perfect cell's highest filled level, 1.406 eV, is taken away. The shares are from VASP's projections on the atoms.

| Spin | Band | Level (eV) | Filling | Atoms spanned | Largest shares |
|---|---|---|---|---|---|
| up | 168 | 0.00 | 1.00 | 36.2 | H2 9%, H30 5%, H42 4% |
| up | 169 | 3.25 | 0.00 | 12.6 | Ca84 14%, Ca89 14%, Ca99 13% |
| down | 167 | −0.11 | 1.00 | 23 | H2 15%, H42 6%, S74 5% |
| down | 168 | 0.47 | 0.00 | 12.5 | H30 24%, H56 9%, H29 7% |

E_defect − E_perfect = −524.7193 − (−528.1602) = 3.441 eV.

With the second sampling of k the same atoms gave this.

```
   1 F= -.52474698E+03 E0= -.52474698E+03  d E =-.875803E-26  mag=     1.0000
```

There the difference is −524.7470 − (−528.1459) = 3.399 eV. The error bar is √(0.042² + 0.002²), which is rounded to 0.04 eV.

Against the pure elements, with E_F = 0, E_f = 3.441 + (−4.028) − (−2.315) = 1.73 ± 0.04 eV. It becomes 1.73 + (−0.82) − (−0.99) = 1.90 eV when S-rich and 1.73 + (0.03) − (−0.57) = 2.33 eV when S-poor.

##### Charge −1

VASP printed this energy after each step of the relaxation, in eV, and then these last iterations.

```
   1 F= -.52286601E+03 E0= -.52286601E+03  d E =-.226261E-25
   1 F= -.52282325E+03 E0= -.52282325E+03  d E =-.522823E+03
   2 F= -.52310962E+03 E0= -.52310962E+03  d E =-.523110E+03
   3 F= -.52315865E+03 E0= -.52315865E+03  d E =-.523159E+03
   4 F= -.52320315E+03 E0= -.52320315E+03  d E =-.523203E+03
   5 F= -.52321153E+03 E0= -.52321153E+03  d E =-.523212E+03
   6 F= -.52322421E+03 E0= -.52322421E+03  d E =-.523224E+03
   7 F= -.52322713E+03 E0= -.52322713E+03  d E =-.523227E+03
   8 F= -.52323106E+03 E0= -.52323106E+03  d E =-.523231E+03
   9 F= -.52323433E+03 E0= -.52323433E+03  d E =-.523234E+03
  10 F= -.52323936E+03 E0= -.52323936E+03  d E =-.523239E+03
  11 F= -.52324318E+03 E0= -.52324318E+03  d E =-.523243E+03
  12 F= -.52324489E+03 E0= -.52324489E+03  d E =-.523245E+03
  13 F= -.52324711E+03 E0= -.52324711E+03  d E =-.523247E+03
  14 F= -.52324879E+03 E0= -.52324879E+03  d E =-.523249E+03
  15 F= -.52324970E+03 E0= -.52324970E+03  d E =-.523250E+03
   1 F= -.52325048E+03 E0= -.52325048E+03  d E =-.722154E-20

       N       E                     dE             d eps       ncg     rms          rms(c)
DAV:   1    -0.523314787350E+03   -0.52331E+03   -0.14937E+00   416   0.403E+00    0.117E+00
DAV:   2    -0.523264613147E+03    0.50174E-01   -0.16123E-01   372   0.150E+00    0.566E-01
DAV:   3    -0.523249698039E+03    0.14915E-01   -0.78122E-02   392   0.108E+00    0.160E-01
DAV:   4    -0.523250564674E+03   -0.86663E-03   -0.16124E-02   384   0.333E-01    0.106E-01
DAV:   5    -0.523250477896E+03    0.86778E-04   -0.69231E-04   280   0.846E-02
   1 F= -.52325048E+03 E0= -.52325048E+03  d E =-.722154E-20

  free  energy   TOTEN  =      -523.25047790 eV
  energy  without entropy=     -523.25047790  energy(sigma->0) =     -523.25047790
```

At this charge every ion could keep its nominal one. It started from the perfect crystal's positions, slightly shaken. In 17 steps F fell by 0.38 eV, E0 ended at −523.2505 eV, and the largest force ended at 0.023 eV/Å. Its electrons are even in number, and this run had no unpaired spins. The relaxation and the second sampling of k took 14 min of wall time on 16 CPU cores.

Its atoms are H 1 to 56, Li 57, Mg 58 to 72, S 73 to 80 and Ca 81 to 100. These are the relaxed atoms nearest to the defect, and any others that moved far.

| Atom | From the defect (Å) | Offset x, y, z (Å) | Moved (Å) |
|---|---|---|---|
| Li57 (the defect's) | 0.00 | 0.00 0.00 0.00 | 0.40 |
| H37 | 1.76 | 0.13 0.77 −1.57 | 0.02 |
| H27 | 1.80 | −0.02 −0.82 1.60 | 0.08 |
| H53 | 2.51 | −2.09 −1.35 −0.34 | 0.23 |
| S80 | 2.54 | −1.84 1.47 0.95 | 0.06 |
| S78 | 2.57 | 1.88 1.45 0.98 | 0.04 |
| H51 | 2.58 | 2.17 −1.34 −0.43 | 0.28 |
| H39 | 3.05 | 0.07 −1.96 −2.33 | 0.32 |
| Mg67 | 3.17 | 0.01 −0.27 −3.16 | 0.08 |
| Ca81 | 3.19 | 1.84 −1.97 1.72 | 0.11 |
| Ca87 | 3.24 | 0.04 0.81 3.14 | 0.02 |
| Ca86 | 3.30 | −1.78 −2.07 1.85 | 0.11 |
| Mg68 | 3.30 | 0.05 3.22 0.75 | 0.01 |
| Ca93 | 3.36 | −1.78 2.08 −1.95 | 0.05 |

VASP's levels round the last filled one were these, in eV.

```
 k-point     1 :       0.2300   -0.2720   -0.3750
  band No.  band energies     occupation
    163       0.7959      2.00000
    164       0.8358      2.00000
    165       0.8949      2.00000
    166       0.9577      2.00000
    167       1.1041      2.00000
    168       1.3426      2.00000
    169       4.6145      0.00000
    170       4.7941      0.00000
    171       4.8649      0.00000
    172       4.8892      0.00000
    173       4.9466      0.00000
    174       4.9966      0.00000
```

The mean potential at the atoms differs from the perfect cell's so that +0.048 eV is added to each, and the perfect cell's highest filled level, 1.406 eV, is taken away. The shares are from VASP's projections on the atoms.

| Band | Level (eV) | Filling | Atoms spanned | Largest shares |
|---|---|---|---|---|
| 168 | −0.01 | 1.00 | 36.3 | H30 9%, H2 7%, S78 5% |
| 169 | 3.26 | 0.00 | 13.7 | Ca84 16%, Ca99 13%, Ca89 11% |

VASP's potentials at the atoms were these, in eV.

```
       1 -34.3208       2 -34.1484       3 -34.4214       4 -34.3849       5 -34.7088
       6 -34.7465       7 -34.7125       8 -34.5097       9 -35.1195      10 -34.3862
      11 -34.5338      12 -34.7681      13 -34.8357      14 -34.1232      15 -35.0677
      16 -34.2615      17 -34.8560      18 -34.4499      19 -34.4943      20 -34.7213
      21 -34.8342      22 -34.4100      23 -34.6005      24 -34.6464      25 -34.5483
      26 -34.6447      27 -34.1636      28 -34.1822      29 -34.1565      30 -34.1627
      31 -34.4922      32 -34.3931      33 -34.6376      34 -34.5664      35 -34.6110
      36 -34.5503      37 -34.2998      38 -34.4601      39 -34.1721      40 -34.7837
      41 -34.8428      42 -34.1592      43 -35.0768      44 -34.2820      45 -34.9447
      46 -34.4005      47 -34.5006      48 -34.7617      49 -34.7357      50 -34.4397
      51 -34.0466      52 -34.6006      53 -34.0432      54 -34.6487      55 -34.9634
      56 -34.1029      57 -28.6865      58 -41.7716      59 -41.6812      60 -42.0048
      61 -42.3066      62 -41.9465      63 -41.6136      64 -41.9579      65 -41.8414
      66 -41.7314      67 -41.4262      68 -41.9909      69 -41.9997      70 -41.6281
      71 -41.9422      72 -41.8590      73 -91.2117      74 -91.2216      75 -91.2332
      76 -91.3503      77 -91.1824      78 -91.1377      79 -91.2997      80 -91.2244
      81 -49.6976      82 -50.7848      83 -50.3180      84 -50.5010      85 -50.4504
      86 -50.2492      87 -50.4987      88 -50.4276      89 -50.4757      90 -50.6174
      91 -49.7604      92 -50.7714      93 -50.2450      94 -50.4392      95 -50.5851
      96 -50.3792      97 -50.6854      98 -50.3748      99 -50.4699     100 -50.5534
```

The point-charge model gives +0.139 eV for the images. Beyond 5.21 Å the 53 far atoms' potentials differ from the model's by +0.050 V, with a scatter of 0.036 V. So E_corr = 0.139 − (−1)(0.050) = +0.190 eV.

E_defect − E_perfect = −523.2505 − (−528.1602) = 4.910 eV.

With the second sampling of k the same atoms gave this.

```
   1 F= -.52323513E+03 E0= -.52323513E+03  d E =-.435941E-26
```

There the difference is −523.2351 − (−528.1459) = 4.911 eV. The error bar is √(0.001² + 0.036² + 0.001²), which is rounded to 0.04 eV.

Against the pure elements, with E_F = 0, E_f = 4.910 + (0.190) + (−4.028) − (−2.315) + (−1)(1.150) = 2.24 ± 0.04 eV. It becomes 2.24 + (−0.82) − (−0.99) = 2.41 eV when S-rich and 2.24 + (0.03) − (−0.57) = 2.83 eV when S-poor.

##### Its transition levels

Its lowest states cross where E_F = (2.24 − (−1.49))/2 = 1.86 eV, from +1 to −1.

#### The P-on-S substitute, on site S4

##### Charge +1

VASP printed this energy after each step of the relaxation, in eV, and then these last iterations.

```
   1 F= -.52741196E+03 E0= -.52741196E+03  d E =-.481295E-13
   1 F= -.52749326E+03 E0= -.52749326E+03  d E =-.527493E+03
   2 F= -.52764932E+03 E0= -.52764932E+03  d E =-.527649E+03
   3 F= -.52789061E+03 E0= -.52789061E+03  d E =-.527891E+03
   4 F= -.52823331E+03 E0= -.52823331E+03  d E =-.528233E+03
   5 F= -.52855096E+03 E0= -.52855096E+03  d E =-.528551E+03
   6 F= -.52860836E+03 E0= -.52860836E+03  d E =-.528608E+03
   7 F= -.52911917E+03 E0= -.52911917E+03  d E =-.529119E+03
   8 F= -.52929698E+03 E0= -.52929698E+03  d E =-.529297E+03
   9 F= -.52939946E+03 E0= -.52939946E+03  d E =-.529399E+03
  10 F= -.52942991E+03 E0= -.52942991E+03  d E =-.529430E+03
  11 F= -.52945282E+03 E0= -.52945282E+03  d E =-.529453E+03
  12 F= -.52945982E+03 E0= -.52945982E+03  d E =-.529460E+03
  13 F= -.52946589E+03 E0= -.52946589E+03  d E =-.529466E+03
  14 F= -.52946894E+03 E0= -.52946894E+03  d E =-.529469E+03
  15 F= -.52947181E+03 E0= -.52947181E+03  d E =-.529472E+03
  16 F= -.52947304E+03 E0= -.52947304E+03  d E =-.529473E+03
  17 F= -.52947438E+03 E0= -.52947438E+03  d E =-.529474E+03
  18 F= -.52947554E+03 E0= -.52947554E+03  d E =-.529476E+03
   1 F= -.52947696E+03 E0= -.52947696E+03  d E =-.208780E-61

       N       E                     dE             d eps       ncg     rms          rms(c)
...
DAV:   2    -0.529511722049E+03    0.12803E+00   -0.40021E-01   372   0.222E+00    0.931E-01
DAV:   3    -0.529475634883E+03    0.36087E-01   -0.17934E-01   400   0.153E+00    0.258E-01
DAV:   4    -0.529477376028E+03   -0.17411E-02   -0.35439E-02   392   0.473E-01    0.226E-01
DAV:   5    -0.529477323119E+03    0.52909E-04   -0.22127E-03   472   0.120E-01    0.149E-01
DAV:   6    -0.529477010767E+03    0.31235E-03   -0.82564E-04   304   0.977E-02    0.574E-02
DAV:   7    -0.529476964097E+03    0.46670E-04   -0.48337E-04   248   0.793E-02
   1 F= -.52947696E+03 E0= -.52947696E+03  d E =-.208780E-61

  free  energy   TOTEN  =      -529.47696410 eV
  energy  without entropy=     -529.47696410  energy(sigma->0) =     -529.47696410
```

It has 2 holes more than the nominal charges would give. It started from the neutral state's atoms. In 20 steps F fell by 2.06 eV, E0 ended at −529.4770 eV, and the largest force ended at 0.049 eV/Å. Its electrons are even in number, and this run had no unpaired spins. The relaxation and the second sampling of k took 17 min of wall time on 16 CPU cores.

Its atoms are H 1 to 56, Mg 57 to 72, P 73, S 74 to 80 and Ca 81 to 100. These are the relaxed atoms nearest to the defect, and any others that moved far.

| Atom | From the defect (Å) | Offset x, y, z (Å) | Moved (Å) |
|---|---|---|---|
| P73 (the defect's) | 0.00 | 0.00 0.00 0.00 | 0.13 |
| H53 | 1.44 | 0.01 −1.12 −0.91 | 1.53 |
| Mg67 | 2.67 | 1.90 1.86 −0.18 | 0.08 |
| Mg71 | 2.68 | −1.90 1.88 −0.17 | 0.09 |
| Mg72 | 2.83 | −2.26 −1.41 −0.96 | 0.45 |
| H13 | 2.94 | −1.83 −2.21 0.66 | 0.14 |
| Mg68 | 2.95 | 2.31 −1.50 −1.06 | 0.51 |
| H27 | 2.96 | 1.85 −2.22 0.60 | 0.12 |
| Ca93 | 2.97 | 0.00 0.88 −2.84 | 0.07 |
| Ca87 | 3.00 | 1.86 −0.55 2.29 | 0.05 |
| Ca82 | 3.05 | −1.86 −0.51 2.37 | 0.04 |
| H26 | 3.15 | 1.80 1.82 1.85 | 0.08 |
| H12 | 3.17 | −1.79 1.86 1.84 | 0.06 |
| H37 | 3.23 | 2.04 −0.43 −2.47 | 0.15 |
| H36 | 4.50 | −1.79 −3.07 −2.76 | 0.57 |

VASP's levels round the last filled one were these, in eV.

```
 k-point     1 :       0.2300   -0.2720   -0.3750
  band No.  band energies     occupation
    162       0.8834      2.00000
    163       0.9720      2.00000
    164       1.0327      2.00000
    165       1.2790      2.00000
    166       1.3311      2.00000
    167       1.4451      2.00000
    168       4.2158      0.00000
    169       4.6534      0.00000
    170       4.8332      0.00000
    171       4.8602      0.00000
    172       4.9683      0.00000
    173       5.0011      0.00000
```

The mean potential at the atoms differs from the perfect cell's so that +0.005 eV is added to each, and the perfect cell's highest filled level, 1.406 eV, is taken away. The shares are from VASP's projections on the atoms.

| Band | Level (eV) | Filling | Atoms spanned | Largest shares |
|---|---|---|---|---|
| 167 | 0.04 | 1.00 | 31.4 | P73 10%, H30 7%, H2 7% |
| 168 | 2.81 | 0.00 | 11.9 | Ca100 18%, P73 17%, Ca86 12% |

VASP's potentials at the atoms were these, in eV.

```
       1 -34.1201       2 -34.0877       3 -34.3924       4 -34.3093       5 -34.6381
       6 -34.5159       7 -34.4687       8 -34.3753       9 -34.8507      10 -34.3719
      11 -34.2465      12 -34.6158      13 -34.7206      14 -34.1316      15 -34.8656
      16 -34.1817      17 -34.8395      18 -34.2430      19 -34.6059      20 -34.4868
      21 -34.5515      22 -34.3658      23 -34.7839      24 -34.5704      25 -34.5342
      26 -34.4312      27 -34.7472      28 -34.1020      29 -34.0716      30 -34.0961
      31 -34.4019      32 -34.2411      33 -34.6030      34 -34.5142      35 -34.5252
      36 -34.4241      37 -34.9451      38 -34.1551      39 -34.5208      40 -34.5657
      41 -34.6876      42 -34.1191      43 -34.9442      44 -34.1030      45 -34.7167
      46 -34.3130      47 -34.4916      48 -34.5574      49 -34.5596      50 -34.2609
      51 -34.8319      52 -34.4954      53 -37.9040      54 -34.4415      55 -34.6790
      56 -34.1241      57 -41.7019      58 -41.4145      59 -41.7918      60 -41.9798
      61 -41.8184      62 -41.4210      63 -41.8257      64 -41.8189      65 -41.6748
      66 -41.5730      67 -41.7963      68 -42.0468      69 -41.8359      70 -41.5628
      71 -41.8373      72 -41.9663      73 -87.9437      74 -91.1902      75 -91.1322
      76 -91.1918      77 -91.2084      78 -91.1616      79 -91.1709      80 -91.1432
      81 -49.7706      82 -50.5937      83 -50.1723      84 -50.3771      85 -50.5311
      86 -50.5353      87 -50.3984      88 -50.1532      89 -50.3438      90 -50.4803
      91 -49.6906      92 -50.5979      93 -50.0777      94 -50.3581      95 -50.4635
      96 -50.1520      97 -50.3239      98 -50.1898      99 -50.3054     100 -50.6797
```

The point-charge model gives +0.139 eV for the images. Beyond 5.21 Å the 54 far atoms' potentials differ from the model's by +0.003 V, with a scatter of 0.073 V. So E_corr = 0.139 − (+1)(0.003) = +0.136 eV.

E_defect − E_perfect = −529.4770 − (−528.1602) = −1.317 eV.

With the second sampling of k the same atoms gave this.

```
   1 F= -.52943260E+03 E0= -.52943260E+03  d E =-.128287E-25
```

There the difference is −529.4326 − (−528.1459) = −1.287 eV. The error bar is √(0.030² + 0.073² + 0.002²), which is rounded to 0.08 eV.

Against the pure elements, with E_F = 0, E_f = −1.317 + (0.136) + (−7.876) − (−8.893) + (+1)(1.150) = 0.99 ± 0.08 eV. It becomes 0.99 + (−2.81) − (−0.73) = −1.09 eV when S-rich and 0.99 + (−3.65) − (−2.00) = −0.67 eV when S-poor.

##### Charge +1, another start, with two parallel spins

VASP printed this energy after each step of the relaxation, in eV, and then these last iterations.

```
   1 F= -.52743527E+03 E0= -.52743525E+03  d E =-.445853E-04  mag=     2.0000
   1 F= -.52747349E+03 E0= -.52747349E+03  d E =-.527473E+03  mag=     2.0000
   2 F= -.52751818E+03 E0= -.52751818E+03  d E =-.527518E+03  mag=     2.0000
   3 F= -.52752152E+03 E0= -.52752152E+03  d E =-.527522E+03  mag=     2.0000
   4 F= -.52753719E+03 E0= -.52753719E+03  d E =-.527537E+03  mag=     2.0000
   5 F= -.52753900E+03 E0= -.52753900E+03  d E =-.527539E+03  mag=     2.0000
   6 F= -.52754569E+03 E0= -.52754569E+03  d E =-.527546E+03  mag=     2.0000
   7 F= -.52754624E+03 E0= -.52754624E+03  d E =-.527546E+03  mag=     2.0000
   8 F= -.52754845E+03 E0= -.52754845E+03  d E =-.527548E+03  mag=     2.0000
   9 F= -.52754922E+03 E0= -.52754922E+03  d E =-.527549E+03  mag=     2.0000
   1 F= -.52755041E+03 E0= -.52755041E+03  d E =-.511042E-10  mag=     2.0000

       N       E                     dE             d eps       ncg     rms          rms(c)
DAV:   1    -0.527623491685E+03   -0.52762E+03   -0.16916E+00   816   0.413E+00    0.159E+00
DAV:   2    -0.527563441470E+03    0.60050E-01   -0.20689E-01   752   0.159E+00    0.635E-01
DAV:   3    -0.527549778846E+03    0.13663E-01   -0.69887E-02   760   0.913E-01    0.185E-01
DAV:   4    -0.527550328433E+03   -0.54959E-03   -0.14414E-02   768   0.308E-01    0.151E-01
DAV:   5    -0.527550410515E+03   -0.82082E-04   -0.18593E-03   824   0.810E-02
   1 F= -.52755041E+03 E0= -.52755041E+03  d E =-.511042E-10  mag=     2.0000

  free  energy   TOTEN  =      -527.55041052 eV
  energy  without entropy=     -527.55041052  energy(sigma->0) =     -527.55041052
```

It started from the neutral state's atoms. In 11 steps F fell by 0.12 eV, E0 ended at −527.5504 eV, and the largest force ended at 0.026 eV/Å. The cell's moment was held at 2.00 μB. The relaxation and the second sampling of k took 12 min of wall time on 16 CPU cores.

Its atoms are H 1 to 56, Mg 57 to 72, P 73, S 74 to 80 and Ca 81 to 100. These are the relaxed atoms nearest to the defect, and any others that moved far or hold much spin, with the moments that VASP found in their spheres.

| Atom | From the defect (Å) | Offset x, y, z (Å) | Moved (Å) | Moment (μB) |
|---|---|---|---|---|
| P73 (the defect's) | 0.00 | 0.00 0.00 0.00 | 0.07 | 0.39 |
| Mg67 | 2.66 | 1.95 1.79 −0.24 | 0.11 | 0.01 |
| Mg71 | 2.66 | −1.95 1.79 −0.24 | 0.10 | 0.01 |
| Mg72 | 2.75 | −1.97 −1.60 −1.05 | 0.15 | 0.00 |
| H53 | 2.85 | −0.07 −2.57 −1.23 | 0.15 | 0.03 |
| Mg68 | 2.87 | 1.93 −1.77 −1.17 | 0.14 | 0.00 |
| Ca87 | 2.96 | 1.85 −0.64 2.22 | 0.06 | 0.00 |
| H13 | 2.97 | −1.84 −2.23 0.69 | 0.06 | 0.01 |
| H27 | 2.99 | 1.81 −2.30 0.62 | 0.04 | 0.01 |
| Ca93 | 3.01 | −0.02 0.73 −2.92 | 0.02 | 0.00 |
| Ca82 | 3.03 | −1.86 −0.59 2.32 | 0.06 | 0.00 |
| H26 | 3.11 | 1.87 1.74 1.78 | 0.07 | 0.01 |
| H12 | 3.13 | −1.85 1.78 1.80 | 0.05 | 0.01 |
| H17 | 3.23 | 0.00 −1.97 2.56 | 0.05 | 0.00 |

VASP's levels round the last filled one were these, in eV.

```
 spin component 1
 k-point     1 :       0.2300   -0.2720   -0.3750
  band No.  band energies     occupation
    163       0.9437      1.00000
    164       1.0012      1.00000
    165       1.1497      1.00000
    166       1.1790      1.00000
    167       1.2090      1.00000
    168       1.4698      1.00000
    169       4.6365      0.00000
    170       4.8401      0.00000
    171       4.8546      0.00000
    172       4.9363      0.00000
    173       4.9972      0.00000
    174       5.0682      0.00000
 spin component 2
 k-point     1 :       0.2300   -0.2720   -0.3750
  band No.  band energies     occupation
    161       0.8063      1.00000
    162       0.9578      1.00000
    163       0.9797      1.00000
    164       1.1926      1.00000
    165       1.3632      1.00000
    166       1.4922      1.00000
    167       1.6675      0.00000
    168       2.5578      0.00000
    169       4.6522      0.00000
    170       4.8549      0.00000
    171       4.8756      0.00000
    172       4.9546      0.00000
```

The mean potential at the atoms differs from the perfect cell's so that +0.016 eV is added to each, and the perfect cell's highest filled level, 1.406 eV, is taken away. The shares are from VASP's projections on the atoms.

| Spin | Band | Level (eV) | Filling | Atoms spanned | Largest shares |
|---|---|---|---|---|---|
| up | 168 | 0.08 | 1.00 | 26.4 | P73 13%, H2 6%, H30 5% |
| up | 169 | 3.25 | 0.00 | 15 | Ca84 12%, Ca94 12%, Ca89 12% |
| down | 166 | 0.10 | 1.00 | 9.2 | P73 30%, S75 7%, S79 7% |
| down | 167 | 0.28 | 0.00 | 16 | P73 17%, H30 14%, H56 5% |
| down | 168 | 1.17 | 0.00 | 3.2 | P73 55%, S78 10%, H53 5% |

The orbital that holds the hole, or part of it, spans 16 atoms and lies near the valence band's edge, so the hole has gone to the band. Another start for this charge left no carrier in a band, and that one counts as the defect's own state. Its cell's energy is 1.93 eV lower than this.

##### Charge 0

VASP printed this energy after each step of the relaxation, in eV, and then these last iterations.

```
   1 F= -.52551145E+03 E0= -.52551145E+03  d E =-.357706E-11  mag=     1.0000
   1 F= -.52587326E+03 E0= -.52587326E+03  d E =-.525873E+03  mag=     1.0000
   2 F= -.52594069E+03 E0= -.52594069E+03  d E =-.525941E+03  mag=     1.0000
   3 F= -.52597815E+03 E0= -.52597815E+03  d E =-.525978E+03  mag=     1.0000
   4 F= -.52600118E+03 E0= -.52600118E+03  d E =-.526001E+03  mag=     1.0000
   5 F= -.52600805E+03 E0= -.52600805E+03  d E =-.526008E+03  mag=     1.0000
   6 F= -.52601476E+03 E0= -.52601476E+03  d E =-.526015E+03  mag=     1.0000
   7 F= -.52601672E+03 E0= -.52601672E+03  d E =-.526017E+03  mag=     1.0000
   8 F= -.52601962E+03 E0= -.52601962E+03  d E =-.526020E+03  mag=     1.0000
   9 F= -.52602043E+03 E0= -.52602043E+03  d E =-.526020E+03  mag=     1.0000
   1 F= -.52602129E+03 E0= -.52602129E+03  d E =-.234036E-49  mag=     1.0000

       N       E                     dE             d eps       ncg     rms          rms(c)
DAV:   1    -0.526113626897E+03   -0.52611E+03   -0.20388E+00   832   0.462E+00    0.146E+00
DAV:   2    -0.526041263713E+03    0.72363E-01   -0.22504E-01   744   0.173E+00    0.647E-01
DAV:   3    -0.526020040107E+03    0.21224E-01   -0.11063E-01   792   0.123E+00    0.198E-01
DAV:   4    -0.526021333162E+03   -0.12931E-02   -0.21831E-02   768   0.374E-01    0.143E-01
DAV:   5    -0.526021293277E+03    0.39885E-04   -0.10483E-03   728   0.924E-02
   1 F= -.52602129E+03 E0= -.52602129E+03  d E =-.234036E-49  mag=     1.0000

  free  energy   TOTEN  =      -526.02129328 eV
  energy  without entropy=     -526.02129328  energy(sigma->0) =     -526.02129328
```

It has 1 hole more than the nominal charges would give. It started from PET-MAD's structure, with the bonds round one or two ions bent to hold the extra charge, slightly shaken. In 11 steps F fell by 0.51 eV, E0 ended at −526.0213 eV, and the largest force ended at 0.025 eV/Å. The cell's moment is 1.00 μB. The relaxation and the second sampling of k took 21 min of wall time on 16 CPU cores.

Its atoms are H 1 to 56, Mg 57 to 72, P 73, S 74 to 80 and Ca 81 to 100. These are the relaxed atoms nearest to the defect, and any others that moved far or hold much spin, with the moments that VASP found in their spheres.

| Atom | From the defect (Å) | Offset x, y, z (Å) | Moved (Å) | Moment (μB) |
|---|---|---|---|---|
| P73 (the defect's) | 0.00 | 0.00 0.00 0.00 | 0.07 | 0.30 |
| Mg67 | 2.62 | 1.94 1.74 −0.25 | 0.10 | 0.00 |
| Mg71 | 2.65 | −1.95 1.77 −0.24 | 0.11 | 0.01 |
| Mg72 | 2.69 | −1.94 −1.56 −1.01 | 0.13 | 0.00 |
| Mg68 | 2.83 | 1.93 −1.72 −1.14 | 0.14 | 0.00 |
| H53 | 2.87 | −0.05 −2.59 −1.24 | 0.16 | 0.03 |
| Ca87 | 2.95 | 1.85 −0.64 2.21 | 0.05 | 0.00 |
| H27 | 2.99 | 1.82 −2.30 0.62 | 0.04 | 0.01 |
| Ca93 | 2.99 | −0.01 0.70 −2.91 | 0.03 | 0.00 |
| H13 | 3.00 | −1.84 −2.26 0.70 | 0.06 | 0.01 |
| Ca82 | 3.00 | −1.85 −0.59 2.29 | 0.04 | 0.00 |
| H26 | 3.11 | 1.86 1.73 1.79 | 0.05 | 0.01 |
| H12 | 3.12 | −1.86 1.77 1.77 | 0.05 | 0.01 |
| H17 | 3.23 | 0.00 −1.99 2.54 | 0.04 | 0.00 |

VASP's levels round the last filled one were these, in eV.

```
 spin component 1
 k-point     1 :       0.2300   -0.2720   -0.3750
  band No.  band energies     occupation
    163       0.9506      1.00000
    164       1.0576      1.00000
    165       1.2061      1.00000
    166       1.2686      1.00000
    167       1.3103      1.00000
    168       1.4781      1.00000
    169       4.6503      0.00000
    170       4.8365      0.00000
    171       4.8398      0.00000
    172       4.9121      0.00000
    173       4.9695      0.00000
    174       5.0483      0.00000
 spin component 2
 k-point     1 :       0.2300   -0.2720   -0.3750
  band No.  band energies     occupation
    162       0.9132      1.00000
    163       0.9621      1.00000
    164       1.0881      1.00000
    165       1.3515      1.00000
    166       1.3944      1.00000
    167       1.4476      1.00000
    168       2.5584      0.00000
    169       4.6577      0.00000
    170       4.8418      0.00000
    171       4.8567      0.00000
    172       4.9183      0.00000
    173       4.9778      0.00000
```

The mean potential at the atoms differs from the perfect cell's so that −0.001 eV is added to each, and the perfect cell's highest filled level, 1.406 eV, is taken away. The shares are from VASP's projections on the atoms.

| Spin | Band | Level (eV) | Filling | Atoms spanned | Largest shares |
|---|---|---|---|---|---|
| up | 168 | 0.07 | 1.00 | 22.7 | P73 16%, H30 7%, H2 5% |
| up | 169 | 3.24 | 0.00 | 16.4 | Ca84 12%, Ca99 11%, Ca94 11% |
| down | 167 | 0.04 | 1.00 | 8 | P73 33%, S79 9%, S75 6% |
| down | 168 | 1.15 | 0.00 | 3.2 | P73 55%, S78 10%, H53 5% |

E_defect − E_perfect = −526.0213 − (−528.1602) = 2.139 eV.

With the second sampling of k the same atoms gave this.

```
   1 F= -.52599899E+03 E0= -.52599899E+03  d E =-.137176E-58  mag=     1.0000
```

There the difference is −525.9990 − (−528.1459) = 2.147 eV. The error bar is √(0.008² + 0.001²), which is rounded to 0.01 eV.

Against the pure elements, with E_F = 0, E_f = 2.139 + (−7.876) − (−8.893) = 3.16 ± 0.01 eV. It becomes 3.16 + (−2.81) − (−0.73) = 1.08 eV when S-rich and 3.16 + (−3.65) − (−2.00) = 1.50 eV when S-poor.

##### Charge −1

VASP printed this energy after each step of the relaxation, in eV, and then these last iterations.

```
   1 F= -.52357703E+03 E0= -.52357703E+03  d E =-.527145E-16
   1 F= -.52341922E+03 E0= -.52341922E+03  d E =-.523419E+03
   2 F= -.52382515E+03 E0= -.52382515E+03  d E =-.523825E+03
   3 F= -.52382655E+03 E0= -.52382655E+03  d E =-.523827E+03
   4 F= -.52386460E+03 E0= -.52386460E+03  d E =-.523865E+03
   5 F= -.52386149E+03 E0= -.52386149E+03  d E =-.523861E+03
   6 F= -.52387398E+03 E0= -.52387398E+03  d E =-.523874E+03
   7 F= -.52387409E+03 E0= -.52387409E+03  d E =-.523874E+03
   8 F= -.52387786E+03 E0= -.52387786E+03  d E =-.523878E+03
   9 F= -.52387728E+03 E0= -.52387728E+03  d E =-.523877E+03
  10 F= -.52388024E+03 E0= -.52388024E+03  d E =-.523880E+03
  11 F= -.52388044E+03 E0= -.52388044E+03  d E =-.523880E+03
  12 F= -.52388185E+03 E0= -.52388185E+03  d E =-.523882E+03
  13 F= -.52388181E+03 E0= -.52388181E+03  d E =-.523882E+03
  14 F= -.52388259E+03 E0= -.52388259E+03  d E =-.523883E+03
   1 F= -.52388273E+03 E0= -.52388273E+03  d E =-.613099E-22

       N       E                     dE             d eps       ncg     rms          rms(c)
DAV:   1    -0.523943204335E+03   -0.52394E+03   -0.13937E+00   416   0.393E+00    0.118E+00
DAV:   2    -0.523895963511E+03    0.47241E-01   -0.15277E-01   372   0.147E+00    0.541E-01
DAV:   3    -0.523882054790E+03    0.13909E-01   -0.68487E-02   392   0.102E+00    0.161E-01
DAV:   4    -0.523882762886E+03   -0.70810E-03   -0.14608E-02   376   0.310E-01    0.116E-01
DAV:   5    -0.523882734824E+03    0.28062E-04   -0.81849E-04   296   0.802E-02
   1 F= -.52388273E+03 E0= -.52388273E+03  d E =-.613099E-22

  free  energy   TOTEN  =      -523.88273482 eV
  energy  without entropy=     -523.88273482  energy(sigma->0) =     -523.88273482
```

At this charge every ion could keep its nominal one. It started from the perfect crystal's positions, slightly shaken. In 16 steps F fell by 0.31 eV, E0 ended at −523.8827 eV, and the largest force ended at 0.023 eV/Å. Its electrons are even in number, and this run had no unpaired spins. The relaxation and the second sampling of k took 10 min of wall time on 16 CPU cores.

Its atoms are H 1 to 56, Mg 57 to 72, P 73, S 74 to 80 and Ca 81 to 100. These are the relaxed atoms nearest to the defect, and any others that moved far.

| Atom | From the defect (Å) | Offset x, y, z (Å) | Moved (Å) |
|---|---|---|---|
| P73 (the defect's) | 0.00 | 0.00 0.00 0.00 | 0.08 |
| Mg67 | 2.55 | 1.83 1.75 −0.23 | 0.02 |
| Mg71 | 2.55 | −1.84 1.76 −0.22 | 0.01 |
| Mg72 | 2.57 | −1.80 −1.56 −0.97 | 0.10 |
| Mg68 | 2.60 | 1.75 −1.61 −1.04 | 0.23 |
| Ca87 | 2.92 | 1.83 −0.63 2.18 | 0.02 |
| Ca82 | 2.95 | −1.83 −0.60 2.24 | 0.03 |
| Ca93 | 2.97 | 0.00 0.67 −2.90 | 0.05 |
| H13 | 3.05 | −1.84 −2.33 0.70 | 0.05 |
| H27 | 3.06 | 1.84 −2.35 0.64 | 0.07 |
| H53 | 3.08 | −0.05 −2.79 −1.30 | 0.03 |
| H26 | 3.15 | 1.87 1.77 1.82 | 0.07 |
| H12 | 3.16 | −1.87 1.81 1.78 | 0.07 |
| H17 | 3.24 | 0.00 −2.02 2.54 | 0.05 |

VASP's levels round the last filled one were these, in eV.

```
 k-point     1 :       0.2300   -0.2720   -0.3750
  band No.  band energies     occupation
    163       0.9357      2.00000
    164       1.0754      2.00000
    165       1.3164      2.00000
    166       1.5377      2.00000
    167       1.5454      2.00000
    168       1.8607      2.00000
    169       4.6351      0.00000
    170       4.8186      0.00000
    171       4.8493      0.00000
    172       4.9132      0.00000
    173       4.9722      0.00000
    174       5.0233      0.00000
```

The mean potential at the atoms differs from the perfect cell's so that +0.014 eV is added to each, and the perfect cell's highest filled level, 1.406 eV, is taken away. The shares are from VASP's projections on the atoms.

| Band | Level (eV) | Filling | Atoms spanned | Largest shares |
|---|---|---|---|---|
| 166 | 0.15 | 1.00 | 4.3 | P73 46%, S75 10%, S79 8% |
| 167 | 0.15 | 1.00 | 3.3 | P73 54%, Ca82 6%, Ca93 6% |
| 168 | 0.47 | 1.00 | 4.1 | P73 48%, S78 11%, H53 5% |
| 169 | 3.24 | 0.00 | 16.2 | Ca84 13%, Ca99 12%, Ca89 10% |

VASP's potentials at the atoms were these, in eV.

```
       1 -34.2822       2 -34.1318       3 -34.4093       4 -34.3441       5 -34.6755
       6 -34.6758       7 -34.6488       8 -34.4621       9 -35.0687      10 -34.3535
      11 -34.4638      12 -34.6438      13 -34.7827      14 -34.1372      15 -35.0951
      16 -34.2302      17 -34.7861      18 -34.4335      19 -34.4950      20 -34.6631
      21 -34.7408      22 -34.3510      23 -34.4570      24 -34.5838      25 -34.4703
      26 -34.4991      27 -34.8240      28 -34.1647      29 -34.1706      30 -34.0955
      31 -34.4131      32 -34.2709      33 -34.6086      34 -34.6044      35 -34.5732
      36 -34.4612      37 -34.9730      38 -34.4272      39 -34.2758      40 -34.7555
      41 -34.8765      42 -34.1341      43 -34.9752      44 -34.2124      45 -34.9038
      46 -34.3178      47 -34.5258      48 -34.7118      49 -34.6964      50 -34.3888
      51 -34.3792      52 -34.5902      53 -34.3144      54 -34.5711      55 -34.8958
      56 -34.1173      57 -41.7400      58 -41.6154      59 -41.9162      60 -42.1999
      61 -41.8875      62 -41.5525      63 -41.9442      64 -42.0370      65 -41.7490
      66 -41.5150      67 -41.7076      68 -41.9237      69 -41.9834      70 -41.5599
      71 -41.6941      72 -41.7574      73 -86.6437      74 -91.2012      75 -91.1053
      76 -91.1687      77 -91.2809      78 -91.1300      79 -91.1271      80 -91.2367
      81 -49.6590      82 -50.5238      83 -50.3050      84 -50.3998      85 -50.4267
      86 -50.2224      87 -50.3291      88 -50.3533      89 -50.4271      90 -50.5221
      91 -49.6679      92 -50.7533      93 -50.0992      94 -50.3529      95 -50.5213
      96 -50.3116      97 -50.5645      98 -50.3619      99 -50.4269     100 -50.4927
```

The point-charge model gives +0.139 eV for the images. Beyond 5.21 Å the 56 far atoms' potentials differ from the model's by +0.007 V, with a scatter of 0.027 V. So E_corr = 0.139 − (−1)(0.007) = +0.146 eV.

E_defect − E_perfect = −523.8827 − (−528.1602) = 4.277 eV.

With the second sampling of k the same atoms gave this.

```
   1 F= -.52387184E+03 E0= -.52387184E+03  d E =-.106122E-11
```

There the difference is −523.8718 − (−528.1459) = 4.274 eV. The error bar is √(0.003² + 0.027² + 0.001²), which is rounded to 0.03 eV.

Against the pure elements, with E_F = 0, E_f = 4.277 + (0.146) + (−7.876) − (−8.893) + (−1)(1.150) = 4.29 ± 0.03 eV. It becomes 4.29 + (−2.81) − (−0.73) = 2.21 eV when S-rich and 4.29 + (−3.65) − (−2.00) = 2.63 eV when S-poor.

##### Its transition levels

Its lowest states cross where E_F = (4.29 − (0.99))/2 = 1.65 eV, from +1 to −1.

### All the dopants' energies

| Dopant | Charge | S-rich (eV) | S-poor (eV) | Error bar (eV) |
|---|---|---|---|---|
| Na-on-Ca substitute | −1 | 2.40 | 2.82 | 0.03 |
| Sc-on-Mg substitute | +1 | −1.85 | −2.04 | 0.05 |
| Sc-on-Mg substitute | 0 | 0.96 | 0.76 | 0.01 |
| Sc-on-Mg substitute | −1 | 4.05 | 3.85 | 0.07 |
| Cl-on-S substitute | +1 | −2.10 | −2.52 | 0.04 |
| La-on-Ca substitute | +1 | −1.86 | −2.28 | 0.04 |
| La-on-Ca substitute | 0 | 1.21 | 0.78 | 0.06 |
| La-on-Ca substitute | −1 | 4.48 | 4.06 | 0.13 |
| Li-on-Mg substitute | +1 | −1.32 | −0.89 | 0.15 |
| Li-on-Mg substitute | 0 | 1.90 | 2.33 | 0.04 |
| Li-on-Mg substitute | −1 | 2.41 | 2.83 | 0.04 |
| P-on-S substitute | +1 | −1.09 | −0.67 | 0.08 |
| P-on-S substitute | 0 | 1.08 | 1.50 | 0.01 |
| P-on-S substitute | −1 | 2.21 | 2.63 | 0.03 |

These are for a Fermi level at the valence band's top. A value that stays negative at the crystal's own Fermi level means that the dopant would alloy with it, or form a compound that wasn't counted.

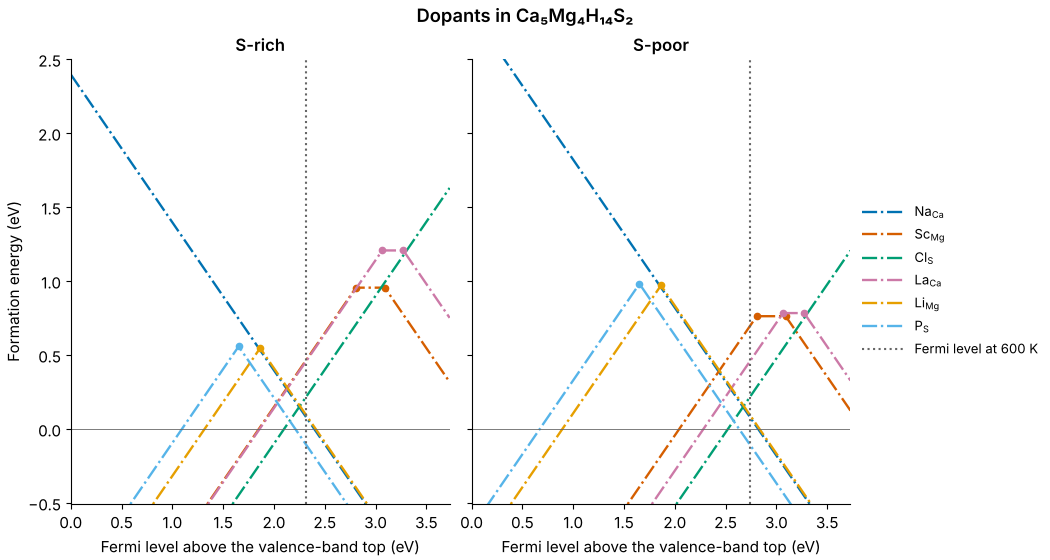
Each dopant's formation energy against the Fermi level, in the lowest of the charge states that gave an energy, under S-rich and S-poor conditions. A line's slope is the charge, and a dot is a transition level. Each dopant is as rich as its element and the binaries that were calculated allow, and its subscript is the site that it takes, or i between the sites. The dotted line is the Fermi level at which the undoped crystal is neutral at 600 K. Lines above 2.5 eV or below −0.5 eV are cut off.

| Dopant | Transition levels (eV above the valence band's top) |
|---|---|
| Na-on-Ca substitute | −1 throughout, of the charges tried |
| Sc-on-Mg substitute | (+1/0) at 2.81 ± 0.06; (0/−1) at 3.09 ± 0.06 |
| Cl-on-S substitute | +1 throughout, of the charges tried |
| La-on-Ca substitute | (+1/0) at 3.07 ± 0.04; (0/−1) at 3.27 ± 0.10 |
| Li-on-Mg substitute | (+1/−1) at 1.86 ± 0.08 |
| P-on-S substitute | (+1/−1) at 1.65 ± 0.04 |

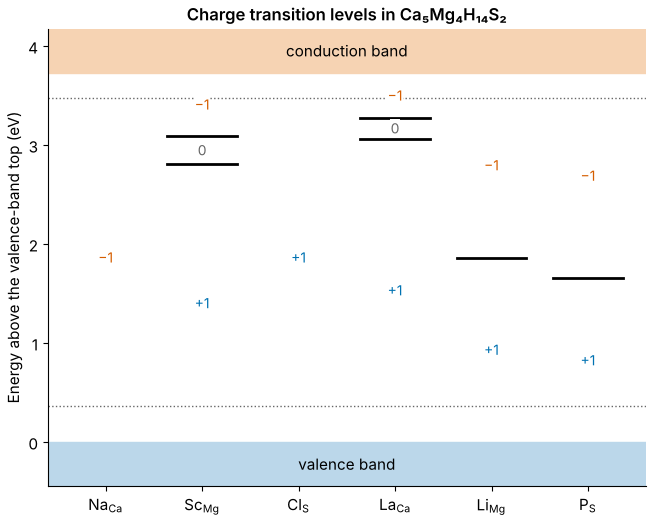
Each dopant's transition levels in the gap, as black bars, with the charge that it takes for a Fermi level between them. Only some charges were tried, so a level can be missing, most of all for a dear defect. One without a bar keeps one of those charges across the gap, and a range too narrow for a label has none. The band edges are HSE06's, and the dotted lines are those of r²SCAN+rVV10.

### What doping would give

For each dopant the neutrality of the crystal was solved again, with 1.0×10¹⁸ of its atoms per cm³ put in whether or not they would dissolve. The native defects reach equilibrium with them at 600 K, and all are then frozen and cooled to 300 K. Where native defects are cheap they take up a dopant's charge, and the carriers stay near the undoped crystal's, which has under 1 holes and under 1 electrons per cm³ when S-rich and under 1 holes and 1.3×10⁶ electrons per cm³ when S-poor.

| Dopant | Condition | Fermi level at 600 K (eV) | Commonest native defect (cm⁻³) | Fermi level at 300 K (eV) | Free holes (cm⁻³) | Free electrons (cm⁻³) | Self-trapped carriers (cm⁻³) | The sought free carrier, middle 68% of 150 draws from the error bars |
|---|---|---|---|---|---|---|---|---|
| Na-on-Ca substitute | S-rich | 2.31 | Mg-on-Ca antisite, 6.0×10¹⁹ | 2.17 | under 1 | under 1 | under 1 | holes, under 1 |
| Na-on-Ca substitute | S-poor | 2.73 | Mg-on-Ca antisite, 6.0×10¹⁹ | 2.92 | under 1 | 1.1×10⁶ | under 1 | holes, under 1 |
| Sc-on-Mg substitute | S-rich | 2.32 | Mg-on-Ca antisite, 6.0×10¹⁹ | 2.19 | under 1 | under 1 | under 1 | electrons, under 1 |
| Sc-on-Mg substitute | S-poor | 2.74 | Mg-on-Ca antisite, 6.0×10¹⁹ | 2.77 | under 1 | 4.6×10³ | under 1 | electrons, 1.4×10³ to 1.5×10⁴ |
| Cl-on-S substitute | S-rich | 2.32 | Mg-on-Ca antisite, 6.0×10¹⁹ | 2.18 | under 1 | under 1 | under 1 | electrons, under 1 |
| Cl-on-S substitute | S-poor | 2.74 | Mg-on-Ca antisite, 6.0×10¹⁹ | 2.92 | under 1 | 1.5×10⁶ | under 1 | electrons, 3.8×10⁵ to 7.2×10⁶ |
| La-on-Ca substitute | S-rich | 2.32 | Mg-on-Ca antisite, 6.0×10¹⁹ | 2.18 | under 1 | under 1 | under 1 | electrons, under 1 |
| La-on-Ca substitute | S-poor | 2.74 | Mg-on-Ca antisite, 6.0×10¹⁹ | 2.91 | under 1 | 7.1×10⁵ | under 1 | electrons, 1.4×10⁵ to 2.2×10⁶ |
| Li-on-Mg substitute | S-rich | 2.31 | Mg-on-Ca antisite, 6.0×10¹⁹ | 2.17 | under 1 | under 1 | under 1 | holes, under 1 |
| Li-on-Mg substitute | S-poor | 2.73 | Mg-on-Ca antisite, 6.0×10¹⁹ | 2.92 | under 1 | 1.1×10⁶ | under 1 | holes, under 1 |
| P-on-S substitute | S-rich | 2.31 | Mg-on-Ca antisite, 6.0×10¹⁹ | 2.17 | under 1 | under 1 | under 1 | holes, under 1 |
| P-on-S substitute | S-poor | 2.73 | Mg-on-Ca antisite, 6.0×10¹⁹ | 2.92 | under 1 | 1.1×10⁶ | under 1 | holes, under 1 |

### Limits

Each dopant was tried on one site, from one start for each charge, or from two spin states for a second carrier on an anion or in a d shell. One that would rather sit elsewhere, or pair with a native defect, could compensate itself, and that wasn't tested. The error bars leave out the cell's size and the functional.

